# Simulated properties of Rb3Sb5Br28, polymorph S1 (part 1 of 2)

The nominal charges in Rb3Sb5Br28 are Rb +1, Sb +5 and Br -1. A structure search gave the polymorphs and their orderings their names. “The learned potential” is the interatomic potential of that search. PET-MAD and PET-OMat are open learned potentials, and are named wherever they're used. Our DFT code, like VASP, is a plane-wave DFT code. These logs supplement a report on the compound, whose other calculations supply the inputs that aren't derived here.

S1, an ordered state, as relaxed in r²SCAN+rVV10 with no U, in fractional coordinates:
P1; a 9.081, b 12.795, c 12.863, α 64.0, β 70.1, γ 73.2
Rb 0.509 0.801 0.902
Rb 0.147 0.026 0.408
Rb 0.827 0.995 0.094
Sb 0.319 0.123 0.001
Sb 0.125 0.329 0.552
Sb 0.009 0.669 0.999
Sb 0.666 0.895 0.500
Sb 0.518 0.550 0.456
Br 0.305 0.337 0.845
Br 0.268 0.286 0.364
Br 0.990 0.886 0.845
Br 0.382 0.956 0.617
Br 0.662 0.681 0.649
Br 0.298 0.630 0.871
Br 0.954 0.170 0.632
Br 0.437 0.174 0.127
Br 0.325 0.908 0.157
Br 0.269 0.591 0.609
Br 0.043 0.460 0.150
Br 0.542 0.853 0.367
Br 0.667 0.108 0.348
Br 0.121 0.739 0.113
Br 0.546 0.328 0.529
Br 0.600 0.059 0.885
Br 0.358 0.595 0.310
Br 0.929 0.501 0.459
Br 0.675 0.392 0.158
Br 0.491 0.496 0.040
Br 0.787 0.938 0.629
Br 0.903 0.614 0.872
Br 0.947 0.835 0.380
Br 0.724 0.721 0.120
Br 0.035 0.177 0.121
Br 0.633 0.368 0.803
Br 0.200 0.068 0.878
Br 0.889 0.372 0.804
Rb has 9 to 11 Br at 3.51–3.87 Å; Sb has 3 or 6 Br at 2.52–2.63 Å; Br–Br contacts of 2.35 Å.
By those neighbours, the Rb polyhedra share corners and edges with one another and form sheets; no two Sb share an anion. All the bonds between cations and anions together form isolated groups and sheets.

A calculation below may use another cell or other axes, or relax the structure again.

## Elastic constants of Rb3Sb5Br28, polymorph S1

The elastic tensor says how hard the crystal is to deform in each way, and so whether it is mechanically stable, how stiff a polycrystal or a film of it would be, and how fast sound travels in it. It is found here by straining the cell a little, relaxing the atoms and reading the stress.

### The set-up

The calculations are in VASP, with the projector augmented-wave method, plane waves up to 600 eV and r²SCAN+rVV10. The cell has 36 atoms, and its k-mesh is 3×2×2, centred on Γ. There is no spin polarisation or spin–orbit coupling. Every distorted cell keeps that mesh and the same Fourier grids, of which the finer is 144×192×192, so that the errors of the grids cancel between cells. VASP calculates one fixed geometry at a time, which is called a point, and a quasi-Newton optimiser outside it moves the atoms between points, with a first guess at the curvatures that it corrects as it goes. The first point of a run starts from rough orbitals in PBE.

These settings move the minimum a little, so the cell was relaxed again, from where an earlier relaxation had ended, and then the atoms alone. The points' volumes were 1245.89, 1270.98, 1243.70, 1243.70, 1243.70, 1243.70, 1243.70, 1243.70, 1243.70, 1243.70, 1243.70, 1243.70, 1243.70, 1243.70, 1243.70, 1243.70, 1243.70 and 1243.70 Å³. The second is a deliberate change, which tests the stress against the energy. A soft crystal's stress depends strongly on where its atoms sit, so the limit on forces is 3 meV/Å, or 6 after eight points. A relaxation that never meets its limits ends by calculating its best geometry again. VASP's input for the last of these points was:

```
ENCUT = 600
PREC = Normal
LASPH = True
GGA_COMPAT = False
LMAXMIX = 6
LREAL = False
ISIF = 2
ALGO = Normal
EDIFF = 1.8e-06
NELM = 100
NELMIN = 14
NBANDS = 182
ISMEAR = 0
SIGMA = 0.03
NGXF = 144
NGYF = 192
NGZF = 192
NGX = 60
NGY = 80
NGZ = 80
AMIX = 0.4
AMIX_MAG = 0.6
BMIX_MAG = 0.3
AMIN = 0.1
METAGGA = R2SCAN
LUSE_VDW = True
IVDW_NL = 2
BPARAM = 11.95
CPARAM = 0.0093
```

The run was last resumed at point 8, which starts the electrons afresh. There they settled in these cycles, whose columns are the step, the energy in eV, its change, the change of the band energy, the number of evaluations, and the residuals of the orbitals and of the density:

```
DAV:   1    -0.566421743587E+03   -0.56642E+03   -0.94008E+00  4840   0.261E+01    0.512E+01
DAV:   2    -0.566405112962E+03    0.16631E-01   -0.11930E+00  5064   0.104E+01    0.350E+01
DAV:   3    -0.566388045619E+03    0.17067E-01   -0.51582E-01  4976   0.612E+00    0.190E+01
DAV:   4    -0.566373960733E+03    0.14085E-01   -0.21649E-01  5040   0.388E+00    0.511E+00
DAV:   5    -0.566375738191E+03   -0.17775E-02   -0.44043E-02  5656   0.123E+00    0.257E+00
DAV:   6    -0.566375800187E+03   -0.61995E-04   -0.11641E-02  5880   0.407E-01    0.677E-01
DAV:   7    -0.566375477440E+03    0.32275E-03   -0.33809E-03  5760   0.234E-01    0.138E+00
DAV:   8    -0.566375608435E+03   -0.13100E-03   -0.18326E-03  5768   0.138E-01    0.110E-01
DAV:   9    -0.566375626494E+03   -0.18058E-04   -0.58688E-04  5800   0.804E-02    0.987E-02
DAV:  10    -0.566375641061E+03   -0.14568E-04   -0.30269E-04  5744   0.495E-02    0.572E-02
DAV:  11    -0.566375656029E+03   -0.14968E-04   -0.14271E-04  5704   0.305E-02    0.223E-02
DAV:  12    -0.566375660845E+03   -0.48165E-05   -0.54073E-05  3280   0.277E-02    0.407E-02
DAV:  13    -0.566375664419E+03   -0.35738E-05   -0.29850E-05  2768   0.317E-02    0.130E-02
DAV:  14    -0.566375665878E+03   -0.14593E-05   -0.16604E-05  2576   0.245E-02
```

For each point the next listing has VASP's last cycle, its energy in eV and its stress, and then the largest force. The stress is in kbar, in the order xx, yy, zz, xy, yz, zx, and is positive in compression. Below, stresses are multiplied by −0.1, to be in GPa and positive in tension, and are put in the order xx, yy, zz, yz, xz, xy.

```
point 1
DAV:  14    -0.566372187905E+03   -0.14000E-05   -0.15701E-05  2600   0.218E-02
   1 F= -.56637219E+03 E0= -.56637219E+03  d E =-.846426E-26
  in kB      -0.64826    -0.30625    -0.20326     0.12497    -0.19540     0.06506
  largest force 37.6 meV/Å
point 2
DAV:  23    -0.566354162943E+03    0.12082E-06   -0.43049E-06  1968   0.225E-02
   1 F= -.56635416E+03 E0= -.56635416E+03  d E =-.673946E-23
  in kB      -2.71838    -2.30261    -2.30087     0.15080    -0.20301     0.05593
  largest force 35.8 meV/Å
point 3
DAV:  18    -0.566375347268E+03   -0.17378E-06   -0.76623E-06  1992   0.245E-02
   1 F= -.56637535E+03 E0= -.56637535E+03  d E =-.994986E-24
  in kB      -0.24861    -0.30020    -0.24291    -0.00994     0.04977    -0.04011
  largest force 10.2 meV/Å
point 4
DAV:   5    -0.566375344729E+03    0.56089E-06   -0.88649E-07  1688   0.130E-02
   1 F= -.56637534E+03 E0= -.56637534E+03  d E =-.137760E-23
  in kB      -0.21407    -0.26291    -0.20657    -0.01171     0.05000    -0.04085
  largest force 9.2 meV/Å
point 5
DAV:  13    -0.566375544991E+03    0.17622E-05   -0.89303E-06  2336   0.226E-02
   1 F= -.56637554E+03 E0= -.56637554E+03  d E =-.771926E-23
  in kB      -0.22006    -0.18312    -0.11084    -0.01861     0.00066    -0.05753
  largest force 27.7 meV/Å
point 6
DAV:  13    -0.566375668369E+03   -0.10997E-06   -0.58102E-06  2128   0.250E-02
   1 F= -.56637567E+03 E0= -.56637567E+03  d E =-.100200E-22
  in kB      -0.27465    -0.19855    -0.11530    -0.01382     0.01441    -0.06162
  largest force 21.9 meV/Å
point 7
DAV:  41    -0.566369239881E+03    0.10546E-05   -0.36169E-06  2144   0.159E-02
   1 F= -.56636924E+03 E0= -.56636924E+03  d E =-.138377E-22
  in kB      -0.66246    -0.22510     0.01131     0.01035     0.04448    -0.11375
  largest force 63.8 meV/Å
point 8
DAV:  14    -0.566375665878E+03   -0.14593E-05   -0.16604E-05  2576   0.245E-02
   1 F= -.56637567E+03 E0= -.56637567E+03  d E =-.567575E-32
  in kB      -0.25547    -0.16865    -0.08977    -0.01441     0.01712    -0.06212
  largest force 6.8 meV/Å
point 9
DAV:  15    -0.566375768844E+03    0.65049E-06   -0.42468E-06  2192   0.249E-02
   1 F= -.56637577E+03 E0= -.56637577E+03  d E =-.135846E-23
  in kB      -0.29747    -0.22178    -0.08300    -0.02477     0.02668    -0.07602
  largest force 10.1 meV/Å
point 10
DAV:  14    -0.566375730186E+03    0.49509E-07   -0.55400E-07  1712   0.144E-02
   1 F= -.56637573E+03 E0= -.56637573E+03  d E =-.342520E-25
  in kB      -0.27599    -0.21588    -0.10935    -0.02926     0.02164    -0.05032
  largest force 8.4 meV/Å
point 11
DAV:  14    -0.566375761454E+03   -0.61034E-07   -0.65183E-07  1688   0.145E-02
   1 F= -.56637576E+03 E0= -.56637576E+03  d E =-.383919E-24
  in kB      -0.25971    -0.21122    -0.10283    -0.03119     0.02548    -0.06102
  largest force 6.8 meV/Å
point 12
DAV:  14    -0.566374702018E+03   -0.32079E-06   -0.63508E-06  2400   0.242E-02
   1 F= -.56637470E+03 E0= -.56637470E+03  d E =-.405310E-23
  in kB      -0.27063    -0.26158    -0.18073    -0.05586     0.04104    -0.08697
  largest force 14.2 meV/Å
point 13
DAV:  14    -0.566375750457E+03   -0.19409E-06   -0.11167E-06  1856   0.165E-02
   1 F= -.56637575E+03 E0= -.56637575E+03  d E =-.424027E-23
  in kB      -0.26924    -0.24130    -0.13578    -0.04040     0.02953    -0.06588
  largest force 9.7 meV/Å
point 14
DAV:  14    -0.566375780783E+03   -0.14431E-06   -0.46479E-07  1664   0.969E-03
   1 F= -.56637578E+03 E0= -.56637578E+03  d E =-.110767E-22
  in kB      -0.28368    -0.24512    -0.13312    -0.05330     0.03280    -0.07145
  largest force 5.0 meV/Å
point 15
DAV:  14    -0.566375847757E+03   -0.35470E-08   -0.76037E-07  1704   0.136E-02
   1 F= -.56637585E+03 E0= -.56637585E+03  d E =-.187117E-22
  in kB      -0.30132    -0.24582    -0.10473    -0.04115     0.03152    -0.08167
  largest force 9.0 meV/Å
point 16
DAV:  14    -0.566375827114E+03   -0.70162E-07   -0.51410E-07  1664   0.107E-02
   1 F= -.56637583E+03 E0= -.56637583E+03  d E =-.284032E-22
  in kB      -0.26330    -0.25826    -0.08942    -0.03330     0.02464    -0.08284
  largest force 6.6 meV/Å
point 17
DAV:  14    -0.566375851710E+03   -0.60216E-07   -0.49851E-07  1656   0.850E-03
   1 F= -.56637585E+03 E0= -.56637585E+03  d E =-.466890E-22
  in kB      -0.27341    -0.24460    -0.10649    -0.02961     0.03461    -0.08156
  largest force 2.6 meV/Å
point 18
DAV:  14    -0.566375851801E+03   -0.15396E-07   -0.14534E-07  1664   0.629E-03
   1 F= -.56637585E+03 E0= -.56637585E+03  d E =-.664101E-22
  in kB      -0.27631    -0.24675    -0.10893    -0.03004     0.03426    -0.08237
  largest force 6.8 meV/Å
```

The last point's cell, and its atoms' positions in Å and forces in eV/Å, follow. The atoms are in the order 28 Br, 3 Rb and 5 Sb.

```
  volume of cell :     1243.70
      direct lattice vectors                 reciprocal lattice vectors
    -9.049457800 -0.009880300  0.005404700    -0.110522652  0.033361584  0.029520076
    -4.369361000 -4.555753800-11.210208500    -0.000053178 -0.000064504 -0.089157466
    -3.696929700-12.257252100  0.011072900     0.000108855 -0.081587272  0.033114094

 POSITION                                       TOTAL-FORCE (eV/Angst)
 -----------------------------------------------------------------------------------
     -9.43385     -8.82157     -1.70768        -0.000216     -0.000816     -0.000052
    -12.02214    -11.65537     -7.12157        -0.000120     -0.000617     -0.000486
     -1.19151     -2.10083     -1.73688         0.000016     -0.000086     -0.000533
     -7.41164     -2.27927     -4.29409        -0.000146     -0.000197      0.000114
     -5.77025     -5.51519     -3.93737        -0.000323      0.000256      0.000244
     -8.27673     -5.12907     -1.45172        -0.000131     -0.000106     -0.000130
     -5.10234    -11.84906     -4.13466        -0.000101      0.000332      0.000411
    -11.96335    -14.11121     -9.77732         0.000424     -0.000644     -0.000678
    -10.11661     -4.97813     -9.45856         0.000091     -0.000355      0.000280
     -9.88658     -6.78689     -4.36659        -0.000481      0.000506      0.000940
    -14.35412    -10.50852     -9.54632         0.000215      0.000931     -0.000298
     -7.45699     -4.67570     -7.08365        -0.001246      0.000479     -0.000102
     -9.12622    -13.92242     -7.30709        -0.000012     -0.000470     -0.000484
    -12.78883     -7.25374     -9.93857         0.000338      0.000550     -0.000912
     -8.67809    -10.37029     -5.21565        -0.000892     -0.000304     -0.000296
     -7.59503    -12.04631     -1.28444        -0.000080     -0.000418      0.000193
    -10.31753     -8.11078     -7.71922        -0.000166      0.000129      0.000098
     -4.87732     -8.59089     -6.08157        -0.000808     -0.000017      0.000065
     -8.85699    -11.27738     -9.41466        -0.000323      0.000811      0.000123
    -10.64785    -10.55802    -10.75144        -0.000153     -0.000143     -0.000001
     -3.74932     -2.48049     -4.15690         0.000606     -0.001436      0.000356
     -2.86795     -5.30101     -1.43960         0.000118     -0.000812      0.000355
     -3.78941     -4.88109     -6.94492         0.000055     -0.000668     -0.000530
     -7.36916     -7.43829     -9.85969        -0.000240      0.000458     -0.000645
    -15.61933    -14.10941     -9.83074        -0.000333     -0.000941     -0.000655
     -6.53225     -8.64766     -2.19401        -0.000100     -0.000368     -0.000117
    -11.22236    -11.98491     -1.35196        -0.000674     -0.000589      0.000789
     -4.17877     -8.58844     -2.19124        -0.000153     -0.000319     -0.000256
     -5.61106     -2.88326     -1.10128         0.001739     -0.001672     -0.000399
    -13.90996    -14.63513     -6.62682        -0.000115      0.000141     -0.000517
     -5.55174     -4.20332    -10.14573        -0.000527     -0.000096      0.001115
    -13.77119    -15.30317    -11.18514        -0.000042      0.001707     -0.000934
    -12.36565    -10.27167     -5.01899        -0.001302      0.003146     -0.002968
    -10.19491     -4.07833     -0.01004         0.001251     -0.002246      0.001992
     -5.58208     -3.58158     -5.60366         0.000121     -0.000807      0.000648
     -8.42000     -7.99145     -6.05143         0.003712      0.004682      0.003269
 -----------------------------------------------------------------------------------
    total drift:                                0.001339      0.002847      0.001011
```

This is the unstrained structure of polymorph S1. Reduced by its symmetry, with the conventional cell in Å and degrees and one atom of each site, it is:

```
P1; a 9.049, b 12.803, c 12.865, α 64.1, β 70.2, γ 73.2
Rb 0.509 0.802 0.901
Rb 0.147 0.027 0.407
Rb 0.826 0.994 0.095
Sb 0.319 0.123 0.001
Sb 0.124 0.330 0.551
Sb 0.010 0.669 0.998
Sb 0.668 0.894 0.500
Sb 0.515 0.549 0.460
Br 0.302 0.338 0.847
Br 0.270 0.286 0.364
Br 0.990 0.886 0.845
Br 0.384 0.957 0.617
Br 0.662 0.681 0.648
Br 0.299 0.631 0.870
Br 0.953 0.171 0.630
Br 0.437 0.174 0.127
Br 0.327 0.908 0.156
Br 0.263 0.592 0.610
Br 0.046 0.460 0.147
Br 0.541 0.854 0.368
Br 0.672 0.107 0.347
Br 0.122 0.739 0.113
Br 0.541 0.328 0.534
Br 0.600 0.061 0.884
Br 0.358 0.595 0.311
Br 0.927 0.501 0.457
Br 0.675 0.393 0.159
Br 0.493 0.496 0.040
Br 0.791 0.936 0.629
Br 0.902 0.615 0.871
Br 0.949 0.832 0.380
Br 0.725 0.720 0.120
Br 0.035 0.176 0.122
Br 0.631 0.368 0.803
Br 0.199 0.068 0.878
Br 0.889 0.372 0.804
Rb has 9 to 11 Br at 3.50–3.87 Å; Sb has 3 or 6 Br at 2.52–2.63 Å; Br–Br contacts of 2.35 Å.
```

Tensors and directions refer to the frame that has x along a and y in the plane of a and b. In it the conventional cell's vectors, in Å, are:

```
a = 9.0495 0.0099 -0.0054
b = 3.6969 12.2573 -0.0111
c = 4.3694 4.5558 11.2102
```

### The strained cells

Hooke's law in Voigt's notation is σ = C ε, where the indices 1 to 6 stand for xx, yy, zz, yz, xz and xy, and a shear is the engineering strain, twice the tensor's entry. The symmetry of this cell leaves 21 independent constants. Each strain gives six stresses, and 6 strains fix them all. Each is taken with both signs, and half the difference of the two stresses is used, which cancels the stress at rest and the term of second order. In each run the first point has the atoms carried along by the strain, and the later ones relax them at a fixed cell. The last geometry is calculated again, from its own orbitals, since the stress settles later than the energy. The forces' change between such repeats is their noise, and can take them a little over the limit.

Strain 1 is ε₁ = 1%.

```
point 1
DAV:  14    -0.566351196306E+03   -0.16268E-05   -0.13847E-05  2472   0.227E-02
   1 F= -.56635120E+03 E0= -.56635120E+03  d E =-.560425E-14
  in kB      -6.62626    -2.14622    -2.36495     0.18226    -0.21889    -0.40809
  largest force 280.3 meV/Å
point 2
DAV:  12    -0.566369215810E+03   -0.34401E-07   -0.37749E-06  2112   0.250E-02
   1 F= -.56636922E+03 E0= -.56636922E+03  d E =-.622324E-26
  in kB      -1.87262    -1.08787    -1.20758     0.02220     0.00674     0.02301
  largest force 31.8 meV/Å
point 3
DAV:  19    -0.566367564695E+03    0.48400E-07   -0.68474E-06  2216   0.175E-02
   1 F= -.56636756E+03 E0= -.56636756E+03  d E =-.219881E-24
  in kB      -1.05108    -0.88846    -1.08439    -0.00468     0.01418     0.17682
  largest force 38.1 meV/Å
point 4
DAV:  18    -0.566369380230E+03   -0.15698E-05   -0.11532E-05  2288   0.182E-02
   1 F= -.56636938E+03 E0= -.56636938E+03  d E =-.869302E-26
  in kB      -1.79900    -0.99731    -1.13306     0.01999     0.01835     0.05050
  largest force 11.5 meV/Å
point 5
DAV:  14    -0.566369433756E+03    0.23549E-06   -0.17498E-06  1920   0.200E-02
   1 F= -.56636943E+03 E0= -.56636943E+03  d E =-.820229E-26
  in kB      -1.83266    -0.97164    -1.15131     0.00133     0.04304     0.11307
  largest force 13.4 meV/Å
point 6
DAV:  14    -0.566369748257E+03   -0.12993E-06   -0.14053E-06  1768   0.219E-02
   1 F= -.56636975E+03 E0= -.56636975E+03  d E =-.172370E-25
  in kB      -1.81863    -0.99118    -1.14373     0.00743     0.04563     0.10214
  largest force 7.5 meV/Å
point 7
DAV:  15    -0.566369331630E+03   -0.26435E-06   -0.47163E-06  2096   0.311E-02
   1 F= -.56636933E+03 E0= -.56636933E+03  d E =-.102743E-24
  in kB      -1.91861    -1.03832    -1.11192     0.02560     0.08493     0.05080
  largest force 11.0 meV/Å
point 8
DAV:  14    -0.566369788463E+03    0.16121E-05   -0.28667E-06  1896   0.171E-02
   1 F= -.56636979E+03 E0= -.56636979E+03  d E =-.484624E-25
  in kB      -1.88907    -1.01791    -1.16003     0.01659     0.05922     0.08342
  largest force 5.9 meV/Å
point 9
DAV:  14    -0.566369801336E+03   -0.63195E-07   -0.15518E-06  1704   0.152E-02
   1 F= -.56636980E+03 E0= -.56636980E+03  d E =-.162165E-24
  in kB      -1.90422    -0.99911    -1.12962     0.00599     0.07803     0.10073
  largest force 7.1 meV/Å
point 10
DAV:  14    -0.566369818496E+03    0.11510E-06   -0.81206E-07  1688   0.152E-02
   1 F= -.56636982E+03 E0= -.56636982E+03  d E =-.885257E-25
  in kB      -1.87700    -0.99092    -1.13134     0.00816     0.06255     0.09462
  largest force 4.9 meV/Å
point 11
DAV:  14    -0.566369637871E+03   -0.36762E-06   -0.23729E-06  1808   0.278E-02
   1 F= -.56636964E+03 E0= -.56636964E+03  d E =-.457595E-25
  in kB      -1.86099    -1.00352    -1.14051    -0.01102     0.05612     0.11380
  largest force 7.0 meV/Å
point 12
DAV:  14    -0.566369813974E+03    0.10354E-06   -0.13990E-06  1736   0.150E-02
   1 F= -.56636981E+03 E0= -.56636981E+03  d E =-.898744E-25
  in kB      -1.86978    -0.99316    -1.12784    -0.00090     0.06490     0.09827
  largest force 7.9 meV/Å
point 13
DAV:  14    -0.566369739153E+03    0.63876E-07   -0.10050E-06  1664   0.145E-02
   1 F= -.56636974E+03 E0= -.56636974E+03  d E =-.674068E-25
  in kB      -1.87362    -1.00457    -1.13662    -0.02032     0.07070     0.11253
  largest force 8.6 meV/Å
point 14
DAV:  14    -0.566369797931E+03   -0.33993E-07   -0.71000E-07  1664   0.142E-02
   1 F= -.56636980E+03 E0= -.56636980E+03  d E =-.964729E-25
  in kB      -1.86938    -0.98087    -1.12304    -0.00747     0.06481     0.10918
  largest force 4.7 meV/Å
point 15
DAV:  14    -0.566369798358E+03   -0.18299E-07   -0.17890E-07  1664   0.754E-03
   1 F= -.56636980E+03 E0= -.56636980E+03  d E =-.992022E-25
  in kB      -1.87460    -0.98600    -1.12881    -0.00719     0.06514     0.10882
  largest force 7.4 meV/Å
```

The last point's cell, positions and forces are:

```
  volume of cell :     1256.13
      direct lattice vectors                 reciprocal lattice vectors
    -9.139952400 -0.009880300  0.005404700    -0.109428368  0.033361584  0.029520075
    -4.413054600 -4.555753800-11.210208500    -0.000052651 -0.000064504 -0.089157466
    -3.733899000-12.257252100  0.011072900     0.000107777 -0.081587272  0.033114094

 POSITION                                       TOTAL-FORCE (eV/Angst)
 -----------------------------------------------------------------------------------
     -9.50616     -8.83561     -1.69275         0.000356      0.000139      0.000808
    -12.16229    -11.65387     -7.12613         0.000145      0.001151      0.000352
     -1.19388     -2.08886     -1.74426        -0.000111     -0.000425      0.000219
     -7.47088     -2.27161     -4.29706         0.000363     -0.000178     -0.000279
     -5.81017     -5.49239     -3.92604         0.001035      0.000176     -0.000114
     -8.37061     -5.12200     -1.44731        -0.000202     -0.000010      0.000439
     -5.14619    -11.83913     -4.13390         0.000036      0.001646     -0.000984
    -12.09158    -14.12854     -9.75987         0.000223      0.000208      0.000323
    -10.21697     -4.99226     -9.44326         0.001072      0.000150      0.000612
     -9.94377     -6.79613     -4.37408        -0.000518      0.000797      0.000076
    -14.52113    -10.50119     -9.55699         0.000020      0.000143      0.000265
     -7.50429     -4.68457     -7.07806         0.001323     -0.000301     -0.000609
     -9.23542    -13.91831     -7.32129        -0.000549      0.000500     -0.000192
    -12.93465     -7.24912     -9.93522        -0.000518     -0.000539      0.000327
     -8.78130    -10.38707     -5.21990        -0.000598      0.000903     -0.000066
     -7.68162    -12.06196     -1.26659        -0.000078      0.000143      0.000403
    -10.42797     -8.12709     -7.72476         0.000044      0.000601     -0.000817
     -4.93443     -8.58482     -6.08542        -0.000681      0.001267     -0.000123
     -8.96346    -11.28861     -9.44609        -0.000167      0.000338      0.000209
    -10.76894    -10.56024    -10.75941        -0.000047      0.000540      0.000288
     -3.80753     -2.44469     -4.16881         0.000404      0.000633     -0.000044
     -2.87848     -5.28467     -1.45518         0.000033     -0.000004      0.000223
     -3.83451     -4.86288     -6.94183         0.000586      0.000560     -0.000565
     -7.43119     -7.42209     -9.87507        -0.000735     -0.000519     -0.000052
    -15.74863    -14.11830     -9.81154         0.000806      0.000401      0.001070
     -6.60021     -8.66019     -2.18276        -0.000218      0.000100      0.000488
    -11.31466    -11.98773     -1.33639        -0.000141      0.000064      0.000834
     -4.24711     -8.58220     -2.18342        -0.000088      0.000269      0.000343
     -5.66751     -2.89630     -1.09622        -0.000475      0.000226      0.000071
    -14.02744    -14.66724     -6.59703         0.000815      0.001427     -0.000487
     -5.59897     -4.18047    -10.15705        -0.000545     -0.000822      0.000442
    -13.90149    -15.31517    -11.16877         0.000173      0.000906      0.000115
    -12.50575    -10.26173     -5.03006        -0.003882     -0.006284      0.000285
    -10.29718     -4.06551     -0.01729        -0.001740     -0.001656     -0.003575
     -5.63582     -3.56877     -5.60604         0.000999     -0.000605      0.000878
     -8.51299     -8.01858     -6.07535         0.002858     -0.001945     -0.001161
 -----------------------------------------------------------------------------------
    total drift:                               -0.000694     -0.008446     -0.010397
```

Strain 1 reversed is ε₁ = −1%.

```
point 1
DAV:  14    -0.566349430548E+03   -0.45992E-06   -0.15620E-05  2440   0.207E-02
   1 F= -.56634943E+03 E0= -.56634943E+03  d E =-.984276E-20
  in kB       6.56718     1.81267     2.35217    -0.25247     0.32785     0.26404
  largest force 311.2 meV/Å
point 2
DAV:  14    -0.566368843575E+03   -0.13950E-05   -0.90930E-06  2384   0.248E-02
   1 F= -.56636884E+03 E0= -.56636884E+03  d E =-.229205E-20
  in kB       1.44287     0.61419     1.06649    -0.09178     0.05156    -0.22503
  largest force 23.8 meV/Å
point 3
DAV:  24    -0.566366550404E+03   -0.60849E-07   -0.83993E-06  2192   0.210E-02
   1 F= -.56636655E+03 E0= -.56636655E+03  d E =-.211803E-18
  in kB       0.29804     0.48150     1.09227    -0.05158    -0.02484    -0.45952
  largest force 40.5 meV/Å
point 4
DAV:  23    -0.566368934038E+03    0.16964E-05   -0.63183E-06  2112   0.254E-02
   1 F= -.56636893E+03 E0= -.56636893E+03  d E =-.267669E-18
  in kB       1.18060     0.59637     1.08180    -0.06900     0.00284    -0.27820
  largest force 13.6 meV/Å
point 5
DAV:  15    -0.566369089285E+03    0.74643E-06   -0.30762E-06  2088   0.240E-02
   1 F= -.56636909E+03 E0= -.56636909E+03  d E =-.733953E-18
  in kB       1.17222     0.52664     1.05900    -0.04690    -0.02247    -0.34121
  largest force 12.9 meV/Å
point 6
DAV:  14    -0.566369184294E+03   -0.72687E-07   -0.98689E-07  1736   0.176E-02
   1 F= -.56636918E+03 E0= -.56636918E+03  d E =-.134932E-17
  in kB       1.30043     0.58472     1.08538    -0.05828    -0.02266    -0.30189
  largest force 5.9 meV/Å
point 7
DAV:  14    -0.566369236822E+03   -0.81807E-07   -0.12854E-06  1872   0.137E-02
   1 F= -.56636924E+03 E0= -.56636924E+03  d E =-.127093E-17
  in kB       1.34360     0.57971     1.10116    -0.06036    -0.01365    -0.29565
  largest force 9.3 meV/Å
point 8
DAV:  14    -0.566369245619E+03    0.13209E-06   -0.96214E-07  1664   0.115E-02
   1 F= -.56636925E+03 E0= -.56636925E+03  d E =-.256781E-17
  in kB       1.35438     0.56635     1.07403    -0.04819    -0.00942    -0.30796
  largest force 7.1 meV/Å
point 9
DAV:  14    -0.566369246846E+03   -0.53031E-07   -0.62935E-07  1664   0.155E-02
   1 F= -.56636925E+03 E0= -.56636925E+03  d E =-.218953E-17
  in kB       1.36313     0.59150     1.10147    -0.05051    -0.01974    -0.30552
  largest force 6.3 meV/Å
point 10
DAV:  14    -0.566369254933E+03   -0.91892E-07   -0.82779E-07  1664   0.112E-02
   1 F= -.56636925E+03 E0= -.56636925E+03  d E =-.283125E-17
  in kB       1.38836     0.59153     1.10028    -0.04241    -0.00738    -0.28790
  largest force 5.8 meV/Å
point 11
DAV:  14    -0.566364774037E+03   -0.19960E-06   -0.12641E-06  1872   0.142E-02
   1 F= -.56636477E+03 E0= -.56636477E+03  d E =-.403392E-16
  in kB       1.59351     0.54524     1.05323     0.05264     0.14192    -0.10021
  largest force 31.4 meV/Å
point 12
DAV:  14    -0.566369197392E+03    0.76343E-07   -0.87743E-07  1856   0.117E-02
   1 F= -.56636920E+03 E0= -.56636920E+03  d E =-.446224E-17
  in kB       1.43889     0.58647     1.09501    -0.03646     0.00901    -0.26805
  largest force 9.0 meV/Å
point 13
DAV:  23    -0.566368784039E+03    0.94565E-06   -0.12055E-06  1784   0.185E-02
   1 F= -.56636878E+03 E0= -.56636878E+03  d E =-.186178E-16
  in kB       1.49000     0.55639     1.07014    -0.03147     0.03436    -0.24435
  largest force 50.7 meV/Å
point 14
DAV:  14    -0.566369198872E+03    0.79479E-07   -0.16963E-06  1816   0.253E-02
   1 F= -.56636920E+03 E0= -.56636920E+03  d E =-.511914E-17
  in kB       1.43680     0.58083     1.08485    -0.03569     0.00986    -0.26473
  largest force 8.5 meV/Å
point 15
DAV:  14    -0.566369078555E+03   -0.16739E-06   -0.12161E-06  1632   0.228E-02
   1 F= -.56636908E+03 E0= -.56636908E+03  d E =-.591812E-17
  in kB       1.44671     0.57808     1.06991    -0.04238     0.01206    -0.25987
  largest force 11.4 meV/Å
point 16
DAV:  14    -0.566369187298E+03   -0.72207E-07   -0.17753E-06  1664   0.234E-02
   1 F= -.56636919E+03 E0= -.56636919E+03  d E =-.555816E-17
  in kB       1.43178     0.57330     1.07533    -0.03710     0.01064    -0.26566
  largest force 8.1 meV/Å
point 17
DAV:  14    -0.566369137500E+03    0.10107E-06   -0.95584E-07  1664   0.197E-02
   1 F= -.56636914E+03 E0= -.56636914E+03  d E =-.637376E-17
  in kB       1.44831     0.58510     1.08103    -0.04685     0.01106    -0.26672
  largest force 6.3 meV/Å
point 18
DAV:  14    -0.566369181127E+03   -0.30486E-07   -0.33522E-07  1600   0.694E-03
   1 F= -.56636918E+03 E0= -.56636918E+03  d E =-.559546E-17
  in kB       1.43135     0.56973     1.06987    -0.04589     0.00879    -0.26763
  largest force 6.1 meV/Å
point 19
DAV:  14    -0.566369254175E+03    0.41719E-06   -0.34728E-06  1944   0.175E-02
   1 F= -.56636925E+03 E0= -.56636925E+03  d E =-.366275E-17
  in kB       1.38794     0.59031     1.10070    -0.04154    -0.00782    -0.28651
  largest force 12.3 meV/Å
point 20
DAV:  14    -0.566369255147E+03   -0.27507E-07   -0.29830E-07  1664   0.931E-03
   1 F= -.56636926E+03 E0= -.56636926E+03  d E =-.365973E-17
  in kB       1.38543     0.58776     1.09727    -0.04161    -0.00727    -0.28693
  largest force 8.0 meV/Å
```

The last point's cell, positions and forces are:

```
  volume of cell :     1231.26
      direct lattice vectors                 reciprocal lattice vectors
    -8.958963200 -0.009880300  0.005404700    -0.111639043  0.033361584  0.029520076
    -4.325667400 -4.555753800-11.210208500    -0.000053715 -0.000064504 -0.089157466
    -3.659960400-12.257252100  0.011072900     0.000109955 -0.081587272  0.033114094

 POSITION                                       TOTAL-FORCE (eV/Angst)
 -----------------------------------------------------------------------------------
     -9.36116     -8.80900     -1.72504         0.001076      0.001125      0.001096
    -11.88394    -11.65922     -7.12008        -0.001881     -0.000808      0.000184
     -1.18590     -2.11441     -1.73260        -0.000019     -0.000093     -0.000515
     -7.35348     -2.29112     -4.28851        -0.000313     -0.001323     -0.000277
     -5.73087     -5.54267     -3.94919         0.001295     -0.000130     -0.000393
     -8.18041     -5.13953     -1.45509         0.000095      0.000264      0.001211
     -5.05837    -11.85608     -4.13786        -0.001496      0.000280      0.000315
    -11.83465    -14.09482     -9.79686        -0.000199     -0.000105      0.000403
    -10.01557     -4.96263     -9.47357        -0.000435     -0.000313     -0.000274
     -9.83778     -6.77540     -4.35653         0.001796      0.001787      0.000988
    -14.18461    -10.51219     -9.53306        -0.000238      0.000321      0.000453
     -7.41244     -4.66453     -7.08802         0.001023     -0.001896     -0.000112
     -9.01463    -13.92729     -7.28841        -0.001325     -0.000520     -0.001081
    -12.63774     -7.25591     -9.94634        -0.001492     -0.000035      0.000163
     -8.57789    -10.35028     -5.21020        -0.002616     -0.000756     -0.000514
     -7.50741    -12.03192     -1.30261         0.000094      0.000396     -0.000247
    -10.20930     -8.09101     -7.71175        -0.000113     -0.000288     -0.000209
     -4.82378     -8.59524     -6.08303        -0.002466     -0.001554     -0.001242
     -8.74979    -11.26228     -9.37682        -0.000358      0.001318      0.000386
    -10.52530    -10.55726    -10.74000        -0.000228      0.001013      0.000283
     -3.69037     -2.52389     -4.14223         0.000085      0.001172     -0.000767
     -2.85496     -5.31827     -1.42084         0.000459     -0.001413     -0.000081
     -3.74657     -4.90102     -6.94875         0.000050     -0.000464     -0.000711
     -7.30183     -7.44981     -9.84576        -0.000828     -0.000390     -0.000167
    -15.49043    -14.09922     -9.85421         0.000816      0.000534     -0.000134
     -6.46278     -8.63659     -2.20597        -0.000198      0.000576      0.001085
    -11.12933    -11.98512     -1.36706         0.000346      0.001371     -0.000903
     -4.10924     -8.59625     -2.20094        -0.000816      0.001410     -0.000277
     -5.54996     -2.87285     -1.10579         0.003251     -0.001263      0.000306
    -13.80013    -14.60079     -6.65888         0.001849     -0.001000      0.001251
     -5.50422     -4.22591    -10.13185         0.001190      0.002496      0.000070
     -9.31515    -10.73592      0.00644         0.006208     -0.000141      0.002122
    -12.22699    -10.27839     -5.01468        -0.002797     -0.001910      0.001701
    -10.08842     -4.09050     -0.00292        -0.006404     -0.004624      0.001099
     -5.52943     -3.59706     -5.59912         0.001322      0.001405     -0.004666
     -8.33250     -7.95975     -6.02286         0.003266      0.003559     -0.000544
 -----------------------------------------------------------------------------------
    total drift:                                0.001088      0.002264     -0.002232
```

Strain 2 is ε₂ = 1%.

```
point 1
DAV:  15    -0.566356155522E+03   -0.80388E-07   -0.89117E-06  2456   0.234E-02
   1 F= -.56635616E+03 E0= -.56635616E+03  d E =-.347744E-25
  in kB      -2.17621    -5.40624    -2.33748    -0.02469     0.57825    -0.05396
  largest force 208.3 meV/Å
point 2
DAV:  14    -0.566369586872E+03   -0.22336E-06   -0.45893E-06  2064   0.269E-02
   1 F= -.56636959E+03 E0= -.56636959E+03  d E =-.178949E-21
  in kB      -1.06474    -1.77345    -0.73365    -0.10315    -0.05502    -0.07888
  largest force 6.0 meV/Å
point 3
DAV:   6    -0.566369562247E+03    0.43839E-06   -0.11913E-05  2760   0.275E-02
   1 F= -.56636956E+03 E0= -.56636956E+03  d E =-.600198E-21
  in kB      -0.99235    -1.74388    -0.70278    -0.10669    -0.06258    -0.09234
  largest force 13.9 meV/Å
point 4
DAV:   9    -0.566369442412E+03    0.65793E-06   -0.33689E-06  2336   0.229E-02
   1 F= -.56636944E+03 E0= -.56636944E+03  d E =-.180950E-20
  in kB      -1.04414    -1.84639    -0.73538    -0.17577    -0.03532    -0.06794
  largest force 12.0 meV/Å
point 5
DAV:  14    -0.566369641156E+03   -0.67757E-07   -0.73112E-07  1664   0.120E-02
   1 F= -.56636964E+03 E0= -.56636964E+03  d E =-.119322E-19
  in kB      -1.05658    -1.84763    -0.73906    -0.13214    -0.04850    -0.07800
  largest force 4.8 meV/Å
point 6
DAV:  15    -0.566369685610E+03   -0.63344E-07   -0.10935E-06  1840   0.209E-02
   1 F= -.56636969E+03 E0= -.56636969E+03  d E =-.459354E-19
  in kB      -1.08165    -1.99350    -0.77584    -0.11686    -0.02477    -0.08248
  largest force 6.8 meV/Å
point 7
DAV:  14    -0.566369602151E+03   -0.24987E-06   -0.16703E-06  1720   0.190E-02
   1 F= -.56636960E+03 E0= -.56636960E+03  d E =-.950206E-19
  in kB      -1.03731    -2.00143    -0.77995    -0.13348    -0.00513    -0.07777
  largest force 9.3 meV/Å
point 8
DAV:  15    -0.566369677181E+03   -0.74055E-06   -0.12795E-06  1736   0.239E-02
   1 F= -.56636968E+03 E0= -.56636968E+03  d E =-.194295E-18
  in kB      -1.03754    -1.91781    -0.73360    -0.10823    -0.02389    -0.07930
  largest force 8.6 meV/Å
point 9
DAV:  14    -0.566369642665E+03    0.92984E-06   -0.25901E-06  1888   0.163E-02
   1 F= -.56636964E+03 E0= -.56636964E+03  d E =-.629869E-19
  in kB      -1.01672    -1.88660    -0.72809    -0.12066    -0.04685    -0.08475
  largest force 10.3 meV/Å
point 10
DAV:  14    -0.566369572874E+03    0.60013E-06   -0.25928E-06  2056   0.126E-02
   1 F= -.56636957E+03 E0= -.56636957E+03  d E =-.840095E-19
  in kB      -1.06232    -1.97614    -0.75994    -0.11302    -0.03451    -0.07371
  largest force 9.1 meV/Å
point 11
DAV:  14    -0.566369662281E+03   -0.85751E-07   -0.11583E-06  1688   0.170E-02
   1 F= -.56636966E+03 E0= -.56636966E+03  d E =-.110636E-18
  in kB      -1.07547    -1.95428    -0.77130    -0.12434    -0.03814    -0.08032
  largest force 9.1 meV/Å
point 12
DAV:  14    -0.566369612697E+03    0.15249E-06   -0.30444E-06  1904   0.143E-02
   1 F= -.56636961E+03 E0= -.56636961E+03  d E =-.144455E-18
  in kB      -0.99944    -1.89289    -0.67868    -0.13036    -0.02499    -0.06743
  largest force 21.5 meV/Å
point 13
DAV:  14    -0.566369700354E+03   -0.10214E-06   -0.60798E-07  1680   0.101E-02
   1 F= -.56636970E+03 E0= -.56636970E+03  d E =-.189718E-18
  in kB      -1.07023    -1.96138    -0.75549    -0.11762    -0.02939    -0.07441
  largest force 9.2 meV/Å
point 14
DAV:  14    -0.566369721486E+03    0.62824E-06   -0.11834E-06  1936   0.123E-02
   1 F= -.56636972E+03 E0= -.56636972E+03  d E =-.285591E-18
  in kB      -1.05362    -1.96372    -0.76558    -0.11351    -0.02895    -0.07980
  largest force 19.3 meV/Å
point 15
DAV:  16    -0.566369500868E+03   -0.11174E-05   -0.71930E-06  2240   0.210E-02
   1 F= -.56636950E+03 E0= -.56636950E+03  d E =-.530559E-18
  in kB      -0.99317    -1.93550    -0.75310    -0.11026    -0.02439    -0.08447
  largest force 8.9 meV/Å
point 16
DAV:  14    -0.566369694570E+03   -0.57970E-06   -0.45762E-06  2248   0.181E-02
   1 F= -.56636969E+03 E0= -.56636969E+03  d E =-.391826E-18
  in kB      -0.99075    -1.91197    -0.71665    -0.11303    -0.02396    -0.08136
  largest force 10.4 meV/Å
point 17
DAV:  14    -0.566369597029E+03   -0.40709E-07   -0.56716E-07  1680   0.137E-02
   1 F= -.56636960E+03 E0= -.56636960E+03  d E =-.563017E-18
  in kB      -1.00506    -1.92598    -0.74011    -0.09894    -0.02854    -0.08587
  largest force 10.9 meV/Å
point 18
DAV:  14    -0.566369694742E+03   -0.15134E-08   -0.68923E-07  1664   0.106E-02
   1 F= -.56636969E+03 E0= -.56636969E+03  d E =-.424246E-18
  in kB      -1.01464    -1.93137    -0.75407    -0.11038    -0.02728    -0.08112
  largest force 6.0 meV/Å
point 19
DAV:  14    -0.566369695148E+03   -0.20071E-07   -0.14203E-07  1640   0.552E-03
   1 F= -.56636970E+03 E0= -.56636970E+03  d E =-.421247E-18
  in kB      -1.01757    -1.93337    -0.75608    -0.11024    -0.02665    -0.08159
  largest force 4.0 meV/Å
```

The last point's cell, positions and forces are:

```
  volume of cell :     1256.13
      direct lattice vectors                 reciprocal lattice vectors
    -9.049457800 -0.009979100  0.005404700    -0.110522652  0.033031272  0.029520076
    -4.369361000 -4.601311300-11.210208500    -0.000053178 -0.000063865 -0.089157466
    -3.696929700-12.379824600  0.011072900     0.000108855 -0.080779477  0.033114094

 POSITION                                       TOTAL-FORCE (eV/Angst)
 -----------------------------------------------------------------------------------
     -9.42647     -8.93163     -1.70716        -0.000231      0.001264      0.000477
    -12.02809    -11.76811     -7.11790        -0.000596      0.000613     -0.000149
     -1.19145     -2.12651     -1.73711         0.000088     -0.000298     -0.000576
     -7.41508     -2.32418     -4.28807        -0.001269     -0.000271      0.000399
     -5.76201     -5.55983     -3.93693         0.001470     -0.001221      0.000108
     -8.28177     -5.16583     -1.45669        -0.001807     -0.001000      0.001260
     -5.10098    -11.95794     -4.12278        -0.001124      0.000233     -0.000223
    -11.96058    -14.27300     -9.77638        -0.000533      0.001347     -0.000547
    -10.12172     -5.01574     -9.46120        -0.000374     -0.000047      0.000817
     -9.87840     -6.88101     -4.35713        -0.002494     -0.000423      0.001289
    -14.35962    -10.58572     -9.54861        -0.001231     -0.000395     -0.000585
     -7.46204     -4.72192     -7.07631        -0.000395     -0.000867     -0.000535
     -9.14222    -14.08302     -7.30552         0.001291      0.000174     -0.001475
    -12.78713     -7.32968     -9.94172        -0.000310     -0.000630      0.000656
     -8.67028    -10.45468     -5.23490         0.000637      0.001329      0.000383
     -7.59772    -12.16284     -1.28542         0.000492      0.000971     -0.000552
    -10.31099     -8.18298     -7.72538        -0.000616     -0.001002     -0.000089
     -4.86652     -8.68843     -6.07185        -0.001108     -0.000210      0.001237
     -8.87454    -11.40187     -9.41701        -0.000064     -0.000138     -0.001062
    -10.65357    -10.66278    -10.75760        -0.000848     -0.000154     -0.000612
     -3.75340     -2.51433     -4.16020         0.000454     -0.000496     -0.000576
     -2.87418     -5.32754     -1.44022         0.000751     -0.001421      0.000809
     -3.79156     -4.91638     -6.94785         0.000019     -0.000389      0.000882
     -7.36683     -7.50952     -9.86170        -0.000721      0.000016      0.001443
    -15.61809    -14.26051     -9.83227        -0.000156      0.000299     -0.000739
     -6.51778     -8.73901     -2.19069         0.001075     -0.000577      0.000585
    -11.22397    -12.09587     -1.35327        -0.000823      0.001219      0.000474
     -4.16582     -8.66281     -2.19588         0.001035      0.000299      0.001090
     -5.61934     -2.90147     -1.09351         0.002816     -0.000740      0.001665
    -13.90236    -14.77232     -6.62716        -0.001517      0.001697     -0.001083
     -5.54988     -4.26504    -10.14218        -0.000134      0.001087      0.000354
    -13.77137    -15.45988    -11.18608         0.001554     -0.002177      0.002407
    -12.36550    -10.38293     -5.01386         0.000913      0.000912     -0.002730
    -10.19539     -4.10985     -0.01333        -0.001592     -0.001840     -0.002663
     -5.58635     -3.62335     -5.60246         0.002406      0.003127     -0.000332
     -8.41609     -8.07055     -6.05484         0.002942     -0.000294     -0.001811
 -----------------------------------------------------------------------------------
    total drift:                               -0.004389      0.002351      0.001041
```

Strain 2 reversed is ε₂ = −1%.

```
point 1
DAV:  14    -0.566354180077E+03   -0.11602E-05   -0.14622E-05  2656   0.221E-02
   1 F= -.56635418E+03 E0= -.56635418E+03  d E =-.388897E-14
  in kB       1.76807     5.25882     2.29951    -0.01808    -0.60171    -0.11743
  largest force 229.6 meV/Å
point 2
DAV:  12    -0.566367709714E+03    0.14589E-06   -0.25911E-06  2048   0.158E-02
   1 F= -.56636771E+03 E0= -.56636771E+03  d E =-.230766E-30
  in kB       0.40070     1.40342     0.46463     0.07287     0.10373    -0.10572
  largest force 49.6 meV/Å
point 3
DAV:   5    -0.566337451226E+03   -0.38314E-05   -0.46658E-05  2048   0.320E-02
   1 F= -.56633745E+03 E0= -.56633745E+03  d E =-.288213E-25
  in kB       0.01709    -2.19208    -0.55167     0.09926     0.71341    -0.03666
  largest force 160.9 meV/Å
point 4
DAV:  21    -0.566365426578E+03    0.62657E-07   -0.21021E-06  2024   0.234E-02
   1 F= -.56636543E+03 E0= -.56636543E+03  d E =-.258987E-25
  in kB       0.58801     0.86873     0.53891     0.05083     0.23018    -0.09037
  largest force 30.9 meV/Å
point 5
DAV:  18    -0.566367401767E+03    0.77418E-06   -0.33624E-06  2248   0.155E-02
   1 F= -.56636740E+03 E0= -.56636740E+03  d E =-.142860E-25
  in kB       0.58899     1.40226     0.63390     0.04245     0.14607    -0.09965
  largest force 19.1 meV/Å
point 6
DAV:  14    -0.566367661884E+03    0.59055E-06   -0.81701E-06  2328   0.230E-02
   1 F= -.56636766E+03 E0= -.56636766E+03  d E =-.187338E-25
  in kB       0.54021     1.48325     0.61449     0.05165     0.11787    -0.10069
  largest force 23.9 meV/Å
point 7
DAV:  14    -0.566367782389E+03   -0.42390E-07   -0.56901E-07  1664   0.128E-02
   1 F= -.56636778E+03 E0= -.56636778E+03  d E =-.271476E-25
  in kB       0.56124     1.51162     0.63492     0.04792     0.14921    -0.09248
  largest force 10.7 meV/Å
point 8
DAV:  14    -0.566367887852E+03   -0.11327E-06   -0.11099E-06  1664   0.202E-02
   1 F= -.56636789E+03 E0= -.56636789E+03  d E =-.393810E-25
  in kB       0.57025     1.56965     0.63439     0.05396     0.14984    -0.08522
  largest force 9.9 meV/Å
point 9
DAV:  14    -0.566367878433E+03   -0.10696E-06   -0.84241E-07  1664   0.167E-02
   1 F= -.56636788E+03 E0= -.56636788E+03  d E =-.978225E-25
  in kB       0.56980     1.61889     0.66318     0.08445     0.12446    -0.11469
  largest force 12.9 meV/Å
point 10
DAV:  14    -0.566367928036E+03    0.35241E-07   -0.83416E-07  1696   0.153E-02
   1 F= -.56636793E+03 E0= -.56636793E+03  d E =-.152150E-24
  in kB       0.52859     1.59138     0.67254     0.07633     0.08949    -0.13284
  largest force 12.2 meV/Å
point 11
DAV:  15    -0.566366731846E+03   -0.15058E-07   -0.15967E-05  2640   0.329E-02
   1 F= -.56636673E+03 E0= -.56636673E+03  d E =-.145570E-24
  in kB       0.40443     1.54662     0.72875     0.05543    -0.02214    -0.19059
  largest force 47.9 meV/Å
point 12
DAV:  14    -0.566367921211E+03    0.13617E-06   -0.83032E-07  1784   0.172E-02
   1 F= -.56636792E+03 E0= -.56636792E+03  d E =-.115532E-24
  in kB       0.51824     1.60926     0.70303     0.06399     0.07184    -0.13132
  largest force 10.6 meV/Å
point 13
DAV:  14    -0.566367654691E+03   -0.13002E-07   -0.21139E-06  1952   0.134E-02
   1 F= -.56636765E+03 E0= -.56636765E+03  d E =-.973291E-25
  in kB       0.45914     1.60183     0.69527     0.04712     0.06217    -0.15996
  largest force 13.8 meV/Å
point 14
DAV:  14    -0.566367936471E+03   -0.32496E-06   -0.15793E-06  1760   0.194E-02
   1 F= -.56636794E+03 E0= -.56636794E+03  d E =-.159769E-24
  in kB       0.50871     1.60780     0.67027     0.06120     0.09034    -0.14786
  largest force 9.2 meV/Å
point 15
DAV:  14    -0.566367919959E+03   -0.16688E-06   -0.16409E-06  1720   0.268E-02
   1 F= -.56636792E+03 E0= -.56636792E+03  d E =-.218580E-24
  in kB       0.54189     1.65073     0.69545     0.06147     0.10847    -0.15497
  largest force 17.2 meV/Å
point 16
DAV:  14    -0.566367958404E+03   -0.39345E-07   -0.43490E-07  1664   0.916E-03
   1 F= -.56636796E+03 E0= -.56636796E+03  d E =-.185537E-24
  in kB       0.51946     1.62976     0.68129     0.06944     0.10631    -0.14943
  largest force 7.9 meV/Å
point 17
DAV:  15    -0.566367969704E+03    0.14748E-05   -0.18221E-06  1712   0.263E-02
   1 F= -.56636797E+03 E0= -.56636797E+03  d E =-.194548E-24
  in kB       0.68806     1.80730     0.84388     0.07886     0.09594    -0.14665
  largest force 21.7 meV/Å
point 18
DAV:  14    -0.566367937961E+03   -0.32401E-06   -0.14964E-06  1744   0.195E-02
   1 F= -.56636794E+03 E0= -.56636794E+03  d E =-.227949E-24
  in kB       0.52669     1.67603     0.70155     0.07505     0.07440    -0.15104
  largest force 10.8 meV/Å
point 19
DAV:  14    -0.566367959582E+03    0.46175E-06   -0.11515E-06  1680   0.180E-02
   1 F= -.56636796E+03 E0= -.56636796E+03  d E =-.197942E-24
  in kB       0.48889     1.59795     0.65269     0.07016     0.10665    -0.15041
  largest force 10.9 meV/Å
point 20
DAV:  14    -0.566367958520E+03   -0.52023E-09   -0.14498E-07  1664   0.812E-03
   1 F= -.56636796E+03 E0= -.56636796E+03  d E =-.201954E-24
  in kB       0.51376     1.62399     0.67584     0.06964     0.10620    -0.14992
  largest force 5.3 meV/Å
```

The last point's cell, positions and forces are:

```
  volume of cell :     1231.26
      direct lattice vectors                 reciprocal lattice vectors
    -9.049457800 -0.009781500  0.005404700    -0.110522652  0.033698570  0.029520075
    -4.369361000 -4.510196300-11.210208500    -0.000053178 -0.000065155 -0.089157466
    -3.696929700-12.134679600  0.011072900     0.000108855 -0.082411386  0.033114094

 POSITION                                       TOTAL-FORCE (eV/Angst)
 -----------------------------------------------------------------------------------
     -9.44987     -8.71143     -1.70870         0.000951     -0.000453     -0.000136
    -12.00962    -11.54377     -7.11905        -0.002311     -0.001060     -0.001539
     -1.18991     -2.08028     -1.74157        -0.000044      0.000584     -0.000055
     -7.40247     -2.23844     -4.29908         0.000076      0.001135     -0.000115
     -5.78022     -5.47709     -3.94346         0.000864      0.001524      0.000570
     -8.26218     -5.09266     -1.44444        -0.000866     -0.001087     -0.000590
     -5.10626    -11.73786     -4.14700         0.000268     -0.001026      0.000519
    -11.96846    -13.95010     -9.78291         0.001120     -0.000468      0.000321
    -10.10684     -4.94310     -9.46059         0.000160     -0.000195      0.000210
     -9.90934     -6.68160     -4.36770        -0.001013      0.000508      0.000479
    -14.33480    -10.42715     -9.53905        -0.001704      0.000202     -0.001232
     -7.45529     -4.62875     -7.09295         0.000704      0.000487     -0.000677
     -9.10807    -13.76421     -7.30822         0.000434      0.001185      0.000432
    -12.78257     -7.17149     -9.94267        -0.000180     -0.000425      0.001796
     -8.69917    -10.27794     -5.18560         0.001705      0.003519     -0.003515
     -7.59512    -11.92854     -1.29118         0.000693     -0.000484      0.000757
    -10.32007     -8.02739     -7.70843        -0.001767      0.000683      0.001254
     -4.89885     -8.49796     -6.10126         0.002195     -0.001586     -0.000635
     -8.83040    -11.14390     -9.40055        -0.000122     -0.000486     -0.000838
    -10.63107    -10.45017    -10.73828        -0.000401     -0.000631      0.000128
     -3.73806     -2.46193     -4.15609        -0.000825      0.001616      0.000898
     -2.85474     -5.28112     -1.43192        -0.000916      0.001495      0.000016
     -3.79080     -4.85083     -6.95125         0.001522      0.000955      0.000374
     -7.36383     -7.36639     -9.85897        -0.000938     -0.000337     -0.000913
    -15.62343    -13.96529     -9.82951         0.000992      0.001057      0.000247
     -6.55910     -8.55283     -2.19673         0.000648     -0.001185     -0.000267
    -11.22332    -11.87678     -1.35289        -0.000068      0.000707     -0.000963
     -4.20364     -8.51268     -2.18607         0.000729      0.000156     -0.000617
     -5.59824     -2.86588     -1.11596         0.002911      0.000188      0.002579
    -13.91418    -14.50248     -6.62729        -0.000522      0.000620      0.000513
     -5.56090     -4.14335    -10.15445         0.001958     -0.002155      0.000854
    -13.77359    -15.14858    -11.18765        -0.003000      0.002062     -0.002156
    -12.37189    -10.15428     -5.02463        -0.000998      0.001714      0.002676
    -10.18614     -4.04749     -0.00585        -0.001153     -0.001659     -0.000655
     -5.57608     -3.54496     -5.60801        -0.003740     -0.002728     -0.000515
     -8.43056     -7.90199     -6.03122         0.002635     -0.004432      0.000793
 -----------------------------------------------------------------------------------
    total drift:                               -0.001642      0.000197      0.003712
```

Strain 3 is ε₃ = 1%.

```
point 1
DAV:  19    -0.566358516985E+03   -0.16014E-05   -0.45370E-06  2096   0.143E-02
   1 F= -.56635852E+03 E0= -.56635852E+03  d E =-.115603E-23
  in kB      -2.50798    -2.44633    -4.91036     0.14870     0.01113    -0.23733
  largest force 155.5 meV/Å
point 2
DAV:  15    -0.566371418424E+03   -0.39025E-07   -0.17525E-06  1856   0.220E-02
   1 F= -.56637142E+03 E0= -.56637142E+03  d E =-.601794E-23
  in kB      -1.39196    -0.94747    -1.43212    -0.00520    -0.06882    -0.10932
  largest force 46.0 meV/Å
point 3
DAV:  26    -0.566364109682E+03   -0.20868E-06   -0.87067E-06  2032   0.183E-02
   1 F= -.56636411E+03 E0= -.56636411E+03  d E =-.168783E-18
  in kB      -1.15741    -0.48974    -0.22493    -0.02913     0.00542    -0.15275
  largest force 58.3 meV/Å
point 4
DAV:  17    -0.566370922700E+03    0.79618E-06   -0.12762E-05  2368   0.208E-02
   1 F= -.56637092E+03 E0= -.56637092E+03  d E =-.347915E-19
  in kB      -1.38993    -0.92368    -1.52350    -0.01247    -0.04355    -0.13044
  largest force 25.6 meV/Å
point 5
DAV:  14    -0.566371402587E+03   -0.71701E-06   -0.27969E-06  1952   0.236E-02
   1 F= -.56637140E+03 E0= -.56637140E+03  d E =-.415469E-19
  in kB      -1.37757    -0.94817    -1.54651    -0.01367    -0.05610    -0.12555
  largest force 14.3 meV/Å
point 6
DAV:  14    -0.566371370240E+03   -0.51408E-06   -0.19948E-06  1768   0.120E-02
   1 F= -.56637137E+03 E0= -.56637137E+03  d E =-.913323E-19
  in kB      -1.33030    -0.86935    -1.59646    -0.01602    -0.01956    -0.14842
  largest force 8.7 meV/Å
point 7
DAV:  14    -0.566371487710E+03    0.14294E-07   -0.99375E-07  1680   0.192E-02
   1 F= -.56637149E+03 E0= -.56637149E+03  d E =-.970095E-19
  in kB      -1.37833    -0.90913    -1.62330    -0.02890    -0.04089    -0.13954
  largest force 8.0 meV/Å
point 8
DAV:  14    -0.566371509413E+03    0.46301E-07   -0.24380E-06  1920   0.150E-02
   1 F= -.56637151E+03 E0= -.56637151E+03  d E =-.156427E-18
  in kB      -1.35907    -0.92236    -1.61779    -0.02950    -0.06626    -0.12439
  largest force 9.1 meV/Å
point 9
DAV:  14    -0.566371546078E+03   -0.17022E-06   -0.98761E-07  1664   0.131E-02
   1 F= -.56637155E+03 E0= -.56637155E+03  d E =-.164543E-18
  in kB      -1.36193    -0.93124    -1.62727    -0.02091    -0.06416    -0.13828
  largest force 9.3 meV/Å
point 10
DAV:  14    -0.566371535415E+03   -0.28867E-07   -0.70040E-07  1648   0.167E-02
   1 F= -.56637154E+03 E0= -.56637154E+03  d E =-.216909E-18
  in kB      -1.34639    -0.91194    -1.62402    -0.02484    -0.05531    -0.13350
  largest force 7.0 meV/Å
point 11
DAV:  14    -0.566371558805E+03    0.27285E-08   -0.85751E-07  1664   0.166E-02
   1 F= -.56637156E+03 E0= -.56637156E+03  d E =-.190199E-18
  in kB      -1.34994    -0.91234    -1.59665    -0.02974    -0.06283    -0.12892
  largest force 6.5 meV/Å
point 12
DAV:  14    -0.566371565876E+03   -0.27365E-07   -0.12839E-06  1664   0.135E-02
   1 F= -.56637157E+03 E0= -.56637157E+03  d E =-.196806E-18
  in kB      -1.36846    -0.94317    -1.63843    -0.03473    -0.06023    -0.12651
  largest force 7.3 meV/Å
point 13
DAV:  14    -0.566371547874E+03   -0.14693E-06   -0.20733E-06  1664   0.261E-02
   1 F= -.56637155E+03 E0= -.56637155E+03  d E =-.203399E-18
  in kB      -1.35534    -0.93616    -1.63175    -0.02265    -0.05971    -0.12781
  largest force 10.7 meV/Å
point 14
DAV:  14    -0.566371558861E+03   -0.61533E-07   -0.71394E-07  1672   0.119E-02
   1 F= -.56637156E+03 E0= -.56637156E+03  d E =-.152614E-18
  in kB      -1.33446    -0.91306    -1.59183    -0.03364    -0.07271    -0.12716
  largest force 6.1 meV/Å
point 15
DAV:  14    -0.566371557155E+03   -0.16049E-06   -0.10654E-06  1664   0.184E-02
   1 F= -.56637156E+03 E0= -.56637156E+03  d E =-.269453E-18
  in kB      -1.40231    -0.94309    -1.64167    -0.03143    -0.06819    -0.14044
  largest force 32.7 meV/Å
point 16
DAV:  28    -0.566352858187E+03   -0.36051E-06   -0.46644E-06  2096   0.224E-02
   1 F= -.56635286E+03 E0= -.56635286E+03  d E =-.230993E-12
  in kB      -1.60457    -0.45463    -1.45929    -0.04583    -0.02294    -0.28608
  largest force 96.3 meV/Å
point 17
DAV:  39    -0.566370851932E+03   -0.13313E-05   -0.26445E-06  2112   0.163E-02
   1 F= -.56637085E+03 E0= -.56637085E+03  d E =-.483962E-17
  in kB      -1.37777    -0.83246    -1.58331    -0.04700    -0.05066    -0.15788
  largest force 15.2 meV/Å
point 18
DAV:  19    -0.566371504203E+03    0.34911E-06   -0.94724E-06  2240   0.290E-02
   1 F= -.56637150E+03 E0= -.56637150E+03  d E =-.504177E-18
  in kB      -1.29171    -0.82520    -1.53228    -0.03259    -0.06829    -0.14115
  largest force 5.3 meV/Å
point 19
DAV:  14    -0.566371505734E+03   -0.14559E-07   -0.20413E-07  1664   0.896E-03
   1 F= -.56637151E+03 E0= -.56637151E+03  d E =-.523366E-18
  in kB      -1.35802    -0.89129    -1.59723    -0.03346    -0.06725    -0.13990
  largest force 7.6 meV/Å
```

The last point's cell, positions and forces are:

```
  volume of cell :     1256.13
      direct lattice vectors                 reciprocal lattice vectors
    -9.049457800 -0.009880300  0.005458700    -0.110522652  0.033361584  0.029227798
    -4.369361000 -4.555753800-11.322310600    -0.000053178 -0.000064503 -0.088274719
    -3.696929700-12.257252100  0.011183600     0.000108855 -0.081587272  0.032786232

 POSITION                                       TOTAL-FORCE (eV/Angst)
 -----------------------------------------------------------------------------------
     -9.41918     -8.82616     -1.71278        -0.000465      0.000530     -0.000738
    -12.03297    -11.65903     -7.19712         0.000305      0.000001      0.001525
     -1.19022     -2.10093     -1.74092        -0.000336     -0.000376     -0.000026
     -7.41013     -2.27579     -4.35472        -0.000544      0.001364     -0.000672
     -5.78503     -5.51920     -3.99605        -0.000801      0.000309      0.000336
     -8.27071     -5.12840     -1.45336        -0.000486     -0.000231     -0.000396
     -5.10031    -11.86737     -4.18853         0.000620      0.001160      0.000077
    -11.96072    -14.10629     -9.88452        -0.000111      0.001278      0.000304
    -10.11392     -4.96909     -9.55897        -0.000734     -0.000294     -0.000526
     -9.91068     -6.79195     -4.38981         0.000456      0.000626      0.000589
    -14.34501    -10.50040     -9.65375         0.001104     -0.000288      0.000459
     -7.46527     -4.66958     -7.14743         0.000542      0.000105      0.000143
     -9.11636    -13.92864     -7.36741         0.000262      0.000939      0.000404
    -12.77553     -7.25009    -10.05233        -0.000397     -0.000697     -0.000377
     -8.69263    -10.36039     -5.26147         0.001323      0.000180     -0.000247
     -7.58368    -12.04782     -1.27302         0.001051      0.000557      0.000052
    -10.30744     -8.08602     -7.77319        -0.000217     -0.000737     -0.000709
     -4.89661     -8.60855     -6.14854        -0.000806      0.001027      0.001126
     -8.86614    -11.27507     -9.50105        -0.000547      0.000378     -0.000446
    -10.64362    -10.55383    -10.85525        -0.000087      0.000311     -0.000010
     -3.74525     -2.49951     -4.21108        -0.000372      0.000591      0.000760
     -2.86159     -5.30409     -1.43216        -0.001028     -0.000674      0.000187
     -3.80041     -4.89504     -7.00722        -0.000268     -0.000784      0.000975
     -7.36363     -7.43484     -9.96908         0.000070     -0.000742      0.000365
    -15.61780    -14.09978     -9.95056        -0.000511      0.000951     -0.001585
     -6.52103     -8.64837     -2.21741         0.000527      0.000782     -0.001000
    -11.21625    -11.98706     -1.34668         0.000068      0.000823     -0.000806
     -4.16742     -8.58319     -2.25411         0.000625     -0.000511      0.000746
     -5.60551     -2.88037     -1.12934         0.005952     -0.004531     -0.001323
    -13.92769    -14.63439     -6.72663         0.000559      0.002571      0.005859
     -5.54730     -4.20972    -10.21722        -0.000865      0.000315     -0.003539
    -13.76570    -15.30188    -11.29494        -0.000014     -0.001989      0.000274
    -12.37741    -10.28360     -5.08793        -0.000575      0.001654     -0.000945
    -10.18833     -4.07286     -0.00747        -0.001933     -0.005034     -0.001940
     -5.58542     -3.58597     -5.66141        -0.000101      0.000824      0.001141
     -8.43221     -7.97461     -6.07812        -0.002270     -0.000389     -0.000035
 -----------------------------------------------------------------------------------
    total drift:                                0.000180     -0.004509      0.005528
```

Strain 3 reversed is ε₃ = −1%.

```
point 1
DAV:  15    -0.566354631145E+03   -0.11084E-05   -0.10261E-05  2456   0.226E-02
   1 F= -.56635463E+03 E0= -.56635463E+03  d E =-.133593E-31
  in kB       2.14301     2.14626     4.96792    -0.22346     0.06203     0.07533
  largest force 166.4 meV/Å
point 2
DAV:  15    -0.566367382350E+03    0.14845E-06   -0.39070E-06  1984   0.198E-02
   1 F= -.56636738E+03 E0= -.56636738E+03  d E =-.621833E-25
  in kB       0.84134     0.56614     1.59456    -0.04613     0.16123    -0.06781
  largest force 11.7 meV/Å
point 3
DAV:  11    -0.566367367269E+03   -0.12367E-05   -0.58566E-06  2288   0.254E-02
   1 F= -.56636737E+03 E0= -.56636737E+03  d E =-.884751E-24
  in kB       0.70452     0.38341     1.54552    -0.00220     0.17212    -0.08402
  largest force 14.2 meV/Å
point 4
DAV:  24    -0.566362745727E+03   -0.91609E-06   -0.21986E-06  1800   0.235E-02
   1 F= -.56636275E+03 E0= -.56636275E+03  d E =-.729148E-26
  in kB       0.57632     0.21706     1.86564     0.07144     0.18208    -0.12007
  largest force 62.8 meV/Å
point 5
DAV:  15    -0.566367110471E+03   -0.43733E-06   -0.57366E-06  2136   0.176E-02
   1 F= -.56636711E+03 E0= -.56636711E+03  d E =-.275358E-25
  in kB       0.75306     0.44452     1.70454    -0.00516     0.16115    -0.08092
  largest force 30.8 meV/Å
point 6
DAV:  14    -0.566367335995E+03    0.74007E-07   -0.85169E-07  1688   0.130E-02
   1 F= -.56636734E+03 E0= -.56636734E+03  d E =-.416432E-25
  in kB       0.77915     0.46272     1.66042    -0.00994     0.16240    -0.07711
  largest force 14.9 meV/Å
point 7
DAV:  14    -0.566367361392E+03   -0.37129E-07   -0.93396E-07  1688   0.153E-02
   1 F= -.56636736E+03 E0= -.56636736E+03  d E =-.532378E-25
  in kB       0.83087     0.50969     1.74343    -0.01258     0.14193    -0.06897
  largest force 15.2 meV/Å
point 8
DAV:  14    -0.566367386627E+03   -0.13595E-07   -0.87123E-07  1664   0.100E-02
   1 F= -.56636739E+03 E0= -.56636739E+03  d E =-.492069E-25
  in kB       0.77796     0.47587     1.71514    -0.00663     0.14744    -0.07251
  largest force 11.0 meV/Å
point 9
DAV:  14    -0.566367345727E+03   -0.75885E-06   -0.11989E-06  1696   0.167E-02
   1 F= -.56636735E+03 E0= -.56636735E+03  d E =-.714972E-25
  in kB       0.67282     0.42270     1.52810     0.01817     0.16367    -0.09379
  largest force 10.9 meV/Å
point 10
DAV:  14    -0.566367362164E+03   -0.35819E-06   -0.29893E-06  1776   0.241E-02
   1 F= -.56636736E+03 E0= -.56636736E+03  d E =-.523312E-25
  in kB       0.74040     0.47567     1.63802     0.00813     0.12484    -0.07554
  largest force 13.4 meV/Å
point 11
DAV:  14    -0.566366849973E+03    0.35722E-06   -0.17791E-06  1832   0.231E-02
   1 F= -.56636685E+03 E0= -.56636685E+03  d E =-.395112E-25
  in kB       0.88066     0.55106     1.78226    -0.01306     0.08839    -0.03292
  largest force 11.4 meV/Å
point 12
DAV:  14    -0.566367416335E+03   -0.59175E-06   -0.16365E-06  1848   0.234E-02
   1 F= -.56636742E+03 E0= -.56636742E+03  d E =-.102843E-24
  in kB       0.78706     0.49644     1.67669     0.00616     0.12959    -0.06553
  largest force 8.3 meV/Å
point 13
DAV:  14    -0.566367432033E+03   -0.77056E-07   -0.11107E-06  1688   0.131E-02
   1 F= -.56636743E+03 E0= -.56636743E+03  d E =-.135308E-24
  in kB       0.82557     0.48000     1.68766    -0.02390     0.12264    -0.07203
  largest force 14.7 meV/Å
point 14
DAV:  14    -0.566367321765E+03   -0.63081E-06   -0.43955E-06  2048   0.181E-02
   1 F= -.56636732E+03 E0= -.56636732E+03  d E =-.166993E-24
  in kB       0.83265     0.43758     1.66238    -0.04821     0.13068    -0.06963
  largest force 10.9 meV/Å
point 15
DAV:  15    -0.566367463674E+03    0.95844E-06   -0.26557E-06  1944   0.128E-02
   1 F= -.56636746E+03 E0= -.56636746E+03  d E =-.169270E-24
  in kB       0.81498     0.47470     1.66295    -0.03049     0.13276    -0.07252
  largest force 24.7 meV/Å
point 16
DAV:  14    -0.566367455996E+03   -0.32524E-07   -0.32346E-07  1656   0.889E-03
   1 F= -.56636746E+03 E0= -.56636746E+03  d E =-.156868E-24
  in kB       0.80887     0.47846     1.63686    -0.03091     0.14215    -0.06386
  largest force 6.3 meV/Å
point 17
DAV:  14    -0.566367508214E+03   -0.45151E-07   -0.13260E-06  1664   0.174E-02
   1 F= -.56636751E+03 E0= -.56636751E+03  d E =-.210057E-24
  in kB       0.80764     0.47685     1.61465    -0.02655     0.14493    -0.03614
  largest force 14.9 meV/Å
point 18
DAV:  14    -0.566367519925E+03   -0.12609E-06   -0.25977E-06  1760   0.214E-02
   1 F= -.56636752E+03 E0= -.56636752E+03  d E =-.160398E-24
  in kB       0.81734     0.46589     1.58094    -0.01110     0.14293    -0.05399
  largest force 9.1 meV/Å
point 19
DAV:  14    -0.566367455387E+03   -0.81760E-07   -0.63872E-07  1664   0.110E-02
   1 F= -.56636746E+03 E0= -.56636746E+03  d E =-.186546E-24
  in kB       0.80078     0.47131     1.62968    -0.03080     0.14146    -0.06488
  largest force 10.9 meV/Å
point 20
DAV:  14    -0.566367456176E+03   -0.23741E-07   -0.14460E-07  1640   0.665E-03
   1 F= -.56636746E+03 E0= -.56636746E+03  d E =-.196483E-24
  in kB       0.80888     0.47772     1.63571    -0.03124     0.14144    -0.06392
  largest force 7.3 meV/Å
```

The last point's cell, positions and forces are:

```
  volume of cell :     1231.26
      direct lattice vectors                 reciprocal lattice vectors
    -9.049457800 -0.009880300  0.005350700    -0.110522652  0.033361584  0.029818258
    -4.369361000 -4.555753800-11.098106400    -0.000053178 -0.000064504 -0.090058046
    -3.696929700-12.257252100  0.010962200     0.000108855 -0.081587272  0.033448580

 POSITION                                       TOTAL-FORCE (eV/Angst)
 -----------------------------------------------------------------------------------
     -9.44860     -8.81957     -1.70856         0.000016      0.002992      0.000559
    -12.00907    -11.65473     -7.04843        -0.001609     -0.001395     -0.000163
     -1.18951     -2.10158     -1.73426        -0.000831     -0.000089      0.001477
     -7.40834     -2.28228     -4.23289         0.001743     -0.001555      0.001340
     -5.76006     -5.51614     -3.87896         0.002272      0.000194     -0.000827
     -8.28278     -5.13104     -1.44744         0.000517     -0.001161      0.000478
     -5.10891    -11.83663     -4.08620         0.005057      0.003304     -0.002268
    -11.96291    -14.11270     -9.67605        -0.003752     -0.001256      0.000596
    -10.11793     -4.98140     -9.35565        -0.000172     -0.000481     -0.002889
     -9.87536     -6.78072     -4.33719        -0.000576      0.002062     -0.000146
    -14.36251    -10.51251     -9.43501         0.000473     -0.000815      0.001133
     -7.45118     -4.67692     -7.01770         0.002064     -0.006190     -0.003226
     -9.12804    -13.91770     -7.24275        -0.000649     -0.002288     -0.000149
    -12.79971     -7.25510     -9.82542        -0.002041      0.002504     -0.000642
     -8.66982    -10.37776     -5.17199        -0.000589     -0.001027      0.002269
     -7.60528    -12.04712     -1.29498        -0.002225     -0.000727     -0.000925
    -10.32232     -8.12430     -7.66297        -0.001232     -0.000955     -0.000028
     -4.85979     -8.57823     -6.01595        -0.000801      0.002277     -0.001810
     -8.84575    -11.27158     -9.32415        -0.000066     -0.000987      0.000490
    -10.64989    -10.56043    -10.64698        -0.000992     -0.000837      0.000515
     -3.74540     -2.47620     -4.09999        -0.003817      0.001725     -0.002821
     -2.87338     -5.29871     -1.44360         0.000516      0.001501      0.001804
     -3.78086     -4.87473     -6.88255        -0.000714     -0.000484     -0.002514
     -7.37413     -7.43628     -9.75250         0.002880      0.000732     -0.001163
    -15.61997    -14.11356     -9.71802         0.002753     -0.000492      0.003367
     -6.54611     -8.64915     -2.17439        -0.000073      0.000539     -0.000135
    -11.22923    -11.98442     -1.35420         0.000535     -0.000648     -0.002960
     -4.19327     -8.59525     -2.13366         0.001507      0.000060      0.001192
     -5.62116     -2.88477     -1.07405        -0.000426      0.000862      0.002728
    -13.89474    -14.64375     -6.53996        -0.000706      0.003934      0.001060
     -5.55399     -4.19203    -10.06655        -0.000092     -0.003889     -0.000164
    -13.77516    -15.30290    -11.07842         0.000007      0.000016      0.003868
    -12.35648    -10.26521     -4.95160        -0.002391     -0.004768      0.004866
    -10.20090     -4.08213     -0.01054         0.004311      0.000820     -0.003193
     -5.57606     -3.58060     -5.54364        -0.004261      0.003690     -0.000144
     -8.41049     -8.00177     -6.01359         0.003365      0.002832     -0.001575
 -----------------------------------------------------------------------------------
    total drift:                               -0.001032     -0.002906      0.001707
```

Strain 4 is ε₄ = 1.5%.

```
point 1
DAV:  13    -0.566355577356E+03   -0.17456E-05   -0.17900E-05  2744   0.243E-02
   1 F= -.56635558E+03 E0= -.56635558E+03  d E =-.134332E-10
  in kB      -0.63381     0.75806    -0.02721    -0.01586    -3.52168     0.21352
  largest force 178.4 meV/Å
point 2
DAV:  10    -0.566371272760E+03   -0.10229E-06   -0.17342E-05  3328   0.306E-02
   1 F= -.56637127E+03 E0= -.56637127E+03  d E =-.401255E-25
  in kB      -0.39368    -0.39145    -0.30411    -0.03836    -0.72849    -0.01391
  largest force 30.8 meV/Å
point 3
DAV:  21    -0.566349313853E+03   -0.11398E-05   -0.66056E-06  2200   0.255E-02
   1 F= -.56634931E+03 E0= -.56634931E+03  d E =-.409032E-21
  in kB      -0.43975    -1.03436    -0.17195    -0.18878     1.63232    -0.09035
  largest force 110.3 meV/Å
point 4
DAV:  21    -0.566370129276E+03    0.71631E-06   -0.24049E-06  1952   0.182E-02
   1 F= -.56637013E+03 E0= -.56637013E+03  d E =-.707157E-25
  in kB      -0.30555    -0.37399    -0.15535    -0.09958    -0.33133     0.00142
  largest force 22.6 meV/Å
point 5
DAV:  16    -0.566371153869E+03   -0.92689E-06   -0.54229E-06  2088   0.238E-02
   1 F= -.56637115E+03 E0= -.56637115E+03  d E =-.129032E-25
  in kB      -0.43280    -0.43601    -0.32079    -0.06774    -0.61164    -0.01252
  largest force 48.9 meV/Å
point 6
DAV:  14    -0.566371229347E+03   -0.56800E-07   -0.63555E-07  1712   0.132E-02
   1 F= -.56637123E+03 E0= -.56637123E+03  d E =-.127912E-25
  in kB      -0.29068    -0.30532    -0.21349    -0.05124    -0.65970    -0.01611
  largest force 10.4 meV/Å
point 7
DAV:  14    -0.566371369587E+03   -0.87184E-07   -0.98638E-07  1664   0.199E-02
   1 F= -.56637137E+03 E0= -.56637137E+03  d E =-.426463E-25
  in kB      -0.26130    -0.32900    -0.21964    -0.05363    -0.66529    -0.00854
  largest force 9.5 meV/Å
point 8
DAV:  14    -0.566371452337E+03   -0.43874E-07   -0.35326E-07  1664   0.965E-03
   1 F= -.56637145E+03 E0= -.56637145E+03  d E =-.122975E-24
  in kB      -0.27109    -0.34776    -0.23817    -0.04327    -0.72478    -0.00267
  largest force 8.2 meV/Å
point 9
DAV:  14    -0.566371518296E+03    0.19958E-06   -0.17560E-06  1984   0.121E-02
   1 F= -.56637152E+03 E0= -.56637152E+03  d E =-.140491E-24
  in kB      -0.24983    -0.31430    -0.21336    -0.05323    -0.76363     0.00719
  largest force 6.6 meV/Å
point 10
DAV:  17    -0.566371495933E+03   -0.35155E-06   -0.16744E-06  1720   0.203E-02
   1 F= -.56637150E+03 E0= -.56637150E+03  d E =-.239346E-24
  in kB      -0.21608    -0.28383    -0.19319    -0.06820    -0.77180     0.03045
  largest force 13.5 meV/Å
point 11
DAV:  14    -0.566371514144E+03   -0.90335E-06   -0.65105E-06  2384   0.199E-02
   1 F= -.56637151E+03 E0= -.56637151E+03  d E =-.354891E-24
  in kB      -0.21682    -0.25094    -0.16367    -0.06743    -0.76735     0.01752
  largest force 26.1 meV/Å
point 12
DAV:  17    -0.566371485840E+03   -0.30643E-07   -0.35133E-06  2096   0.254E-02
   1 F= -.56637149E+03 E0= -.56637149E+03  d E =-.505320E-24
  in kB      -0.14600    -0.23216    -0.13828    -0.06568    -0.75520     0.01501
  largest force 8.7 meV/Å
point 13
DAV:  14    -0.566371522267E+03    0.18266E-07   -0.74661E-07  1688   0.148E-02
   1 F= -.56637152E+03 E0= -.56637152E+03  d E =-.423001E-24
  in kB      -0.22375    -0.29672    -0.17065    -0.07774    -0.75626     0.03006
  largest force 4.9 meV/Å
point 14
DAV:  14    -0.566371544406E+03   -0.13129E-06   -0.13254E-06  1664   0.187E-02
   1 F= -.56637154E+03 E0= -.56637154E+03  d E =-.442306E-24
  in kB      -0.21062    -0.27638    -0.18608    -0.06452    -0.77375     0.03569
  largest force 7.6 meV/Å
point 15
DAV:  14    -0.566371546779E+03   -0.63119E-07   -0.81936E-07  1680   0.115E-02
   1 F= -.56637155E+03 E0= -.56637155E+03  d E =-.758851E-24
  in kB      -0.21592    -0.29696    -0.17478    -0.06160    -0.77544     0.02234
  largest force 3.6 meV/Å
point 16
DAV:  14    -0.566371554843E+03   -0.14301E-06   -0.14757E-06  1664   0.217E-02
   1 F= -.56637155E+03 E0= -.56637155E+03  d E =-.446653E-24
  in kB      -0.23672    -0.30425    -0.18387    -0.06911    -0.76393     0.03150
  largest force 8.0 meV/Å
point 17
DAV:  14    -0.566371556204E+03   -0.57869E-07   -0.88623E-07  1664   0.153E-02
   1 F= -.56637156E+03 E0= -.56637156E+03  d E =-.842303E-24
  in kB      -0.22000    -0.28743    -0.18406    -0.06776    -0.77817     0.02806
  largest force 5.7 meV/Å
point 18
DAV:  14    -0.566371554542E+03   -0.29560E-06   -0.75420E-07  1664   0.180E-02
   1 F= -.56637155E+03 E0= -.56637155E+03  d E =-.656608E-24
  in kB      -0.15714    -0.22688    -0.11274    -0.06038    -0.77260     0.02726
  largest force 7.4 meV/Å
point 19
DAV:  14    -0.566371546578E+03   -0.93438E-07   -0.82815E-07  1664   0.884E-03
   1 F= -.56637155E+03 E0= -.56637155E+03  d E =-.889732E-24
  in kB      -0.22394    -0.30617    -0.18455    -0.06160    -0.77535     0.02193
  largest force 5.6 meV/Å
point 20
DAV:  14    -0.566371546868E+03   -0.10834E-07   -0.10135E-07  1592   0.613E-03
   1 F= -.56637155E+03 E0= -.56637155E+03  d E =-.905300E-24
  in kB      -0.22414    -0.30582    -0.18413    -0.06146    -0.77516     0.02199
  largest force 4.7 meV/Å
```

The last point's cell, positions and forces are:

```
  volume of cell :     1243.63
      direct lattice vectors                 reciprocal lattice vectors
    -9.049457800 -0.009839800  0.005330600    -0.110522652  0.033142048  0.029271510
    -4.369361000 -4.639830400-11.244376700    -0.000053178  0.000604211 -0.089161997
    -3.696929700-12.257169100 -0.080856500     0.000108855 -0.081840231  0.033727896

 POSITION                                       TOTAL-FORCE (eV/Angst)
 -----------------------------------------------------------------------------------
     -9.42045     -8.81901     -1.77029         0.000679     -0.000164     -0.000651
    -12.01245    -11.70115     -7.20574         0.000017      0.001983     -0.001197
     -1.19282     -2.09783     -1.75472        -0.000472     -0.000766     -0.000584
     -7.41214     -2.31943     -4.32362        -0.001182     -0.001600     -0.000304
     -5.76331     -5.54941     -3.96257         0.000713     -0.000082     -0.000138
     -8.28567     -5.13036     -1.49012        -0.000121      0.000265     -0.000520
     -5.10248    -11.86889     -4.22807         0.001402      0.000145      0.001183
    -11.96398    -14.20143     -9.87885        -0.000462     -0.000575      0.000945
    -10.11847     -5.07220     -9.48350        -0.000657     -0.000668     -0.000833
     -9.89270     -6.80273     -4.42616        -0.002421     -0.001878     -0.000307
    -14.35969    -10.60753     -9.62271         0.000765      0.000622      0.000417
     -7.45032     -4.73046     -7.11042        -0.000555     -0.000725      0.001016
     -9.13008    -13.96929     -7.43382        -0.001352     -0.000468     -0.000544
    -12.79082     -7.35149     -9.99328         0.000102      0.000986     -0.001748
     -8.68959    -10.40915     -5.23816         0.001164     -0.000365      0.000010
     -7.58765    -12.04999     -1.36014        -0.000311     -0.000272      0.000128
    -10.32465     -8.18453     -7.76096        -0.000378     -0.001281      0.000321
     -4.90375     -8.62948     -6.19215        -0.000225     -0.000070      0.000205
     -8.84739    -11.33970     -9.50273        -0.000802     -0.000252      0.000149
    -10.65183    -10.63926    -10.83236         0.000232     -0.000767     -0.000570
     -3.75072     -2.50466     -4.18901        -0.000402      0.000446     -0.000938
     -2.87335     -5.29714     -1.47604         0.000276     -0.000187     -0.000476
     -3.78058     -4.92122     -6.97053        -0.000182     -0.000436     -0.000010
     -7.37195     -7.52987     -9.91390         0.000120      0.000085     -0.000208
    -15.62096    -14.20267     -9.94525        -0.000195     -0.000371      0.000147
     -6.52036     -8.65616     -2.25804        -0.000300      0.000305     -0.000062
    -11.21309    -11.98568     -1.44236         0.000334      0.000229     -0.000486
     -4.16574     -8.60622     -2.28071        -0.000217      0.000307      0.000251
     -5.61523     -2.88346     -1.13054         0.002216      0.002011      0.000771
    -13.90325    -14.68644     -6.73558         0.000193      0.000097      0.000006
     -5.54598     -4.29258    -10.17329        -0.000152     -0.001613      0.000371
    -13.76724    -15.39413    -11.29446         0.000610      0.004258      0.001799
    -12.37347    -10.29101     -5.12355         0.001724      0.003084      0.000663
    -10.20030     -4.08152     -0.03948        -0.000164     -0.002270      0.000815
     -5.57891     -3.62190     -5.63251         0.001703      0.001465     -0.000131
     -8.42771     -8.03723     -6.09245        -0.001703     -0.001480      0.000511
 -----------------------------------------------------------------------------------
    total drift:                               -0.000085      0.000890      0.001359
```

Strain 4 reversed is ε₄ = −1.5%.

```
point 1
DAV:  14    -0.566354941685E+03   -0.17465E-05   -0.14527E-05  2552   0.294E-02
   1 F= -.56635494E+03 E0= -.56635494E+03  d E =-.303270E-25
  in kB       0.18098    -1.01704     0.04154    -0.05273     3.56022    -0.38316
  largest force 168.9 meV/Å
point 2
DAV:  12    -0.566370476409E+03    0.37831E-06   -0.15148E-06  1856   0.180E-02
   1 F= -.56637048E+03 E0= -.56637048E+03  d E =-.726997E-24
  in kB      -0.27198    -0.04628     0.19982    -0.03540     0.80690    -0.16421
  largest force 12.7 meV/Å
point 3
DAV:  14    -0.566370697911E+03    0.77041E-07   -0.16087E-06  1784   0.186E-02
   1 F= -.56637070E+03 E0= -.56637070E+03  d E =-.280938E-26
  in kB      -0.38839    -0.16764     0.05981    -0.00843     0.86409    -0.20366
  largest force 8.8 meV/Å
point 4
DAV:  20    -0.566356065520E+03   -0.13651E-05   -0.49834E-06  2208   0.264E-02
   1 F= -.56635607E+03 E0= -.56635607E+03  d E =-.142144E-23
  in kB      -0.88372    -0.61335    -0.37915     0.14930     1.11703    -0.43272
  largest force 86.6 meV/Å
point 5
DAV:  19    -0.566370105247E+03   -0.16473E-06   -0.13790E-06  1872   0.205E-02
   1 F= -.56637011E+03 E0= -.56637011E+03  d E =-.863887E-20
  in kB      -0.40825    -0.18637     0.02911     0.02691     0.94424    -0.27276
  largest force 22.8 meV/Å
point 6
DAV:  14    -0.566370634619E+03   -0.11681E-06   -0.12398E-06  1760   0.147E-02
   1 F= -.56637063E+03 E0= -.56637063E+03  d E =-.189983E-19
  in kB      -0.35636    -0.14738     0.09271     0.00432     0.91021    -0.22757
  largest force 13.4 meV/Å
point 7
DAV:  14    -0.566370666597E+03   -0.21071E-07   -0.98838E-07  1664   0.213E-02
   1 F= -.56637067E+03 E0= -.56637067E+03  d E =-.279443E-19
  in kB      -0.42204    -0.18347     0.06393    -0.00184     0.90866    -0.22858
  largest force 10.6 meV/Å
point 8
DAV:  14    -0.566370742448E+03    0.74026E-07   -0.23445E-06  1760   0.141E-02
   1 F= -.56637074E+03 E0= -.56637074E+03  d E =-.433891E-19
  in kB      -0.41421    -0.13718     0.09197     0.00187     0.88473    -0.23300
  largest force 6.6 meV/Å
point 9
DAV:  14    -0.566370750111E+03   -0.41673E-07   -0.89680E-07  1664   0.199E-02
   1 F= -.56637075E+03 E0= -.56637075E+03  d E =-.478152E-19
  in kB      -0.35683    -0.12215     0.11080     0.00708     0.86622    -0.22405
  largest force 12.8 meV/Å
point 10
DAV:  14    -0.566370764691E+03   -0.80039E-07   -0.80285E-07  1664   0.101E-02
   1 F= -.56637076E+03 E0= -.56637076E+03  d E =-.611083E-19
  in kB      -0.38768    -0.13813     0.09628     0.00030     0.86908    -0.23291
  largest force 4.7 meV/Å
point 11
DAV:  17    -0.566370700528E+03    0.71513E-06   -0.20704E-06  2112   0.177E-02
   1 F= -.56637070E+03 E0= -.56637070E+03  d E =-.111229E-18
  in kB      -0.39416    -0.12160     0.09888     0.00811     0.85884    -0.23049
  largest force 27.4 meV/Å
point 12
DAV:  14    -0.566370794943E+03   -0.46552E-06   -0.69620E-07  1744   0.115E-02
   1 F= -.56637079E+03 E0= -.56637079E+03  d E =-.955289E-19
  in kB      -0.37420    -0.11207     0.12330     0.00064     0.85363    -0.22487
  largest force 33.4 meV/Å
point 13
DAV:  14    -0.566370708609E+03   -0.25986E-06   -0.79545E-07  1800   0.189E-02
   1 F= -.56637071E+03 E0= -.56637071E+03  d E =-.662049E-19
  in kB      -0.39463    -0.08671     0.14769     0.02204     0.85254    -0.23339
  largest force 6.6 meV/Å
point 14
DAV:  14    -0.566370733317E+03   -0.35310E-07   -0.23447E-06  1824   0.278E-02
   1 F= -.56637073E+03 E0= -.56637073E+03  d E =-.857041E-19
  in kB      -0.43553    -0.13250     0.10705     0.01835     0.84964    -0.22804
  largest force 11.9 meV/Å
point 15
DAV:  14    -0.566370533025E+03   -0.72927E-07   -0.77374E-07  1760   0.164E-02
   1 F= -.56637053E+03 E0= -.56637053E+03  d E =-.256527E-18
  in kB      -0.39743    -0.13283     0.10193    -0.00594     0.82762    -0.21596
  largest force 8.8 meV/Å
point 16
DAV:  14    -0.566370776823E+03   -0.37096E-06   -0.12879E-06  1760   0.234E-02
   1 F= -.56637078E+03 E0= -.56637078E+03  d E =-.115843E-18
  in kB      -0.38544    -0.10691     0.13212     0.01008     0.84301    -0.22408
  largest force 6.0 meV/Å
point 17
DAV:  14    -0.566370785588E+03    0.11467E-06   -0.26561E-06  1888   0.136E-02
   1 F= -.56637079E+03 E0= -.56637079E+03  d E =-.105560E-18
  in kB      -0.35643    -0.10898     0.12785     0.00885     0.84429    -0.22107
  largest force 5.0 meV/Å
point 18
DAV:  14    -0.566370785999E+03   -0.13948E-07   -0.13945E-07  1664   0.727E-03
   1 F= -.56637079E+03 E0= -.56637079E+03  d E =-.107172E-18
  in kB      -0.36059    -0.11277     0.12406     0.00886     0.84404    -0.22032
  largest force 4.5 meV/Å
```

The last point's cell, positions and forces are:

```
  volume of cell :     1243.63
      direct lattice vectors                 reciprocal lattice vectors
    -9.049457800 -0.009920800  0.005478800    -0.110522652  0.033584874  0.029771962
    -4.369361000 -4.471677200-11.176040300    -0.000053178 -0.000733226 -0.089162966
    -3.696929700-12.257335100  0.103002300     0.000108855 -0.081343492  0.032504018

 POSITION                                       TOTAL-FORCE (eV/Angst)
 -----------------------------------------------------------------------------------
     -9.44870     -8.82706     -1.64934        -0.000787      0.000700     -0.001128
    -12.02628    -11.61126     -7.03471         0.000015     -0.000977     -0.001036
     -1.18837     -2.10981     -1.72151        -0.001278      0.000255     -0.001050
     -7.40726     -2.23830     -4.26280         0.000141      0.000430     -0.002094
     -5.78219     -5.48411     -3.91382        -0.001093     -0.001625      0.000120
     -8.26593     -5.13427     -1.40970        -0.000480     -0.001620     -0.000757
     -5.10582    -11.82853     -4.04475         0.000111     -0.001863      0.003390
    -11.96418    -14.02039     -9.68174         0.001187      0.000411      0.000348
    -10.11568     -4.88273     -9.43425         0.001445      0.000525     -0.000342
     -9.88383     -6.76226     -4.30388        -0.000906     -0.000009     -0.001104
    -14.34515    -10.40877     -9.46479        -0.000676      0.001828     -0.000464
     -7.46565     -4.61494     -7.05802        -0.002005      0.001699     -0.000599
     -9.11430    -13.87472     -7.17632        -0.000629     -0.001905      0.000561
    -12.78358     -7.15608     -9.88761        -0.000022      0.000766      0.000729
     -8.67185    -10.32062     -5.19414         0.002406      0.000191      0.000249
     -7.60517    -12.04649     -1.21115        -0.000348     -0.000128     -0.000182
    -10.30779     -8.02405     -7.67658        -0.000274     -0.000387     -0.000132
     -4.85158     -8.55435     -5.97424        -0.000632      0.002060      0.001075
     -8.86163    -11.20611     -9.31908        -0.000146      0.000381     -0.001258
    -10.64007    -10.47704    -10.66610        -0.001052     -0.001243      0.001459
     -3.74353     -2.46764     -4.12115         0.001399     -0.002159      0.000267
     -2.86046     -5.31194     -1.39798        -0.000332      0.001142      0.000631
     -3.80071     -4.84518     -6.91984         0.000118     -0.000663     -0.001268
     -7.36407     -7.34658     -9.80696         0.000528      0.000170     -0.001280
    -15.61931    -14.01443     -9.72221        -0.000331     -0.000912     -0.001002
     -6.54633     -8.64287     -2.13003        -0.000225      0.001071     -0.000297
    -11.23492    -11.98693     -1.26203         0.001240      0.001131      0.000602
     -4.19403     -8.57585     -2.10182         0.000206      0.001782      0.002137
     -5.60914     -2.88926     -1.07279         0.003635      0.001532     -0.001086
    -13.92045    -14.57810     -6.52276        -0.001163     -0.002502      0.000473
     -5.56099     -4.11355    -10.11919         0.001934     -0.000983      0.001037
    -13.77725    -15.21396    -11.07928         0.001444     -0.002845      0.000575
    -12.35915    -10.25214     -4.91442         0.001913      0.001388     -0.000836
    -10.18703     -4.07793      0.02054        -0.002519     -0.000836      0.002015
     -5.58403     -3.54293     -5.57386        -0.001992      0.003966     -0.000626
     -8.41267     -7.93340     -6.00595        -0.000832     -0.000771      0.000872
 -----------------------------------------------------------------------------------
    total drift:                               -0.000103      0.003817      0.002209
```

Strain 5 is ε₅ = 1.5%.

```
point 1
DAV:  19    -0.566354742277E+03    0.59354E-06   -0.38468E-06  2280   0.271E-02
   1 F= -.56635474E+03 E0= -.56635474E+03  d E =-.840755E-30
  in kB      -0.63461    -0.14189    -0.22914    -0.47179     0.34280    -3.53108
  largest force 205.7 meV/Å
point 2
DAV:  16    -0.566370740671E+03   -0.43739E-06   -0.29191E-06  2072   0.263E-02
   1 F= -.56637074E+03 E0= -.56637074E+03  d E =-.300442E-27
  in kB      -0.01142    -0.21523    -0.11051    -0.11510     0.11987    -0.67350
  largest force 31.3 meV/Å
point 3
DAV:  25    -0.566368171825E+03   -0.43106E-05   -0.38144E-05  2200   0.651E-02
   1 F= -.56636817E+03 E0= -.56636817E+03  d E =-.898154E-34
  in kB       0.27516    -0.19169    -0.18352    -0.12937     0.11224     0.03354
  largest force 47.4 meV/Å
point 4
DAV:  17    -0.566370801405E+03    0.15515E-05   -0.51457E-06  2224   0.258E-02
   1 F= -.56637080E+03 E0= -.56637080E+03  d E =-.123505E-23
  in kB       0.03328    -0.23113    -0.13660    -0.10902     0.10726    -0.60995
  largest force 39.8 meV/Å
point 5
DAV:  14    -0.566370074176E+03    0.13412E-05   -0.42675E-06  2144   0.219E-02
   1 F= -.56637007E+03 E0= -.56637007E+03  d E =-.157305E-24
  in kB       0.06445    -0.25231    -0.18601    -0.08004     0.09191    -0.57042
  largest force 14.1 meV/Å
point 6
DAV:  14    -0.566370705432E+03    0.69439E-06   -0.37934E-06  2016   0.223E-02
   1 F= -.56637071E+03 E0= -.56637071E+03  d E =-.507586E-23
  in kB       0.04214    -0.22112    -0.13573    -0.11092     0.11315    -0.63687
  largest force 42.0 meV/Å
point 7
DAV:  14    -0.566371051578E+03   -0.18155E-06   -0.11906E-06  1736   0.164E-02
   1 F= -.56637105E+03 E0= -.56637105E+03  d E =-.138233E-22
  in kB       0.11399    -0.17136    -0.09941    -0.09020     0.13732    -0.62523
  largest force 15.9 meV/Å
point 8
DAV:  14    -0.566370943206E+03    0.31986E-06   -0.23589E-06  1904   0.112E-02
   1 F= -.56637094E+03 E0= -.56637094E+03  d E =-.125363E-22
  in kB       0.04287    -0.18675    -0.10231    -0.08343     0.11336    -0.68908
  largest force 12.5 meV/Å
point 9
DAV:  14    -0.566371069663E+03    0.97316E-07   -0.73108E-07  1664   0.175E-02
   1 F= -.56637107E+03 E0= -.56637107E+03  d E =-.193356E-22
  in kB       0.06929    -0.22205    -0.13564    -0.09213     0.14145    -0.64722
  largest force 10.1 meV/Å
point 10
DAV:  14    -0.566371153107E+03   -0.11412E-06   -0.96208E-07  1664   0.199E-02
   1 F= -.56637115E+03 E0= -.56637115E+03  d E =-.255999E-22
  in kB       0.07365    -0.21992    -0.12816    -0.08595     0.13568    -0.66640
  largest force 11.5 meV/Å
point 11
DAV:  15    -0.566371168000E+03    0.53757E-06   -0.18835E-06  1744   0.223E-02
   1 F= -.56637117E+03 E0= -.56637117E+03  d E =-.386119E-22
  in kB       0.21988    -0.07649     0.01725    -0.08279     0.13420    -0.67829
  largest force 10.4 meV/Å
point 12
DAV:  14    -0.566371014232E+03    0.18226E-06   -0.80916E-07  1744   0.114E-02
   1 F= -.56637101E+03 E0= -.56637101E+03  d E =-.792831E-22
  in kB       0.05381    -0.25059    -0.15255    -0.08203     0.13466    -0.71927
  largest force 23.3 meV/Å
point 13
DAV:  15    -0.566371211903E+03   -0.67818E-06   -0.45789E-06  2224   0.246E-02
   1 F= -.56637121E+03 E0= -.56637121E+03  d E =-.485691E-22
  in kB       0.00944    -0.29348    -0.19395    -0.08766     0.14565    -0.69493
  largest force 17.6 meV/Å
point 14
DAV:  14    -0.566371224457E+03   -0.14563E-07   -0.78254E-07  1648   0.113E-02
   1 F= -.56637122E+03 E0= -.56637122E+03  d E =-.846436E-22
  in kB       0.05566    -0.24716    -0.14728    -0.07937     0.15512    -0.71802
  largest force 9.0 meV/Å
point 15
DAV:  14    -0.566371252175E+03   -0.12444E-06   -0.88250E-07  1720   0.124E-02
   1 F= -.56637125E+03 E0= -.56637125E+03  d E =-.143935E-21
  in kB       0.04151    -0.21705    -0.12467    -0.07040     0.15512    -0.73146
  largest force 13.6 meV/Å
point 16
DAV:  14    -0.566371219337E+03    0.44646E-06   -0.19233E-06  1832   0.228E-02
   1 F= -.56637122E+03 E0= -.56637122E+03  d E =-.401302E-25
  in kB       0.03739    -0.16843    -0.08641    -0.07619     0.14056    -0.71967
  largest force 9.9 meV/Å
point 17
DAV:  14    -0.566371325082E+03    0.39377E-07   -0.10152E-06  1784   0.121E-02
   1 F= -.56637133E+03 E0= -.56637133E+03  d E =-.523845E-26
  in kB       0.05600    -0.17573    -0.09014    -0.07717     0.14375    -0.70700
  largest force 6.0 meV/Å
point 18
DAV:  14    -0.566371310112E+03    0.13320E-05   -0.45417E-06  2128   0.162E-02
   1 F= -.56637131E+03 E0= -.56637131E+03  d E =-.178713E-24
  in kB       0.02820    -0.21196    -0.11785    -0.07948     0.14005    -0.68766
  largest force 13.3 meV/Å
point 19
DAV:  14    -0.566371325846E+03    0.53660E-07   -0.10595E-06  1752   0.190E-02
   1 F= -.56637133E+03 E0= -.56637133E+03  d E =-.496488E-23
  in kB       0.06118    -0.17135    -0.08540    -0.07713     0.14448    -0.70724
  largest force 7.9 meV/Å
point 20
DAV:  14    -0.566371325872E+03   -0.12777E-07   -0.13837E-07  1664   0.830E-03
   1 F= -.56637133E+03 E0= -.56637133E+03  d E =-.400767E-22
  in kB       0.06575    -0.16566    -0.07984    -0.07673     0.14391    -0.70731
  largest force 7.3 meV/Å
```

The last point's cell, positions and forces are:

```
  volume of cell :     1243.63
      direct lattice vectors                 reciprocal lattice vectors
    -9.049417300 -0.009880300 -0.062466200    -0.110750282  0.033361584  0.030350703
    -4.453437600 -4.555753800-11.242978700     0.000615537 -0.000064503 -0.089162083
    -3.696846700-12.257252100 -0.016654100    -0.000139508 -0.081587272  0.033115140

 POSITION                                       TOTAL-FORCE (eV/Angst)
 -----------------------------------------------------------------------------------
     -9.41211     -8.82606     -1.76548        -0.000358      0.000496     -0.000176
    -12.10073    -11.65050     -7.24431         0.000113      0.000272     -0.000224
     -1.19000     -2.09931     -1.74201         0.000530     -0.000803      0.001338
     -7.46069     -2.28911     -4.33549        -0.000403      0.000726      0.001364
     -5.77820     -5.50469     -3.97538        -0.000920      0.000305      0.001349
     -8.28133     -5.13042     -1.51238         0.000233     -0.000217      0.000102
     -5.10097    -11.83688     -4.14500         0.000592      0.000285     -0.001195
    -12.03233    -14.12196     -9.86421        -0.000910      0.000826     -0.000167
    -10.18712     -4.98943     -9.52459        -0.000252      0.000859     -0.000213
     -9.88629     -6.79606     -4.43066        -0.001477      0.000489      0.001027
    -14.46394    -10.51024     -9.65264         0.000451     -0.001171      0.001064
     -7.49209     -4.68918     -7.12160        -0.000804     -0.001805     -0.000374
     -9.19909    -13.91587     -7.37946        -0.000134      0.001889      0.000168
    -12.88889     -7.25947    -10.02712        -0.000633     -0.001663     -0.000395
     -8.71583    -10.38621     -5.29252        -0.000699     -0.000593     -0.000822
     -7.57798    -12.05403     -1.33691         0.001985     -0.000426     -0.001216
    -10.43057     -8.13272     -7.76596        -0.001465     -0.002024     -0.000481
     -4.96981     -8.59148     -6.12206        -0.003630      0.002648     -0.002625
     -8.94693    -11.27766     -9.50231         0.001820     -0.001387      0.001094
    -10.73951    -10.55828    -10.83446        -0.001996      0.000495     -0.001193
     -3.79627     -2.44216     -4.20618        -0.001739     -0.000778      0.000764
     -2.86949     -5.29383     -1.46367        -0.001739     -0.001186     -0.001213
     -3.82342     -4.85548     -6.98727        -0.000203     -0.001563      0.000405
     -7.47297     -7.43502     -9.91611        -0.001118      0.000584      0.001934
    -15.68690    -14.12159     -9.92322         0.000391      0.001066     -0.000781
     -6.53142     -8.64833     -2.23630         0.000711      0.000323     -0.001014
    -11.20464    -11.98434     -1.42168        -0.000536      0.000083     -0.000738
     -4.17510     -8.57396     -2.24664         0.002885     -0.000229      0.000219
     -5.62096     -2.88134     -1.14429         0.004653     -0.001944      0.001076
    -13.93545    -14.64106     -6.72146         0.001367      0.001371      0.000385
     -5.62661     -4.20306    -10.18478        -0.000611     -0.000356     -0.002341
    -13.83988    -15.31140    -11.27781        -0.001399     -0.003306      0.004683
    -12.40855    -10.24199     -5.15208         0.002152     -0.000252      0.002155
    -10.20437     -4.07847     -0.08486         0.001940      0.005873     -0.003975
     -5.62318     -3.57327     -5.64421         0.000095      0.004408     -0.000778
     -8.48077     -8.01501     -6.15567         0.001109     -0.003297      0.000794
 -----------------------------------------------------------------------------------
    total drift:                                0.002025      0.000205     -0.000614
```

Strain 5 reversed is ε₅ = −1.5%.

```
point 1
DAV:  19    -0.566356650784E+03   -0.10716E-05   -0.14563E-06  1904   0.223E-02
   1 F= -.56635665E+03 E0= -.56635665E+03  d E =-.136792E-25
  in kB       0.34154    -0.25157     0.22475     0.39416    -0.25124     3.40135
  largest force 218.8 meV/Å
point 2
DAV:  15    -0.566372826384E+03   -0.12779E-06   -0.14028E-06  1856   0.225E-02
   1 F= -.56637283E+03 E0= -.56637283E+03  d E =-.802941E-24
  in kB      -0.46307    -0.24516    -0.00536     0.02934    -0.05165     0.56508
  largest force 18.2 meV/Å
point 3
DAV:  15    -0.566372702386E+03   -0.22494E-06   -0.40388E-06  1992   0.215E-02
   1 F= -.56637270E+03 E0= -.56637270E+03  d E =-.456559E-23
  in kB      -0.38046    -0.23404    -0.00156    -0.02164    -0.04729     0.71401
  largest force 17.4 meV/Å
point 4
DAV:  14    -0.566373029624E+03   -0.14794E-05   -0.66877E-06  2272   0.211E-02
   1 F= -.56637303E+03 E0= -.56637303E+03  d E =-.137930E-22
  in kB      -0.45943    -0.23936     0.00242    -0.01612    -0.06181     0.64038
  largest force 9.0 meV/Å
point 5
DAV:  14    -0.566372895047E+03   -0.43514E-07   -0.32793E-06  1888   0.248E-02
   1 F= -.56637290E+03 E0= -.56637290E+03  d E =-.188257E-22
  in kB      -0.49876    -0.28381    -0.04182    -0.01768    -0.06904     0.69149
  largest force 12.0 meV/Å
point 6
DAV:  14    -0.566373060841E+03    0.12582E-06   -0.13755E-06  1664   0.215E-02
   1 F= -.56637306E+03 E0= -.56637306E+03  d E =-.191570E-22
  in kB      -0.46113    -0.25814    -0.01181    -0.01382    -0.06390     0.65608
  largest force 7.2 meV/Å
point 7
DAV:  14    -0.566373120816E+03   -0.77209E-07   -0.86900E-07  1664   0.124E-02
   1 F= -.56637312E+03 E0= -.56637312E+03  d E =-.158060E-22
  in kB      -0.47329    -0.25892    -0.01698    -0.00327    -0.06676     0.62791
  largest force 3.9 meV/Å
point 8
DAV:  14    -0.566373135105E+03   -0.39872E-07   -0.12709E-06  1872   0.194E-02
   1 F= -.56637314E+03 E0= -.56637314E+03  d E =-.143527E-22
  in kB      -0.52767    -0.27678    -0.04135     0.02468    -0.07567     0.57469
  largest force 13.7 meV/Å
point 9
DAV:  14    -0.566373192311E+03   -0.77569E-07   -0.11454E-06  1776   0.147E-02
   1 F= -.56637319E+03 E0= -.56637319E+03  d E =-.304574E-22
  in kB      -0.50481    -0.24487    -0.01253     0.04173    -0.08060     0.56216
  largest force 8.7 meV/Å
point 10
DAV:  14    -0.566373141925E+03   -0.43321E-07   -0.70507E-07  1704   0.115E-02
   1 F= -.56637314E+03 E0= -.56637314E+03  d E =-.332856E-22
  in kB      -0.48636    -0.26153     0.00551     0.02037    -0.06142     0.59264
  largest force 5.2 meV/Å
point 11
DAV:  18    -0.566372283025E+03    0.29531E-06   -0.27607E-06  2152   0.173E-02
   1 F= -.56637228E+03 E0= -.56637228E+03  d E =-.453541E-22
  in kB      -0.61314    -0.38211    -0.11546    -0.01730    -0.03357     0.63110
  largest force 27.0 meV/Å
point 12
DAV:  14    -0.566372982779E+03   -0.90259E-06   -0.32600E-06  2008   0.211E-02
   1 F= -.56637298E+03 E0= -.56637298E+03  d E =-.450940E-22
  in kB      -0.53021    -0.29588    -0.03534     0.00886    -0.05279     0.59809
  largest force 13.2 meV/Å
point 13
DAV:  14    -0.566373150004E+03   -0.60944E-06   -0.16248E-06  1808   0.224E-02
   1 F= -.56637315E+03 E0= -.56637315E+03  d E =-.460438E-22
  in kB      -0.44081    -0.20873     0.04024     0.01833    -0.06253     0.58904
  largest force 17.7 meV/Å
point 14
DAV:  14    -0.566373128040E+03    0.78977E-07   -0.12238E-06  1664   0.217E-02
   1 F= -.56637313E+03 E0= -.56637313E+03  d E =-.355209E-22
  in kB      -0.57996    -0.31246    -0.08852     0.01618    -0.06034     0.57236
  largest force 11.5 meV/Å
point 15
DAV:  14    -0.566373124776E+03    0.76911E-07   -0.15676E-06  1744   0.137E-02
   1 F= -.56637312E+03 E0= -.56637312E+03  d E =-.269957E-22
  in kB      -0.47906    -0.25869     0.01176     0.03013    -0.06782     0.61528
  largest force 13.5 meV/Å
point 16
DAV:  14    -0.566373164715E+03    0.14479E-08   -0.61604E-07  1688   0.941E-03
   1 F= -.56637316E+03 E0= -.56637316E+03  d E =-.381349E-22
  in kB      -0.49127    -0.25545    -0.00242     0.01944    -0.07759     0.58262
  largest force 9.4 meV/Å
point 17
DAV:  14    -0.566373194076E+03   -0.39592E-07   -0.66384E-07  1664   0.934E-03
   1 F= -.56637319E+03 E0= -.56637319E+03  d E =-.276047E-22
  in kB      -0.50784    -0.27019    -0.03172     0.01652    -0.07233     0.58537
  largest force 5.9 meV/Å
point 18
DAV:  14    -0.566373194354E+03   -0.13308E-07   -0.14968E-07  1640   0.527E-03
   1 F= -.56637319E+03 E0= -.56637319E+03  d E =-.279129E-22
  in kB      -0.50240    -0.26531    -0.02692     0.01654    -0.07222     0.58498
  largest force 6.0 meV/Å
```

The last point's cell, positions and forces are:

```
  volume of cell :     1243.63
      direct lattice vectors                 reciprocal lattice vectors
    -9.049498300 -0.009880300  0.073275600    -0.110307457  0.033361584  0.028692770
    -4.285284400 -4.555753800-11.177438300    -0.000721899 -0.000064504 -0.089162880
    -3.697012700-12.257252100  0.038799900     0.000357231 -0.081587272  0.033116773

 POSITION                                       TOTAL-FORCE (eV/Angst)
 -----------------------------------------------------------------------------------
     -9.45543     -8.81657     -1.64671        -0.000985     -0.000012     -0.000073
    -11.94992    -11.66247     -7.00233        -0.000695      0.000459     -0.000660
     -1.19115     -2.09919     -1.73026         0.000558     -0.000076     -0.000060
     -7.36290     -2.27335     -4.25208         0.000798     -0.000194     -0.001359
     -5.75371     -5.52394     -3.89516         0.000818     -0.001391     -0.000577
     -8.27119     -5.12469     -1.39349        -0.000010     -0.002826      0.001080
     -5.09682    -11.85395     -4.12246        -0.000921     -0.002351      0.000903
    -11.89202    -14.10294     -9.68938        -0.000264     -0.001562     -0.000776
    -10.04506     -4.96805     -9.39101         0.001259     -0.000675     -0.001491
     -9.88219     -6.77890     -4.29955        -0.001810      0.000043     -0.000452
    -14.24464    -10.50926     -9.44431        -0.000128     -0.000178     -0.000526
     -7.42012     -4.66922     -7.04080         0.000764     -0.000852     -0.001579
     -9.05887    -13.93265     -7.23756         0.000151      0.000317      0.000329
    -12.68857     -7.24874     -9.84875        -0.000642     -0.001428      0.000039
     -8.64799    -10.35898     -5.13400         0.000556      0.001479      0.000400
     -7.61201    -12.03907     -1.23011        -0.000195     -0.000420     -0.000627
    -10.20345     -8.08815     -7.66662         0.002865     -0.000472      0.002020
     -4.79496     -8.58971     -6.05072         0.000427     -0.001764      0.001003
     -8.76837    -11.27606     -9.32764        -0.001406      0.000586     -0.000379
    -10.55581    -10.55577    -10.67045         0.001339     -0.000269      0.000778
     -3.70265     -2.51250     -4.11146        -0.000468     -0.000763     -0.000243
     -2.86444     -5.30596     -1.41896        -0.000721      0.001153      0.000709
     -3.75333     -4.90506     -6.90293         0.000578     -0.001166     -0.000742
     -7.26586     -7.44257     -9.80557         0.000194      0.000101     -0.002043
    -15.55078    -14.09957     -9.73420        -0.000127      0.000013     -0.000132
     -6.53432     -8.64668     -2.15269        -0.000408      0.000122      0.000371
    -11.23999    -11.98564     -1.27925        -0.001661      0.001783     -0.000216
     -4.18383     -8.59633     -2.14556         0.000531     -0.000056      0.001031
     -5.60506     -2.88199     -1.06097        -0.001633     -0.001313      0.001798
    -13.88105    -14.63503     -6.52885         0.001709      0.001184     -0.000597
     -5.47648     -4.20581    -10.10018        -0.000660      0.001947     -0.002978
    -13.70204    -15.29495    -11.09113         0.001313      0.000154      0.000294
    -12.32517    -10.29275     -4.89644         0.001641      0.001796      0.000994
    -10.18465     -4.07845      0.06415         0.001233      0.000638      0.000672
     -5.53974     -3.59134     -5.56245        -0.001140      0.001485      0.000439
     -8.35916     -7.97360     -5.94172        -0.002858      0.004508      0.002650
 -----------------------------------------------------------------------------------
    total drift:                               -0.000639      0.004078      0.000988
```

Strain 6 is ε₆ = 1.5%.

```
point 1
DAV:  18    -0.566358272171E+03   -0.22206E-06   -0.42982E-06  2128   0.265E-02
   1 F= -.56635827E+03 E0= -.56635827E+03  d E =-.333539E-31
  in kB       0.11392    -0.19148     0.19377    -2.99597     0.06716    -0.51279
  largest force 202.2 meV/Å
point 2
DAV:  11    -0.566371531092E+03   -0.11358E-05   -0.69466E-06  2544   0.251E-02
   1 F= -.56637153E+03 E0= -.56637153E+03  d E =-.272145E-26
  in kB      -0.15533    -0.27935    -0.00481    -0.61717     0.04002    -0.16523
  largest force 14.8 meV/Å
point 3
DAV:  14    -0.566371470699E+03    0.90022E-06   -0.38514E-06  2096   0.190E-02
   1 F= -.56637147E+03 E0= -.56637147E+03  d E =-.950986E-24
  in kB      -0.26341    -0.33545    -0.07228    -0.73384     0.02110    -0.07748
  largest force 4.9 meV/Å
point 4
DAV:  11    -0.566371297482E+03   -0.63850E-06   -0.39250E-06  2144   0.139E-02
   1 F= -.56637130E+03 E0= -.56637130E+03  d E =-.499658E-23
  in kB      -0.29370    -0.37011    -0.11389    -0.78206     0.01882    -0.11399
  largest force 11.3 meV/Å
point 5
DAV:  14    -0.566371535614E+03   -0.38603E-07   -0.77069E-07  1688   0.158E-02
   1 F= -.56637154E+03 E0= -.56637154E+03  d E =-.753498E-23
  in kB      -0.25834    -0.33336    -0.07229    -0.77784     0.01994    -0.11403
  largest force 8.2 meV/Å
point 6
DAV:  14    -0.566371578011E+03   -0.86875E-08   -0.67890E-07  1680   0.148E-02
   1 F= -.56637158E+03 E0= -.56637158E+03  d E =-.130747E-22
  in kB      -0.24767    -0.34588    -0.08050    -0.81837     0.01918    -0.15753
  largest force 7.3 meV/Å
point 7
DAV:  14    -0.566371633546E+03   -0.18481E-08   -0.10231E-06  1688   0.176E-02
   1 F= -.56637163E+03 E0= -.56637163E+03  d E =-.120618E-22
  in kB      -0.27064    -0.38328    -0.10450    -0.81016     0.02858    -0.17696
  largest force 13.3 meV/Å
point 8
DAV:  14    -0.566371680220E+03    0.19107E-06   -0.20165E-06  1872   0.201E-02
   1 F= -.56637168E+03 E0= -.56637168E+03  d E =-.243179E-22
  in kB      -0.26559    -0.33713    -0.09054    -0.67823     0.01666    -0.09625
  largest force 16.1 meV/Å
point 9
DAV:  14    -0.566371609608E+03   -0.46603E-07   -0.23137E-06  1880   0.257E-02
   1 F= -.56637161E+03 E0= -.56637161E+03  d E =-.185947E-22
  in kB      -0.21783    -0.31572    -0.06883    -0.77335     0.00263    -0.15819
  largest force 8.6 meV/Å
point 10
DAV:  14    -0.566370978923E+03    0.67801E-07   -0.14442E-06  1792   0.185E-02
   1 F= -.56637098E+03 E0= -.56637098E+03  d E =-.814138E-23
  in kB      -0.27161    -0.47247    -0.18327    -0.82381     0.01222    -0.17113
  largest force 17.9 meV/Å
point 11
DAV:  14    -0.566371643316E+03   -0.69373E-06   -0.52140E-06  2248   0.245E-02
   1 F= -.56637164E+03 E0= -.56637164E+03  d E =-.199917E-22
  in kB      -0.18375    -0.32225    -0.05597    -0.72950     0.01041    -0.12375
  largest force 8.5 meV/Å
point 12
DAV:  14    -0.566371439500E+03    0.72246E-06   -0.35916E-06  1912   0.217E-02
   1 F= -.56637144E+03 E0= -.56637144E+03  d E =-.166592E-22
  in kB      -0.29916    -0.43704    -0.17700    -0.54771     0.04086    -0.00936
  largest force 18.2 meV/Å
point 13
DAV:  14    -0.566371686052E+03   -0.89969E-06   -0.44375E-06  2016   0.192E-02
   1 F= -.56637169E+03 E0= -.56637169E+03  d E =-.247929E-22
  in kB      -0.21319    -0.33727    -0.07249    -0.70445     0.01927    -0.11040
  largest force 20.4 meV/Å
point 14
DAV:  14    -0.566371668315E+03   -0.73986E-07   -0.66915E-07  1664   0.133E-02
   1 F= -.56637167E+03 E0= -.56637167E+03  d E =-.285137E-22
  in kB      -0.25385    -0.36980    -0.09715    -0.65971     0.03364    -0.08341
  largest force 10.2 meV/Å
point 15
DAV:  14    -0.566371719454E+03    0.67776E-08   -0.60439E-07  1664   0.121E-02
   1 F= -.56637172E+03 E0= -.56637172E+03  d E =-.270079E-22
  in kB      -0.23128    -0.35621    -0.10316    -0.64877     0.03647    -0.07924
  largest force 9.2 meV/Å
point 16
DAV:  14    -0.566371744306E+03   -0.57520E-07   -0.79587E-07  1664   0.165E-02
   1 F= -.56637174E+03 E0= -.56637174E+03  d E =-.273329E-22
  in kB      -0.21073    -0.34502    -0.09016    -0.65441     0.02829    -0.09717
  largest force 12.6 meV/Å
point 17
DAV:  14    -0.566371760873E+03    0.49442E-06   -0.21977E-06  1848   0.129E-02
   1 F= -.56637176E+03 E0= -.56637176E+03  d E =-.320190E-22
  in kB      -0.15989    -0.27352    -0.03488    -0.66884     0.02787    -0.10675
  largest force 6.2 meV/Å
point 18
DAV:  14    -0.566371596035E+03   -0.39335E-06   -0.12028E-06  1688   0.162E-02
   1 F= -.56637160E+03 E0= -.56637160E+03  d E =-.358169E-22
  in kB      -0.22612    -0.38884    -0.11449    -0.65510     0.00988    -0.10191
  largest force 21.9 meV/Å
point 19
DAV:  14    -0.566371761192E+03   -0.45937E-07   -0.11625E-06  1704   0.193E-02
   1 F= -.56637176E+03 E0= -.56637176E+03  d E =-.310743E-22
  in kB      -0.20091    -0.31280    -0.07256    -0.67006     0.02861    -0.10558
  largest force 9.8 meV/Å
point 20
DAV:  14    -0.566371761887E+03    0.39290E-09   -0.15689E-07  1664   0.689E-03
   1 F= -.56637176E+03 E0= -.56637176E+03  d E =-.328273E-22
  in kB      -0.20670    -0.31928    -0.07974    -0.66985     0.02906    -0.10619
  largest force 7.1 meV/Å
```

The last point's cell, positions and forces are:

```
  volume of cell :     1243.63
      direct lattice vectors                 reciprocal lattice vectors
    -9.049531900 -0.077751200  0.005404700    -0.110779095  0.034192427  0.029520076
    -4.403529200 -4.588524000-11.210208500    -0.000052697 -0.000064108 -0.089157466
    -3.788859100-12.284979100  0.011072900     0.000720800 -0.081592678  0.033114094

 POSITION                                       TOTAL-FORCE (eV/Angst)
 -----------------------------------------------------------------------------------
     -9.52309     -8.89798     -1.71969        -0.002131     -0.001465     -0.002068
    -12.10718    -11.75133     -7.11219         0.001179      0.000528     -0.000027
     -1.20361     -2.11845     -1.74544        -0.000530      0.000934      0.000644
     -7.43733     -2.33006     -4.30158         0.000730     -0.000259      0.000111
     -5.77040     -5.54716     -3.92460        -0.001993     -0.001066     -0.000250
     -8.29716     -5.21123     -1.45170        -0.000928     -0.001557      0.002215
     -5.19351    -11.88067     -4.12789        -0.000035     -0.000969      0.000733
    -12.09660    -14.20757     -9.77940        -0.001412      0.002654     -0.001868
    -10.16107     -5.05047     -9.45980         0.000673      0.000185     -0.001294
     -9.93012     -6.84577     -4.36992         0.002329      0.004948      0.000436
    -14.41076    -10.61459     -9.54350        -0.000871     -0.000288      0.000026
     -7.46658     -4.73888     -7.07737        -0.000634      0.000266     -0.002020
     -9.23815    -14.00207     -7.31557         0.001450      0.001948      0.001867
    -12.84540     -7.36109     -9.94233        -0.002049      0.000268      0.002167
     -8.75443    -10.43869     -5.21975         0.001454      0.000727     -0.002806
     -7.68584    -12.11853     -1.27978        -0.000414      0.000267     -0.000756
    -10.39420     -8.17911     -7.71846         0.001257      0.001452     -0.002042
     -4.94892     -8.62141     -6.07410         0.000727      0.002126      0.002274
     -8.92045    -11.32843     -9.38253         0.000831      0.000304      0.000691
    -10.70615    -10.64276    -10.74492         0.000830     -0.001331     -0.000323
     -3.77309     -2.50094     -4.16171         0.000040      0.000796      0.000959
     -2.89136     -5.31890     -1.43765        -0.000984     -0.002300      0.001665
     -3.79691     -4.91965     -6.93577        -0.001588      0.001605     -0.001142
     -7.42582     -7.47745     -9.87033        -0.000418     -0.003141     -0.000259
    -15.75019    -14.20929     -9.84937        -0.000489     -0.000715     -0.000935
     -6.62305     -8.70111     -2.18871         0.001030     -0.002347      0.000681
    -11.31436    -12.06274     -1.36077        -0.001954     -0.000587     -0.001075
     -4.26960     -8.61088     -2.18040        -0.000005     -0.000009     -0.000482
     -5.64381     -2.92965     -1.10657         0.001252     -0.002469      0.000686
    -14.03048    -14.72984     -6.63702         0.000997     -0.003080     -0.000182
     -5.57730     -4.24186    -10.14622         0.000265      0.000776      0.001702
    -13.89953    -15.40740    -11.19129         0.000667      0.000473      0.007046
    -12.44864    -10.37677     -5.00471         0.002002      0.004761     -0.004418
    -10.21707     -4.15803     -0.01303         0.000720      0.001379     -0.003191
     -5.59729     -3.62509     -5.60348        -0.002740     -0.003257      0.000040
     -8.48654     -8.06361     -6.06363         0.000745     -0.001560      0.001193
 -----------------------------------------------------------------------------------
    total drift:                                0.003364     -0.002405     -0.001478
```

Strain 6 reversed is ε₆ = −1.5%.

```
point 1
DAV:  15    -0.566359019524E+03    0.12384E-05   -0.69106E-06  2256   0.262E-02
   1 F= -.56635902E+03 E0= -.56635902E+03  d E =-.348654E-12
  in kB      -0.52676    -0.16204    -0.34730     2.92739     0.02891     0.35026
  largest force 204.4 meV/Å
point 2
DAV:  12    -0.566372418068E+03   -0.16078E-06   -0.78791E-06  2472   0.201E-02
   1 F= -.56637242E+03 E0= -.56637242E+03  d E =-.109818E-25
  in kB      -0.31102    -0.04258    -0.04437     0.53944     0.03941    -0.01529
  largest force 11.8 meV/Å
point 3
DAV:  10    -0.566372453110E+03   -0.80883E-07   -0.30955E-06  2120   0.222E-02
   1 F= -.56637245E+03 E0= -.56637245E+03  d E =-.771629E-26
  in kB      -0.27206    -0.05178    -0.07803     0.64679     0.05373    -0.06598
  largest force 7.8 meV/Å
point 4
DAV:   9    -0.566372675003E+03    0.82204E-06   -0.30771E-06  2240   0.166E-02
   1 F= -.56637268E+03 E0= -.56637268E+03  d E =-.178876E-23
  in kB      -0.33613    -0.08339    -0.08549     0.63606     0.04311    -0.05761
  largest force 3.4 meV/Å
point 5
DAV:  14    -0.566372710163E+03   -0.23773E-06   -0.18936E-06  1664   0.221E-02
   1 F= -.56637271E+03 E0= -.56637271E+03  d E =-.766181E-22
  in kB      -0.32005    -0.07550    -0.06844     0.61574     0.05654    -0.03038
  largest force 10.6 meV/Å
point 6
DAV:  14    -0.566372677669E+03   -0.12987E-06   -0.11318E-06  1664   0.198E-02
   1 F= -.56637268E+03 E0= -.56637268E+03  d E =-.396953E-21
  in kB      -0.33550    -0.08113    -0.09335     0.62203     0.05196    -0.04362
  largest force 13.1 meV/Å
point 7
DAV:  14    -0.566372723192E+03   -0.10071E-06   -0.13798E-06  1744   0.152E-02
   1 F= -.56637272E+03 E0= -.56637272E+03  d E =-.209187E-20
  in kB      -0.33408    -0.07940    -0.07334     0.61155     0.05712    -0.06403
  largest force 3.6 meV/Å
point 8
DAV:  14    -0.566372727166E+03   -0.22299E-06   -0.79494E-07  1664   0.135E-02
   1 F= -.56637273E+03 E0= -.56637273E+03  d E =-.453290E-20
  in kB      -0.34817    -0.07914    -0.07659     0.58144     0.06378    -0.04779
  largest force 6.0 meV/Å
point 9
DAV:  22    -0.566363013202E+03   -0.17145E-05   -0.66957E-06  2328   0.285E-02
   1 F= -.56636301E+03 E0= -.56636301E+03  d E =-.105822E-17
  in kB      -0.67968    -0.13393    -0.21426     0.15911     0.17696     0.21009
  largest force 61.9 meV/Å
point 10
DAV:  19    -0.566372696604E+03   -0.93309E-06   -0.15270E-05  2208   0.254E-02
   1 F= -.56637270E+03 E0= -.56637270E+03  d E =-.556782E-20
  in kB      -0.43516    -0.15182    -0.14591     0.54313     0.06947    -0.02382
  largest force 23.4 meV/Å
point 11
DAV:  15    -0.566372248352E+03   -0.39797E-06   -0.38009E-06  2144   0.185E-02
   1 F= -.56637225E+03 E0= -.56637225E+03  d E =-.475756E-20
  in kB      -0.41496    -0.04855     0.01407     0.48098     0.08651     0.04395
  largest force 10.2 meV/Å
point 12
DAV:  16    -0.566372719061E+03    0.11016E-06   -0.19238E-06  2072   0.207E-02
   1 F= -.56637272E+03 E0= -.56637272E+03  d E =-.754593E-20
  in kB      -0.39556    -0.10220    -0.08065     0.55153     0.07312    -0.01976
  largest force 5.5 meV/Å
point 13
DAV:  15    -0.566372713822E+03    0.13318E-05   -0.22905E-06  1968   0.187E-02
   1 F= -.56637271E+03 E0= -.56637271E+03  d E =-.511700E-20
  in kB      -0.40060    -0.05801    -0.05279     0.56268     0.07859    -0.02662
  largest force 7.2 meV/Å
point 14
DAV:  14    -0.566372763942E+03   -0.15461E-06   -0.27861E-06  1904   0.181E-02
   1 F= -.56637276E+03 E0= -.56637276E+03  d E =-.463927E-20
  in kB      -0.35001    -0.06204    -0.03944     0.56649     0.07821    -0.02367
  largest force 6.2 meV/Å
point 15
DAV:  14    -0.566372720110E+03    0.27980E-06   -0.21460E-06  1832   0.261E-02
   1 F= -.56637272E+03 E0= -.56637272E+03  d E =-.753394E-20
  in kB      -0.31611    -0.07950    -0.05370     0.56380     0.06737    -0.04215
  largest force 7.2 meV/Å
point 16
DAV:  14    -0.566372758118E+03   -0.69485E-07   -0.16017E-06  1672   0.248E-02
   1 F= -.56637276E+03 E0= -.56637276E+03  d E =-.555449E-20
  in kB      -0.34857    -0.07187    -0.06199     0.56244     0.07110    -0.02775
  largest force 6.2 meV/Å
point 17
DAV:  14    -0.566372730594E+03   -0.93758E-07   -0.21095E-06  1680   0.263E-02
   1 F= -.56637273E+03 E0= -.56637273E+03  d E =-.689021E-20
  in kB      -0.38282    -0.05335    -0.03696     0.57572     0.08692    -0.02981
  largest force 12.1 meV/Å
point 18
DAV:  14    -0.566372746015E+03    0.32305E-08   -0.89034E-07  1664   0.109E-02
   1 F= -.56637275E+03 E0= -.56637275E+03  d E =-.400682E-20
  in kB      -0.35552    -0.07479    -0.07117     0.57992     0.05933    -0.04263
  largest force 5.6 meV/Å
point 19
DAV:  14    -0.566372746350E+03   -0.32102E-07   -0.16092E-07  1664   0.718E-03
   1 F= -.56637275E+03 E0= -.56637275E+03  d E =-.402791E-20
  in kB      -0.34976    -0.07027    -0.06557     0.58008     0.05867    -0.04313
  largest force 5.7 meV/Å
```

The last point's cell, positions and forces are:

```
  volume of cell :     1243.63
      direct lattice vectors                 reciprocal lattice vectors
    -9.049383700  0.057990600  0.005404700    -0.110278643  0.032534494  0.029520075
    -4.335192800 -4.522983600-11.210208500    -0.000053665 -0.000064906 -0.089157466
    -3.605000300-12.229525100  0.011072900    -0.000503078 -0.081591045  0.033114094

 POSITION                                       TOTAL-FORCE (eV/Angst)
 -----------------------------------------------------------------------------------
     -9.33411     -8.74263     -1.69047        -0.000104      0.000420      0.001310
    -11.94061    -11.55920     -7.13830         0.000535      0.000591      0.000646
     -1.17672     -2.07960     -1.72866        -0.000706      0.000041     -0.000284
     -7.38296     -2.22855     -4.28599        -0.000160      0.000712      0.000474
     -5.76431     -5.48272     -3.94614        -0.000727      0.000233      0.001220
     -8.26062     -5.04538     -1.45666         0.000807      0.001014     -0.001255
     -5.00110    -11.81256     -4.14047        -0.000869      0.000879      0.000189
    -11.82518    -14.02116     -9.77038         0.001420     -0.000251     -0.000957
    -10.07384     -4.90590     -9.45482         0.001671     -0.000087      0.000234
     -9.86696     -6.73821     -4.35673         0.002420      0.001029     -0.001138
    -14.30249    -10.40377     -9.55477        -0.000067     -0.000639     -0.000811
     -7.44670     -4.61545     -7.08397        -0.000720     -0.000215      0.001045
     -9.01339    -13.84570     -7.29926        -0.000249     -0.001446     -0.001537
    -12.72880     -7.14899     -9.93692         0.000143     -0.000563     -0.000134
     -8.60488    -10.30667     -5.20313        -0.002193      0.001742      0.001731
     -7.50076    -11.97663     -1.28516         0.000652      0.000522     -0.001139
    -10.23861     -8.04837     -7.71596        -0.001313     -0.001361      0.002008
     -4.81821     -8.56196     -6.10270        -0.001369     -0.001982     -0.000044
     -8.80207    -11.22861     -9.45166         0.000561      0.001197     -0.000671
    -10.59714    -10.47381    -10.76209         0.001615      0.001751     -0.000740
     -3.72255     -2.46039     -4.15238        -0.000157      0.000112      0.000257
     -2.84947     -5.27445     -1.44331         0.000867     -0.000918     -0.000828
     -3.78036     -4.84448     -6.95269         0.000040     -0.000429      0.001845
     -7.30951     -7.39346     -9.84766        -0.001357     -0.001330     -0.001555
    -15.48498    -14.00702     -9.81328         0.000565     -0.000388      0.001252
     -6.43566     -8.59612     -2.19903         0.000023      0.000567     -0.000355
    -11.12680    -11.90325     -1.34344        -0.000590     -0.000016      0.000646
     -4.08209     -8.56280     -2.21462        -0.000025     -0.000184     -0.001160
     -5.57863     -2.83754     -1.09528        -0.000115      0.001499     -0.000190
    -13.78901    -14.53607     -6.61583        -0.000439     -0.001100      0.000127
     -5.52180     -4.16629    -10.14164        -0.000599     -0.000102      0.000059
    -13.63924    -15.19905    -11.17760         0.002335     -0.005158      0.000699
    -12.28333    -10.15694     -5.04595        -0.001849      0.002529     -0.000566
    -10.17394     -3.99649     -0.00783         0.002676      0.001426      0.001658
     -5.56430     -3.53903     -5.60226        -0.002171     -0.001888     -0.000372
     -8.36104     -7.92106     -6.02414        -0.000551      0.001794     -0.001665
 -----------------------------------------------------------------------------------
    total drift:                               -0.000480      0.002063      0.002725
```

### From the stresses to their changes

With a finite basis, VASP's normal stresses carry an offset, which its energies don't, and which falls as one over the volume. It can be read from any strain that changes the volume, provided that both its cells settled and stayed in the same state. Between the two signs, Simpson's rule gives the work per volume as (σ₊ + 4σ₀ + σ₋)·ε/3, and the excess of that over the rise in energy per volume, divided by the change in relative volume, is the offset.

| strain | work (MPa) | rise in energy (MPa) | change in relative volume | offset (GPa) |
| --- | --- | --- | --- | --- |
| 1 | 0.53 | -0.07 | 0.020 | 0.030 |
| 2 | 0.43 | -0.22 | 0.020 | 0.033 |
| 3 | 0.13 | -0.52 | 0.020 | 0.033 |

Their median, 0.033 GPa, times the unstrained volume over the cell's own, is taken off every normal stress from here on. The values span 0.003 GPa. That leaves the unstrained cell with a stress of -0.005 -0.008 -0.022 -0.003 0.008 0.003 GPa.

Strain 1. Less the offset, the relaxed stress is 0.155 0.066 0.081 -0.007 -0.011 0.001 GPa, and the opposite strain's -0.172 -0.092 -0.143 0.001 0.029 0.004. Half their difference is 0.163 0.079 0.112 -0.004 -0.020 -0.002 GPa. From the first points, with the atoms clamped, it is 0.660 0.198 0.236 0.027 0.034 -0.022 GPa. The atoms relaxed away from where the strain put them. Taking half the difference between the two signs, the root mean square and the largest shift of each element are, in mÅ: Br 27.0 and 47.8; Rb 34.7 and 52.0; Sb 24.1 and 39.9.

Strain 2. Less the offset, the relaxed stress is 0.069 0.161 0.043 0.003 0.008 0.011 GPa, and the opposite strain's -0.084 -0.195 -0.101 -0.011 0.015 -0.007. Half their difference is 0.077 0.178 0.072 0.007 -0.003 0.009 GPa. From the first points, with the atoms clamped, it is 0.198 0.534 0.232 -0.059 -0.003 0.000 GPa. The atoms relaxed away from where the strain put them. Taking half the difference between the two signs, the root mean square and the largest shift of each element are, in mÅ: Br 19.8 and 35.8; Rb 17.8 and 20.5; Sb 10.6 and 14.5.

Strain 3. Less the offset, the relaxed stress is 0.103 0.057 0.127 0.007 0.014 0.003 GPa, and the opposite strain's -0.114 -0.081 -0.197 -0.014 0.006 0.003. Half their difference is 0.109 0.069 0.162 0.010 0.004 0.000 GPa. From the first points, with the atoms clamped, it is 0.233 0.230 0.494 0.003 0.016 -0.019 GPa. The atoms relaxed away from where the strain put them. Taking half the difference between the two signs, the root mean square and the largest shift of each element are, in mÅ: Br 19.1 and 40.9; Rb 26.7 and 32.0; Sb 18.7 and 33.2.

Strain 4. Less the offset, the relaxed stress is -0.010 -0.002 -0.014 0.078 -0.002 0.006 GPa, and the opposite strain's 0.003 -0.021 -0.045 -0.084 0.022 -0.001. Half their difference is -0.007 0.010 0.015 0.081 -0.012 0.004 GPa. From the first points, with the atoms clamped, it is 0.041 -0.089 0.003 0.354 -0.030 -0.002 GPa. The atoms relaxed away from where the strain put them. Taking half the difference between the two signs, the root mean square and the largest shift of each element are, in mÅ: Br 24.2 and 56.7; Rb 13.5 and 16.0; Sb 18.4 and 33.8.

Strain 5. Less the offset, the relaxed stress is -0.039 -0.016 -0.025 -0.014 0.071 0.008 GPa, and the opposite strain's 0.018 -0.006 -0.030 0.007 -0.058 -0.002. Half their difference is -0.028 -0.005 0.003 -0.011 0.065 0.005 GPa. From the first points, with the atoms clamped, it is 0.049 -0.005 0.023 -0.030 0.347 0.043 GPa. The atoms relaxed away from where the strain put them. Taking half the difference between the two signs, the root mean square and the largest shift of each element are, in mÅ: Br 30.0 and 66.1; Rb 13.9 and 24.1; Sb 31.8 and 50.9.

Strain 6. Less the offset, the relaxed stress is -0.012 -0.001 -0.025 -0.003 0.011 0.067 GPa, and the opposite strain's 0.002 -0.026 -0.026 -0.006 0.004 -0.058. Half their difference is -0.007 0.012 0.001 0.001 0.003 0.062 GPa. From the first points, with the atoms clamped, it is -0.032 0.001 -0.027 -0.002 0.043 0.296 GPa. The atoms relaxed away from where the strain put them. Taking half the difference between the two signs, the root mean square and the largest shift of each element are, in mÅ: Br 24.5 and 46.0; Rb 12.8 and 17.0; Sb 18.5 and 27.4.

### Checks

The energies give a second estimate of each strain's stiffness, ε·Cε/|ε|², which owes nothing to the stresses. It can be much noisier, since the number of plane waves changes in steps with the cell, and so is only a check against gross errors. The sag is the work done on a cell, by the trapezoid rule, less its rise in energy, as a mean over the two signs. It is near zero if the response is linear, and large if the atoms or electrons fell into another state.

| strain | stiffness from the stresses (GPa) | from the energies (GPa) | mean sag (meV/atom) | largest shift of an atom (mÅ) | largest stress that the fit misses (GPa) |
| --- | --- | --- | --- | --- | --- |
| 1 | 16.3 | 16.3 | 0.000 | 55.4 | 0.002 |
| 2 | 17.8 | 18.1 | -0.003 | 43.8 | 0.002 |
| 3 | 16.2 | 16.4 | -0.002 | 42.8 | 0.002 |
| 4 | 5.4 | 5.4 | 0.001 | 57.6 | 0.001 |
| 5 | 4.3 | 4.1 | 0.005 | 66.8 | 0.001 |
| 6 | 4.2 | 4.1 | 0.001 | 50.6 | 0.001 |

To test the k-mesh, strain 1's relaxed cells were calculated again on a 3×3×3 mesh, without relaxing further. Less the offset, the stress came out, in GPa, as:

```
strain 1          0.1545 0.0655 0.0802 -0.0064 -0.0109 0.0007
strain 1 reversed -0.1716 -0.0916 -0.1425 0.0008 0.0288 0.0042
```

Divided by the strain's smallest component, 1%, the change in half their difference moves a constant by at most 0.05 GPa.

To test the strain's size, strain 6 was repeated at half of it.

For ε₆ = 0.75%, the points were:

```
point 1
DAV:  21    -0.566371416730E+03    0.80754E-06   -0.32174E-06  2024   0.240E-02
   1 F= -.56637142E+03 E0= -.56637142E+03  d E =-.347753E-24
  in kB      -0.06977    -0.20082     0.06677    -1.51063     0.04492    -0.29800
  largest force 99.3 meV/Å
point 2
DAV:  11    -0.566374626159E+03   -0.20046E-06   -0.18712E-06  1952   0.196E-02
   1 F= -.56637463E+03 E0= -.56637463E+03  d E =-.462275E-26
  in kB      -0.34779    -0.36497    -0.13004    -0.32199     0.03238    -0.12926
  largest force 7.8 meV/Å
point 3
DAV:   9    -0.566374303652E+03    0.16298E-05   -0.12137E-05  2856   0.305E-02
   1 F= -.56637430E+03 E0= -.56637430E+03  d E =-.594156E-25
  in kB      -0.38242    -0.42534    -0.19100    -0.08579     0.02172    -0.09366
  largest force 18.6 meV/Å
point 4
DAV:  12    -0.566374659165E+03    0.55884E-06   -0.15684E-06  1800   0.241E-02
   1 F= -.56637466E+03 E0= -.56637466E+03  d E =-.745298E-24
  in kB      -0.30145    -0.32447    -0.09379    -0.25489     0.02320    -0.10465
  largest force 4.9 meV/Å
point 5
DAV:  14    -0.566374608140E+03   -0.69169E-07   -0.24442E-06  1800   0.157E-02
   1 F= -.56637461E+03 E0= -.56637461E+03  d E =-.499207E-23
  in kB      -0.18890    -0.19855     0.01885    -0.23446     0.01480    -0.05410
  largest force 18.9 meV/Å
point 6
DAV:  14    -0.566374721414E+03    0.17118E-05   -0.22920E-06  1968   0.371E-02
   1 F= -.56637472E+03 E0= -.56637472E+03  d E =-.620552E-23
  in kB      -0.43209    -0.46448    -0.23682    -0.26640     0.03272    -0.10581
  largest force 8.1 meV/Å
point 7
DAV:  15    -0.566374701643E+03   -0.65643E-06   -0.13359E-05  2408   0.202E-02
   1 F= -.56637470E+03 E0= -.56637470E+03  d E =-.193475E-22
  in kB      -0.25812    -0.32422    -0.10642    -0.33737     0.02664    -0.13479
  largest force 23.9 meV/Å
point 8
DAV:  14    -0.566374734437E+03   -0.22622E-06   -0.13352E-06  1712   0.162E-02
   1 F= -.56637473E+03 E0= -.56637473E+03  d E =-.180977E-22
  in kB      -0.27213    -0.30761    -0.06825    -0.31256     0.02216    -0.11873
  largest force 29.3 meV/Å
point 9
DAV:  15    -0.566373858615E+03   -0.54006E-06   -0.76221E-06  2368   0.197E-02
   1 F= -.56637386E+03 E0= -.56637386E+03  d E =-.595235E-23
  in kB      -0.29627    -0.24500     0.05690    -0.28811     0.02775    -0.10331
  largest force 22.6 meV/Å
point 10
DAV:  14    -0.566374652607E+03   -0.84549E-06   -0.60462E-06  2144   0.179E-02
   1 F= -.56637465E+03 E0= -.56637465E+03  d E =-.236012E-22
  in kB      -0.29751    -0.30841    -0.05221    -0.32702     0.02989    -0.12207
  largest force 17.3 meV/Å
point 11
DAV:  14    -0.566374725848E+03    0.52030E-07   -0.13663E-06  1792   0.207E-02
   1 F= -.56637473E+03 E0= -.56637473E+03  d E =-.346303E-22
  in kB      -0.30752    -0.30464    -0.06937    -0.32049     0.02908    -0.11138
  largest force 11.1 meV/Å
point 12
DAV:  14    -0.566374742642E+03    0.62021E-06   -0.39348E-06  1944   0.222E-02
   1 F= -.56637474E+03 E0= -.56637474E+03  d E =-.465325E-22
  in kB      -0.28474    -0.27048    -0.03040    -0.33235     0.02055    -0.11933
  largest force 7.1 meV/Å
point 13
DAV:  14    -0.566374766163E+03   -0.76820E-07   -0.63235E-07  1664   0.159E-02
   1 F= -.56637477E+03 E0= -.56637477E+03  d E =-.433922E-22
  in kB      -0.30740    -0.31173    -0.07870    -0.32804     0.02614    -0.11972
  largest force 7.3 meV/Å
point 14
DAV:  14    -0.566374774737E+03    0.14299E-06   -0.86065E-07  1664   0.131E-02
   1 F= -.56637477E+03 E0= -.56637477E+03  d E =-.446637E-22
  in kB      -0.31232    -0.31044    -0.06511    -0.34301     0.02283    -0.13228
  largest force 11.9 meV/Å
point 15
DAV:  14    -0.566374616464E+03   -0.17461E-06   -0.10545E-06  1800   0.151E-02
   1 F= -.56637462E+03 E0= -.56637462E+03  d E =-.661306E-22
  in kB      -0.32307    -0.36425    -0.06295    -0.37878     0.02463    -0.14627
  largest force 12.6 meV/Å
point 16
DAV:  14    -0.566374777052E+03   -0.18677E-06   -0.11125E-06  1784   0.131E-02
   1 F= -.56637478E+03 E0= -.56637478E+03  d E =-.610428E-22
  in kB      -0.29728    -0.30817    -0.05930    -0.34616     0.02280    -0.13067
  largest force 12.9 meV/Å
point 17
DAV:  14    -0.566374787879E+03    0.31768E-06   -0.11307E-06  1728   0.135E-02
   1 F= -.56637479E+03 E0= -.56637479E+03  d E =-.658504E-22
  in kB      -0.31963    -0.32714    -0.08361    -0.34355     0.02609    -0.13053
  largest force 5.4 meV/Å
point 18
DAV:  14    -0.566374787807E+03   -0.10921E-07   -0.16945E-07  1640   0.727E-03
   1 F= -.56637479E+03 E0= -.56637479E+03  d E =-.684547E-22
  in kB      -0.29393    -0.30191    -0.05837    -0.34310     0.02610    -0.13041
  largest force 4.7 meV/Å
```

For ε₆ = −0.75%, the points were:

```
point 1
DAV:  14    -0.566371736010E+03   -0.71260E-06   -0.87756E-06  2432   0.230E-02
   1 F= -.56637174E+03 E0= -.56637174E+03  d E =-.361078E-17
  in kB      -0.41594    -0.22260    -0.23491     1.44908     0.02853     0.13458
  largest force 102.8 meV/Å
point 2
DAV:  10    -0.566375108150E+03   -0.15930E-06   -0.12736E-06  1856   0.164E-02
   1 F= -.56637511E+03 E0= -.56637511E+03  d E =-.883535E-11
  in kB      -0.38852    -0.20493    -0.12668     0.24324     0.03273    -0.06828
  largest force 13.2 meV/Å
point 3
DAV:   9    -0.566374481890E+03   -0.12032E-05   -0.25975E-06  2256   0.208E-02
   1 F= -.56637448E+03 E0= -.56637448E+03  d E =-.329449E-26
  in kB      -0.50640    -0.27148    -0.11315    -0.07455     0.06059    -0.10808
  largest force 15.3 meV/Å
point 4
DAV:   9    -0.566375119911E+03   -0.43186E-06   -0.22445E-06  2232   0.182E-02
   1 F= -.56637512E+03 E0= -.56637512E+03  d E =-.342600E-26
  in kB      -0.43447    -0.24512    -0.13015     0.18184     0.03984    -0.08559
  largest force 28.4 meV/Å
point 5
DAV:  14    -0.566375149751E+03   -0.22876E-07   -0.79622E-07  1664   0.154E-02
   1 F= -.56637515E+03 E0= -.56637515E+03  d E =-.126567E-22
  in kB      -0.32870    -0.19199    -0.08592     0.21451     0.04333    -0.09159
  largest force 7.3 meV/Å
point 6
DAV:  14    -0.566375081459E+03   -0.20418E-06   -0.81042E-07  1760   0.154E-02
   1 F= -.56637508E+03 E0= -.56637508E+03  d E =-.381277E-22
  in kB      -0.32732    -0.12485    -0.08836     0.25748     0.05523    -0.01738
  largest force 13.0 meV/Å
point 7
DAV:  14    -0.566374570610E+03   -0.88789E-06   -0.33625E-06  2072   0.204E-02
   1 F= -.56637457E+03 E0= -.56637457E+03  d E =-.518061E-22
  in kB      -0.34173    -0.07051    -0.06605     0.27580     0.06311     0.02830
  largest force 26.3 meV/Å
point 8
DAV:  14    -0.566375109832E+03    0.16227E-06   -0.10604E-06  1824   0.124E-02
   1 F= -.56637511E+03 E0= -.56637511E+03  d E =-.125539E-21
  in kB      -0.36813    -0.17013    -0.10069     0.25564     0.05043    -0.04465
  largest force 15.3 meV/Å
point 9
DAV:  14    -0.566375135759E+03   -0.36030E-06   -0.22053E-06  2112   0.206E-02
   1 F= -.56637514E+03 E0= -.56637514E+03  d E =-.297133E-21
  in kB      -0.32439    -0.18391    -0.07451     0.24429     0.04405    -0.07228
  largest force 13.5 meV/Å
point 10
DAV:  14    -0.566375135995E+03   -0.61969E-07   -0.79193E-07  1688   0.127E-02
   1 F= -.56637514E+03 E0= -.56637514E+03  d E =-.274613E-21
  in kB      -0.22060    -0.13539    -0.01499     0.25810     0.04214    -0.07283
  largest force 20.2 meV/Å
point 11
DAV:  15    -0.566375030670E+03   -0.22990E-06   -0.76260E-06  2176   0.209E-02
   1 F= -.56637503E+03 E0= -.56637503E+03  d E =-.370758E-21
  in kB      -0.27594    -0.21757    -0.10871     0.31313     0.04531    -0.04008
  largest force 11.5 meV/Å
point 12
DAV:  14    -0.566375170938E+03   -0.18209E-06   -0.98020E-07  1664   0.182E-02
   1 F= -.56637517E+03 E0= -.56637517E+03  d E =-.448735E-21
  in kB      -0.28750    -0.20064    -0.10298     0.28335     0.04705    -0.03652
  largest force 7.3 meV/Å
point 13
DAV:  14    -0.566375030472E+03   -0.48163E-06   -0.82192E-07  1688   0.118E-02
   1 F= -.56637503E+03 E0= -.56637503E+03  d E =-.671790E-21
  in kB      -0.22511    -0.12791    -0.07541     0.31007     0.04672     0.01571
  largest force 23.3 meV/Å
point 14
DAV:  14    -0.566375165395E+03   -0.32134E-07   -0.99704E-07  1848   0.112E-02
   1 F= -.56637517E+03 E0= -.56637517E+03  d E =-.674239E-21
  in kB      -0.26404    -0.16951    -0.08436     0.27726     0.05143    -0.03068
  largest force 4.9 meV/Å
point 15
DAV:  14    -0.566375165739E+03   -0.12464E-07   -0.10995E-07  1664   0.615E-03
   1 F= -.56637517E+03 E0= -.56637517E+03  d E =-.687278E-21
  in kB      -0.27040    -0.17641    -0.09078     0.27737     0.05137    -0.03016
  largest force 3.8 meV/Å
```

Less the offset, the relaxed stress is -0.003 -0.003 -0.027 -0.003 0.013 0.034 GPa, and the opposite strain's -0.006 -0.015 -0.024 -0.005 0.003 -0.028. Half their difference is 0.001 0.006 -0.002 0.001 0.005 0.031 GPa. Doubled, that is 0.002 0.013 -0.003 0.003 0.010 0.062 GPa, against the whole strain's -0.007 0.012 0.001 0.001 0.003 0.062. The difference has a part of 0.0019 GPa that is common to the three normal stresses, and at most 0.0076 GPa besides. The first is read as noise in the pressure, which any strain would have, and over a normal strain of 1% it is 0.19 GPa in a constant. The second holds noise as well as any curvature, and over the whole strain's smallest component, 1.5%, it is 0.51 GPa.

### The tensor

A least-squares fit of a tensor with the crystal's symmetry to all these stresses has 15 to spare. It leaves at most 0.21 GPa unexplained in a constant, and a standard deviation of 0.12 GPa. With the atoms relaxed it is, in GPa:

```
    16.3      7.8     11.0     -0.4     -1.9     -0.4
     7.8     17.8      7.0      0.6     -0.3      0.9
    11.0      7.0     16.2      1.0      0.2      0.0
    -0.4      0.6      1.0      5.4     -0.8      0.2
    -1.9     -0.3      0.2     -0.8      4.3      0.3
    -0.4      0.9      0.0      0.2      0.3      4.2
```

With the atoms clamped it is:

```
    66.0     19.8     23.5      2.7      3.3     -2.1
    19.8     53.4     23.1     -5.9     -0.4      0.1
    23.5     23.1     49.4      0.2      1.5     -1.8
     2.7     -5.9      0.2     23.6     -2.0     -0.1
     3.3     -0.4      1.5     -2.0     23.1      2.9
    -2.1      0.1     -1.8     -0.1      2.9     19.7
```

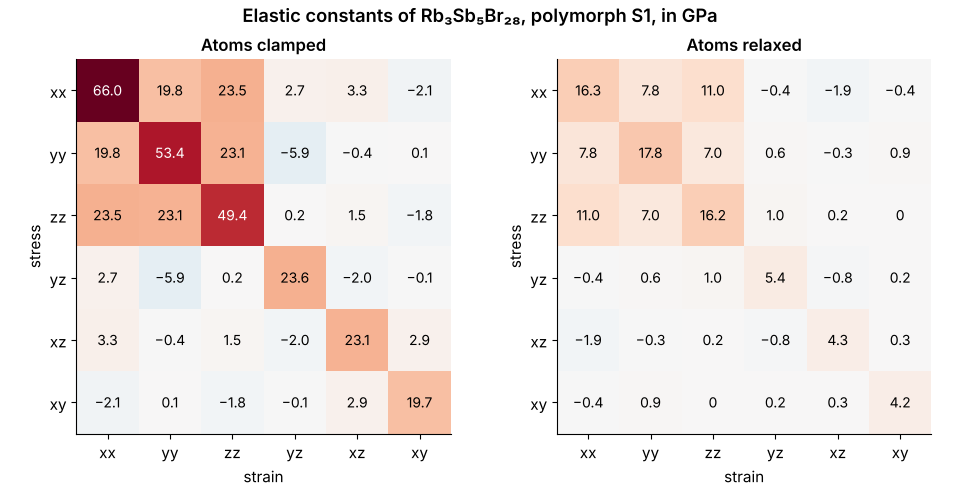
The elastic constants of polymorph S1 in GPa, with the atoms carried along by the strain (left) and after they relax (right). The atoms' own relaxation lowers the six diagonal constants by 67 to 81%.

The error bar of a constant is taken as the root of the summed squares of the fit's scatter, the change with the mesh and the change with the size of the strain, which is √(0.12² + 0.05² + 0.51²) = 0.52 GPa. A constant with an index of 1, 2 or 3 also has the noise in the pressure, which makes √(0.52² + 0.19²) = 0.56 GPa. It covers those alone, as far as the runs here test them. It leaves out the cutoff, the Fourier grids, the limit on forces, the stress left in the unstrained cell, the functional's error and the effect of temperature.

A crystal is mechanically stable if every strain costs energy, which needs all six eigenvalues to be positive in Kelvin's form, where each shear's row and column is multiplied by √2. They are 3.6, 7.7, 9.4, 11.4, 11.8 and 34.2 GPa. It is mechanically stable, since the tensor's least eigenvalue is 3.6 GPa, for a strain in the proportions ε₁ = 1, ε₂ = −0.13, ε₃ = −0.87, ε₄ = 0.6, ε₅ = 1, ε₆ = 0.07. This tests uniform strains only. The atoms relax within each strained cell's own size and symmetry, so an unstable vibration need not show.

In 5 of the 15 cells the relaxation stopped above the limit on forces, at up to 8 meV/Å.

### A polycrystal's moduli

The compliance is the tensor's inverse. In 1/TPa it is:

```
  146.72   -29.06   -91.01    42.67    74.92    13.83
  -29.06    74.54   -11.86    -9.49    -7.15   -16.97
  -91.01   -11.86   132.08   -38.83   -55.58    -2.06
   42.67    -9.49   -38.83   205.49    57.22    -5.59
   74.92    -7.15   -55.58    57.22   278.87   -10.89
   13.83   -16.97    -2.06    -5.59   -10.89   245.68
```

Voigt's bound gives every grain the same strain. With A = C₁₁ + C₂₂ + C₃₃ = 50.3, B = C₁₂ + C₁₃ + C₂₃ = 25.8 and D = C₄₄ + C₅₅ + C₆₆ = 13.9 GPa, the bulk modulus is (A + 2B)/9 = 11.3 GPa and the shear modulus (A − B + 3D)/15 = 4.4 GPa. Reuss's bound gives every grain the same stress. The same sums of the compliance are A′ = 353.34, B′ = -131.94 and D′ = 730.04 per TPa, so the bulk modulus is 1/(A′ + 2B′) = 11.2 GPa and the shear modulus 15/(4A′ − 4B′ + 3D′) = 3.6 GPa.

Hill's means of the two bounds are K = 11.3 GPa and G = 4.0 GPa. Young's modulus is then 9KG/(3K + G) = 10.8 GPa, and Poisson's ratio (3K − 2G)/(6K + 2G) = 0.340. The universal index of anisotropy comes from the ratios of the bounds, as 5 × 4.408/3.631 + 11.338/11.177 − 6 = 1.08, where an isotropic solid has 0.

Pugh's ratio K/G is 2.80. The larger it is, the more easily the crystal shears for its resistance to compression.

### How it depends on direction

Written with four indices, C_ijkl is the entry of Voigt's matrix, and S_ijkl is that of the compliance above, halved for each of its two pairs of indices that is a shear. Along a unit vector n, Young's modulus is 1/(S_ijkl n_i n_j n_k n_l), and the linear compressibility, by which a pressure shortens that direction, is S_ijkk n_i n_j. The shear modulus and Poisson's ratio also depend on a second direction at right angles, so the table has their ranges. The squares of the three sound speeds are the eigenvalues of C_ijkl n_j n_l over the density. The directions are those of the conventional cell.

| direction | Young's modulus (GPa) | linear compressibility (1/TPa) | shear modulus (GPa) | Poisson's ratio | sound speeds (km/s) |
| --- | --- | --- | --- | --- | --- |
| [1 0 0] | 6.8 | 26.63 | 3.5 to 4.1 | 0.15 to 0.67 | 0.97, 1.02, 2.00 |
| [0 1 0] | 14.3 | 31.59 | 3.3 to 4.5 | 0.26 to 0.28 | 0.95, 1.09, 2.11 |
| [0 0 1] | 12.5 | 30.70 | 2.2 to 5.8 | 0.24 to 0.38 | 0.81, 1.18, 2.07 |
| [1 1 0] | 9.8 | 27.39 | 2.6 to 5.2 | 0.20 to 0.53 | 0.89, 1.14, 2.03 |
| [1 −1 0] | 11.1 | 34.41 | 4.2 to 5.8 | 0.24 to 0.38 | 1.10, 1.18, 1.99 |
| [1 0 1] | 8.0 | 31.83 | 2.6 to 5.3 | 0.17 to 0.57 | 0.87, 1.15, 1.96 |
| [1 0 −1] | 9.9 | 24.57 | 3.5 to 4.9 | -0.04 to 0.80 | 0.99, 1.11, 2.14 |
| [0 1 1] | 13.1 | 30.08 | 3.1 to 5.1 | 0.07 to 0.53 | 0.95, 1.11, 2.12 |
| [0 1 −1] | 7.7 | 33.88 | 3.2 to 5.1 | 0.04 to 0.70 | 0.95, 1.12, 1.94 |
| [1 1 1] | 9.0 | 29.59 | 3.4 to 4.7 | 0.09 to 0.64 | 1.00, 1.09, 2.02 |
| [1 1 −1] | 8.2 | 25.64 | 2.6 to 5.7 | 0.17 to 0.62 | 0.86, 1.18, 2.01 |
| [1 −1 1] | 12.2 | 37.16 | 2.0 to 4.6 | 0.14 to 0.40 | 0.74, 1.06, 2.01 |
| [1 −1 −1] | 14.1 | 29.53 | 4.3 to 4.8 | 0.12 to 0.46 | 1.03, 1.13, 2.15 |

Over all directions, given as Cartesian unit vectors, Young's modulus runs from 5.9 GPa along (0.96, 0.13, 0.26) to 14.9 GPa along (0.79, -0.24, -0.56), and the linear compressibility runs from 21.70 per TPa along (0.78, 0.02, -0.62) to 37.73 per TPa along (-0.47, 0.68, -0.56). The shear modulus runs from 1.8 to 5.8 GPa, and Poisson's ratio from -0.07 to 0.80. For some directions of pull it widens sideways, with a negative Poisson's ratio.

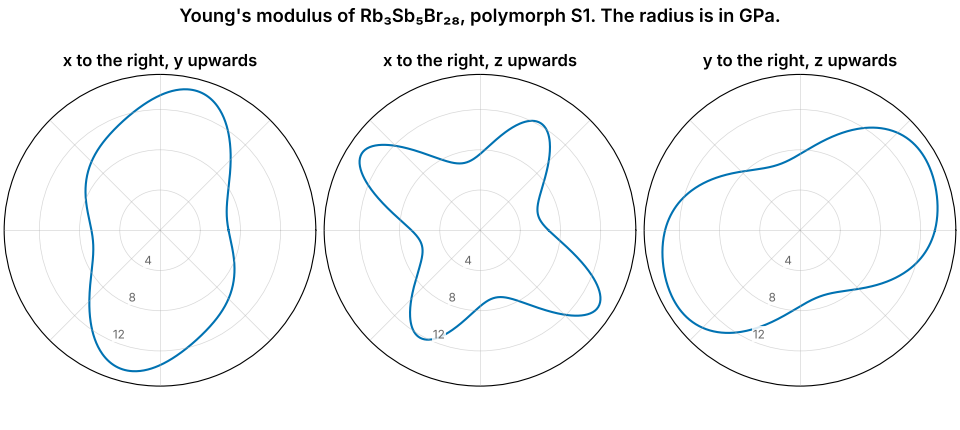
Young's modulus of polymorph S1 along each direction in the three Cartesian planes. An isotropic solid would give three equal circles. Over all directions, in these planes or not, it runs from 5.9 to 14.9 GPa.

### Sound and the Debye temperature

With the standard atomic masses, the cell's 3102.52 u in 1243.70 Å³ make a density ρ of 4.142 g/cm³. In a polycrystal the longitudinal speed is √((K + 4G/3)/ρ) = 2.003 km/s and the transverse √(G/ρ) = 0.985 km/s. With these as v_l and v_t, Debye's mean speed is v = [(2/v_t³ + 1/v_l³)/3]^(−1/3) = 1.106 km/s. Averaging the single crystal's own 1/v³ over directions gives 1.098 km/s instead. With 36 atoms in the cell, Debye's wave number is k_D = (6π² N/V)^(1/3) = 1.1968 per Å, and the Debye temperature is ħ k_D v/k_B = 101 K. It governs the lattice's heat capacity at low temperatures, and ignores the optical branches.

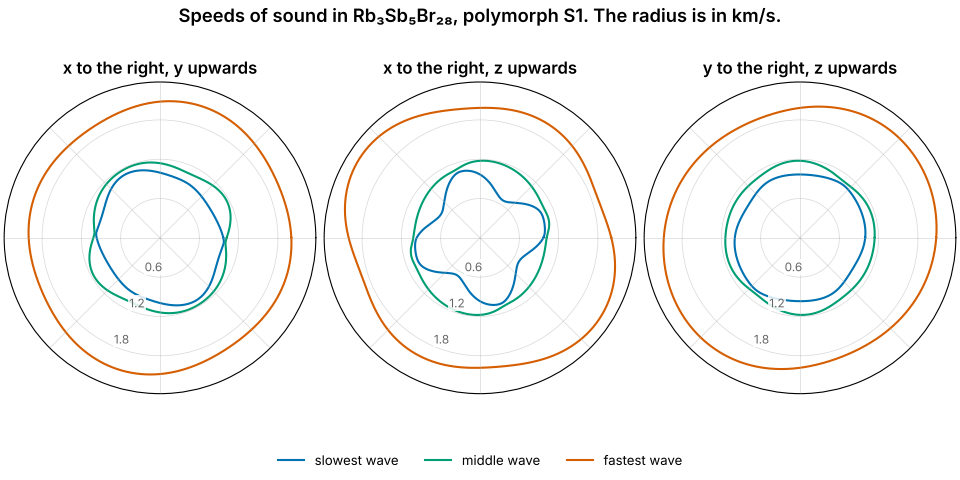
The phase speeds of the three sound waves of polymorph S1 along each direction in the three Cartesian planes. In these planes the slowest falls to 0.67 km/s, and the fastest reaches 2.20 km/s.

For error bars, the working above was repeated on 1,000 tensors. In each, every independent constant was shifted by a Gaussian draw with a standard deviation of 0.52 GPa. The noise in the pressure, 0.19 GPa, was drawn once for all the constants whose indices are both at most 3, and separately for each that has one such index. 1 of those tensors were unstable, and were left out. Half the range that holds the middle 68% of the results gives K = 11.3 ± 0.3 GPa, G = 4.0 ± 0.3 GPa, a Young's modulus of 10.8 ± 0.7 GPa, a Poisson's ratio of 0.340 ± 0.011, a longitudinal speed of 2.00 ± 0.03 km/s, a transverse speed of 0.99 ± 0.03 km/s and a Debye temperature of 101 ± 3 K. These leave out the uncertainty of Hill's mean itself, which the bounds put within ±0.1 GPa for K and ±0.4 GPa for G.

### Films

A film that is held to a substrate has an equal strain e in its plane and no stress on its faces. Its energy per volume is M e², where M is the plane's biaxial modulus, and its strain along the normal is proportional to e. The tensor gives these for the low-index planes:

| plane | biaxial modulus (GPa) | normal strain over e | energy at a misfit of 2% (meV/atom) |
| --- | --- | --- | --- |
| (1 0 0) | 16.1 | -0.98 | 1.4 |
| (0 1 0) | 20.4 | -0.91 | 1.8 |
| (0 0 1) | 13.9 | -1.14 | 1.2 |
| (1 1 0) | 15.6 | -0.97 | 1.3 |
| (1 0 1) | 14.9 | -1.15 | 1.3 |
| (1 0 −1) | 16.9 | -0.86 | 1.5 |
| (1 −1 0) | 16.5 | -1.07 | 1.4 |
| (0 1 1) | 20.0 | -0.80 | 1.7 |
| (0 1 −1) | 14.8 | -1.16 | 1.3 |
| (1 1 1) | 11.4 | -1.29 | 1.0 |
| (1 1 −1) | 13.3 | -1.13 | 1.1 |
| (1 −1 1) | 19.6 | -0.97 | 1.7 |
| (1 −1 −1) | 17.7 | -0.89 | 1.5 |

### How far to trust it

These are the constants of a perfect crystal at 0 K without vibrations. Warming usually softens a crystal, and pores soften a polycrystal much more. No error bar here covers the functional's own error. The cell has no centre of inversion, so a strain may polarise it. These constants are at zero electric field, and the sound speeds leave out the stiffening that such a polarisation would bring.

## Compression and biaxial strain of Rb3Sb5Br28, polymorph S1

The elastic constants hold for small strains. These calculations go further, to see how the crystal stiffens under pressure, which of its bonds give way, and what it would cost to hold it to a substrate. They also follow its gap.

### The set-up

The settings and the unstrained structure are those of the elastic constants: VASP with plane waves up to 600 eV and r²SCAN+rVV10, in a cell of 36 atoms with a 3×2×2 k-mesh. There is no spin polarisation or spin–orbit coupling. Normal stresses first have the finite basis's offset taken off, which the strained cells put at 0.033 GPa, with tension positive, times the unstrained volume over the cell's own. The unstrained cell keeps a stress of -0.005 -0.008 -0.022 -0.003 0.008 0.003 GPa, with tension positive and in the order xx, yy, zz, yz, xz, xy. All pressures, stresses and energies here are counted from the unstrained cell's. A gap is the least over the k-mesh and the two k-points at which an earlier k-mesh had its band edges, so an edge that moved elsewhere, or to another k-point that was equivalent before the strain, would be missed. The k-points are in the calculated cell's reciprocal vectors. A relaxation starts from a guess in the open learned potential PET-OMat, as far as that stays near the start, and DFT takes it to forces under 10 meV/Å, or 20 after eight points. One that doesn't get there may end by repeating its best geometry. For each point the listings have VASP's last cycle, its energy in eV and its stress, and then the largest force. The stress is in kbar, in the order xx, yy, zz, xy, yz, zx, and is positive in compression, so a tenth of the mean of the first three is a pressure in GPa. The unstrained cell's last point was:

```
DAV:  14    -0.566375851801E+03   -0.15396E-07   -0.14534E-07  1664   0.629E-03
   1 F= -.56637585E+03 E0= -.56637585E+03  d E =-.664101E-22
  in kB      -0.27631    -0.24675    -0.10893    -0.03004     0.03426    -0.08237
```

The levels, in eV, are:

```
on the mesh  k = 0.3333 0.5000 0.5000  highest filled -0.2947  lowest empty 0.8221
on the mesh  k = 0.0000 0.0000 0.0000  highest filled -0.3658  lowest empty 0.6134
at an edge   k = 0.3333 0.5000 0.5000  highest filled -0.2947  lowest empty 0.8222
at an edge   k = 0.0000 0.0000 0.0000  highest filled -0.3657  lowest empty 0.6134
```

The gap is 0.6134 − (-0.2947) = 0.9081 eV.

### Under pressure

At each pressure the cell and the atoms relax to the least enthalpy, E + PV. The cell keeps its atoms and whatever symmetry it has, so a transition that needs a larger or less symmetric one would not show. Space groups are those found within 0.01 Å.

At a target of 0.30 GPa the points were:

```
point 1
DAV:  15    -0.566283734056E+03   -0.17581E-05   -0.10336E-05  2424   0.213E-02
   1 F= -.56628373E+03 E0= -.56628373E+03  d E =-.123211E-17
  in kB       2.86610     2.63432     2.76573     0.37858     0.00001    -0.20121
  largest force 186.3 meV/Å
point 2
DAV:  17    -0.566321823464E+03    0.15962E-05   -0.30838E-06  2024   0.217E-02
   1 F= -.56632182E+03 E0= -.56632182E+03  d E =-.225565E-12
  in kB       2.21214     2.42352     2.57475    -0.05539     0.16336     0.03264
  largest force 80.6 meV/Å
point 3
DAV:   5    -0.566333067378E+03   -0.65775E-06   -0.15979E-05  1976   0.563E-02
   1 F= -.56633307E+03 E0= -.56633307E+03  d E =-.301513E-21
  in kB       2.49628     2.23080     2.50630    -0.19388     0.30273     0.07908
  largest force 122.5 meV/Å
point 4
DAV:  16    -0.566339383665E+03   -0.15545E-06   -0.29262E-06  1960   0.205E-02
   1 F= -.56633938E+03 E0= -.56633938E+03  d E =-.804242E-20
  in kB       2.44884     2.48207     2.87659    -0.19296     0.17690    -0.12193
  largest force 75.2 meV/Å
point 5
DAV:  18    -0.566340125808E+03    0.13801E-05   -0.20517E-06  1976   0.257E-02
   1 F= -.56634013E+03 E0= -.56634013E+03  d E =-.584176E-16
  in kB       3.13174     3.00730     2.99464    -0.05821    -0.06246    -0.13248
  largest force 81.0 meV/Å
point 6
DAV:   5    -0.566338223355E+03   -0.32477E-06   -0.46564E-06  1856   0.340E-02
   1 F= -.56633822E+03 E0= -.56633822E+03  d E =-.241254E-17
  in kB       3.07747     2.78027     2.84727    -0.02997     0.01040    -0.11093
  largest force 75.8 meV/Å
point 7
DAV:  15    -0.566338223399E+03   -0.77195E-06   -0.84404E-06  2312   0.170E-02
   1 F= -.56633822E+03 E0= -.56633822E+03  d E =-.811254E-25
  in kB       3.09898     2.80105     2.86671    -0.03127     0.00928    -0.10949
  largest force 75.0 meV/Å
point 8
DAV:  27    -0.566342983916E+03    0.41371E-05   -0.59559E-05  2656   0.815E-02
   1 F= -.56634298E+03 E0= -.56634298E+03  d E =-.334639E-21
  in kB       2.92548     2.91157     3.00390    -0.05109     0.08455    -0.06640
  largest force 15.3 meV/Å
point 9
DAV:  15    -0.566347624032E+03    0.54242E-07   -0.51040E-06  2304   0.225E-02
   1 F= -.56634762E+03 E0= -.56634762E+03  d E =-.251240E-20
  in kB       2.47075     2.44346     2.56406    -0.06653     0.12704    -0.02238
  largest force 26.5 meV/Å
point 10
DAV:  17    -0.566348325595E+03   -0.67349E-06   -0.88954E-06  2048   0.244E-02
   1 F= -.56634833E+03 E0= -.56634833E+03  d E =-.367185E-26
  in kB       1.75545     1.76353     2.02184     0.02884     0.24516     0.06709
  largest force 108.4 meV/Å
point 11
DAV:  23    -0.566350325348E+03   -0.14653E-05   -0.10318E-05  2152   0.168E-02
   1 F= -.56635033E+03 E0= -.56635033E+03  d E =-.143829E-19
  in kB       2.46783     2.45077     2.54273    -0.06782     0.07230    -0.02927
  largest force 20.5 meV/Å
point 12
DAV:  11    -0.566349895194E+03   -0.69434E-07   -0.29803E-06  2024   0.260E-02
   1 F= -.56634990E+03 E0= -.56634990E+03  d E =-.612361E-20
  in kB       2.37146     2.41695     2.58946    -0.00707     0.04375    -0.06194
  largest force 22.5 meV/Å
point 13
DAV:  16    -0.566342314910E+03   -0.12269E-05   -0.99344E-06  2136   0.181E-02
   1 F= -.56634231E+03 E0= -.56634231E+03  d E =-.118362E-22
  in kB       2.28052     2.45206     2.76649     0.11187     0.00962    -0.13743
  largest force 59.9 meV/Å
point 14
DAV:  13    -0.566347743617E+03   -0.30770E-07   -0.24503E-06  2136   0.211E-02
   1 F= -.56634774E+03 E0= -.56634774E+03  d E =-.248100E-20
  in kB       2.48955     2.54265     2.69960    -0.03590     0.03642    -0.06733
  largest force 35.5 meV/Å
point 15
DAV:  13    -0.566344202117E+03    0.25050E-06   -0.46602E-06  2096   0.275E-02
   1 F= -.56634420E+03 E0= -.56634420E+03  d E =-.429831E-21
  in kB       2.73944     2.77772     2.94577    -0.02063     0.01021    -0.09311
  largest force 36.7 meV/Å
point 16
DAV:  13    -0.566343082900E+03    0.71694E-06   -0.33858E-06  2096   0.227E-02
   1 F= -.56634308E+03 E0= -.56634308E+03  d E =-.132944E-22
  in kB       2.83304     2.89454     3.06344     0.02234    -0.01028    -0.14282
  largest force 29.0 meV/Å
point 17
DAV:  19    -0.566342319729E+03    0.17790E-05   -0.64202E-06  1944   0.134E-02
   1 F= -.56634232E+03 E0= -.56634232E+03  d E =-.854459E-25
  in kB       2.83819     2.89840     3.08323     0.04947    -0.01970    -0.15633
  largest force 40.9 meV/Å
point 18
DAV:  24    -0.566346087482E+03    0.56317E-05   -0.20156E-05  2040   0.562E-02
   1 F= -.56634609E+03 E0= -.56634609E+03  d E =-.329897E-32
  in kB       2.88959     2.96532     3.12845     0.01659     0.03359    -0.11261
  largest force 21.6 meV/Å
point 19
DAV:  11    -0.566349689340E+03   -0.12541E-05   -0.16169E-05  2592   0.269E-02
   1 F= -.56634969E+03 E0= -.56634969E+03  d E =-.837500E-26
  in kB       2.53911     2.51374     2.67085    -0.02244     0.03722    -0.05896
  largest force 13.2 meV/Å
point 20
DAV:  19    -0.566351335573E+03   -0.73923E-06   -0.81678E-06  2256   0.255E-02
   1 F= -.56635134E+03 E0= -.56635134E+03  d E =-.620842E-22
  in kB       2.43085     2.39219     2.55610    -0.07378     0.03667    -0.01187
  largest force 25.1 meV/Å
point 21
DAV:  14    -0.566348470960E+03   -0.11332E-05   -0.12905E-05  2784   0.303E-02
   1 F= -.56634847E+03 E0= -.56634847E+03  d E =-.691282E-23
  in kB       2.60242     2.64398     2.82865    -0.02386     0.01251    -0.08275
  largest force 19.8 meV/Å
```

The last point's cell, positions and forces are:

```
  volume of cell :     1214.72
      direct lattice vectors                 reciprocal lattice vectors
    -8.975961356 -0.020840872  0.026634939    -0.111399709  0.033793927  0.029465608
    -4.314452736 -4.521424152-11.125923434    -0.000266174 -0.000064400 -0.089750791
    -3.681993735-12.154602907  0.019641179     0.000290026 -0.082307347  0.033336120

 POSITION                                       TOTAL-FORCE (eV/Angst)
 -----------------------------------------------------------------------------------
     -9.42003     -8.72780     -1.71289         0.001131      0.000437      0.000547
    -11.89169    -11.58347     -7.03049         0.001788     -0.000272     -0.001238
     -1.18717     -2.09726     -1.73635        -0.000038     -0.000616     -0.001159
     -7.34199     -2.25856     -4.24427        -0.000572     -0.001187      0.000463
     -5.73414     -5.50905     -3.89970        -0.001604      0.000477     -0.000581
     -8.19582     -5.12278     -1.42039        -0.000430      0.001579     -0.001518
     -5.09776    -11.76607     -4.11165         0.000115      0.000593     -0.000816
    -11.86535    -13.96862     -9.70677         0.000944     -0.001362     -0.000597
    -10.01712     -4.94186     -9.38378         0.000197     -0.001696     -0.000076
     -9.85158     -6.69044     -4.32326        -0.000223      0.001899     -0.002358
    -14.18559    -10.44845     -9.41192        -0.000209      0.000211     -0.001588
     -7.40146     -4.63580     -7.04214        -0.000782     -0.000343     -0.000415
     -9.01685    -13.79907     -7.23180        -0.002827      0.001419     -0.000439
    -12.64936     -7.19368     -9.84804         0.000131     -0.000641      0.000879
     -8.61163    -10.28993     -5.14236         0.001482     -0.002617     -0.000288
     -7.55420    -11.94434     -1.29415         0.000908      0.001209     -0.002603
    -10.21503     -8.03433     -7.65239        -0.000736     -0.000015     -0.001378
     -4.81375     -8.51029     -6.02646        -0.001465      0.002180     -0.004170
     -8.72478    -11.15173     -9.27622        -0.000386      0.000677     -0.000409
    -10.52056    -10.47928    -10.63101        -0.001401      0.000651     -0.002136
     -3.67830     -2.50871     -4.09620        -0.002665      0.002046     -0.001324
     -2.85680     -5.29934     -1.40598         0.000969      0.000301     -0.003845
     -3.74055     -4.87985     -6.90111        -0.000727      0.002824      0.000121
     -7.29299     -7.38039     -9.76205        -0.000760     -0.000887      0.000105
    -15.51722    -13.98175     -9.75077         0.001174     -0.003570      0.001428
     -6.52225     -8.56747     -2.17973         0.001288     -0.000294     -0.000231
    -11.17524    -11.90308     -1.34548         0.001650      0.000721     -0.002156
     -4.16875     -8.54455     -2.13396        -0.000300      0.000309     -0.000565
     -5.55906     -2.87138     -1.08611        -0.010889      0.008903      0.012722
    -13.82183    -14.52250     -6.56828         0.006754     -0.005790      0.017632
     -5.50186     -4.15923    -10.08228         0.000861     -0.009902     -0.004680
     -9.35775    -10.65025      0.02085        -0.000922      0.002071     -0.003868
    -12.25334    -10.21173     -4.92431         0.003813     -0.001261      0.003995
    -10.10876     -4.07186      0.02467         0.002775      0.000743      0.000294
     -5.51892     -3.56974     -5.55449         0.002033     -0.001929     -0.000412
     -8.33957     -7.90528     -5.96385        -0.001077      0.003132      0.000662
 -----------------------------------------------------------------------------------
    total drift:                               -0.000539     -0.014468      0.025784
```

The levels, in eV, are:

```
on the mesh  k = 0.3333 0.5000 0.5000  highest filled -0.1178  lowest empty 1.0028
on the mesh  k = 0.0000 0.0000 0.0000  highest filled -0.2135  lowest empty 0.7873
at an edge   k = 0.3333 0.5000 0.5000  highest filled -0.1178  lowest empty 1.0028
at an edge   k = 0.0000 0.0000 0.0000  highest filled -0.2135  lowest empty 0.7873
```

The gap is 0.7873 − (-0.1178) = 0.9051 eV.

At a target of 1.00 GPa the points were:

```
point 1
DAV:  14    -0.566126008584E+03   -0.11619E-05   -0.17634E-05  2520   0.239E-02
   1 F= -.56612601E+03 E0= -.56612601E+03  d E =-.106542E-28
  in kB       8.31008     7.99855     8.69741     0.36189    -0.08759    -0.43730
  largest force 172.7 meV/Å
point 2
DAV:  16    -0.566123794593E+03   -0.93398E-07   -0.19937E-06  1904   0.197E-02
   1 F= -.56612379E+03 E0= -.56612379E+03  d E =-.998618E-20
  in kB       9.76622     9.23468     9.65250     0.04983     0.21409     0.08998
  largest force 52.8 meV/Å
point 3
DAV:  12    -0.566118552708E+03   -0.27900E-06   -0.51880E-06  2456   0.286E-02
   1 F= -.56611855E+03 E0= -.56611855E+03  d E =-.617295E-19
  in kB       9.80434     9.55918     9.76817    -0.04548     0.30354     0.05975
  largest force 115.1 meV/Å
point 4
DAV:  13    -0.566126932474E+03    0.48287E-07   -0.42942E-06  2384   0.249E-02
   1 F= -.56612693E+03 E0= -.56612693E+03  d E =-.227786E-19
  in kB       9.85438     9.91242     9.82694    -0.12127     0.07237    -0.05715
  largest force 39.0 meV/Å
point 5
DAV:  17    -0.566136326149E+03    0.31509E-07   -0.22380E-06  2000   0.213E-02
   1 F= -.56613633E+03 E0= -.56613633E+03  d E =-.146327E-25
  in kB       9.62066    10.18252     9.69014    -0.17571    -0.48606    -0.33791
  largest force 233.5 meV/Å
point 6
DAV:  12    -0.566144796291E+03   -0.26983E-06   -0.44852E-06  2128   0.177E-02
   1 F= -.56614480E+03 E0= -.56614480E+03  d E =-.132475E-22
  in kB       9.43012     9.90572     9.81315    -0.22103    -0.17765    -0.24815
  largest force 122.3 meV/Å
point 7
DAV:  15    -0.566131475159E+03    0.13110E-05   -0.11040E-05  2680   0.331E-02
   1 F= -.56613148E+03 E0= -.56613148E+03  d E =-.651188E-20
  in kB      10.26860     9.73360     9.86636    -0.05241    -0.04548    -0.12378
  largest force 104.8 meV/Å
point 8
DAV:  11    -0.566139568379E+03   -0.47956E-07   -0.11406E-05  2680   0.207E-02
   1 F= -.56613957E+03 E0= -.56613957E+03  d E =-.273891E-20
  in kB       9.47417     9.72649     9.78469    -0.15484    -0.05918    -0.09656
  largest force 40.1 meV/Å
point 9
DAV:  10    -0.566133419883E+03   -0.17134E-05   -0.15629E-05  3008   0.400E-02
   1 F= -.56613342E+03 E0= -.56613342E+03  d E =-.565969E-20
  in kB       9.91771     9.80469     9.91474    -0.03891     0.04555    -0.06660
  largest force 70.1 meV/Å
point 10
DAV:  18    -0.566131998561E+03   -0.10924E-05   -0.69763E-06  2336   0.211E-02
   1 F= -.56613200E+03 E0= -.56613200E+03  d E =-.392898E-19
  in kB      10.09360     9.63443     9.73228    -0.04397     0.13449     0.06337
  largest force 57.9 meV/Å
point 11
DAV:  16    -0.566106170007E+03    0.16400E-05   -0.17004E-05  2888   0.260E-02
   1 F= -.56610617E+03 E0= -.56610617E+03  d E =-.118688E-20
  in kB      10.05260     9.97712    10.25099     0.50068     0.18062    -0.30487
  largest force 127.0 meV/Å
point 12
DAV:  16    -0.566137243549E+03   -0.90440E-06   -0.10104E-05  2360   0.263E-02
   1 F= -.56613724E+03 E0= -.56613724E+03  d E =-.510331E-18
  in kB       9.88784     9.71445     9.77773    -0.01075     0.14446    -0.04340
  largest force 26.1 meV/Å
point 13
DAV:  27    -0.566138658713E+03   -0.15467E-05   -0.13394E-05  2032   0.484E-02
   1 F= -.56613866E+03 E0= -.56613866E+03  d E =-.442875E-25
  in kB       9.70111     9.77360     9.93988     0.04686     0.01569    -0.11746
  largest force 32.8 meV/Å
point 14
DAV:  11    -0.566137723699E+03    0.47715E-06   -0.29825E-06  2056   0.190E-02
   1 F= -.56613772E+03 E0= -.56613772E+03  d E =-.326976E-23
  in kB       9.72710     9.71350     9.85988    -0.00019     0.02732    -0.07031
  largest force 17.4 meV/Å
point 15
DAV:  12    -0.566129476627E+03    0.33842E-06   -0.33858E-06  2008   0.237E-02
   1 F= -.56612948E+03 E0= -.56612948E+03  d E =-.173086E-23
  in kB       9.89794     9.70014     9.84061    -0.07485     0.02392    -0.03245
  largest force 52.2 meV/Å
point 16
DAV:  26    -0.566119442460E+03   -0.43672E-06   -0.16700E-05  1920   0.771E-02
   1 F= -.56611944E+03 E0= -.56611944E+03  d E =-.232397E-31
  in kB      10.06129     9.73658     9.81822    -0.06076     0.08848    -0.03991
  largest force 56.4 meV/Å
point 17
DAV:  23    -0.566133315476E+03    0.58889E-05   -0.24199E-05  2224   0.801E-02
   1 F= -.56613332E+03 E0= -.56613332E+03  d E =-.319205E-33
  in kB       9.99920     9.91117     9.97513    -0.04644     0.06644    -0.09028
  largest force 24.0 meV/Å
point 18
DAV:  12    -0.566143122858E+03   -0.24799E-06   -0.63679E-06  2224   0.274E-02
   1 F= -.56614312E+03 E0= -.56614312E+03  d E =-.106376E-28
  in kB       9.77867     9.62266     9.74035     0.00668     0.07678    -0.06595
  largest force 54.1 meV/Å
point 19
DAV:  13    -0.566138994103E+03   -0.66206E-06   -0.11562E-05  2544   0.300E-02
   1 F= -.56613899E+03 E0= -.56613899E+03  d E =-.263035E-25
  in kB       9.79186     9.68019     9.82135     0.01513     0.07206    -0.04836
  largest force 31.3 meV/Å
point 20
DAV:  18    -0.566138990009E+03   -0.11349E-05   -0.23149E-06  2000   0.214E-02
   1 F= -.56613899E+03 E0= -.56613899E+03  d E =-.279882E-25
  in kB       9.78130     9.68699     9.83719     0.01739     0.07000    -0.05330
  largest force 22.8 meV/Å
point 21
DAV:  11    -0.566136951873E+03   -0.10130E-05   -0.55378E-06  2104   0.193E-02
   1 F= -.56613695E+03 E0= -.56613695E+03  d E =-.145623E-24
  in kB       9.67671     9.71556     9.84955    -0.01087     0.04809    -0.06621
  largest force 21.7 meV/Å
point 22
DAV:  20    -0.566112974959E+03   -0.43154E-07   -0.14715E-06  1904   0.194E-02
   1 F= -.56611297E+03 E0= -.56611297E+03  d E =-.194154E-23
  in kB       9.36184     9.70777     9.87221     0.01828     0.10204    -0.07589
  largest force 101.2 meV/Å
point 23
DAV:  18    -0.566135400765E+03    0.51981E-06   -0.90456E-06  2064   0.265E-02
   1 F= -.56613540E+03 E0= -.56613540E+03  d E =-.310549E-23
  in kB       9.66212     9.74299     9.86629    -0.07040     0.03269    -0.07597
  largest force 21.7 meV/Å
point 24
DAV:  10    -0.566135734711E+03    0.13133E-06   -0.16987E-06  1856   0.265E-02
   1 F= -.56613573E+03 E0= -.56613573E+03  d E =-.275444E-23
  in kB       9.68373     9.75294     9.87469    -0.05346     0.03257    -0.07943
  largest force 26.0 meV/Å
point 25
DAV:  19    -0.566130124251E+03   -0.10771E-05   -0.32884E-06  1952   0.232E-02
   1 F= -.56613012E+03 E0= -.56613012E+03  d E =-.769482E-25
  in kB       9.69694     9.71080     9.76952     0.19982     0.03162    -0.16488
  largest force 166.3 meV/Å
point 26
DAV:  22    -0.566136936976E+03    0.84431E-06   -0.16058E-05  2464   0.230E-02
   1 F= -.56613694E+03 E0= -.56613694E+03  d E =-.490764E-25
  in kB       9.67634     9.71378     9.84879     0.00179     0.03269    -0.09268
  largest force 27.5 meV/Å
point 27
DAV:   9    -0.566136793151E+03    0.14329E-05   -0.10781E-05  2256   0.252E-02
   1 F= -.56613679E+03 E0= -.56613679E+03  d E =-.391722E-24
  in kB       9.69069     9.74904     9.88471    -0.01531     0.02382    -0.09295
  largest force 19.4 meV/Å
```

The last point's cell, positions and forces are:

```
  volume of cell :     1161.45
      direct lattice vectors                 reciprocal lattice vectors
    -8.875409057 -0.024045010  0.025131331    -0.112679243  0.034305059  0.029862790
    -4.266597574 -4.484587906-10.947166390    -0.000259200  0.000213989 -0.091334480
    -3.646507726-11.962020708 -0.017677542     0.000323672 -0.083747098  0.034181470

 POSITION                                       TOTAL-FORCE (eV/Angst)
 -----------------------------------------------------------------------------------
     -9.35919     -8.54285     -1.73462        -0.000666      0.001009      0.001949
    -11.70647    -11.41789     -6.94473        -0.002557      0.000177      0.003089
     -1.17327     -2.06259     -1.72931        -0.000380      0.002558      0.000809
     -7.28606     -2.23604     -4.16292         0.001988      0.002678      0.000700
     -5.66296     -5.47117     -3.82342         0.002672     -0.000182      0.002587
     -8.09853     -5.07128     -1.43564        -0.000883      0.001694     -0.001006
     -5.04116    -11.56946     -4.08183         0.001317      0.000957     -0.002069
    -11.72281    -13.76457     -9.57607         0.000997     -0.000151      0.001518
     -9.90046     -4.93366     -9.22838         0.001268     -0.000956      0.000744
     -9.79368     -6.52915     -4.29182        -0.001821     -0.000383      0.000758
    -14.01256    -10.39272     -9.25518        -0.002870     -0.003290     -0.000069
     -7.32904     -4.60103     -6.95394         0.001387     -0.001345     -0.001012
     -8.90968    -13.56733     -7.17180        -0.000712      0.000854     -0.001298
    -12.50804     -7.13313     -9.67643        -0.000778     -0.000161      0.002458
     -8.51040    -10.18131     -5.02838         0.001677     -0.001687      0.000036
     -7.46129    -11.76207     -1.34833         0.000114     -0.000071     -0.001433
    -10.12005     -7.96893     -7.53534         0.001203     -0.003589     -0.002937
     -4.78809     -8.35833     -6.00941         0.009233     -0.007289      0.007908
     -8.56327    -10.96487     -9.13092         0.001193     -0.002978     -0.002277
    -10.38984    -10.35282    -10.47095         0.000893     -0.000834     -0.000512
     -3.62581     -2.46281     -4.01037         0.000019      0.004167     -0.001655
     -2.85350     -5.24783     -1.42156        -0.001273      0.002283     -0.002146
     -3.66542     -4.82727     -6.80964         0.000100      0.001987     -0.000915
     -7.23063     -7.31691     -9.58140         0.000121     -0.001655      0.000284
    -15.37209    -13.80551     -9.60929         0.002481     -0.002768      0.004545
     -6.49283     -8.42790     -2.17570         0.000874      0.000483      0.000425
    -11.06703    -11.72831     -1.40597        -0.001111     -0.001005      0.002766
     -4.13797     -8.44320     -2.08584         0.000861     -0.002278      0.002098
     -5.51229     -2.82497     -1.06948         0.002132      0.000649     -0.000199
    -13.67513    -14.29132     -6.48804        -0.014010      0.009135     -0.009902
     -5.44189     -4.13039     -9.94447        -0.000985      0.000253      0.000488
     -9.26004    -10.48257     -0.02524        -0.007504      0.006157     -0.005002
    -12.09215    -10.00967     -4.87086        -0.007955      0.002428     -0.007924
    -10.00621     -4.04562      0.01710         0.010249      0.001744      0.007887
     -5.45232     -3.53049     -5.46942        -0.001181     -0.009425      0.000276
     -8.23781     -7.79529     -5.85925         0.003907      0.000834     -0.000970
 -----------------------------------------------------------------------------------
    total drift:                               -0.007673      0.006517     -0.003817
```

The levels, in eV, are:

```
on the mesh  k = 0.3333 0.5000 0.5000  highest filled 0.2266  lowest empty 1.3649
on the mesh  k = 0.0000 0.0000 0.5000  highest filled 0.0912  lowest empty 1.1386
at an edge   k = 0.3333 0.5000 0.5000  highest filled 0.2267  lowest empty 1.3648
at an edge   k = 0.0000 0.0000 0.0000  highest filled 0.1184  lowest empty 1.1430
```

The gap is 1.1386 − 0.2267 = 0.9119 eV.

At a target of 2.00 GPa the points were:

```
point 1
DAV:  16    -0.565705001880E+03    0.16872E-06   -0.63349E-06  2312   0.201E-02
   1 F= -.56570500E+03 E0= -.56570500E+03  d E =-.143861E-28
  in kB      17.78411    18.09723    18.33686     0.08228    -0.13026    -0.25408
  largest force 55.4 meV/Å
point 2
DAV:  16    -0.565637978106E+03    0.12291E-05   -0.96760E-06  2056   0.226E-02
   1 F= -.56563798E+03 E0= -.56563798E+03  d E =-.157792E-25
  in kB      19.72886    19.68485    19.86863     0.09421     0.08072    -0.00912
  largest force 30.0 meV/Å
point 3
DAV:  12    -0.565634681554E+03    0.17176E-05   -0.48923E-06  2216   0.300E-02
   1 F= -.56563468E+03 E0= -.56563468E+03  d E =-.526392E-24
  in kB      19.78878    19.81792    19.97060    -0.03325     0.06169    -0.09150
  largest force 8.2 meV/Å
point 4
DAV:  12    -0.565640151244E+03    0.19539E-06   -0.45732E-06  2072   0.254E-02
   1 F= -.56564015E+03 E0= -.56564015E+03  d E =-.384533E-24
  in kB      19.62268    19.66000    19.79567    -0.05058     0.02020    -0.09945
  largest force 9.5 meV/Å
point 5
DAV:  12    -0.565639826357E+03   -0.67047E-06   -0.81212E-06  2448   0.262E-02
   1 F= -.56563983E+03 E0= -.56563983E+03  d E =-.663872E-24
  in kB      19.66245    19.68788    19.82597    -0.04901     0.03646    -0.08315
  largest force 5.4 meV/Å
```

The last point's cell, positions and forces are:

```
  volume of cell :     1107.81
      direct lattice vectors                 reciprocal lattice vectors
    -8.779613921 -0.029302437  0.029839990    -0.113913585  0.034869919  0.030310918
    -4.218613412 -4.440023295-10.746428768    -0.000318072  0.000469281 -0.093123196
    -3.613052375-11.762377029 -0.046934067     0.000403846 -0.085280840  0.035076327

 POSITION                                       TOTAL-FORCE (eV/Angst)
 -----------------------------------------------------------------------------------
     -9.32293     -8.35426     -1.74991         0.002044      0.000493      0.000731
    -11.53669    -11.26057     -6.82653        -0.000837      0.000974      0.000568
     -1.15904     -2.02211     -1.72400        -0.000289     -0.000011     -0.000248
     -7.22219     -2.21288     -4.07039         0.000500      0.000015      0.000056
     -5.58797     -5.43091     -3.73609         0.000211     -0.000040     -0.000002
     -8.00387     -5.01198     -1.43600        -0.000647      0.000615      0.000129
     -5.00843    -11.37148     -4.05278        -0.001030      0.000310     -0.000750
    -11.58883    -13.54055     -9.42233        -0.000254     -0.000681      0.001270
     -9.78598     -4.91161     -9.04922        -0.000987      0.000352      0.000123
     -9.72315     -6.35097     -4.24997         0.000173      0.000946     -0.000136
    -13.84037    -10.30746     -9.05623         0.000329      0.000864     -0.000465
     -7.25094     -4.56571     -6.85305        -0.000928     -0.000249      0.000243
     -8.79911    -13.32704     -7.08786        -0.000504     -0.000625      0.000835
    -12.36669     -7.04639     -9.48670        -0.000033      0.000621     -0.000525
     -8.42870    -10.07452     -4.90514        -0.000973      0.000846     -0.000433
     -7.38274    -11.57325     -1.39301         0.000197     -0.000636      0.000871
    -10.02610     -7.89159     -7.39641         0.000213      0.001927     -0.001010
     -4.75214     -8.20304     -5.95800        -0.000921     -0.000273     -0.000431
     -8.40089    -10.76222     -8.95794        -0.001016      0.000189      0.000571
    -10.26086    -10.21483    -10.27727         0.000165     -0.000020     -0.000186
     -3.56663     -2.42376     -3.91968         0.000780     -0.001091     -0.000793
     -2.85032     -5.18643     -1.42473         0.000444      0.000021     -0.000030
     -3.59447     -4.77524     -6.71285        -0.000582      0.000760     -0.000118
     -7.15984     -7.22235     -9.37924         0.000591     -0.000063     -0.000445
    -15.23001    -13.61453     -9.43113         0.000999      0.001377     -0.001700
     -6.47808     -8.28689     -2.16084        -0.001162     -0.000662      0.001758
    -10.97006    -11.55089     -1.44876        -0.000004      0.001596     -0.000723
     -4.12799     -8.35568     -1.99788        -0.000988      0.001467     -0.000951
     -5.45698     -2.78223     -1.04519         0.000429      0.000877     -0.000031
    -13.52222    -14.08710     -6.38076         0.001926     -0.002858      0.002912
     -5.38881     -4.07363     -9.79763        -0.002430     -0.000331     -0.001367
     -9.17371    -10.30434     -0.06383         0.000391     -0.000697     -0.000060
    -11.94147     -9.81992     -4.78529         0.000190      0.000093     -0.000870
    -14.12342     -8.44720    -10.72687         0.000076     -0.000939     -0.000267
     -5.38172     -3.49224     -5.37453         0.002213     -0.000540     -0.000607
     -8.13432     -7.68636     -5.73715         0.001714     -0.004626      0.002083
 -----------------------------------------------------------------------------------
    total drift:                                0.007441     -0.006444      0.001299
```

The levels, in eV, are:

```
on the mesh  k = 0.3333 0.5000 0.5000  highest filled 0.6150  lowest empty 1.7756
on the mesh  k = 0.0000 0.0000 0.5000  highest filled 0.4903  lowest empty 1.5278
at an edge   k = 0.3333 0.5000 0.5000  highest filled 0.6150  lowest empty 1.7756
at an edge   k = 0.0000 0.0000 0.0000  highest filled 0.4949  lowest empty 1.5489
```

The gap is 1.5278 − 0.6150 = 0.9128 eV.

Together, the points are:

| pressure (GPa) | volume (Å³/atom) | energy (meV/atom) | a, b, c (Å) | space group | gap (eV) | Rb–Br (Å) | Sb–Br (Å) |
| --- | --- | --- | --- | --- | --- | --- | --- |
| 0.000 | 34.547 | 0.00 | 9.0495, 12.8026, 12.8653 | P1 | 0.908 | 3.6608 | 2.5736 |
| 0.291 | 33.742 | 0.76 | 8.9760, 12.7001, 12.7610 | P1 | 0.905 | 3.6387 | 2.5719 |
| 1.001 | 32.262 | 6.64 | 8.8755, 12.5055, 12.5760 | P1 | 0.912 | 3.5920 | 2.5683 |
| 1.998 | 30.773 | 20.45 | 8.7797, 12.3049, 12.3692 | P1 | 0.913 | 3.5415 | 2.5630 |

By 2.00 GPa the crystal's lengths have changed by -3.78% on average, and its mean bond lengths by -3.26% for Rb–Br and -0.41% for Sb–Br. The columns of bonds follow the same pairs of atoms at every pressure, those that at rest are within 1.2 times an atom's nearest distance and under 1 Å longer than the sum of the covalent radii, or else under 1.1 times that sum, counting only a cation's distances to anions.

The Birch–Murnaghan equation of third order is P = (3K/2)(x⁷ − x⁵)[1 + (3/4)(K′ − 4)(x² − 1)], with x = (V₀/V)^(1/3). With V₀ held at 34.547 Å³/atom, a fit to 4 points gives K = 11.4 ± 0.1 GPa and K′ = 7.34 ± 0.12, where the error bars are the standard errors of the fit. It returns the pressures 0.000 0.293 1.000 1.998 GPa, and misses none by more than 0.002. A single crystal under pressure has the same stress everywhere, so K should equal Reuss's bound from the elastic tensor, which is 11.2 GPa.

The parabola through the three points nearest to zero pressure gives the gap a slope of -16.1 ± 21.0 meV/GPa. Against the logarithm of the volume the slope, which is the gap's deformation potential, is +0.22 ± 0.26 eV. The error bar is the largest change as further points join the fit.

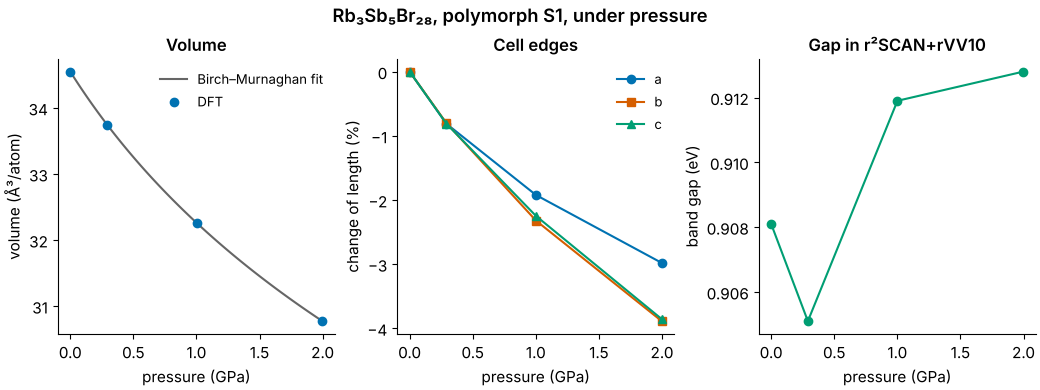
The volume of polymorph S1 against pressure (left), and the change in its cell's edges (middle) and its gap in DFT (right). That is the conventional P1 cell of these runs, whose a, b and c at rest are 9.05, 12.80 and 12.87 Å. At 2.00 GPa the volume is 10.9% smaller than at rest.

### As a strained film

The (0 1 0) planes are the lattice's most widely spaced, with the normal (0.00, 0.93, -0.38), and are the one orientation tried for a film. That plane is stretched or squeezed equally in all directions, as a substrate would hold it, with a positive misfit for a stretch, while the atoms, the thickness and the tilt of the cell's third axis relax. The cell is bulk crystal, with no surface or interface.

At a misfit of -2.0% the points were:

```
point 1
DAV:  14    -0.566089938326E+03   -0.13481E-05   -0.17505E-05  2624   0.265E-02
   1 F= -.56608994E+03 E0= -.56608994E+03  d E =-.889873E-16
  in kB      20.24512     9.48273    15.55120    -0.90487     4.37541     0.62213
  largest force 681.6 meV/Å
point 2
DAV:  16    -0.566296490459E+03    0.89734E-07   -0.12246E-06  1856   0.208E-02
   1 F= -.56629649E+03 E0= -.56629649E+03  d E =-.218704E-13
  in kB       5.96358     1.67519     5.55770    -0.17468     2.09241    -0.40897
  largest force 60.6 meV/Å
point 3
DAV:  20    -0.566302910892E+03   -0.32654E-06   -0.82485E-06  2016   0.264E-02
   1 F= -.56630291E+03 E0= -.56630291E+03  d E =-.468601E-11
  in kB       4.01029     0.58317     4.43327    -0.16843     1.78137    -0.54771
  largest force 18.6 meV/Å
point 4
DAV:  17    -0.566303554925E+03    0.10213E-05   -0.18372E-06  2040   0.154E-02
   1 F= -.56630355E+03 E0= -.56630355E+03  d E =-.273618E-33
  in kB       3.64235     0.34819     4.26389    -0.17841     1.76742    -0.55050
  largest force 19.6 meV/Å
point 5
DAV:  14    -0.566303430289E+03   -0.36725E-06   -0.22347E-06  1896   0.264E-02
   1 F= -.56630343E+03 E0= -.56630343E+03  d E =-.118885E-31
  in kB       3.31781     0.23214     4.19058    -0.21451     1.79507    -0.62646
  largest force 34.3 meV/Å
point 6
DAV:  12    -0.566303973421E+03   -0.42639E-06   -0.19973E-06  1864   0.257E-02
   1 F= -.56630397E+03 E0= -.56630397E+03  d E =-.492345E-32
  in kB       3.74295     0.43477     4.33706    -0.21160     1.83849    -0.57303
  largest force 7.0 meV/Å
point 7
DAV:  11    -0.566304208899E+03    0.12884E-05   -0.55272E-06  2216   0.470E-02
   1 F= -.56630421E+03 E0= -.56630421E+03  d E =-.157980E-31
  in kB       3.84365     0.52131     4.40778    -0.24596     1.91088    -0.61093
  largest force 37.8 meV/Å
point 8
DAV:  12    -0.566303700650E+03   -0.30992E-06   -0.18822E-06  1872   0.215E-02
   1 F= -.56630370E+03 E0= -.56630370E+03  d E =-.446067E-31
  in kB       4.09230     0.68969     4.61022    -0.24976     1.97717    -0.67524
  largest force 50.0 meV/Å
point 9
DAV:  10    -0.566304184869E+03    0.53102E-06   -0.88542E-06  2328   0.229E-02
   1 F= -.56630418E+03 E0= -.56630418E+03  d E =-.415507E-31
  in kB       3.90894     0.62104     4.51086    -0.25425     1.93382    -0.63590
  largest force 30.1 meV/Å
point 10
DAV:  12    -0.566304163234E+03   -0.34700E-06   -0.21998E-06  1920   0.238E-02
   1 F= -.56630416E+03 E0= -.56630416E+03  d E =-.608322E-31
  in kB       3.62170     0.48569     4.31765    -0.28418     1.88917    -0.61810
  largest force 17.3 meV/Å
```

The last point's cell, positions and forces are:

```
  volume of cell :     1218.69
      direct lattice vectors                 reciprocal lattice vectors
    -8.868453194 -0.021229865  0.009983286    -0.112805484  0.033605288  0.030378975
    -4.282020435 -4.429685741-11.000190772    -0.000097871 -0.001553045 -0.090244018
    -3.638392310-12.409904911  0.217512853     0.000227913 -0.080083928  0.032160415

 POSITION                                       TOTAL-FORCE (eV/Angst)
 -----------------------------------------------------------------------------------
     -9.34806     -8.93138     -1.58278         0.001193      0.002182      0.000503
    -11.77870    -11.72090     -6.84390        -0.002605      0.003456     -0.002104
     -1.18045     -2.15556     -1.67593        -0.000803     -0.000061     -0.001353
     -7.28471     -2.28111     -4.13044        -0.001768     -0.000669     -0.003781
     -5.67068     -5.55537     -3.82956         0.001079      0.000802      0.001792
     -8.08462     -5.19675     -1.37509         0.000520     -0.000732     -0.000321
     -5.03507    -11.93261     -3.87430        -0.003848     -0.003061     -0.000120
    -11.71674    -14.09296     -9.46503        -0.000589     -0.001667     -0.000573
     -9.91476     -4.80510     -9.31519         0.001528      0.000848     -0.000546
     -9.75935     -6.83658     -4.16615        -0.004182     -0.001980      0.003708
    -14.02934    -10.41666     -9.22403         0.001107     -0.001745     -0.000416
     -7.37081     -4.61009     -6.93687        -0.001732      0.000363      0.000292
     -8.93153    -14.02981     -6.90524        -0.003437     -0.001158     -0.000427
    -12.49575     -7.15357     -9.69700        -0.000836     -0.001853     -0.000565
     -8.45678    -10.36511     -5.08766        -0.001159     -0.004333     -0.001093
     -7.47816    -12.15413     -1.17326         0.000176     -0.001385      0.001264
    -10.09192     -8.04096     -7.53707        -0.002351     -0.001380     -0.000761
     -4.69682     -8.61880     -5.76513        -0.000969     -0.004451     -0.001766
     -8.68011    -11.26805     -9.05249         0.001827     -0.001093      0.001816
    -10.41495    -10.51763    -10.43835        -0.001165      0.001098     -0.000648
     -3.61925     -2.55474     -3.99701        -0.003613      0.004514     -0.002423
     -2.85022     -5.36545     -1.32876         0.000435     -0.000245     -0.000283
     -3.70902     -4.87352     -6.82389        -0.000313      0.001188      0.002093
     -7.23113     -7.35008     -9.57672         0.000197     -0.000325     -0.000011
    -15.37032    -14.09271     -9.46960         0.002538      0.002202     -0.000816
     -6.42283     -8.72556     -2.04088        -0.003046      0.000292     -0.002357
    -11.09043    -12.12064     -1.17627         0.002186      0.001293     -0.001006
     -4.07781     -8.67691     -1.93932        -0.000408      0.003662     -0.004012
     -5.49543     -2.89616     -1.00789        -0.000264      0.001777      0.001931
    -13.68404    -14.65671     -6.33221         0.005539     -0.001945      0.004638
     -5.47565     -4.11287     -9.95750        -0.001071     -0.001312      0.001114
     -9.26140    -10.85357      0.15401         0.011438     -0.007566      0.010496
    -12.07687    -10.37960     -4.70701         0.006952     -0.003291      0.004983
     -9.98268     -4.14685      0.07075        -0.002849     -0.000475     -0.002205
     -5.47440     -3.58073     -5.45548        -0.004862      0.007473     -0.003102
     -8.22219     -7.95512     -5.84472         0.005157      0.009579     -0.003940
 -----------------------------------------------------------------------------------
    total drift:                                0.013037      0.005519      0.007355
```

The levels, in eV, are:

```
on the mesh  k = 0.3333 0.5000 0.5000  highest filled -0.0813  lowest empty 0.9487
on the mesh  k = 0.0000 0.0000 0.0000  highest filled -0.1952  lowest empty 0.7074
at an edge   k = 0.3333 0.5000 0.5000  highest filled -0.0812  lowest empty 0.9487
at an edge   k = 0.0000 0.0000 0.0000  highest filled -0.1951  lowest empty 0.7074
```

The gap is 0.7074 − (-0.0812) = 0.7886 eV.

At a misfit of +2.0% the points were:

```
point 1
DAV:  15    -0.566133984149E+03   -0.97710E-06   -0.59608E-06  2400   0.230E-02
   1 F= -.56613398E+03 E0= -.56613398E+03  d E =-.449341E-18
  in kB     -16.33616    -7.87817   -12.48211     0.63402    -3.14064    -0.68039
  largest force 563.7 meV/Å
point 2
DAV:  14    -0.566313604937E+03    0.34823E-07   -0.36796E-06  1976   0.261E-02
   1 F= -.56631360E+03 E0= -.56631360E+03  d E =-.526700E-30
  in kB      -3.30275    -0.49119    -2.92168     0.00292    -1.14171     0.15822
  largest force 62.1 meV/Å
point 3
DAV:  12    -0.566317808624E+03    0.87657E-07   -0.12048E-05  3120   0.367E-02
   1 F= -.56631781E+03 E0= -.56631781E+03  d E =-.344448E-29
  in kB      -4.13516    -0.90560    -3.57589     0.12542    -1.31886     0.20710
  largest force 15.1 meV/Å
point 4
DAV:  13    -0.566319116481E+03    0.61168E-06   -0.67673E-06  2320   0.269E-02
   1 F= -.56631912E+03 E0= -.56631912E+03  d E =-.242920E-28
  in kB      -4.08901    -0.96067    -3.62077     0.13079    -1.33971     0.26397
  largest force 24.7 meV/Å
point 5
DAV:  13    -0.566318350155E+03   -0.51114E-07   -0.20528E-06  1920   0.248E-02
   1 F= -.56631835E+03 E0= -.56631835E+03  d E =-.596229E-28
  in kB      -4.03251    -0.84214    -3.50501     0.10350    -1.32714     0.22707
  largest force 8.4 meV/Å
point 6
DAV:  12    -0.566318689553E+03    0.76103E-07   -0.14183E-06  1784   0.200E-02
   1 F= -.56631869E+03 E0= -.56631869E+03  d E =-.137709E-27
  in kB      -3.86534    -0.72299    -3.38595     0.09187    -1.31533     0.25896
  largest force 15.8 meV/Å
point 7
DAV:  13    -0.566319260165E+03    0.40443E-06   -0.33245E-06  2064   0.181E-02
   1 F= -.56631926E+03 E0= -.56631926E+03  d E =-.379246E-27
  in kB      -3.77780    -0.74966    -3.36482     0.08430    -1.28290     0.28797
  largest force 27.6 meV/Å
point 8
DAV:  14    -0.566319776586E+03   -0.10220E-05   -0.15096E-06  1880   0.187E-02
   1 F= -.56631978E+03 E0= -.56631978E+03  d E =-.495320E-27
  in kB      -3.72686    -0.75016    -3.38351     0.09891    -1.29061     0.31625
  largest force 51.4 meV/Å
point 9
DAV:  18    -0.566319718168E+03   -0.89144E-06   -0.24326E-06  2184   0.128E-02
   1 F= -.56631972E+03 E0= -.56631972E+03  d E =-.527985E-27
  in kB      -3.49887    -0.61142    -3.25830     0.08814    -1.28963     0.35523
  largest force 49.8 meV/Å
point 10
DAV:  13    -0.566319981484E+03   -0.14416E-05   -0.15131E-05  2712   0.258E-02
   1 F= -.56631998E+03 E0= -.56631998E+03  d E =-.341476E-26
  in kB      -3.75409    -0.94267    -3.36110     0.20723    -1.27485     0.36081
  largest force 81.0 meV/Å
point 11
DAV:  27    -0.566314286721E+03   -0.12191E-05   -0.81331E-06  2200   0.233E-02
   1 F= -.56631429E+03 E0= -.56631429E+03  d E =-.596187E-24
  in kB      -3.93128    -0.97623    -3.22509     0.23781    -1.19252     0.42485
  largest force 78.9 meV/Å
point 12
DAV:  14    -0.566316398249E+03   -0.86064E-06   -0.12842E-05  2464   0.259E-02
   1 F= -.56631640E+03 E0= -.56631640E+03  d E =-.137286E-23
  in kB      -4.01949    -0.68963    -3.18536     0.05266    -1.09445     0.44782
  largest force 102.9 meV/Å
point 13
DAV:  24    -0.566319104511E+03   -0.29859E-05   -0.26411E-05  2264   0.631E-02
   1 F= -.56631910E+03 E0= -.56631910E+03  d E =-.187500E-12
  in kB      -3.84242    -0.78341    -3.16676     0.16897    -1.21378     0.41643
  largest force 48.6 meV/Å
point 14
DAV:  14    -0.566319125359E+03   -0.12811E-05   -0.10510E-05  2544   0.153E-02
   1 F= -.56631913E+03 E0= -.56631913E+03  d E =-.309182E-14
  in kB      -3.79444    -0.79602    -3.16287     0.16681    -1.21514     0.42799
  largest force 46.7 meV/Å
point 15
DAV:  18    -0.566320862572E+03    0.12614E-05   -0.52659E-06  2176   0.295E-02
   1 F= -.56632086E+03 E0= -.56632086E+03  d E =-.334010E-31
  in kB      -3.72373    -0.74873    -3.19203     0.14192    -1.22380     0.36645
  largest force 8.2 meV/Å
point 16
DAV:  11    -0.566319231881E+03   -0.69712E-06   -0.68967E-06  2592   0.247E-02
   1 F= -.56631923E+03 E0= -.56631923E+03  d E =-.118246E-29
  in kB      -3.76149    -0.78142    -3.32728     0.09537    -1.26254     0.27931
  largest force 20.1 meV/Å
point 17
DAV:  12    -0.566319660924E+03   -0.12203E-06   -0.14619E-06  1856   0.236E-02
   1 F= -.56631966E+03 E0= -.56631966E+03  d E =-.192954E-28
  in kB      -3.68033    -0.76838    -3.35236     0.11521    -1.27344     0.28474
  largest force 16.3 meV/Å
point 18
DAV:  19    -0.566308501197E+03    0.10377E-05   -0.16076E-05  2616   0.282E-02
   1 F= -.56630850E+03 E0= -.56630850E+03  d E =-.796219E-28
  in kB      -3.26713    -0.69262    -3.53637     0.34222    -1.36968     0.44678
  largest force 103.1 meV/Å
point 19
DAV:  18    -0.566320395722E+03    0.12208E-05   -0.49121E-06  2112   0.247E-02
   1 F= -.56632040E+03 E0= -.56632040E+03  d E =-.160234E-25
  in kB      -3.65014    -0.78889    -3.38926     0.15319    -1.27632     0.32901
  largest force 33.0 meV/Å
point 20
DAV:  11    -0.566320062583E+03    0.93785E-06   -0.19730E-06  1920   0.245E-02
   1 F= -.56632006E+03 E0= -.56632006E+03  d E =-.194265E-25
  in kB      -3.63817    -0.72738    -3.32170     0.14433    -1.27727     0.29689
  largest force 11.6 meV/Å
point 21
DAV:  12    -0.566320515385E+03    0.43974E-06   -0.10864E-05  2640   0.233E-02
   1 F= -.56632052E+03 E0= -.56632052E+03  d E =-.359736E-25
  in kB      -3.62341    -0.71882    -3.28286     0.17196    -1.27528     0.30216
  largest force 20.9 meV/Å
point 22
DAV:  13    -0.566320477815E+03    0.10934E-05   -0.18036E-06  1984   0.124E-02
   1 F= -.56632048E+03 E0= -.56632048E+03  d E =-.232901E-25
  in kB      -3.70532    -0.78815    -3.34604     0.13847    -1.27330     0.30408
  largest force 16.9 meV/Å
```

The last point's cell, positions and forces are:

```
  volume of cell :     1273.26
      direct lattice vectors                 reciprocal lattice vectors
    -9.230498175  0.014273162 -0.004372777    -0.108299043  0.033052158  0.028786668
    -4.456747314 -4.642834930-11.436049275     0.000043331  0.001091869 -0.087902951
    -3.739324157-12.119589517 -0.152384301    -0.000144142 -0.082890399  0.033708218

 POSITION                                       TOTAL-FORCE (eV/Angst)
 -----------------------------------------------------------------------------------
     -9.50342     -8.69500     -1.77321         0.000043     -0.000892     -0.002771
    -12.28687    -11.58515     -7.42681         0.000907     -0.000424     -0.000554
     -1.19747     -2.01491     -1.77265        -0.000249     -0.000381      0.000498
     -7.51470     -2.25471     -4.44803        -0.002644     -0.002084     -0.000867
     -5.86614     -5.46971     -4.04761         0.000560      0.000574      0.001482
     -8.47075     -5.02486     -1.53064         0.000914      0.000518     -0.000418
     -5.16804    -11.76732     -4.41032        -0.000395     -0.001823      0.004211
    -12.17236    -14.10164    -10.07088        -0.002647     -0.000763     -0.000015
    -10.29896     -5.10168     -9.62309        -0.002149     -0.000217     -0.001431
    -10.05256     -6.73530     -4.54174         0.002250     -0.000337      0.000309
    -14.68965    -10.54300     -9.88997         0.001977     -0.000865     -0.001005
     -7.53835     -4.71581     -7.21738        -0.002024     -0.000519      0.000811
     -9.29301    -13.80699     -7.65079        -0.002760     -0.001209     -0.001210
    -13.07221     -7.29771    -10.19008         0.000773     -0.001186      0.000034
     -8.91298    -10.35637     -5.29934        -0.002388      0.001052      0.001300
     -7.70197    -11.92911     -1.37141        -0.000732      0.000295     -0.000010
    -10.52541     -8.16568     -7.88328        -0.002580      0.001764      0.003256
     -5.05548     -8.55684     -6.40483        -0.003250     -0.002198     -0.000510
     -9.05790    -11.28602     -9.81596         0.000854      0.001746      0.002004
    -10.89512    -10.55771    -11.08912         0.001378      0.000715      0.000997
     -3.85085     -2.42404     -4.31613        -0.001183      0.002558     -0.000130
     -2.88547     -5.20680     -1.54405         0.001431     -0.000723     -0.000272
     -3.87032     -4.87679     -7.07130         0.000411     -0.000209      0.000707
     -7.49584     -7.47638    -10.14060        -0.001383     -0.001950      0.001422
    -15.83284    -14.09354    -10.13933        -0.003860      0.000222     -0.004467
     -6.60700     -8.57147     -2.32818         0.000169     -0.000186      0.000183
    -11.34230    -11.83772     -1.46748        -0.000458      0.000178     -0.003795
     -4.25279     -8.52690     -2.43307         0.001652      0.000904      0.000534
     -5.70419     -2.85801     -1.20752        -0.001885     -0.000180      0.000377
    -14.10401    -14.61636     -6.88337         0.011067     -0.011647      0.005201
     -5.63458     -4.24901    -10.32833        -0.000656      0.012694     -0.008449
    -13.97575    -15.27993    -11.49811         0.005959     -0.000211      0.007312
    -12.65685    -10.15420     -5.36147         0.001448      0.005620      0.002397
    -10.40287     -3.98193     -0.08145         0.000324     -0.003877      0.000421
     -5.67750     -3.56907     -5.74619         0.000917      0.003656     -0.000464
     -8.62780     -8.01163     -6.20826        -0.001791     -0.000613     -0.007088
 -----------------------------------------------------------------------------------
    total drift:                                0.005995      0.000152      0.003366
```

The levels, in eV, are:

```
on the mesh  k = 0.3333 0.5000 0.0000  highest filled -0.5001  lowest empty 0.6797
on the mesh  k = 0.0000 0.0000 0.0000  highest filled -0.5301  lowest empty 0.4997
at an edge   k = 0.3333 0.5000 0.5000  highest filled -0.5019  lowest empty 0.6809
at an edge   k = 0.0000 0.0000 0.0000  highest filled -0.5302  lowest empty 0.4997
```

The gap is 0.4997 − (-0.5001) = 0.9998 eV.

The stress that the unstrained cell keeps does work on any strain, which would favour one sign. So the strain energy is the energy less V₀ σ₀:ε, where ε is the whole strain of the relaxed cell. Together, the points are:

| misfit (%) | energy (meV/atom) | strain energy (meV/atom) | from the elastic tensor (meV/atom) | mean tension in the plane (GPa) | strain along the normal (%) | space group | gap (eV) |
| --- | --- | --- | --- | --- | --- | --- | --- |
| -2.0 | 1.99 | 1.91 | 1.76 | -0.455 | 2.03 | P1 | 0.789 |
| 0.0 | 0.00 | 0.00 | 0.00 | 0.000 | 0.00 | P1 | 0.908 |
| 2.0 | 1.54 | 1.63 | 1.76 | 0.361 | -1.60 | P1 | 1.000 |

The elastic tensor gives this plane a biaxial modulus M of 20.4 GPa, an energy of M e² per volume, and a strain along the normal of -0.91 e. The strain energies depart from that as the response stops being linear.

A strain can split a band edge or change which band it is, so the gap's slope is given for each side, from the unstrained point and the nearest other. For each 1% by which the misfit rises it is +60 meV when squeezed and +46 meV when stretched.

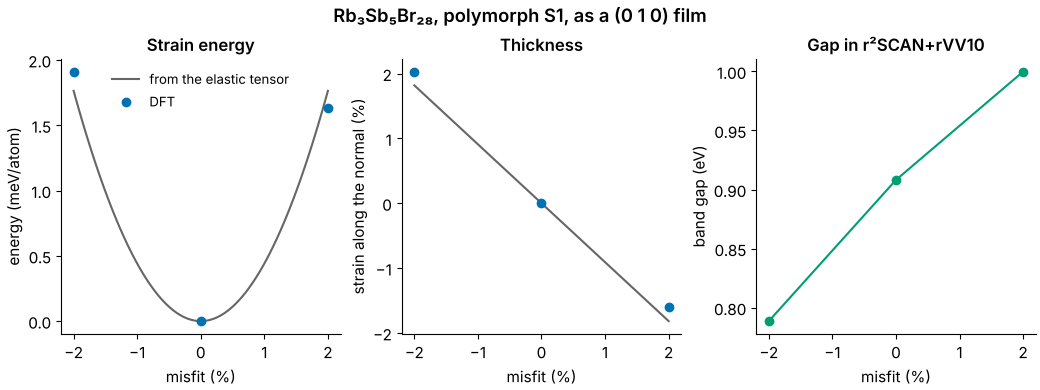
The strain energy of polymorph S1 when its (0 1 0) plane is stretched or squeezed equally in all directions (left), and its strain along the normal (middle) and its gap in DFT (right). The grey lines are what the elastic tensor predicts.

### How far to trust it

The error bars are those of the fits, and leave out the functional's error and the effect of temperature. These runs follow this polymorph alone, in its own cell and symmetry, so they would miss most transitions. These gaps are those of r²SCAN+rVV10, which are usually too small, so their changes mean more than their sizes.

## Ideal strength of Rb3Sb5Br28, polymorph S1

The ideal strength is the highest stress that a perfect crystal bears before it gives way. A real one fails at its flaws far sooner, but the ideal strength sets the limit, and shows which bonds go first and whether shear or tension is the easier way to fail.

The settings and the unstrained structure are those of the elastic constants: VASP with plane waves up to 600 eV and r²SCAN+rVV10, in a cell of 36 atoms with a 3×2×2 k-mesh. There is no spin polarisation or spin–orbit coupling. A load is applied in steps, each to the last one's relaxed cell. One strain is imposed, and the other five and the atoms relax until those stresses match the unstrained cell's, to forces under 10 meV/Å, or 20 after eight points. A relaxation starts from a guess in the open learned potential PET-OMat, where that stays near the start. That guess could break a bond too soon, so where the stress falls by over 3% straight after its highest, the step is done again without it. A load ends once its stress has fallen by about 2% from its highest, or after twelve steps, or at a step that doesn't settle. So only the first peak is found, which may be a slip or a change of structure rather than a fracture. The first pull is across the most widely spaced planes. The shear slides the most widely spaced planes along their shortest repeat, in one sense only. The cell keeps whatever symmetry the load leaves it, so a weaker way of failing that breaks that symmetry, or needs a larger cell, would be missed. The numbers of k-points and of points in the Fourier grids stay as they were, so along a stretch the k-mesh gets finer and the grids coarser.

For each point the listings have VASP's last cycle, its energy in eV and its stress, and then the largest force. The stress is in kbar, in the order xx, yy, zz, xy, yz, zx, and is positive in compression. In the tables it is multiplied by −0.1 and resolved on the load. It is the true stress, and the strain is the engineering one. Normal stresses first have the finite basis's offset taken off, which is 0.033 GPa, with tension positive, times the unstrained volume over the cell's own. The unstrained cell keeps a stress of -0.005 -0.008 -0.022 -0.003 0.008 0.003 GPa, with tension positive and in the order xx, yy, zz, yz, xz, xy. Indices are the conventional cell's, and Cartesian directions refer to the frame that has x along a and y in the plane of a and b. The unstrained cell's last point was:

```
DAV:  14    -0.566375851801E+03   -0.15396E-07   -0.14534E-07  1664   0.629E-03
   1 F= -.56637585E+03 E0= -.56637585E+03  d E =-.664101E-22
  in kB      -0.27631    -0.24675    -0.10893    -0.03004     0.03426    -0.08237
```

Gaps are followed on the k-mesh alone, whose points are in the calculated cell's reciprocal vectors, so the true one may be smaller.

The levels, in eV, are:

```
on the mesh  k = 0.3333 0.5000 0.5000  highest filled -0.2947  lowest empty 0.8221
on the mesh  k = 0.0000 0.0000 0.0000  highest filled -0.3658  lowest empty 0.6134
```

The gap is 0.6134 − (-0.2947) = 0.9081 eV.

### The pull across (0 1 0)

In Cartesian axes the pull is along (0.00, 0.93, -0.38). Each step adds a strain of 4% to the last cell.

Step 1:

```
point 1
DAV:  19    -0.566023586665E+03    0.14923E-07   -0.63770E-06  2168   0.279E-02
   1 F= -.56602359E+03 E0= -.56602359E+03  d E =-.219937E-32
  in kB      -6.69163   -18.18211    -9.02025     0.18483     6.91094    -0.58505
  largest force 779.2 meV/Å
point 2
DAV:  18    -0.566296913449E+03   -0.54315E-08   -0.20217E-06  1872   0.273E-02
   1 F= -.56629691E+03 E0= -.56629691E+03  d E =-.543093E-27
  in kB      -0.43948    -1.92021     0.29393    -0.06417     0.28961    -0.05873
  largest force 206.3 meV/Å
point 3
DAV:  14    -0.566311302605E+03   -0.16182E-05   -0.32665E-06  2192   0.222E-02
   1 F= -.56631130E+03 E0= -.56631130E+03  d E =-.172556E-25
  in kB      -0.42117    -4.32032    -0.95481    -0.02084     1.63691    -0.16117
  largest force 69.8 meV/Å
point 4
DAV:  16    -0.566313377909E+03   -0.97652E-06   -0.50165E-06  2144   0.285E-02
   1 F= -.56631338E+03 E0= -.56631338E+03  d E =-.172583E-25
  in kB      -0.17056    -3.98037    -0.70791     0.03117     1.62296    -0.13040
  largest force 45.3 meV/Å
point 5
DAV:  15    -0.566316575082E+03    0.74641E-06   -0.38150E-06  2080   0.184E-02
   1 F= -.56631658E+03 E0= -.56631658E+03  d E =-.490112E-24
  in kB      -0.35918    -3.44596    -0.49136     0.03926     1.34873    -0.12716
  largest force 22.9 meV/Å
point 6
DAV:   5    -0.566316712097E+03   -0.12093E-05   -0.86175E-06  2008   0.330E-02
   1 F= -.56631671E+03 E0= -.56631671E+03  d E =-.342868E-25
  in kB      -0.41194    -2.70357    -0.38655    -0.00187     1.02046    -0.01736
  largest force 72.4 meV/Å
point 7
DAV:  14    -0.566316710099E+03   -0.10084E-05   -0.97328E-06  2728   0.237E-02
   1 F= -.56631671E+03 E0= -.56631671E+03  d E =-.650021E-31
  in kB      -0.46890    -2.76232    -0.44499    -0.00232     1.02131    -0.01739
  largest force 67.5 meV/Å
point 8
DAV:  26    -0.566320281157E+03    0.19733E-06   -0.13032E-05  2416   0.229E-02
   1 F= -.56632028E+03 E0= -.56632028E+03  d E =-.691558E-24
  in kB      -0.34347    -3.38269    -0.70214    -0.00939     1.27432    -0.10024
  largest force 32.5 meV/Å
point 9
DAV:   5    -0.566320531173E+03   -0.54502E-06   -0.31772E-06  1944   0.210E-02
   1 F= -.56632053E+03 E0= -.56632053E+03  d E =-.238617E-24
  in kB      -0.22090    -3.41668    -0.61850     0.00532     1.34045    -0.10441
  largest force 11.5 meV/Å
point 10
DAV:  10    -0.566320948491E+03    0.27277E-06   -0.34322E-06  2096   0.241E-02
   1 F= -.56632095E+03 E0= -.56632095E+03  d E =-.461516E-22
  in kB      -0.23715    -3.29402    -0.54124    -0.01326     1.29701    -0.09003
  largest force 10.8 meV/Å
```

The last point's cell, positions and forces are:

```
  volume of cell :     1263.27
      direct lattice vectors                 reciprocal lattice vectors
    -8.819600164 -0.036184904  0.074413341    -0.113277101  0.033428094  0.028904086
    -4.186453169 -4.457096720-11.252285732    -0.000733521 -0.001880961 -0.087852863
    -3.641222000-12.598454912  0.300139567     0.000584857 -0.078805375  0.030997676

 POSITION                                       TOTAL-FORCE (eV/Angst)
 -----------------------------------------------------------------------------------
     -9.29137     -9.12428     -1.52789         0.003382     -0.001606      0.000730
    -11.73829    -11.93990     -6.85992        -0.004466     -0.000384     -0.000744
     -1.17826     -2.21340     -1.68256        -0.000691      0.000650      0.000344
     -7.21243     -2.31057     -4.24236         0.002577      0.003255      0.000488
     -5.66891     -5.62037     -3.91727         0.002028      0.001169      0.000355
     -8.02767     -5.27835     -1.29260        -0.003354     -0.001429     -0.000697
     -5.05529    -12.15452     -3.92123        -0.000339      0.000709      0.000898
    -11.60288    -14.26460     -9.61649         0.003321      0.000343     -0.002450
     -9.82322     -4.76936     -9.51067        -0.000665      0.001822      0.001513
     -9.71110     -6.97429     -4.14159         0.000823      0.002217     -0.000009
    -13.85721    -10.45097     -9.34543        -0.005450      0.000941     -0.001280
     -7.32441     -4.63727     -7.05392        -0.000908     -0.001879      0.001697
     -8.80643    -14.29927     -6.93173         0.000354      0.000792     -0.000067
    -12.30900     -7.20656     -9.90482        -0.000625     -0.000769      0.002331
     -8.41122    -10.43381     -5.18623        -0.005454      0.001755     -0.000307
     -7.43827    -12.33729     -1.03497        -0.000067     -0.000661      0.000169
     -9.94496     -8.02034     -7.62416        -0.001602     -0.003243     -0.000062
     -4.60227     -8.80650     -5.78437        -0.001917     -0.001598     -0.001918
     -8.62202    -11.40877     -9.11797         0.000997     -0.000051      0.000616
    -10.28193    -10.63786    -10.58559        -0.000053     -0.002412     -0.000323
     -3.55294     -2.67233     -4.07991         0.001259      0.001064     -0.000054
     -2.83638     -5.43676     -1.26157        -0.002173      0.001818     -0.001934
     -3.68098     -5.00006     -6.91562         0.000224     -0.003386      0.000522
     -7.11163     -7.39012     -9.80291         0.000197      0.001423     -0.001286
    -15.25537    -14.21997     -9.66708         0.002999      0.005087      0.000730
     -6.34322     -8.86914     -2.01797        -0.001859     -0.001359     -0.002131
    -11.06219    -12.30631     -1.05840        -0.001649      0.000928      0.000086
     -3.99927     -8.80269     -1.98565         0.000822     -0.001021     -0.001747
     -5.45431     -2.92189     -1.04129        -0.001636     -0.000132      0.004556
    -13.68342    -14.86845     -6.42148         0.004906     -0.000949      0.007632
     -5.35334     -4.15787    -10.10894         0.004735      0.004287      0.002256
     -9.23687    -11.00932      0.25600         0.000460      0.001985     -0.001175
    -12.01111    -10.65512     -4.67868         0.002521     -0.000159     -0.004855
     -9.91600     -4.19204      0.16302        -0.000534     -0.000369      0.000098
     -5.41996     -3.65561     -5.55356         0.000519      0.000242      0.001671
     -8.15011     -7.99800     -5.85164         0.001318     -0.009080     -0.005651
 -----------------------------------------------------------------------------------
    total drift:                                0.001488     -0.006510      0.016843
```

The levels, in eV, are:

```
on the mesh  k = 0.3333 0.0000 0.0000  highest filled -0.2894  lowest empty 0.6543
on the mesh  k = 0.0000 0.0000 0.0000  highest filled -0.4330  lowest empty 0.4393
```

The gap is 0.4393 − (-0.2894) = 0.7287 eV.

Step 2:

```
point 1
DAV:  22    -0.565877603039E+03   -0.70697E-06   -0.20623E-06  1952   0.187E-02
   1 F= -.56587760E+03 E0= -.56587760E+03  d E =-.632274E-28
  in kB      -6.56694   -20.02979    -8.97083     0.51594     7.43495    -0.79845
  largest force 751.2 meV/Å
point 2
DAV:  17    -0.566156868884E+03   -0.79719E-06   -0.37717E-06  1976   0.232E-02
   1 F= -.56615687E+03 E0= -.56615687E+03  d E =-.130148E-27
  in kB      -0.41720    -3.09815     0.20400    -0.01984     0.85474    -0.05411
  largest force 209.7 meV/Å
point 3
DAV:  27    -0.566171873204E+03   -0.53104E-05   -0.39631E-05  2040   0.468E-02
   1 F= -.56617187E+03 E0= -.56617187E+03  d E =-.262853E-14
  in kB       0.32315    -5.29248    -0.62895     0.05261     2.37738    -0.14675
  largest force 61.9 meV/Å
point 4
DAV:  15    -0.566174905502E+03   -0.19726E-06   -0.27857E-06  2016   0.195E-02
   1 F= -.56617491E+03 E0= -.56617491E+03  d E =-.103373E-32
  in kB      -0.72919    -5.73680    -1.37245     0.02388     2.18477    -0.15343
  largest force 36.1 meV/Å
point 5
DAV:  13    -0.566178245981E+03    0.73864E-06   -0.20566E-06  1984   0.215E-02
   1 F= -.56617825E+03 E0= -.56617825E+03  d E =-.110220E-30
  in kB      -0.71032    -5.03233    -0.96272    -0.01804     1.79558    -0.12789
  largest force 30.8 meV/Å
point 6
DAV:  11    -0.566181790938E+03   -0.28458E-06   -0.95984E-06  2664   0.250E-02
   1 F= -.56618179E+03 E0= -.56618179E+03  d E =-.574286E-28
  in kB      -0.46694    -4.60253    -0.77610     0.02289     1.70659    -0.11400
  largest force 35.0 meV/Å
point 7
DAV:  15    -0.566188323046E+03    0.82616E-06   -0.27513E-06  1968   0.252E-02
   1 F= -.56618832E+03 E0= -.56618832E+03  d E =-.405226E-28
  in kB       0.03916    -4.10236    -0.51936     0.17187     1.78282    -0.10598
  largest force 37.5 meV/Å
point 8
DAV:  13    -0.566194195954E+03   -0.13486E-06   -0.30983E-06  2120   0.257E-02
   1 F= -.56619420E+03 E0= -.56619420E+03  d E =-.142551E-11
  in kB       0.36028    -4.09240    -0.56442    -0.04005     2.04817    -0.16484
  largest force 54.0 meV/Å
point 9
DAV:  15    -0.566200161474E+03   -0.17346E-05   -0.10180E-05  2456   0.309E-02
   1 F= -.56620016E+03 E0= -.56620016E+03  d E =-.374130E-15
  in kB       0.01139    -3.98651    -0.79822    -0.05269     1.89088    -0.19574
  largest force 54.7 meV/Å
point 10
DAV:  17    -0.566199037718E+03   -0.87084E-06   -0.15057E-05  2240   0.294E-02
   1 F= -.56619904E+03 E0= -.56619904E+03  d E =-.305580E-19
  in kB      -0.20981    -3.49841    -0.80606    -0.14769     1.46958    -0.04184
  largest force 70.2 meV/Å
point 11
DAV:  13    -0.566202885839E+03   -0.26048E-06   -0.94949E-06  2448   0.296E-02
   1 F= -.56620289E+03 E0= -.56620289E+03  d E =-.176998E-15
  in kB      -0.01836    -3.29396    -0.32494    -0.03487     1.14952     0.11133
  largest force 56.9 meV/Å
point 12
DAV:  32    -0.566201737942E+03    0.15663E-05   -0.46921E-05  2160   0.723E-02
   1 F= -.56620174E+03 E0= -.56620174E+03  d E =-.749111E-20
  in kB      -0.52809    -3.74601    -0.95898     0.14423     1.61077    -0.25482
  largest force 78.3 meV/Å
point 13
DAV:  23    -0.566205106056E+03    0.38970E-05   -0.52719E-05  2480   0.740E-02
   1 F= -.56620511E+03 E0= -.56620511E+03  d E =-.781838E-26
  in kB      -0.04910    -3.38646    -0.52582    -0.05510     1.43051    -0.06717
  largest force 24.4 meV/Å
point 14
DAV:  14    -0.566204269127E+03    0.18163E-06   -0.12482E-05  2312   0.318E-02
   1 F= -.56620427E+03 E0= -.56620427E+03  d E =-.102671E-22
  in kB      -0.37100    -3.77661    -0.93406    -0.08930     1.56857    -0.12839
  largest force 45.4 meV/Å
point 15
DAV:  11    -0.566205439599E+03   -0.10537E-06   -0.46100E-06  2296   0.236E-02
   1 F= -.56620544E+03 E0= -.56620544E+03  d E =-.324639E-18
  in kB      -0.30431    -3.65028    -0.74692    -0.04168     1.41864    -0.04992
  largest force 20.4 meV/Å
point 16
DAV:   8    -0.566205575521E+03    0.27487E-06   -0.11554E-05  2472   0.352E-02
   1 F= -.56620558E+03 E0= -.56620558E+03  d E =-.107398E-17
  in kB      -0.28858    -3.56733    -0.69714    -0.06816     1.39920    -0.05324
  largest force 12.8 meV/Å
point 17
DAV:  18    -0.566204603489E+03    0.79276E-06   -0.17180E-06  2024   0.108E-02
   1 F= -.56620460E+03 E0= -.56620460E+03  d E =-.986237E-18
  in kB      -0.21654    -3.39734    -0.54399    -0.12145     1.37712    -0.04065
  largest force 28.2 meV/Å
point 18
DAV:  28    -0.566204113393E+03    0.37465E-06   -0.19110E-05  2032   0.601E-02
   1 F= -.56620411E+03 E0= -.56620411E+03  d E =-.508244E-22
  in kB       0.01399    -3.32422    -0.37959    -0.04176     1.40846    -0.05056
  largest force 29.7 meV/Å
```

The last point's cell, positions and forces are:

```
  volume of cell :     1273.35
      direct lattice vectors                 reciprocal lattice vectors
    -8.427706612 -0.241316055  0.170846312    -0.119137444  0.036301583  0.027537813
    -3.983502508 -4.351382720-11.497725627    -0.001605764 -0.004023813 -0.084894554
    -3.783120194-12.935113606  0.684652562     0.002762795 -0.076632571  0.028044854

 POSITION                                       TOTAL-FORCE (eV/Angst)
 -----------------------------------------------------------------------------------
     -9.22754     -9.52420     -1.28966         0.002838      0.004654     -0.000835
    -11.61058    -12.42584     -6.66400         0.004810      0.006507      0.001574
     -9.35807     -2.70451     -1.55689         0.002572     -0.005115     -0.000291
     -6.94236     -2.27792     -4.44655        -0.003560      0.000213      0.001435
     -5.53088     -5.61833     -3.89052        -0.001155      0.000581      0.003579
     -7.61440     -5.82820     -0.85539         0.000526      0.002758     -0.004586
     -5.20246    -12.42478     -3.73373         0.001237     -0.001007      0.003953
    -11.31621    -14.50960     -9.59826         0.001393      0.003397     -0.002809
     -9.50185     -4.62315     -9.74446         0.000566      0.000373      0.005516
     -9.44982     -7.09320     -3.93400         0.002967      0.002382      0.007786
    -13.53872    -10.50923     -9.25507         0.003561      0.008014     -0.004102
     -7.05815     -4.77487     -7.11968        -0.005603     -0.001251     -0.004308
     -8.61953    -14.80557     -6.70640        -0.000967      0.003719     -0.002039
    -11.70146     -7.43170     -9.94705         0.001060      0.006306      0.001236
     -8.28394    -10.55273     -5.00368         0.004555      0.017734     -0.000188
     -7.40379    -12.72303     -0.68651         0.000191     -0.001168     -0.000828
     -9.41696     -8.05186     -7.53936        -0.013745     -0.000304     -0.013584
     -4.35564     -9.01524     -5.50752         0.007655      0.002290     -0.001268
     -8.44902    -11.77897     -8.52034        -0.006406      0.005639     -0.007508
     -9.84937    -11.01741    -10.25111         0.006047      0.006858     -0.001013
     -3.31530     -2.77106     -4.15444         0.006689      0.003252      0.003231
     -2.84365     -5.52239     -1.17975        -0.005056     -0.004255      0.002046
     -3.44462     -5.20349     -6.89557         0.004298     -0.001002     -0.003746
     -6.92102     -7.16654    -10.19217         0.000700     -0.002116      0.002297
    -14.95371    -14.36333     -9.63023        -0.003492      0.001628      0.000826
     -6.20776     -9.09216     -1.87489        -0.005615     -0.000468      0.001276
    -11.01972    -12.71336     -0.69757        -0.001367     -0.002293      0.003045
     -3.86622     -9.04427     -1.81321         0.009405      0.003655      0.003486
     -5.44962     -2.98320     -1.20837        -0.017640     -0.000960      0.003055
    -13.47718    -15.28391     -6.19943         0.006924     -0.022442     -0.018210
     -5.02659     -4.12123    -10.24181         0.009224     -0.017665     -0.001359
     -9.19226    -11.35685      0.57645         0.002769     -0.004801      0.008336
    -11.63335    -11.28807     -4.38235        -0.021132     -0.008962     -0.016368
     -9.53585     -4.49065      0.35752         0.003840      0.001958      0.010632
     -5.16538     -3.76733     -5.63746         0.001791     -0.000247      0.000343
     -7.83654     -8.10612     -5.58063         0.000120     -0.007862      0.019389
 -----------------------------------------------------------------------------------
    total drift:                                0.006060      0.007173      0.010242
```

The levels, in eV, are:

```
on the mesh  k = 0.3333 0.0000 0.0000  highest filled -0.3319  lowest empty 0.5713
on the mesh  k = 0.0000 0.0000 0.0000  highest filled -0.4515  lowest empty 0.3533
```

The gap is 0.3533 − (-0.3319) = 0.6852 eV.

Step 3:

```
point 1
DAV:  14    -0.565763900137E+03   -0.20838E-06   -0.14892E-05  2848   0.260E-02
   1 F= -.56576390E+03 E0= -.56576390E+03  d E =-.677404E-17
  in kB      -6.59117   -19.86257    -9.31296     0.44345     6.93900    -0.46794
  largest force 726.0 meV/Å
point 2
DAV:  16    -0.566046640413E+03   -0.16497E-05   -0.34216E-06  2048   0.300E-02
   1 F= -.56604664E+03 E0= -.56604664E+03  d E =-.114137E-11
  in kB      -0.53722    -3.88233     0.11262    -0.08531     1.08100    -0.16201
  largest force 187.7 meV/Å
point 3
DAV:  18    -0.566064254925E+03    0.68034E-06   -0.35923E-06  2016   0.254E-02
   1 F= -.56606425E+03 E0= -.56606425E+03  d E =-.593164E-26
  in kB      -0.06234    -4.88549    -1.08376     0.09218     2.00916    -0.09251
  largest force 63.0 meV/Å
point 4
DAV:  27    -0.566063309280E+03   -0.13642E-06   -0.99268E-06  2168   0.267E-02
   1 F= -.56606331E+03 E0= -.56606331E+03  d E =-.102482E-29
  in kB      -0.13151    -4.73427    -1.13885     0.04647     2.02902    -0.03773
  largest force 72.1 meV/Å
point 5
DAV:  40    -0.566065207260E+03    0.44202E-05   -0.68063E-05  2080   0.486E-02
   1 F= -.56606521E+03 E0= -.56606521E+03  d E =-.126422E-14
  in kB      -0.39817    -4.28734    -0.71667     0.01460     1.88284    -0.04553
  largest force 36.5 meV/Å
point 6
DAV:  17    -0.566064084107E+03    0.16404E-05   -0.31549E-06  1984   0.278E-02
   1 F= -.56606408E+03 E0= -.56606408E+03  d E =-.306215E-31
  in kB      -0.70328    -4.63580    -0.82271    -0.14190     1.61822    -0.10943
  largest force 43.8 meV/Å
point 7
DAV:  14    -0.566068105324E+03   -0.35611E-06   -0.14247E-05  2696   0.293E-02
   1 F= -.56606811E+03 E0= -.56606811E+03  d E =-.486940E-28
  in kB      -0.23822    -4.51764    -0.79293    -0.05209     1.67321    -0.07484
  largest force 29.6 meV/Å
point 8
DAV:  40    -0.566067822088E+03   -0.84827E-05   -0.69621E-05  2256   0.667E-02
   1 F= -.56606782E+03 E0= -.56606782E+03  d E =-.457134E-31
  in kB       0.14984    -4.29181    -0.57051     0.01919     1.88677    -0.07044
  largest force 31.6 meV/Å
point 9
DAV:  11    -0.566068563486E+03   -0.14518E-05   -0.88083E-06  2424   0.200E-02
   1 F= -.56606856E+03 E0= -.56606856E+03  d E =-.325631E-28
  in kB      -0.48429    -4.76602    -0.99799    -0.02590     1.80915    -0.07667
  largest force 39.7 meV/Å
point 10
DAV:  16    -0.566068029806E+03   -0.14264E-05   -0.14985E-06  1752   0.154E-02
   1 F= -.56606803E+03 E0= -.56606803E+03  d E =-.656928E-27
  in kB      -0.26748    -4.63462    -0.79450    -0.00893     1.96210    -0.08081
  largest force 32.6 meV/Å
point 11
DAV:  12    -0.566068642886E+03   -0.71562E-06   -0.32769E-06  1952   0.279E-02
   1 F= -.56606864E+03 E0= -.56606864E+03  d E =-.249651E-27
  in kB      -0.21850    -4.52666    -0.80078    -0.02614     1.80426    -0.08931
  largest force 14.1 meV/Å
```

The last point's cell, positions and forces are:

```
  volume of cell :     1291.05
      direct lattice vectors                 reciprocal lattice vectors
    -8.259298210 -0.251382705  0.154782780    -0.121635783  0.035913993  0.028439567
    -3.934693734 -4.224914165-11.493354267    -0.001408406 -0.005709352 -0.084425905
    -3.704928871-13.309787541  0.961888501     0.002744411 -0.073998674  0.026262101

 POSITION                                       TOTAL-FORCE (eV/Angst)
 -----------------------------------------------------------------------------------
     -8.94694     -9.84397     -1.07636         0.003923      0.000883     -0.002496
    -11.45939    -12.61128     -6.52053        -0.001811     -0.000609     -0.000543
     -9.05520     -2.88312     -1.50319        -0.002778     -0.003479      0.005497
     -6.84786     -2.16504     -4.50398        -0.001680      0.001984     -0.000205
     -5.49182     -5.50843     -3.83740        -0.002323      0.002683      0.007764
     -7.43751     -6.04126     -0.65450         0.001892     -0.002422      0.002376
     -5.14813    -12.63947     -3.54510        -0.000872      0.002642     -0.001459
    -11.04357    -14.79685     -9.35475         0.004079     -0.000983     -0.001771
     -9.40468     -4.49417     -9.82582        -0.003303      0.003871     -0.002113
     -9.30525     -7.22934     -3.75695        -0.001694      0.001298      0.003676
     -5.21948    -10.21903     -9.29261        -0.001592     -0.007959      0.009354
     -6.94255     -4.76296     -7.10533        -0.002412      0.000078      0.000547
     -8.44682    -15.15741     -6.46800        -0.000397      0.002131     -0.007793
    -11.48499     -7.47851     -9.80190         0.001244     -0.001191     -0.000953
     -8.11131    -10.64576     -4.85915         0.002870     -0.002791      0.001781
     -7.22143    -13.10760     -0.46905         0.000331     -0.001406     -0.001877
     -9.22114     -8.14528     -7.40416         0.001848     -0.000771      0.002214
     -4.27521     -9.17982     -5.29243         0.001461      0.004236      0.001326
     -8.32086    -12.03438     -8.30104        -0.000692      0.000181      0.003182
     -9.69058    -11.18221    -10.01122        -0.000737     -0.001524      0.000979
     -3.23693     -2.67885     -4.15495        -0.000846      0.002441      0.000345
     -2.85250     -5.58754     -1.11318        -0.003223     -0.001339      0.001401
     -3.33379     -5.17231     -6.81594        -0.000174      0.002194      0.000099
     -6.86072     -7.06065    -10.19057        -0.001101     -0.001499      0.001702
    -14.68316    -14.55141     -9.43715         0.000673     -0.002137     -0.001988
     -6.05682     -9.38985     -1.59079        -0.001466     -0.003272      0.004079
    -10.83216    -12.99810     -0.53957        -0.000557      0.002907     -0.003704
     -3.71022     -9.27304     -1.61444         0.000485      0.000754      0.000395
     -5.42555     -2.97306     -1.20356         0.001561      0.002715     -0.004937
    -13.17318    -15.55811     -6.02390         0.002467     -0.003762     -0.001799
     -4.89526     -4.10834    -10.26274         0.006299      0.004212     -0.000326
     -8.98768    -11.70480      0.78085         0.001122      0.000257      0.001038
    -11.42176    -11.50496     -4.22369        -0.001865     -0.008468      0.000018
     -9.36732     -4.61821      0.44488         0.001254      0.009315     -0.010572
     -5.07589     -3.70919     -5.62937        -0.000029      0.001026     -0.001303
     -7.68212     -8.19516     -5.41360        -0.001957     -0.002194     -0.003932
 -----------------------------------------------------------------------------------
    total drift:                               -0.004295     -0.005541     -0.004177
```

The levels, in eV, are:

```
on the mesh  k = 0.3333 0.0000 0.0000  highest filled -0.4674  lowest empty 0.4273
on the mesh  k = 0.0000 0.0000 0.0000  highest filled -0.5253  lowest empty 0.2185
```

The gap is 0.2185 − (-0.4674) = 0.6859 eV.

Step 4:

```
point 1
DAV:  28    -0.565596312248E+03   -0.13776E-05   -0.23457E-06  1960   0.218E-02
   1 F= -.56559631E+03 E0= -.56559631E+03  d E =-.180721E-11
  in kB      -6.29012   -20.15983    -9.22059     0.42244     7.11144    -0.27653
  largest force 702.7 meV/Å
point 2
DAV:  13    -0.565875646759E+03    0.73927E-06   -0.56780E-06  2144   0.237E-02
   1 F= -.56587565E+03 E0= -.56587565E+03  d E =-.261122E-27
  in kB      -0.12386    -3.37467     0.09889    -0.05106     1.03125    -0.15993
  largest force 200.8 meV/Å
point 3
DAV:  13    -0.565888726558E+03    0.19396E-06   -0.70991E-06  2592   0.261E-02
   1 F= -.56588873E+03 E0= -.56588873E+03  d E =-.166383E-25
  in kB      -0.07228    -6.05263    -1.18750     0.01541     2.52335     0.00203
  largest force 57.2 meV/Å
point 4
DAV:  12    -0.565890298869E+03   -0.14747E-06   -0.18477E-06  1888   0.211E-02
   1 F= -.56589030E+03 E0= -.56589030E+03  d E =-.116100E-23
  in kB      -0.25018    -5.72482    -0.99636    -0.01696     2.35690    -0.04739
  largest force 29.5 meV/Å
point 5
DAV:  12    -0.565890757776E+03   -0.25676E-06   -0.15277E-05  2888   0.211E-02
   1 F= -.56589076E+03 E0= -.56589076E+03  d E =-.353040E-23
  in kB      -0.42795    -5.16973    -0.84386     0.00726     1.93800    -0.11742
  largest force 45.3 meV/Å
point 6
DAV:  18    -0.565890860473E+03   -0.13204E-05   -0.77673E-06  2328   0.282E-02
   1 F= -.56589086E+03 E0= -.56589086E+03  d E =-.975827E-24
  in kB      -0.37206    -4.94765    -0.80590    -0.02074     1.83924    -0.09697
  largest force 33.5 meV/Å
point 7
DAV:  15    -0.565885495669E+03   -0.17934E-05   -0.12412E-05  2504   0.326E-02
   1 F= -.56588550E+03 E0= -.56588550E+03  d E =-.151310E-25
  in kB      -0.32722    -4.93985    -1.12432    -0.08533     1.85505    -0.10990
  largest force 75.8 meV/Å
point 8
DAV:  18    -0.565892007915E+03   -0.40329E-06   -0.35425E-06  2128   0.232E-02
   1 F= -.56589201E+03 E0= -.56589201E+03  d E =-.494801E-23
  in kB      -0.14488    -5.18594    -0.88867    -0.04611     2.08496    -0.04435
  largest force 44.7 meV/Å
point 9
DAV:  10    -0.565892441050E+03    0.12383E-05   -0.12018E-05  2496   0.289E-02
   1 F= -.56589244E+03 E0= -.56589244E+03  d E =-.500013E-26
  in kB      -0.13735    -5.40348    -0.99301    -0.03524     2.21493    -0.05277
  largest force 38.9 meV/Å
point 10
DAV:  29    -0.565890370804E+03    0.12510E-05   -0.46632E-06  1984   0.160E-02
   1 F= -.56589037E+03 E0= -.56589037E+03  d E =-.128871E-23
  in kB      -0.22009    -5.70801    -1.08158     0.00299     2.30765    -0.09814
  largest force 46.3 meV/Å
point 11
DAV:  20    -0.565892973028E+03   -0.61727E-06   -0.14181E-05  2824   0.260E-02
   1 F= -.56589297E+03 E0= -.56589297E+03  d E =-.185049E-25
  in kB      -0.26515    -5.39282    -0.97471    -0.01174     2.14156    -0.09109
  largest force 12.0 meV/Å
```

The last point's cell, positions and forces are:

```
  volume of cell :     1315.26
      direct lattice vectors                 reciprocal lattice vectors
    -8.133592365 -0.247636358  0.104171278    -0.123640571  0.035344360  0.029859869
    -3.947863687 -4.090278966-11.505335984    -0.000852841 -0.007331368 -0.084017169
    -3.617784609-13.696342693  1.231871066     0.002490173 -0.071461793  0.024551026

 POSITION                                       TOTAL-FORCE (eV/Angst)
 -----------------------------------------------------------------------------------
     -8.70529    -10.25150     -0.89394         0.002881     -0.005375      0.003214
    -11.32579    -12.76091     -6.38797         0.000609     -0.000240      0.002797
     -8.88453     -3.09909     -1.53667        -0.000554     -0.005331      0.000921
     -6.80876     -2.05682     -4.54139        -0.000915      0.001578     -0.001567
     -5.49255     -5.41049     -3.85853        -0.001241     -0.001609      0.000250
     -7.29701     -6.23300     -0.53023        -0.000455     -0.000755      0.001072
     -5.10921    -12.85538     -3.35964        -0.000852     -0.001035     -0.000537
    -10.87291    -15.06263     -9.14361        -0.001309      0.000066      0.001333
     -9.35736     -4.35045     -9.88761        -0.001230      0.001171      0.001001
     -9.16679     -7.31015     -3.68379         0.001273      0.002163     -0.003713
     -5.24011    -10.11175     -9.13457         0.000740      0.003696     -0.002506
     -6.93213     -4.67415     -7.12891         0.000523      0.003519     -0.001003
     -8.34064    -15.46983     -6.24383         0.000086      0.001525     -0.001094
    -11.33213     -7.42350     -9.82974         0.000234     -0.002324     -0.001948
     -7.99476    -10.71887     -4.75806         0.002038      0.003598     -0.000417
     -7.04555    -13.53001     -0.22871         0.000389      0.000682      0.001282
     -9.19534     -8.26240     -7.33306         0.003254     -0.000239      0.005114
     -4.23282     -9.35080     -5.02372         0.001720     -0.001077      0.002838
     -8.21827    -12.17585     -8.19002        -0.000745      0.000494      0.000111
     -9.60117    -11.29671     -9.87057         0.000453     -0.001925     -0.000075
     -3.20693     -2.59088     -4.20588        -0.000458      0.002027     -0.002566
     -2.84907     -5.74513     -0.96289         0.001883      0.001716      0.003181
     -3.32611     -5.10139     -6.83223        -0.000382     -0.001727      0.000025
     -6.83559     -6.98490    -10.17590        -0.000352      0.000683     -0.001524
    -14.50572    -14.76417     -9.27374         0.000811     -0.002352      0.000188
     -5.92116     -9.76230     -1.27431         0.003063      0.001590     -0.001907
    -10.66259    -13.36063     -0.33950         0.002208     -0.002012      0.000059
     -3.57459     -9.56441     -1.37211         0.001028     -0.003634      0.002120
     -5.31099     -2.99550     -1.22529        -0.000968      0.001140     -0.004553
    -12.95259    -15.74902     -5.86147        -0.002414      0.000636     -0.002791
     -4.89082     -4.05235    -10.26867         0.003537      0.005512      0.003398
     -8.80761    -12.09390      0.99261         0.002169     -0.001827      0.002074
    -11.25887    -11.70029     -4.06635        -0.002350     -0.003293      0.001041
     -9.21357     -4.73723      0.48477        -0.002368      0.001306     -0.003097
     -5.06178     -3.62707     -5.66076        -0.001541      0.006590     -0.001130
     -7.60431     -8.27947     -5.39007        -0.010763     -0.004936     -0.001590
 -----------------------------------------------------------------------------------
    total drift:                               -0.003237      0.006390     -0.007519
```

The levels, in eV, are:

```
on the mesh  k = 0.3333 0.0000 0.0000  highest filled -0.5801  lowest empty 0.2643
on the mesh  k = 0.0000 0.0000 0.0000  highest filled -0.6277  lowest empty 0.0517
```

The gap is 0.0517 − (-0.5801) = 0.6318 eV.

Step 5:

```
point 1
DAV:  22    -0.565391082327E+03    0.15667E-05   -0.51878E-06  2328   0.192E-02
   1 F= -.56539108E+03 E0= -.56539108E+03  d E =-.289839E-25
  in kB      -6.24078   -20.37691    -9.29661     0.43117     7.20264    -0.16320
  largest force 682.3 meV/Å
point 2
DAV:  22    -0.565675144394E+03   -0.90976E-06   -0.15278E-05  2584   0.288E-02
   1 F= -.56567514E+03 E0= -.56567514E+03  d E =-.450551E-18
  in kB      -0.30442    -4.48779    -0.12625    -0.06306     1.39350    -0.04807
  largest force 201.2 meV/Å
point 3
DAV:  12    -0.565689140716E+03    0.40462E-06   -0.67886E-06  2632   0.318E-02
   1 F= -.56568914E+03 E0= -.56568914E+03  d E =-.615170E-16
  in kB      -0.31108    -6.39573    -1.28892     0.00938     2.56402     0.00863
  largest force 75.9 meV/Å
point 4
DAV:  15    -0.565690970424E+03    0.76994E-06   -0.61923E-06  2416   0.248E-02
   1 F= -.56569097E+03 E0= -.56569097E+03  d E =-.597845E-16
  in kB      -0.30289    -5.93270    -1.14489     0.03929     2.39826    -0.01524
  largest force 42.7 meV/Å
point 5
DAV:  14    -0.565693012202E+03   -0.11659E-05   -0.71969E-06  2488   0.169E-02
   1 F= -.56569301E+03 E0= -.56569301E+03  d E =-.490641E-16
  in kB      -0.40092    -5.27638    -0.80116     0.01083     2.03539    -0.11293
  largest force 32.7 meV/Å
point 6
DAV:  16    -0.565695232671E+03   -0.28286E-06   -0.33305E-06  1984   0.187E-02
   1 F= -.56569523E+03 E0= -.56569523E+03  d E =-.249769E-15
  in kB      -0.30942    -5.16870    -0.84516    -0.03915     1.96179    -0.14707
  largest force 27.9 meV/Å
point 7
DAV:  12    -0.565695511647E+03    0.77260E-06   -0.32782E-06  2112   0.280E-02
   1 F= -.56569551E+03 E0= -.56569551E+03  d E =-.594812E-14
  in kB      -0.08551    -5.04250    -0.95304    -0.10504     1.96986    -0.11982
  largest force 70.2 meV/Å
point 8
DAV:  17    -0.565697480412E+03   -0.28354E-06   -0.94680E-06  2608   0.200E-02
   1 F= -.56569748E+03 E0= -.56569748E+03  d E =-.107779E-14
  in kB      -0.08993    -5.17532    -1.07099    -0.13021     2.08071    -0.12212
  largest force 60.9 meV/Å
point 9
DAV:  11    -0.565698942243E+03    0.32955E-06   -0.79186E-06  2600   0.244E-02
   1 F= -.56569894E+03 E0= -.56569894E+03  d E =-.664871E-16
  in kB      -0.24101    -5.54485    -1.09577    -0.06475     2.18769    -0.09714
  largest force 24.8 meV/Å
point 10
DAV:  13    -0.565697943841E+03    0.44178E-06   -0.60077E-06  2328   0.293E-02
   1 F= -.56569794E+03 E0= -.56569794E+03  d E =-.910054E-18
  in kB      -0.18480    -5.58875    -0.94282     0.00119     2.20661    -0.09574
  largest force 38.4 meV/Å
point 11
DAV:  13    -0.565700680746E+03   -0.16511E-05   -0.47040E-06  2056   0.284E-02
   1 F= -.56570068E+03 E0= -.56570068E+03  d E =-.360117E-17
  in kB      -0.22900    -5.42001    -0.97493    -0.01623     2.12718    -0.13729
  largest force 33.8 meV/Å
point 12
DAV:  17    -0.565696875129E+03    0.83896E-06   -0.15698E-05  2864   0.213E-02
   1 F= -.56569688E+03 E0= -.56569688E+03  d E =-.137815E-14
  in kB      -0.15256    -5.11359    -0.78603    -0.11528     1.95034    -0.04266
  largest force 106.0 meV/Å
point 13
DAV:  17    -0.565700798444E+03   -0.37155E-06   -0.34882E-06  2040   0.288E-02
   1 F= -.56570080E+03 E0= -.56570080E+03  d E =-.301009E-15
  in kB      -0.27044    -5.41546    -1.17609    -0.07132     2.00532    -0.06704
  largest force 75.9 meV/Å
point 14
DAV:  15    -0.565700796931E+03   -0.10727E-05   -0.12760E-05  2432   0.246E-02
   1 F= -.56570080E+03 E0= -.56570080E+03  d E =-.108909E-15
  in kB      -0.26619    -5.41358    -1.17487    -0.07033     2.00460    -0.06593
  largest force 76.3 meV/Å
point 15
DAV:  18    -0.565706097219E+03   -0.45972E-06   -0.33484E-06  1992   0.224E-02
   1 F= -.56570610E+03 E0= -.56570610E+03  d E =-.659813E-15
  in kB      -0.33242    -5.41092    -0.92011    -0.04705     2.11107    -0.07909
  largest force 43.6 meV/Å
point 16
DAV:  26    -0.565705532792E+03   -0.10188E-05   -0.90159E-06  2264   0.193E-02
   1 F= -.56570553E+03 E0= -.56570553E+03  d E =-.160050E-15
  in kB      -0.25108    -5.44189    -0.93507    -0.04431     2.16872    -0.10112
  largest force 54.6 meV/Å
point 17
DAV:  15    -0.565704589854E+03    0.56320E-06   -0.76227E-06  2528   0.272E-02
   1 F= -.56570459E+03 E0= -.56570459E+03  d E =-.639536E-15
  in kB      -0.16354    -5.46022    -0.90674    -0.01018     2.19764    -0.11056
  largest force 27.2 meV/Å
point 18
DAV:  11    -0.565705829156E+03   -0.91019E-07   -0.56959E-06  2520   0.351E-02
   1 F= -.56570583E+03 E0= -.56570583E+03  d E =-.231360E-15
  in kB      -0.26299    -5.42526    -0.95232    -0.01410     2.14577    -0.08877
  largest force 24.7 meV/Å
point 19
DAV:  10    -0.565706131963E+03   -0.85653E-06   -0.14814E-05  2432   0.239E-02
   1 F= -.56570613E+03 E0= -.56570613E+03  d E =-.412126E-15
  in kB      -0.26052    -5.38498    -0.93324    -0.05089     2.10944    -0.07732
  largest force 28.8 meV/Å
```

The last point's cell, positions and forces are:

```
  volume of cell :     1333.60
      direct lattice vectors                 reciprocal lattice vectors
    -7.972990842 -0.287122554  0.057181325    -0.126484583  0.035691386  0.031258082
    -3.961501061 -3.931575684-11.540868903    -0.000269072 -0.009145692 -0.083440605
    -3.590356992-14.085939689  1.555498482     0.002653316 -0.069167613  0.022652245

 POSITION                                       TOTAL-FORCE (eV/Angst)
 -----------------------------------------------------------------------------------
     -8.47709    -10.82630     -0.69117         0.000899      0.001613      0.001708
    -11.31177    -12.87875     -6.32673         0.004312      0.012282      0.011895
     -8.73984     -3.55215     -1.61194         0.000947      0.000055      0.004088
     -6.78950     -2.08283     -4.51587        -0.001861     -0.000818      0.004763
     -5.29747     -5.39780     -3.91618         0.003521     -0.006547     -0.001021
     -7.13367     -6.57850     -0.33051         0.000307     -0.001826     -0.001813
     -5.22250    -13.02365     -3.24756        -0.002338      0.002207     -0.000579
    -10.73645    -15.35686     -8.91910        -0.000171     -0.001510     -0.000338
     -9.24108     -4.24332     -9.94839        -0.002233     -0.002356      0.004550
     -9.12076     -6.93344     -3.80376         0.010518     -0.007022     -0.005650
     -5.13369     -9.89768     -8.85944        -0.001398     -0.002851     -0.005236
     -6.92358     -4.66056     -7.11318        -0.007232      0.001994      0.001860
     -8.39511    -15.77183     -5.95084        -0.005763      0.009613     -0.002336
    -11.09773     -7.37333     -9.98067         0.002708     -0.004029      0.000045
     -8.08785    -10.51242     -4.42883         0.001627      0.005040     -0.003794
     -6.87986    -14.04739      0.08895        -0.001091     -0.002627     -0.000328
     -9.16647     -8.33437     -7.31037        -0.002106      0.000861      0.004620
     -4.28785     -9.46162     -4.73515        -0.004616      0.015814     -0.001053
     -8.05257    -12.24528     -7.94246         0.000095     -0.000081      0.002289
     -9.46904    -11.45256     -9.63320        -0.000939     -0.000908      0.000078
     -3.15921     -2.46749     -4.32816         0.002745      0.002199     -0.000349
     -2.84922     -6.06313     -0.61056         0.001064      0.007819      0.000038
     -3.30502     -4.98192     -6.96352        -0.004489      0.004331     -0.003621
     -6.77534     -6.91921    -10.18869         0.002690     -0.002776      0.004473
    -14.34592    -15.04057     -9.06899         0.000405      0.001424      0.002797
     -5.78200    -10.16465     -0.92404        -0.004584      0.000713     -0.000009
    -10.52273    -13.83742     -0.04728        -0.001348      0.002768      0.002122
     -3.45246     -9.86720     -1.10645         0.004766      0.000980     -0.001507
     -5.13095     -3.09281     -1.28747         0.016351     -0.017768      0.000669
    -12.77595    -15.95754     -5.68819        -0.003588      0.009861     -0.010801
     -4.87814     -3.99249    -10.25061        -0.001998     -0.006109      0.007460
     -8.65132    -12.57487      1.26450        -0.000269      0.001317     -0.005538
    -11.19185    -11.91327     -3.96107         0.003194     -0.018619     -0.021675
     -9.00155     -4.96660      0.57000         0.000028     -0.002367     -0.000019
     -5.03198     -3.57494     -5.70827         0.002529     -0.000758      0.002033
     -7.60429     -8.17944     -5.35976        -0.012679     -0.001919      0.010179
 -----------------------------------------------------------------------------------
    total drift:                               -0.000656      0.001612     -0.001696
```

The levels, in eV, are:

```
on the mesh  k = 0.3333 0.0000 0.0000  highest filled -0.6454  lowest empty 0.1344
on the mesh  k = 0.0000 0.0000 0.0000  highest filled -0.6736  lowest empty -0.0973
```

The gap is -0.0973 − (-0.6454) = 0.5481 eV.

Step 6:

```
point 1
DAV:  15    -0.565208532273E+03   -0.70378E-06   -0.96273E-06  2240   0.214E-02
   1 F= -.56520853E+03 E0= -.56520853E+03  d E =-.195811E-12
  in kB      -6.05859   -19.90037    -9.33996     0.26974     6.92370    -0.11048
  largest force 666.7 meV/Å
point 2
DAV:  14    -0.565487671417E+03   -0.40347E-06   -0.65801E-06  2560   0.279E-02
   1 F= -.56548767E+03 E0= -.56548767E+03  d E =-.381047E-12
  in kB      -0.58168    -4.58285    -0.20640    -0.08864     1.42998    -0.06777
  largest force 190.0 meV/Å
point 3
DAV:  11    -0.565510180908E+03    0.75061E-06   -0.30201E-06  2272   0.124E-02
   1 F= -.56551018E+03 E0= -.56551018E+03  d E =-.156923E-11
  in kB      -0.65979    -5.21137    -0.88611     0.02717     2.16806     0.00714
  largest force 111.4 meV/Å
point 4
DAV:  13    -0.565511486758E+03    0.97000E-06   -0.14274E-05  3240   0.250E-02
   1 F= -.56551149E+03 E0= -.56551149E+03  d E =-.710794E-18
  in kB      -1.16332    -5.82604    -1.98748     0.07111     2.64179    -0.00744
  largest force 180.2 meV/Å
point 5
DAV:  15    -0.565528399088E+03   -0.10221E-05   -0.11469E-05  2504   0.312E-02
   1 F= -.56552840E+03 E0= -.56552840E+03  d E =-.107616E-20
  in kB      -0.98031    -6.03560    -2.01446     0.02891     2.92280    -0.08865
  largest force 168.4 meV/Å
point 6
DAV:  11    -0.565546102985E+03    0.22684E-06   -0.26524E-06  2048   0.262E-02
   1 F= -.56554610E+03 E0= -.56554610E+03  d E =-.369410E-28
  in kB      -0.68167    -4.74405    -0.67085    -0.04860     2.24279    -0.00871
  largest force 127.6 meV/Å
point 7
DAV:  12    -0.565563289551E+03    0.91253E-06   -0.49072E-06  2360   0.225E-02
   1 F= -.56556329E+03 E0= -.56556329E+03  d E =-.279469E-30
  in kB       0.94850    -2.62301     0.32773     0.25232     0.97269    -0.00304
  largest force 316.1 meV/Å
point 8
DAV:  12    -0.565588110887E+03   -0.40024E-06   -0.32953E-06  2032   0.218E-02
   1 F= -.56558811E+03 E0= -.56558811E+03  d E =-.773174E-12
  in kB      -0.76482    -3.45728    -0.54722    -0.15323     1.29956     0.02323
  largest force 117.8 meV/Å
point 9
DAV:  14    -0.565608948215E+03   -0.10487E-06   -0.24502E-06  2040   0.220E-02
   1 F= -.56560895E+03 E0= -.56560895E+03  d E =-.121002E-10
  in kB      -1.39553    -3.79158    -1.01465    -0.29222     1.44605    -0.02838
  largest force 285.2 meV/Å
point 10
DAV:  12    -0.565632417476E+03   -0.63955E-06   -0.60179E-06  2344   0.267E-02
   1 F= -.56563242E+03 E0= -.56563242E+03  d E =-.681156E-27
  in kB      -1.43220    -4.00458    -1.49758    -0.31882     1.62339    -0.10263
  largest force 307.7 meV/Å
point 11
DAV:  41    -0.565655261514E+03    0.65468E-06   -0.30649E-06  1992   0.237E-02
   1 F= -.56565526E+03 E0= -.56565526E+03  d E =-.278845E-29
  in kB      -0.87025    -3.27407    -1.44991    -0.13431     1.16400    -0.21303
  largest force 158.2 meV/Å
point 12
DAV:  14    -0.565672865735E+03   -0.86988E-06   -0.50249E-06  2240   0.240E-02
   1 F= -.56567287E+03 E0= -.56567287E+03  d E =-.134744E-31
  in kB      -0.68821    -2.93452    -1.29339    -0.03278     0.74891    -0.11790
  largest force 225.9 meV/Å
point 13
DAV:  19    -0.565675893229E+03    0.75665E-06   -0.17746E-06  1856   0.277E-02
   1 F= -.56567589E+03 E0= -.56567589E+03  d E =-.590615E-31
  in kB       0.35136    -1.67199    -0.38966     0.84066    -0.07347     0.09482
  largest force 390.1 meV/Å
point 14
DAV:  12    -0.565697985943E+03    0.97592E-06   -0.63718E-06  2648   0.235E-02
   1 F= -.56569799E+03 E0= -.56569799E+03  d E =-.260053E-12
  in kB      -0.33185    -1.64620     0.17566    -0.88581     0.02436    -0.15538
  largest force 269.6 meV/Å
point 15
DAV:   5    -0.565700177508E+03   -0.62820E-06   -0.52917E-06  2024   0.369E-02
   1 F= -.56570018E+03 E0= -.56570018E+03  d E =-.662715E-24
  in kB      -1.17441    -2.79352    -1.92343     0.06852     0.96565    -0.15163
  largest force 428.5 meV/Å
point 16
DAV:  17    -0.565700182008E+03    0.10882E-06   -0.81233E-06  2432   0.250E-02
   1 F= -.56570018E+03 E0= -.56570018E+03  d E =-.387513E-24
  in kB      -1.18621    -2.80667    -1.93493     0.06856     0.96403    -0.15082
  largest force 424.6 meV/Å
point 17
DAV:  13    -0.565752302692E+03    0.66835E-06   -0.17003E-05  3576   0.277E-02
   1 F= -.56575230E+03 E0= -.56575230E+03  d E =-.505859E-21
  in kB      -0.52409    -1.91164    -0.42706    -0.07104     0.73399    -0.13170
  largest force 68.5 meV/Å
point 18
DAV:  16    -0.565772254350E+03    0.84137E-06   -0.12400E-06  1920   0.160E-02
   1 F= -.56577225E+03 E0= -.56577225E+03  d E =-.181136E-19
  in kB      -0.31476    -1.62225    -0.19772     0.05805     0.57571    -0.18146
  largest force 67.6 meV/Å
point 19
DAV:  12    -0.565792014676E+03    0.88081E-06   -0.15031E-06  1856   0.228E-02
   1 F= -.56579201E+03 E0= -.56579201E+03  d E =-.640304E-19
  in kB      -0.63849    -1.89691    -0.47978     0.07958     0.60416    -0.09577
  largest force 121.3 meV/Å
```

The last point's cell, positions and forces are:

```
  volume of cell :     1321.82
      direct lattice vectors                 reciprocal lattice vectors
    -7.441374999 -0.238557758  0.005265085    -0.135410844  0.032733917  0.031539791
    -3.736975004 -4.161544275-11.724975982     0.000204716 -0.008205244 -0.082440982
    -3.225016303-14.747508176  1.459791986     0.002132657 -0.066022167  0.022753521

 POSITION                                       TOTAL-FORCE (eV/Angst)
 -----------------------------------------------------------------------------------
     -7.84422    -11.75873     -1.06583         0.003918      0.004605      0.018177
     -9.61377    -13.78344     -5.56592        -0.039037      0.032216      0.110240
     -8.09319     -3.60532     -1.61396         0.000228      0.003312      0.004083
     -6.27469     -2.24045     -4.51777        -0.000285     -0.005562      0.001622
     -5.02047     -5.63434     -3.82564         0.002565     -0.003465      0.010881
     -6.44139     -6.59880     -0.33519         0.003744      0.000186     -0.003610
     -5.51453    -13.74931     -3.95757         0.001800     -0.003158      0.004483
     -9.73436    -16.04222     -9.53612        -0.002317     -0.000854     -0.004242
     -8.39824     -4.27856    -10.09141         0.003482     -0.004674      0.003514
     -8.86210     -7.15303     -3.77283        -0.001457     -0.004543      0.005154
     -4.58603    -10.08493     -8.89364        -0.006944     -0.000588     -0.020619
     -6.92626     -4.96609     -6.84820        -0.010077     -0.003534      0.000775
     -7.83473    -16.93179     -6.23622        -0.000499      0.001250     -0.012577
    -10.05568     -7.55831    -10.25153         0.000751     -0.011324     -0.003776
     -7.87195    -10.74677     -4.28716        -0.009348     -0.018603      0.001691
     -6.03064    -14.78004     -0.05670        -0.002517      0.012374     -0.002501
     -8.50767     -8.67832     -7.29359         0.011588      0.000342      0.004732
     -4.27119    -10.48265     -5.57919         0.026196     -0.084234      0.044035
     -7.31703    -12.98325     -8.23574        -0.033313      0.006511     -0.009800
     -8.71594    -12.00961     -9.84609         0.019342     -0.011162      0.014258
     -2.70035     -2.94591     -4.66965         0.012097      0.002844     -0.000544
     -2.64991     -6.10878     -0.37781        -0.006608      0.017452     -0.005533
     -3.36659     -5.57811     -7.12859        -0.000183     -0.000404      0.000730
     -6.28150     -7.16414    -10.21312         0.001242     -0.002390     -0.000223
    -13.36700    -15.96160     -9.57699         0.005071     -0.006263      0.003517
     -5.20153    -10.31761     -1.46901         0.020599      0.054833     -0.032367
     -9.65981    -14.75602     -0.11337        -0.001653      0.009744     -0.000724
     -3.43563     -8.92219     -2.15510        -0.033218     -0.022349     -0.032854
     -4.46592     -3.16430     -1.45504         0.006309     -0.006018      0.004786
    -11.65991    -16.52839     -6.12870         0.004538      0.014189      0.002617
     -4.52985     -4.28555    -10.37637         0.001096     -0.002087      0.011599
     -7.83862    -13.25417      1.01217        -0.002956      0.030313     -0.012985
    -10.94140    -12.42444     -3.87007         0.008901      0.002679     -0.109659
    -11.97175     -9.10273    -11.09226         0.001461      0.000440      0.002395
     -4.80009     -3.96869     -5.76396         0.002233     -0.009175      0.004099
     -7.20587     -8.46115     -5.16784         0.013250      0.007099     -0.001373
 -----------------------------------------------------------------------------------
    total drift:                                0.003243     -0.004330     -0.000587
```

The levels, in eV, are:

```
on the mesh  k = 0.3333 0.0000 0.0000  highest filled -0.5265  lowest empty 0.2660
on the mesh  k = 0.0000 0.0000 0.0000  highest filled -0.5764  lowest empty 0.0125
```

The gap is 0.0125 − (-0.5265) = 0.5390 eV.

The table follows the longest of each kind of bond that the unstrained crystal has, which are the contacts within 1.2 times an atom's nearest distance and under 1 Å longer than the sum of the covalent radii, or else under 1.1 times that sum, counting only a cation's distances to anions. Together, the steps are:

| strain (%) | stress (GPa) | energy (meV/atom) | volume (Å³/atom) | space group | gap on the mesh (eV) | longest Rb–Br (Å) | longest Sb–Br (Å) |
| --- | --- | --- | --- | --- | --- | --- | --- |
| 0.00 | -0.008 | 0.00 | 34.547 | P1 | 0.908 | 3.872 | 2.627 |
| 4.00 | 0.349 | 1.53 | 35.091 | P1 | 0.729 | 3.950 | 2.630 |
| 8.20 | 0.357 | 4.77 | 35.371 | P1 | 0.685 | 4.446 | 2.637 |
| 12.56 | 0.494 | 8.53 | 35.863 | P1 | 0.686 | 4.816 | 2.639 |
| 17.08 | 0.595 | 13.41 | 36.535 | P1 | 0.632 | 5.102 | 2.639 |
| 21.83 | 0.592 | 18.60 | 37.044 | P1 | 0.548 | 5.474 | 2.630 |
| 26.56 | 0.181 | 16.22 | 36.717 | P1 | 0.539 | 5.772 | 2.637 |

At step 6 the atoms were still moving when the relaxation stopped, with a force of 121 meV/Å, so that row is no relaxed state. In the relaxed steps the other five stresses stay within 0.028 GPa of the unstrained cell's. The first step's rise in stress over its strain is 8.9 GPa, where the elastic tensor, calculated separately, gives 11.2 for a very small one. The work of a step is the mean of stress times volume at its two ends, times its logarithmic strain, summed over the components. Up to step 4 that comes to 13.3 meV per atom, against a rise in energy of 13.4.

The highest stress is 0.60 GPa, at step 4, so the peak lies at a strain between 12.6 and 21.8%. The curve doesn't bend steadily downwards before it, so the steps set no upper limit, and the strength is at least that. At step 5 the bond that has stretched most in proportion, which need not be the longest, is Rb–Br, from 3.55 Å at rest to 5.47. By the last relaxed step a new bond has formed, Rb–Br, from 4.60 Å at rest to 3.62, so the structure is rearranging and not only stretching. A contact that was no bond at rest counts as a new one once it comes from beyond 1.25 to within 1.15 times its atom's nearest distance at rest, or from beyond 1.5 to within 1.2, if it is then under 1 Å longer than the sum of the covalent radii.

### The shear on (0 1 0) along [−1 0 0]

In Cartesian axes the plane's normal is (0.00, 0.93, -0.38), and the side that it faces slides along (-1.00, 0.00, 0.00). Each step adds a strain of 5.3% to the last cell.

Step 1:

```
point 1
DAV:  21    -0.566176535421E+03    0.57743E-06   -0.12074E-06  1856   0.156E-02
   1 F= -.56617654E+03 E0= -.56617654E+03  d E =-.281260E-30
  in kB      -1.82386     0.62478    -0.99463     9.04341     0.34299    -3.19569
  largest force 837.5 meV/Å
point 2
DAV:  16    -0.566328891051E+03    0.81254E-06   -0.12373E-05  2952   0.377E-02
   1 F= -.56632889E+03 E0= -.56632889E+03  d E =-.100775E-23
  in kB       0.22280     0.23048     0.19390     1.65503     0.01197    -0.50859
  largest force 102.9 meV/Å
point 3
DAV:  13    -0.566335580468E+03   -0.75997E-06   -0.55273E-06  2224   0.235E-02
   1 F= -.56633558E+03 E0= -.56633558E+03  d E =-.210954E-22
  in kB      -0.32924    -0.44460    -0.27414     1.83286     0.07504    -0.88523
  largest force 22.8 meV/Å
point 4
DAV:  17    -0.566325854836E+03    0.71544E-06   -0.94342E-06  2016   0.238E-02
   1 F= -.56632585E+03 E0= -.56632585E+03  d E =-.679639E-21
  in kB      -0.71855    -0.64220    -0.30694     1.93142     0.22536    -1.19350
  largest force 122.4 meV/Å
point 5
DAV:  20    -0.566337322607E+03    0.68177E-06   -0.94851E-06  2136   0.190E-02
   1 F= -.56633732E+03 E0= -.56633732E+03  d E =-.621866E-22
  in kB      -0.62631    -0.68085    -0.44490     1.82409     0.18083    -0.98689
  largest force 107.5 meV/Å
point 6
DAV:  27    -0.566339112368E+03    0.10124E-05   -0.34551E-05  2176   0.490E-02
   1 F= -.56633911E+03 E0= -.56633911E+03  d E =-.765601E-12
  in kB       0.06046     0.15188     0.25833     1.34570    -0.06794    -0.65170
  largest force 48.0 meV/Å
point 7
DAV:  12    -0.566340874331E+03    0.13774E-05   -0.51786E-06  2160   0.214E-02
   1 F= -.56634087E+03 E0= -.56634087E+03  d E =-.267371E-24
  in kB      -0.52506    -0.53680    -0.35382     1.44632     0.02759    -0.62617
  largest force 34.7 meV/Å
point 8
DAV:  25    -0.566339985575E+03    0.30334E-05   -0.34710E-05  2232   0.663E-02
   1 F= -.56633999E+03 E0= -.56633999E+03  d E =-.364353E-28
  in kB      -0.31282    -0.30190    -0.09151     1.55826     0.12835    -0.78329
  largest force 54.4 meV/Å
point 9
DAV:  20    -0.566341466016E+03   -0.57932E-06   -0.66052E-06  2208   0.185E-02
   1 F= -.56634147E+03 E0= -.56634147E+03  d E =-.728031E-24
  in kB      -0.36930    -0.33477    -0.18156     1.47464     0.05139    -0.68718
  largest force 13.3 meV/Å
point 10
DAV:  15    -0.566341322669E+03    0.11299E-05   -0.11615E-06  1840   0.196E-02
   1 F= -.56634132E+03 E0= -.56634132E+03  d E =-.815985E-24
  in kB      -0.21413    -0.17170    -0.06725     1.47169     0.08651    -0.74848
  largest force 20.3 meV/Å
point 11
DAV:  12    -0.566341724552E+03    0.15498E-05   -0.38136E-06  2000   0.183E-02
   1 F= -.56634172E+03 E0= -.56634172E+03  d E =-.116495E-23
  in kB      -0.29232    -0.25966    -0.12148     1.43199     0.05462    -0.70030
  largest force 11.2 meV/Å
point 12
DAV:  12    -0.566338853829E+03   -0.28964E-06   -0.26285E-06  2160   0.231E-02
   1 F= -.56633885E+03 E0= -.56633885E+03  d E =-.884534E-24
  in kB      -0.45300    -0.44776    -0.22709     1.28797    -0.02667    -0.54269
  largest force 63.0 meV/Å
point 13
DAV:  14    -0.566341658230E+03   -0.13515E-05   -0.82898E-06  2512   0.274E-02
   1 F= -.56634166E+03 E0= -.56634166E+03  d E =-.567707E-24
  in kB      -0.24153    -0.21579    -0.08106     1.37597     0.02705    -0.63832
  largest force 7.0 meV/Å
```

The last point's cell, positions and forces are:

```
  volume of cell :     1250.64
      direct lattice vectors                 reciprocal lattice vectors
    -9.070753984 -0.015667984 -0.008785123    -0.110323215  0.027759592  0.031849650
    -4.400080916 -4.611730862-11.221828489     0.000086059  0.000210520 -0.089232296
    -3.106288545-12.308374847 -0.032034133     0.000108192 -0.081359709  0.033393224

 POSITION                                       TOTAL-FORCE (eV/Angst)
 -----------------------------------------------------------------------------------
     -8.81601     -8.84923     -1.64847         0.000171     -0.000569      0.000109
    -11.75580    -11.72230     -7.31056         0.000237     -0.000733     -0.000420
     -1.09730     -2.04759     -1.71633        -0.001315     -0.000644      0.001799
     -7.40535     -2.33370     -4.26652        -0.000684     -0.001652     -0.000725
     -5.67790     -5.55261     -3.94701         0.000584      0.000735      0.000818
     -8.17773     -5.08083     -1.49855        -0.000743      0.000989     -0.000194
     -4.53921    -11.89973     -4.15568         0.002271      0.004779     -0.004208
    -11.36185    -14.26046     -9.77907        -0.000036     -0.001837     -0.000087
    -10.08910     -5.07238     -9.43139         0.000339      0.001028     -0.001708
     -9.67986     -6.94145     -4.34921        -0.000021     -0.000040     -0.002607
    -14.28653    -10.59758     -9.63863         0.001558      0.001355     -0.001170
     -7.43747     -4.73934     -7.05924         0.000271      0.000766     -0.000124
     -8.62789    -13.98230     -7.35133         0.000421     -0.002137      0.001175
    -12.72498     -7.32248     -9.94712         0.000142     -0.000946     -0.001149
     -8.36065    -10.47182     -5.21802         0.000086     -0.000627     -0.000369
     -6.97315    -12.08710     -1.30148         0.000196     -0.000414      0.001304
    -10.16358     -8.26886     -7.69418        -0.000933     -0.001942      0.001109
     -4.71759     -8.69091     -6.19775        -0.002325      0.000432     -0.000746
     -8.69490    -11.41140     -9.62879         0.002456     -0.000907      0.000861
    -10.54127    -10.63387    -10.84718        -0.002448      0.002503     -0.001503
     -3.74865     -2.44221     -4.18535        -0.000498     -0.000511      0.000293
     -2.73513     -5.24057     -1.50254        -0.000486      0.001538      0.000357
     -3.76926     -4.85533     -6.97057        -0.000044      0.000734      0.001172
     -7.28701     -7.51186     -9.86131         0.000272      0.000518     -0.001159
    -15.02703    -14.26060     -9.79207         0.000661     -0.000749     -0.001912
     -5.96498     -8.69263     -2.22376        -0.003288     -0.001462      0.000756
    -10.59680    -12.02534     -1.34729         0.001800     -0.000456     -0.000064
     -3.61456     -8.61165     -2.39539         0.001969     -0.000811     -0.001056
     -5.51041     -2.87301     -1.08844        -0.000587     -0.000516     -0.000599
    -13.29366    -14.77113     -6.61660         0.002592     -0.002320      0.002554
     -5.53701     -4.26998    -10.13368        -0.002014      0.000643     -0.000188
    -13.17922    -15.42647    -11.18273         0.001206     -0.001275      0.001935
    -12.02189    -10.24017     -5.25685         0.002236      0.001316      0.004179
    -10.09426     -4.06575     -0.04109        -0.005651      0.001810      0.003659
     -5.57337     -3.59751     -5.60088         0.000680     -0.000585     -0.002440
     -8.21570     -8.09154     -6.07272         0.000924      0.001986      0.000347
 -----------------------------------------------------------------------------------
    total drift:                                0.001156     -0.000314      0.003636
```

The levels, in eV, are:

```
on the mesh  k = 0.3333 0.5000 0.0000  highest filled -0.3243  lowest empty 0.7800
on the mesh  k = 0.0000 0.0000 0.5000  highest filled -0.3783  lowest empty 0.5674
```

The gap is 0.5674 − (-0.3243) = 0.8917 eV.

Step 2:

```
point 1
DAV:  17    -0.566083508992E+03   -0.10969E-05   -0.56373E-06  2080   0.193E-02
   1 F= -.56608351E+03 E0= -.56608351E+03  d E =-.110966E-22
  in kB      -1.85401     0.99573    -0.62979    10.15958     0.25986    -3.74495
  largest force 799.2 meV/Å
point 2
DAV:  17    -0.566241987664E+03    0.11074E-05   -0.15794E-05  2672   0.247E-02
   1 F= -.56624199E+03 E0= -.56624199E+03  d E =-.740870E-14
  in kB       0.36286     0.17760     0.20202     2.58589     0.00488    -0.91198
  largest force 88.2 meV/Å
point 3
DAV:  15    -0.566250320451E+03   -0.14281E-05   -0.59826E-06  2120   0.218E-02
   1 F= -.56625032E+03 E0= -.56625032E+03  d E =-.230098E-13
  in kB      -0.17428    -0.31666    -0.14117     2.71372     0.09377    -1.20247
  largest force 29.4 meV/Å
point 4
DAV:  25    -0.566254214378E+03   -0.25215E-05   -0.72463E-05  3128   0.519E-02
   1 F= -.56625421E+03 E0= -.56625421E+03  d E =-.318728E-25
  in kB      -0.60896    -0.60240    -0.45061     2.62807     0.05147    -1.26292
  largest force 55.8 meV/Å
point 5
DAV:  25    -0.566255483154E+03   -0.37264E-05   -0.41295E-05  2208   0.657E-02
   1 F= -.56625548E+03 E0= -.56625548E+03  d E =-.508662E-30
  in kB      -0.36759    -0.29932    -0.26892     2.38315    -0.02611    -1.11197
  largest force 35.1 meV/Å
point 6
DAV:  16    -0.566256153842E+03   -0.43308E-06   -0.17716E-06  1856   0.262E-02
   1 F= -.56625615E+03 E0= -.56625615E+03  d E =-.104416E-24
  in kB      -0.21725    -0.14960    -0.09399     2.20701    -0.02022    -0.95561
  largest force 27.4 meV/Å
point 7
DAV:  17    -0.566256276419E+03    0.36884E-06   -0.17574E-06  1984   0.260E-02
   1 F= -.56625628E+03 E0= -.56625628E+03  d E =-.322574E-18
  in kB      -0.13389    -0.13102     0.04447     2.23973     0.04698    -0.92853
  largest force 23.6 meV/Å
point 8
DAV:   9    -0.566256602977E+03    0.11642E-05   -0.11218E-05  2640   0.239E-02
   1 F= -.56625660E+03 E0= -.56625660E+03  d E =-.199137E-18
  in kB      -0.27623    -0.25302    -0.10715     2.33501     0.01229    -1.02087
  largest force 18.4 meV/Å
point 9
DAV:  20    -0.566221910681E+03    0.36994E-06   -0.90657E-06  1992   0.243E-02
   1 F= -.56622191E+03 E0= -.56622191E+03  d E =-.173429E-26
  in kB      -1.89331    -1.43344    -1.66207     3.13881    -0.36490    -1.88277
  largest force 232.7 meV/Å
point 10
DAV:  25    -0.566256204748E+03    0.14637E-05   -0.33674E-06  2048   0.217E-02
   1 F= -.56625620E+03 E0= -.56625620E+03  d E =-.440919E-18
  in kB      -0.51359    -0.46038    -0.35642     2.43111     0.00862    -1.15199
  largest force 31.9 meV/Å
point 11
DAV:  10    -0.566255956269E+03   -0.13303E-05   -0.59937E-06  2240   0.233E-02
   1 F= -.56625596E+03 E0= -.56625596E+03  d E =-.244300E-18
  in kB      -0.45365    -0.33272    -0.24740     2.40201    -0.01803    -1.15299
  largest force 40.1 meV/Å
point 12
DAV:  14    -0.566255920631E+03    0.90278E-06   -0.10941E-05  2696   0.248E-02
   1 F= -.56625592E+03 E0= -.56625592E+03  d E =-.125073E-27
  in kB      -0.50018    -0.40497    -0.31795     2.40065    -0.01774    -1.14897
  largest force 37.8 meV/Å
point 13
DAV:  13    -0.566256950968E+03   -0.81862E-06   -0.11391E-05  2456   0.221E-02
   1 F= -.56625695E+03 E0= -.56625695E+03  d E =-.123550E-26
  in kB      -0.26178    -0.20287    -0.09267     2.20327     0.03601    -0.99025
  largest force 7.3 meV/Å
```

The last point's cell, positions and forces are:

```
  volume of cell :     1260.45
      direct lattice vectors                 reciprocal lattice vectors
    -9.133464011 -0.008870911  0.008332357    -0.109477900  0.022088337  0.034021963
    -4.403332863 -4.637606610-11.158398522    -0.000082040  0.000230540 -0.089682037
    -2.506744326-12.378862855 -0.029528416     0.000109189 -0.080885063  0.033574021

 POSITION                                       TOTAL-FORCE (eV/Angst)
 -----------------------------------------------------------------------------------
     -8.16193     -8.94107     -1.61769         0.001213     -0.001144      0.001048
    -11.57976    -11.76080     -7.35588         0.000462      0.000046     -0.000653
     -0.99404     -2.03047     -1.71301         0.001339     -0.003213     -0.000815
     -7.40318     -2.38863     -4.20631         0.001568     -0.002494      0.002365
     -5.57971     -5.56844     -3.88999         0.000279      0.002731      0.002967
     -8.20126     -5.11126     -1.46234        -0.002932     -0.000805      0.001075
     -3.97983    -11.97288     -4.07179         0.002923      0.000392      0.001233
    -10.74768    -14.38790     -9.66736         0.000023      0.000065     -0.000164
    -10.09272     -5.11136     -9.32473        -0.000145      0.001512     -0.000833
     -9.32296     -7.10984     -4.30288        -0.001935     -0.001115     -0.001897
     -5.19159    -10.58639     -9.53910        -0.002533      0.001595     -0.002541
     -7.40163     -4.78570     -7.00065        -0.001054      0.001700      0.002975
     -8.06982    -14.06097     -7.30477        -0.001452      0.000718      0.002226
    -12.71362     -7.35690     -9.85216         0.001690     -0.002222     -0.002966
     -8.04569    -10.58181     -5.31774         0.000951      0.001168     -0.000842
     -6.35898    -12.18062     -1.25758        -0.001126     -0.001740      0.001041
    -10.01709     -8.31978     -7.64489         0.003381     -0.001968     -0.002245
     -4.43401     -8.75198     -6.07428         0.004936      0.002590      0.000375
     -8.55807    -11.36388     -9.64776        -0.003117     -0.000396     -0.004048
    -10.48629    -10.68460    -10.78867         0.000631     -0.002205     -0.000033
     -3.75271     -2.39875     -4.16904        -0.001830     -0.000781      0.002036
     -2.69334     -5.16398     -1.52335        -0.000730      0.002676     -0.000442
     -3.74211     -4.83657     -6.93941        -0.000927      0.001320      0.003358
     -7.21619     -7.47855     -9.81398         0.000925      0.001428     -0.002989
    -14.40327    -14.33960     -9.69854         0.001890      0.000459      0.000592
     -5.30883     -8.75295     -2.12542         0.001103      0.001425      0.000021
     -9.97868    -12.09351     -1.30850         0.000717     -0.000137      0.002418
     -2.96560     -8.69521     -2.38789        -0.001848      0.002736     -0.002117
     -5.51221     -2.88768     -1.05087        -0.000665      0.000236      0.000980
    -12.68896    -14.91120     -6.49881        -0.001497     -0.002296     -0.006774
     -5.47715     -4.25819    -10.09965         0.002657     -0.001722      0.000685
    -12.56290    -15.53484    -11.07701        -0.000349     -0.000075      0.001327
    -11.68263    -10.26012     -5.29495         0.000417      0.000519     -0.000451
     -0.96002     -4.03475     -0.03147        -0.002237      0.000785      0.001215
     -5.55559     -3.61157     -5.55453        -0.001049      0.000176      0.006215
     -7.95910     -8.19009     -6.14406        -0.001679     -0.001962     -0.004338
 -----------------------------------------------------------------------------------
    total drift:                                0.006606     -0.003876     -0.001925
```

The levels, in eV, are:

```
on the mesh  k = 0.3333 0.5000 0.5000  highest filled -0.3756  lowest empty 0.7301
on the mesh  k = 0.0000 0.0000 0.0000  highest filled -0.4112  lowest empty 0.5031
```

The gap is 0.5031 − (-0.3756) = 0.8787 eV.

Step 3:

```
point 1
DAV:  17    -0.565966693299E+03    0.13481E-05   -0.16277E-05  3168   0.252E-02
   1 F= -.56596669E+03 E0= -.56596669E+03  d E =-.270867E-20
  in kB      -1.81022     1.10030    -0.17202    10.67426     0.03066    -3.93594
  largest force 753.5 meV/Å
point 2
DAV:  15    -0.566126793942E+03    0.14902E-05   -0.11277E-05  3104   0.310E-02
   1 F= -.56612679E+03 E0= -.56612679E+03  d E =-.314629E-12
  in kB       0.39693     0.09190     0.05716     3.42742    -0.01304    -1.37115
  largest force 85.0 meV/Å
point 3
DAV:  15    -0.566138366618E+03   -0.85131E-06   -0.16775E-05  2448   0.259E-02
   1 F= -.56613837E+03 E0= -.56613837E+03  d E =-.272901E-11
  in kB      -0.23896    -0.42103    -0.27408     3.26081     0.04548    -1.42145
  largest force 24.3 meV/Å
point 4
DAV:  12    -0.566142099781E+03    0.17676E-05   -0.15238E-05  2936   0.231E-02
   1 F= -.56614210E+03 E0= -.56614210E+03  d E =-.781653E-12
  in kB      -0.42946    -0.37027    -0.21356     3.16985     0.01969    -1.41789
  largest force 48.2 meV/Å
point 5
DAV:  13    -0.566137545587E+03    0.15067E-05   -0.17493E-05  3248   0.282E-02
   1 F= -.56613755E+03 E0= -.56613755E+03  d E =-.439652E-12
  in kB      -1.10823    -0.42207    -0.28475     2.79116    -0.09252    -1.25583
  largest force 157.5 meV/Å
point 6
DAV:  14    -0.566144691813E+03    0.11219E-05   -0.23730E-06  2040   0.203E-02
   1 F= -.56614469E+03 E0= -.56614469E+03  d E =-.151361E-11
  in kB      -0.48414    -0.32453    -0.15872     3.05482    -0.00321    -1.31021
  largest force 33.6 meV/Å
point 7
DAV:  16    -0.566146890710E+03   -0.17160E-05   -0.80917E-06  2352   0.313E-02
   1 F= -.56614689E+03 E0= -.56614689E+03  d E =-.245886E-11
  in kB      -0.16210     0.03048     0.15272     2.86524    -0.06230    -1.16470
  largest force 35.9 meV/Å
point 8
DAV:  11    -0.566149008208E+03   -0.37876E-06   -0.43002E-06  2232   0.222E-02
   1 F= -.56614901E+03 E0= -.56614901E+03  d E =-.527329E-11
  in kB      -0.38402    -0.17587    -0.04942     2.80434    -0.02444    -1.18585
  largest force 52.1 meV/Å
point 9
DAV:  17    -0.566149760263E+03    0.45498E-06   -0.42018E-06  2080   0.160E-02
   1 F= -.56614976E+03 E0= -.56614976E+03  d E =-.303124E-32
  in kB      -0.75160    -0.57443    -0.45619     2.59203     0.00787    -1.26594
  largest force 119.6 meV/Å
point 10
DAV:  13    -0.566152158522E+03   -0.85571E-06   -0.81842E-06  2552   0.283E-02
   1 F= -.56615216E+03 E0= -.56615216E+03  d E =-.121575E-31
  in kB      -0.59344    -0.51502    -0.39243     2.53234     0.07114    -1.25127
  largest force 74.6 meV/Å
point 11
DAV:  25    -0.566153224211E+03   -0.64703E-05   -0.86382E-05  2808   0.596E-02
   1 F= -.56615322E+03 E0= -.56615322E+03  d E =-.358932E-16
  in kB      -0.24583    -0.28823    -0.09343     2.49124     0.04925    -1.14041
  largest force 14.9 meV/Å
```

The last point's cell, positions and forces are:

```
  volume of cell :     1269.04
      direct lattice vectors                 reciprocal lattice vectors
    -9.206191165 -0.001342159  0.027125514    -0.108518177  0.016699410  0.036251306
    -4.406452702 -4.597756040-11.072715548    -0.000265509 -0.000204015 -0.090121708
    -1.900493049-12.423224709  0.033722472     0.000109987 -0.080420698  0.033349551

 POSITION                                       TOTAL-FORCE (eV/Angst)
 -----------------------------------------------------------------------------------
     -7.50764     -9.04676     -1.59817         0.004365     -0.001109      0.005192
    -11.49389    -11.69218     -7.29698         0.002762      0.004514      0.009810
    -10.09206     -2.05638     -1.68080         0.000989      0.000833     -0.010304
     -7.37528     -2.38824     -4.15973         0.000911     -0.004311     -0.000459
     -5.46631     -5.51324     -3.81341        -0.001023      0.003544     -0.003205
     -8.26703     -5.20421     -1.39872         0.001847     -0.003278      0.006526
     -3.33438    -12.00356     -3.86141         0.008204      0.008327     -0.009319
    -10.14993    -14.39965     -9.48611        -0.003727     -0.002204     -0.005869
    -10.10697     -5.06779     -9.20805        -0.004187     -0.003185      0.000780
     -8.88610     -7.27006     -4.23677        -0.004394      0.006699      0.009528
     -5.20121    -10.52439     -9.36794         0.000660      0.004794     -0.003435
     -7.35164     -4.78730     -6.93244         0.002301     -0.001574      0.001704
     -7.45609    -14.08832     -7.21499         0.003757     -0.003383      0.008531
    -12.72645     -7.35298     -9.72793         0.001269     -0.004579     -0.000163
     -7.80485    -10.67603     -5.50173        -0.001214     -0.000782     -0.003826
     -5.73617    -12.25744     -1.15071        -0.000196      0.001189      0.000771
     -9.91878     -8.24261     -7.55819        -0.003088      0.006207     -0.003950
     -4.16781     -8.75648     -5.78209         0.001380      0.000405      0.003455
     -8.42854    -11.15827     -9.56164        -0.002132      0.003217     -0.000868
    -10.43030    -10.66313    -10.65771        -0.007323     -0.001429     -0.003295
     -3.73144     -2.31387     -4.16177         0.002439     -0.001025     -0.000854
     -2.68179     -5.11429     -1.52181         0.004344      0.001413      0.002523
     -3.70154     -4.79255     -6.90582         0.004329     -0.000433      0.003847
     -7.15709     -7.37535     -9.75564        -0.006739      0.001478     -0.005274
    -13.78070    -14.30686     -9.56952         0.004848     -0.003665     -0.002180
     -4.61491     -8.77246     -1.91408         0.010642      0.000492      0.002327
     -9.35619    -12.15631     -1.22167         0.002405     -0.001631      0.001117
     -2.27120     -8.75804     -2.14821        -0.007397      0.002642      0.001415
     -5.54585     -2.91202     -1.01766         0.001335      0.000439      0.001159
    -12.07579    -14.96086     -6.34932         0.000273      0.000822      0.005465
     -7.31221    -16.58833    -10.03900        -0.002297     -0.002999     -0.005147
    -11.94710    -15.54662    -10.91432         0.001197      0.003859     -0.000308
    -11.36610    -10.20880     -5.22636        -0.009434     -0.011199      0.001585
     -0.91418     -4.04806     -0.02160        -0.003662     -0.006773     -0.000097
     -5.51310     -3.58448     -5.51022        -0.006377      0.006227     -0.000006
     -7.71917     -8.25683     -6.24929         0.002932     -0.003541     -0.007175
 -----------------------------------------------------------------------------------
    total drift:                                0.006254      0.003976      0.002184
```

The levels, in eV, are:

```
on the mesh  k = 0.3333 0.5000 0.5000  highest filled -0.4070  lowest empty 0.6810
on the mesh  k = 0.0000 0.0000 0.0000  highest filled -0.4536  lowest empty 0.4354
```

The gap is 0.4354 − (-0.4070) = 0.8424 eV.

Step 4:

```
point 1
DAV:  16    -0.565855646649E+03   -0.11107E-05   -0.13188E-05  2840   0.271E-02
   1 F= -.56585565E+03 E0= -.56585565E+03  d E =-.128620E-21
  in kB      -2.04033     1.01104     0.20613    10.68698    -0.20518    -3.71790
  largest force 670.0 meV/Å
point 2
DAV:  16    -0.566009318875E+03   -0.36845E-07   -0.16483E-06  1976   0.172E-02
   1 F= -.56600932E+03 E0= -.56600932E+03  d E =-.257287E-11
  in kB       0.46521     0.20559     0.04920     3.98564     0.02165    -1.63719
  largest force 81.0 meV/Å
point 3
DAV:  17    -0.566023677948E+03    0.39962E-06   -0.85326E-06  2248   0.217E-02
   1 F= -.56602368E+03 E0= -.56602368E+03  d E =-.718073E-28
  in kB      -0.31239    -0.51400    -0.30484     3.60907     0.11028    -1.49659
  largest force 44.8 meV/Å
point 4
DAV:  15    -0.566031774122E+03    0.11705E-06   -0.79140E-06  2024   0.247E-02
   1 F= -.56603177E+03 E0= -.56603177E+03  d E =-.510227E-24
  in kB      -1.03799    -0.90301    -0.45874     2.96154     0.12895    -1.22097
  largest force 108.0 meV/Å
point 5
DAV:  11    -0.566034601546E+03   -0.81824E-06   -0.99930E-06  2552   0.269E-02
   1 F= -.56603460E+03 E0= -.56603460E+03  d E =-.179108E-24
  in kB      -0.54255    -0.55363    -0.25137     2.97170     0.11259    -1.22271
  largest force 58.1 meV/Å
point 6
DAV:  18    -0.566029147333E+03   -0.67153E-07   -0.49502E-06  2072   0.268E-02
   1 F= -.56602915E+03 E0= -.56602915E+03  d E =-.547667E-25
  in kB       0.42932     0.08221     0.27806     2.85124     0.10542    -1.03612
  largest force 94.7 meV/Å
point 7
DAV:  18    -0.566036282224E+03   -0.29317E-06   -0.90787E-06  2248   0.265E-02
   1 F= -.56603628E+03 E0= -.56603628E+03  d E =-.226917E-25
  in kB      -0.20618    -0.16369     0.01490     2.95505     0.02817    -1.27332
  largest force 24.0 meV/Å
point 8
DAV:  10    -0.566037406045E+03    0.12749E-05   -0.92715E-06  2576   0.240E-02
   1 F= -.56603741E+03 E0= -.56603741E+03  d E =-.558875E-26
  in kB       0.10686     0.08766     0.18048     2.82712     0.02982    -1.20322
  largest force 26.6 meV/Å
point 9
DAV:  12    -0.566039195730E+03   -0.12365E-05   -0.35422E-06  2040   0.226E-02
   1 F= -.56603920E+03 E0= -.56603920E+03  d E =-.210810E-24
  in kB      -0.10264    -0.22310    -0.12444     2.64431     0.03905    -1.00470
  largest force 36.1 meV/Å
point 10
DAV:  15    -0.566041917976E+03    0.17912E-05   -0.17033E-06  1888   0.237E-02
   1 F= -.56604192E+03 E0= -.56604192E+03  d E =-.279570E-26
  in kB      -0.38968    -0.29775    -0.11929     2.45207     0.05998    -1.03498
  largest force 49.4 meV/Å
point 11
DAV:  13    -0.566044930058E+03    0.65598E-06   -0.12904E-05  3064   0.325E-02
   1 F= -.56604493E+03 E0= -.56604493E+03  d E =-.137190E-30
  in kB      -0.63633    -0.52361    -0.30917     2.23275     0.17449    -1.07012
  largest force 100.6 meV/Å
point 12
DAV:  14    -0.566048690019E+03   -0.42807E-06   -0.47200E-06  2248   0.211E-02
   1 F= -.56604869E+03 E0= -.56604869E+03  d E =-.714108E-11
  in kB      -0.83459    -0.51204    -0.30117     2.09369     0.05941    -0.99058
  largest force 95.6 meV/Å
point 13
DAV:  12    -0.566051264269E+03    0.61314E-06   -0.35114E-06  2048   0.255E-02
   1 F= -.56605126E+03 E0= -.56605126E+03  d E =-.313480E-12
  in kB      -0.53769    -0.36660    -0.22398     1.98191     0.07532    -0.89251
  largest force 54.9 meV/Å
point 14
DAV:  12    -0.566056679973E+03   -0.82878E-06   -0.23612E-06  2064   0.234E-02
   1 F= -.56605668E+03 E0= -.56605668E+03  d E =-.149993E-17
  in kB      -0.38172    -0.43177    -0.27480     1.80075     0.25333    -0.68052
  largest force 91.4 meV/Å
point 15
DAV:  10    -0.566061016610E+03    0.11288E-05   -0.56195E-06  2704   0.250E-02
   1 F= -.56606102E+03 E0= -.56606102E+03  d E =-.243722E-22
  in kB       0.01416    -0.24921    -0.13073     1.67589     0.27030    -0.61991
  largest force 122.6 meV/Å
point 16
DAV:  11    -0.566065004689E+03   -0.20392E-06   -0.31270E-06  2120   0.220E-02
   1 F= -.56606500E+03 E0= -.56606500E+03  d E =-.275131E-24
  in kB      -0.20632    -0.04089     0.02764     1.56480     0.31618    -0.73419
  largest force 199.6 meV/Å
point 17
DAV:  12    -0.566070567732E+03   -0.76790E-06   -0.23373E-06  2096   0.242E-02
   1 F= -.56607057E+03 E0= -.56607057E+03  d E =-.210584E-22
  in kB       0.52909     0.24242     0.37369     1.48760    -0.08672    -0.56875
  largest force 166.2 meV/Å
point 18
DAV:  14    -0.566085020283E+03    0.37823E-06   -0.26028E-06  2016   0.245E-02
   1 F= -.56608502E+03 E0= -.56608502E+03  d E =-.828179E-24
  in kB      -0.15948    -0.26769     0.02815     1.58503     0.01208    -0.45655
  largest force 107.0 meV/Å
```

The last point's cell, positions and forces are:

```
  volume of cell :     1268.21
      direct lattice vectors                 reciprocal lattice vectors
    -9.373091846 -0.075038188 -0.153306808    -0.107458417  0.012738383  0.040844516
    -4.735233401 -4.470101155-11.063879957     0.001490260 -0.001072869 -0.090588555
    -1.407876654-12.268177597  0.122135059     0.000114269 -0.081198697  0.032757523

 POSITION                                       TOTAL-FORCE (eV/Angst)
 -----------------------------------------------------------------------------------
     -6.92187     -8.97565     -1.77822        -0.013608      0.014487     -0.025653
    -12.04422    -11.41693     -7.38568        -0.034406     -0.000133     -0.052020
    -10.07993     -2.16010     -1.89489         0.024226      0.017832     -0.012708
     -7.43711     -2.35425     -4.31008         0.010418     -0.013775      0.012373
     -5.40074     -5.35802     -3.90495        -0.006146     -0.001445     -0.005036
     -8.33760     -5.36071     -1.43148         0.008197      0.004239     -0.013976
    -11.83383    -11.92182     -3.78005        -0.043162     -0.012034      0.022995
     -9.89320    -14.13737     -9.55334         0.015589      0.019420      0.000319
    -10.33286     -4.93992     -9.39907         0.000997     -0.016075     -0.000619
     -8.85339     -7.24028     -4.37730        -0.000046      0.008874      0.011025
     -5.61874    -10.32788     -9.26927         0.008388     -0.010354      0.021443
     -7.31021     -4.78434     -7.04728         0.000181      0.001485     -0.009667
     -7.07623    -13.84897     -7.29904        -0.003223      0.010529     -0.000753
    -13.21130     -7.30261     -9.83914         0.009286      0.017015      0.011591
     -8.73248    -10.71536     -5.60809        -0.005087      0.030966     -0.007343
     -5.10480    -12.11589     -1.22495         0.000459      0.001288     -0.007213
    -10.44719     -7.89772     -7.61362        -0.027387     -0.007890     -0.033654
     -5.16629     -9.49612     -5.20201         0.093247     -0.048843      0.019007
     -8.68037    -10.72890     -9.58158         0.044946     -0.009048      0.033380
    -10.74219    -10.46424    -10.65350        -0.040563      0.018936     -0.011574
     -3.79231     -2.08288     -4.35109        -0.007867      0.002657      0.029253
     -2.56172     -5.09976     -1.61097        -0.021235     -0.006511     -0.014503
     -3.66474     -4.60777     -7.01555        -0.015177      0.010658     -0.008686
     -7.48271     -7.17032     -9.90726         0.003954      0.029579      0.008900
    -13.49723    -14.02850     -9.70668         0.007211      0.006808      0.005927
     -3.80635     -8.60216     -1.76320        -0.060264      0.004036     -0.071663
     -8.74667    -12.06293     -1.31667         0.012118     -0.011879     -0.007138
     -1.59587     -8.72638     -1.06217         0.064156     -0.010859      0.057088
     -5.55281     -2.91584     -1.14638        -0.002932     -0.003308     -0.018852
    -11.65441    -14.78877     -6.43206         0.020845     -0.004910     -0.003468
     -6.96617    -16.23425    -10.08352        -0.001891     -0.013777      0.007313
    -11.66469    -15.27415    -11.04124        -0.009300     -0.029087      0.020197
    -11.99623     -9.92512     -5.35234        -0.053593     -0.015765      0.034358
     -0.85833     -4.03413     -0.03401        -0.020261     -0.000623      0.003705
     -5.53307     -3.47124     -5.65054         0.010211      0.004234     -0.015777
     -8.18824     -8.39633     -6.51042         0.031719      0.013276      0.021430
 -----------------------------------------------------------------------------------
    total drift:                               -0.011317     -0.006840      0.007935
```

The levels, in eV, are:

```
on the mesh  k = 0.3333 0.5000 0.5000  highest filled -0.4480  lowest empty 0.7013
on the mesh  k = 0.0000 0.0000 0.0000  highest filled -0.5040  lowest empty 0.4455
```

The gap is 0.4455 − (-0.4480) = 0.8935 eV.

The table follows the longest of each kind of bond that the unstrained crystal has, which are the contacts within 1.2 times an atom's nearest distance and under 1 Å longer than the sum of the covalent radii, or else under 1.1 times that sum, counting only a cation's distances to anions. Together, the steps are:

| strain (%) | stress (GPa) | energy (meV/atom) | volume (Å³/atom) | space group | gap on the mesh (eV) | longest Rb–Br (Å) | longest Sb–Br (Å) |
| --- | --- | --- | --- | --- | --- | --- | --- |
| 0.00 | 0.000 | 0.00 | 34.547 | P1 | 0.908 | 3.872 | 2.627 |
| 5.35 | 0.152 | 0.95 | 34.740 | P1 | 0.892 | 3.922 | 2.628 |
| 10.76 | 0.241 | 3.30 | 35.012 | P1 | 0.879 | 3.905 | 2.623 |
| 16.25 | 0.274 | 6.18 | 35.251 | P1 | 0.842 | 3.909 | 2.617 |
| 22.02 | 0.164 | 8.08 | 35.228 | P1 | 0.893 | 3.910 | 2.619 |

At step 4 the atoms were still moving when the relaxation stopped, with a force of 107 meV/Å, so that row is no relaxed state. In the relaxed steps the other five stresses stay within 0.005 GPa of the unstrained cell's. The first step's rise in stress over its strain is 2.8 GPa, where the elastic tensor, calculated separately, gives 3.9 for a very small one. The work of a step is the mean of stress times volume at its two ends, times its logarithmic strain, summed over the components. Up to step 3 that comes to 6.2 meV per atom, against a rise in energy of 6.2.

The stress was at its highest in the last relaxed step, and the next step did not settle, so that stress, 0.27 GPa at a strain of 16.3%, is only a lower bound on this path's strength.

### All the loads

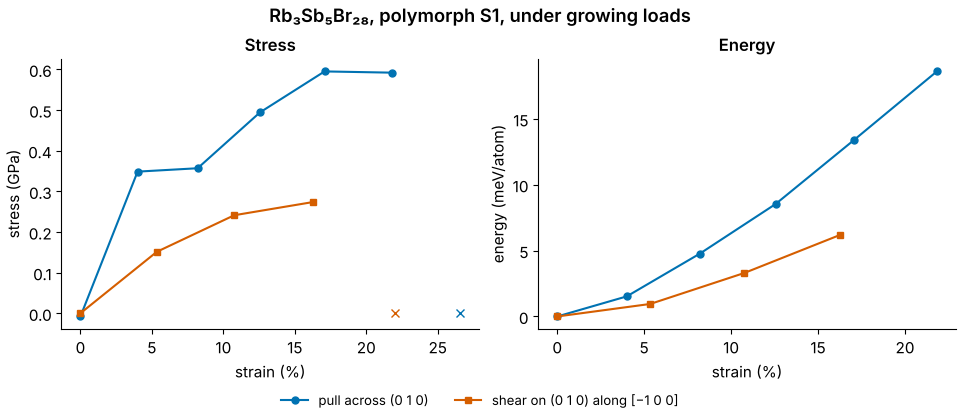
The stress (left) and the energy (right) of polymorph S1 along each load, with the other strains and the atoms relaxed at every step. A curve's peak, which lies near its highest point, is its ideal strength. A curve that ends without a peak gives only a lower bound on its strength. A cross at zero stress marks the strain of a further step, which isn't drawn since its atoms didn't settle.

In the pull across (0 1 0), step 2 stopped short of the limits, with a force of 30 meV/Å. In the pull across (0 1 0), step 5 stopped short of the limits, with a force of 29 meV/Å. In the pull across (0 1 0), the atoms were still moving when the last step stopped, with a force of 121 meV/Å. By then one Rb–Br contact had come from 4.60 Å at rest to a bond's 3.59, so the structure may have been changing into another. In the shear on (0 1 0) along [−1 0 0], the atoms were still moving when the last step stopped, with a force of 107 meV/Å. By then one Rb–Br contact had come from 4.71 Å at rest to a bond's 3.72, so the structure may have been changing into another. These strengths are for a perfect crystal at 0 K, with its symmetry kept, and along these loads alone. The weakest direction may be another, and vibrations and flaws would lower them all. Their ranges come from the steps' size alone, and leave out the k-mesh and the functional's error.

## Vibrations at the zone centre, in DFT: polymorph S1 of Rb3Sb5Br28

### The relaxed cell

Frequencies are curvatures of the energy at its minimum, and a low one moves a lot with a small error in the structure. So the cell and the atoms were relaxed again with the settings that give the forces: r²SCAN+rVV10 in our DFT code, with projector-augmented waves up to 500 eV and a mesh of 4×3×3 k-points through Γ. All the runs here are without spin polarisation or spin–orbit coupling. Our DFT code's steps follow, between which the energy can also shift slightly as the basis follows the cell. The aim was forces under 0.004 eV/Å and stresses under 0.01 GPa.

| Step | Energy above the lowest (meV/atom) | Largest force component (eV/Å) | Pressure (GPa) |
| --- | --- | --- | --- |
| 1 | 0.151 | 0.0469 | -0.079 |
| 2 | 0.047 | 0.0253 | 0.001 |
| 3 | 0.010 | 0.0104 | 0.002 |
| 4 | 0.004 | 0.0051 | -0.001 |
| 5 | 0.001 | 0.0030 | 0.001 |
| 6 | 0.000 | 0.0015 | 0.000 |

The volume went from 34.608 to 34.431 Å³ per atom. The total energy at rest is -3347.3050 eV per atom, which compares only with runs of the same build and settings. The space group is P1 and the point group 1. The gap on this mesh is 0.88 eV. The primitive cell that it returned, averaged over that symmetry, has these vectors, as rows in Å. They fix the Cartesian axes x, y and z of every tensor below:

```
 9.0175   0.0053  -0.0198
 3.6777  12.2396  -0.0209
 4.3338   4.5440  11.2183
```

| Atom | Fractional coordinates in the primitive cell |
| --- | --- |
| Br1 | 0.30076 0.33828 0.84648 |
| Br2 | 0.27129 0.28573 0.36410 |
| Br3 | 0.98906 0.88581 0.84525 |
| Br4 | 0.38393 0.95727 0.61631 |
| Br5 | 0.66148 0.68034 0.64737 |
| Br6 | 0.29959 0.63038 0.86967 |
| Br7 | 0.95345 0.17050 0.62958 |
| Br8 | 0.43776 0.17480 0.12599 |
| Br9 | 0.32753 0.90892 0.15523 |
| Br10 | 0.25851 0.59211 0.61038 |
| Br11 | 0.04812 0.46022 0.14739 |
| Br12 | 0.53895 0.85482 0.36733 |
| Br13 | 0.67289 0.10658 0.34804 |
| Br14 | 0.12397 0.73923 0.11196 |
| Br15 | 0.54011 0.32821 0.53460 |
| Br16 | 0.60036 0.06095 0.88415 |
| Br17 | 0.35909 0.59603 0.31097 |
| Br18 | 0.92757 0.50078 0.45642 |
| Br19 | 0.67543 0.39274 0.16096 |
| Br20 | 0.49334 0.49595 0.04051 |
| Br21 | 0.79326 0.93327 0.62965 |
| Br22 | 0.90156 0.61427 0.87215 |
| Br23 | 0.94877 0.83092 0.38030 |
| Br24 | 0.72550 0.72000 0.12035 |
| Br25 | 0.03408 0.17685 0.12072 |
| Br26 | 0.63113 0.36837 0.80290 |
| Br27 | 0.19841 0.06789 0.87802 |
| Br28 | 0.89058 0.37247 0.80276 |
| Rb1 | 0.50944 0.80206 0.90080 |
| Rb2 | 0.14490 0.02828 0.40604 |
| Rb3 | 0.82578 0.99257 0.09581 |
| Sb1 | 0.31842 0.12388 0.00051 |
| Sb2 | 0.12463 0.32913 0.55134 |
| Sb3 | 0.01016 0.66836 0.99848 |
| Sb4 | 0.66801 0.89339 0.49989 |
| Sb5 | 0.51301 0.55001 0.46203 |

### Displaced cells and force constants

Each atom that symmetry doesn't relate to an earlier one was moved by 0.015 Å, in as many directions as its site's symmetry needs, and in both senses unless symmetry turns one into the other. That takes 216 cells, where there would be 216 without symmetry. Our DFT code returned these energies in eV (at zero smearing) and forces along x, y and z in eV/Å, with the shifts in Å:

```
at rest; energy -120502.978927
Br1 -0.00008 -0.00011 0.00004
Br2 0.00007 -0.00004 0.00018
Br3 0.00038 -0.00037 0.00041
Br4 -0.00056 0.00023 0.00007
Br5 0.00035 -0.00036 0.00047
Br6 0.00041 0.00015 -0.00024
Br7 -0.00004 -0.00027 -0.00009
Br8 -0.00006 0.00029 0.00056
Br9 -0.00007 -0.00095 0.00038
Br10 0.00001 -0.00029 0.00021
Br11 0.00000 0.00011 -0.00046
Br12 -0.00051 -0.00091 -0.00008
Br13 0.00000 0.00001 -0.00007
Br14 -0.00056 0.00020 -0.00036
Br15 0.00000 -0.00038 0.00000
Br16 0.00012 0.00020 -0.00055
Br17 0.00000 -0.00024 -0.00098
Br18 0.00003 -0.00030 0.00014
Br19 0.00006 -0.00048 0.00008
Br20 0.00023 0.00029 0.00034
Br21 0.00025 0.00019 0.00003
Br22 0.00059 0.00007 0.00008
Br23 0.00046 -0.00023 -0.00017
Br24 0.00009 -0.00026 0.00018
Br25 -0.00001 0.00090 -0.00041
Br26 -0.00152 -0.00059 -0.00076
Br27 -0.00020 0.00045 -0.00025
Br28 0.00087 0.00014 0.00046
Rb1 -0.00022 0.00029 -0.00001
Rb2 0.00055 0.00024 0.00040
Rb3 0.00012 -0.00020 -0.00026
Sb1 -0.00056 0.00021 -0.00004
Sb2 -0.00013 0.00030 0.00018
Sb3 -0.00057 0.00071 -0.00024
Sb4 0.00023 0.00062 -0.00014
Sb5 0.00029 0.00042 0.00089

Br1 moved by 0.01500 0.00001 -0.00003; energy -120502.978626
Br1 -0.04023 0.00575 -0.00351
Br2 -0.00003 -0.00079 -0.00078
Br3 0.00129 0.00017 0.00018
Br4 -0.00070 0.00045 0.00000
Br5 0.00059 -0.00019 0.00029
Br6 0.00087 0.00071 -0.00038
Br7 -0.00025 -0.00072 -0.00013
Br8 0.00180 -0.00159 0.00660
Br9 -0.00083 -0.00075 0.00022
Br10 0.00102 -0.00131 -0.00005
Br11 0.00032 0.00000 -0.00028
Br12 -0.00031 -0.00076 -0.00003
Br13 0.00061 0.00038 -0.00061
Br14 -0.00041 0.00023 -0.00040
Br15 0.00000 -0.00093 -0.00049
Br16 0.00171 -0.00540 0.00052
Br17 -0.00012 -0.00022 -0.00120
Br18 -0.00008 -0.00033 -0.00014
Br19 -0.00017 -0.00032 0.00007
Br20 0.00038 -0.00002 0.00034
Br21 0.00014 0.00021 -0.00010
Br22 0.00134 -0.00037 0.00046
Br23 0.00056 -0.00019 -0.00032
Br24 0.00019 -0.00021 0.00034
Br25 0.00288 0.00417 -0.00958
Br26 -0.00604 -0.00585 0.00663
Br27 0.00246 0.00951 -0.00210
Br28 0.02124 0.00230 -0.00608
Rb1 0.00029 0.00005 -0.00001
Rb2 0.00104 0.00032 0.00075
Rb3 -0.00090 -0.00017 -0.00038
Sb1 0.01353 -0.00816 0.00658
Sb2 -0.00076 0.00240 0.00262
Sb3 -0.00187 0.00064 -0.00057
Sb4 0.00024 -0.00029 0.00046
Sb5 0.00019 0.00128 0.00110

Br1 moved by -0.01500 -0.00001 0.00003; energy -120502.978634
Br1 0.03899 -0.00581 0.00357
Br2 0.00018 0.00068 0.00111
Br3 -0.00052 -0.00088 0.00063
Br4 -0.00042 0.00001 0.00013
Br5 0.00012 -0.00052 0.00064
Br6 -0.00005 -0.00041 -0.00010
Br7 0.00016 0.00016 -0.00006
Br8 -0.00191 0.00220 -0.00543
Br9 0.00070 -0.00111 0.00051
Br10 -0.00098 0.00074 0.00038
Br11 -0.00031 0.00023 -0.00063
Br12 -0.00070 -0.00104 -0.00014
Br13 -0.00061 -0.00036 0.00045
Br14 -0.00072 0.00017 -0.00033
Br15 -0.00001 0.00015 0.00050
Br16 -0.00144 0.00576 -0.00165
Br17 0.00010 -0.00028 -0.00077
Br18 0.00014 -0.00026 0.00042
Br19 0.00029 -0.00065 0.00009
Br20 0.00007 0.00061 0.00034
Br21 0.00036 0.00016 0.00016
Br22 -0.00015 0.00051 -0.00029
Br23 0.00035 -0.00027 -0.00001
Br24 -0.00001 -0.00031 0.00003
Br25 -0.00291 -0.00235 0.00889
Br26 0.00348 0.00451 -0.00808
Br27 -0.00286 -0.00874 0.00160
Br28 -0.01876 -0.00199 0.00691
Rb1 -0.00074 0.00052 -0.00002
Rb2 0.00005 0.00015 0.00007
Rb3 0.00114 -0.00024 -0.00015
Sb1 -0.01479 0.00857 -0.00668
Sb2 0.00050 -0.00173 -0.00217
Sb3 0.00072 0.00074 0.00008
Sb4 0.00021 0.00149 -0.00074
Sb5 0.00034 -0.00039 0.00073

Br1 moved by 0.00432 0.01437 -0.00002; energy -120502.978373
Br1 -0.00576 -0.07490 0.04474
Br2 -0.00005 -0.00087 -0.00093
Br3 0.00055 0.00176 -0.00023
Br4 -0.00072 0.00052 0.00007
Br5 0.00039 -0.00022 0.00024
Br6 0.00141 0.00358 -0.00023
Br7 -0.00036 -0.00082 -0.00010
Br8 0.00194 -0.00034 0.00301
Br9 -0.00016 0.00234 -0.00319
Br10 -0.00134 0.00462 -0.00474
Br11 0.00005 0.00054 -0.00038
Br12 -0.00040 -0.00072 -0.00011
Br13 0.00023 0.00021 -0.00044
Br14 -0.00051 0.00045 -0.00049
Br15 -0.00029 0.00020 0.00059
Br16 -0.00142 0.00455 -0.00378
Br17 -0.00019 -0.00017 -0.00080
Br18 -0.00016 -0.00024 -0.00018
Br19 -0.00012 -0.00041 -0.00010
Br20 0.00026 -0.00005 0.00033
Br21 0.00032 0.00041 -0.00002
Br22 0.00071 0.00057 0.00027
Br23 0.00053 -0.00018 -0.00023
Br24 0.00002 0.00006 0.00015
Br25 -0.00052 0.00219 -0.00287
Br26 -0.01586 0.00320 0.00162
Br27 0.00402 0.01021 -0.00426
Br28 0.01492 -0.00208 -0.00203
Rb1 -0.00016 -0.00046 0.00002
Rb2 0.00073 0.00042 0.00044
Rb3 -0.00014 0.00020 0.00013
Sb1 0.00165 0.04606 -0.03185
Sb2 0.00007 0.00245 0.00268
Sb3 -0.00089 -0.00184 0.00052
Sb4 0.00009 -0.00051 0.00039
Sb5 0.00114 -0.00073 0.00175

Br1 moved by -0.00432 -0.01437 0.00002; energy -120502.978367
Br1 0.00566 0.07676 -0.04695
Br2 0.00019 0.00079 0.00130
Br3 0.00021 -0.00254 0.00107
Br4 -0.00041 -0.00007 0.00007
Br5 0.00031 -0.00050 0.00069
Br6 -0.00055 -0.00315 -0.00025
Br7 0.00029 0.00029 -0.00009
Br8 -0.00204 0.00097 -0.00189
Br9 0.00004 -0.00423 0.00395
Br10 0.00133 -0.00509 0.00497
Br11 -0.00005 -0.00032 -0.00054
Br12 -0.00062 -0.00109 -0.00006
Br13 -0.00024 -0.00021 0.00031
Br14 -0.00062 -0.00005 -0.00024
Br15 0.00027 -0.00098 -0.00056
Br16 0.00181 -0.00430 0.00270
Br17 0.00018 -0.00032 -0.00114
Br18 0.00022 -0.00035 0.00047
Br19 0.00023 -0.00055 0.00025
Br20 0.00020 0.00063 0.00036
Br21 0.00018 -0.00004 0.00008
Br22 0.00046 -0.00045 -0.00011
Br23 0.00038 -0.00029 -0.00010
Br24 0.00016 -0.00059 0.00022
Br25 0.00045 -0.00035 0.00215
Br26 0.01275 -0.00413 -0.00317
Br27 -0.00473 -0.00979 0.00382
Br28 -0.01312 0.00226 0.00296
Rb1 -0.00029 0.00106 -0.00005
Rb2 0.00036 0.00005 0.00036
Rb3 0.00038 -0.00061 -0.00066
Sb1 -0.00260 -0.04761 0.03411
Sb2 -0.00037 -0.00187 -0.00233
Sb3 -0.00025 0.00328 -0.00101
Sb4 0.00036 0.00176 -0.00068
Sb5 -0.00057 0.00162 0.00001

Br1 moved by 0.00506 0.00530 0.01309; energy -120502.978658
Br1 -0.01457 0.01622 -0.04202
Br2 -0.00003 0.00006 0.00040
Br3 0.00065 -0.00018 0.00031
Br4 -0.00067 0.00027 0.00032
Br5 0.00047 -0.00030 0.00063
Br6 0.00071 0.00090 -0.00096
Br7 -0.00027 -0.00045 0.00008
Br8 0.00377 -0.00444 0.00850
Br9 -0.00036 -0.00296 0.00133
Br10 0.00173 -0.00272 0.00050
Br11 0.00007 0.00028 -0.00044
Br12 -0.00024 -0.00093 0.00019
Br13 0.00008 -0.00042 0.00086
Br14 -0.00045 0.00013 -0.00057
Br15 -0.00099 -0.00064 0.00348
Br16 -0.00186 0.00164 -0.00152
Br17 -0.00012 -0.00039 -0.00138
Br18 0.00016 -0.00042 0.00027
Br19 -0.00030 -0.00040 -0.00020
Br20 0.00064 0.00003 0.00071
Br21 0.00022 0.00015 0.00022
Br22 0.00069 -0.00016 -0.00008
Br23 0.00037 -0.00025 -0.00001
Br24 0.00012 -0.00032 -0.00001
Br25 -0.00243 -0.00188 0.00250
Br26 0.00376 -0.00083 0.00461
Br27 0.00345 0.00691 -0.00241
Br28 0.00255 0.00026 -0.00299
Rb1 -0.00005 0.00005 0.00000
Rb2 0.00072 0.00016 0.00006
Rb3 -0.00026 0.00036 0.00036
Sb1 0.00462 -0.01578 0.02528
Sb2 0.00006 0.00074 -0.00047
Sb3 -0.00117 0.00120 0.00094
Sb4 0.00020 0.00098 -0.00148
Sb5 -0.00127 0.00312 0.00298

Br1 moved by -0.00506 -0.00530 -0.01309; energy -120502.978657
Br1 0.01442 -0.01588 0.04219
Br2 0.00018 -0.00015 -0.00004
Br3 0.00012 -0.00057 0.00052
Br4 -0.00045 0.00019 -0.00018
Br5 0.00023 -0.00042 0.00030
Br6 0.00009 -0.00064 0.00045
Br7 0.00018 -0.00009 -0.00026
Br8 -0.00372 0.00493 -0.00711
Br9 0.00023 0.00108 -0.00059
Br10 -0.00171 0.00217 -0.00018
Br11 -0.00006 -0.00004 -0.00047
Br12 -0.00077 -0.00088 -0.00035
Br13 -0.00008 0.00042 -0.00099
Br14 -0.00068 0.00026 -0.00017
Br15 0.00103 -0.00015 -0.00361
Br16 0.00211 -0.00121 0.00040
Br17 0.00011 -0.00010 -0.00058
Br18 -0.00010 -0.00017 0.00002
Br19 0.00041 -0.00056 0.00036
Br20 -0.00017 0.00055 -0.00001
Br21 0.00028 0.00022 -0.00016
Br22 0.00049 0.00029 0.00024
Br23 0.00054 -0.00022 -0.00032
Br24 0.00006 -0.00021 0.00038
Br25 0.00234 0.00368 -0.00326
Br26 -0.00674 -0.00032 -0.00622
Br27 -0.00390 -0.00609 0.00194
Br28 -0.00081 0.00001 0.00392
Rb1 -0.00040 0.00052 -0.00003
Rb2 0.00038 0.00031 0.00074
Rb3 0.00049 -0.00076 -0.00089
Sb1 -0.00586 0.01578 -0.02541
Sb2 -0.00032 -0.00014 0.00082
Sb3 0.00001 0.00024 -0.00140
Sb4 0.00025 0.00025 0.00119
Sb5 0.00185 -0.00229 -0.00122

Br2 moved by 0.01500 0.00001 -0.00003; energy -120502.978732
Br1 -0.00018 -0.00020 -0.00001
Br2 -0.02617 0.01285 0.02150
Br3 0.00038 -0.00032 0.00020
Br4 -0.00025 -0.00032 0.00025
Br5 0.00041 -0.00066 0.00052
Br6 0.00011 0.00020 -0.00002
Br7 0.00224 -0.00193 -0.00906
Br8 -0.00061 -0.00008 0.00021
Br9 -0.00008 -0.00116 0.00045
Br10 -0.00005 -0.00018 0.00029
Br11 0.00173 -0.00236 0.00188
Br12 -0.00043 -0.00081 -0.00005
Br13 0.00384 -0.00347 -0.00035
Br14 -0.00064 0.00014 -0.00049
Br15 0.00155 0.00125 0.00101
Br16 0.00028 -0.00025 -0.00079
Br17 0.00077 0.00124 -0.00121
Br18 0.00112 -0.00537 -0.00376
Br19 0.00150 -0.00033 -0.00150
Br20 0.00055 0.00030 0.00030
Br21 0.00025 0.00016 -0.00001
Br22 0.00111 0.00013 0.00071
Br23 0.00067 -0.00049 -0.00014
Br24 0.00028 -0.00055 -0.00002
Br25 -0.00019 0.00091 -0.00027
Br26 -0.00154 -0.00047 -0.00056
Br27 -0.00016 0.00035 -0.00024
Br28 0.00053 0.00038 0.00091
Rb1 -0.00027 0.00037 0.00001
Rb2 0.00271 0.00346 -0.00062
Rb3 0.00009 -0.00009 -0.00022
Sb1 -0.00018 0.00078 -0.00002
Sb2 0.01089 -0.00499 -0.00984
Sb3 -0.00006 0.00100 0.00047
Sb4 -0.00005 0.00100 -0.00043
Sb5 -0.00017 -0.00048 0.00087

Br2 moved by -0.01500 -0.00001 0.00003; energy -120502.978731
Br1 0.00003 -0.00002 0.00008
Br2 0.02600 -0.01264 -0.02079
Br3 0.00039 -0.00043 0.00063
Br4 -0.00088 0.00078 -0.00011
Br5 0.00029 -0.00006 0.00041
Br6 0.00071 0.00009 -0.00047
Br7 -0.00234 0.00140 0.00903
Br8 0.00043 0.00068 0.00091
Br9 -0.00006 -0.00075 0.00032
Br10 0.00007 -0.00041 0.00013
Br11 -0.00175 0.00264 -0.00286
Br12 -0.00058 -0.00100 -0.00012
Br13 -0.00374 0.00336 0.00020
Br14 -0.00048 0.00027 -0.00024
Br15 -0.00148 -0.00196 -0.00097
Br16 -0.00004 0.00065 -0.00032
Br17 -0.00077 -0.00171 -0.00074
Br18 -0.00103 0.00484 0.00410
Br19 -0.00132 -0.00063 0.00160
Br20 -0.00010 0.00029 0.00038
Br21 0.00025 0.00021 0.00007
Br22 0.00005 0.00000 -0.00057
Br23 0.00025 0.00001 -0.00019
Br24 -0.00011 0.00002 0.00039
Br25 0.00017 0.00090 -0.00055
Br26 -0.00151 -0.00071 -0.00097
Br27 -0.00024 0.00054 -0.00026
Br28 0.00124 -0.00011 -0.00001
Rb1 -0.00018 0.00021 -0.00003
Rb2 -0.00164 -0.00309 0.00144
Rb3 0.00014 -0.00032 -0.00031
Sb1 -0.00089 -0.00035 -0.00002
Sb2 -0.01103 0.00535 0.00981
Sb3 -0.00107 0.00042 -0.00097
Sb4 0.00051 0.00023 0.00013
Sb5 0.00074 0.00130 0.00090

Br2 moved by 0.00432 0.01437 -0.00002; energy -120502.978569
Br1 -0.00080 -0.00075 0.00066
Br2 0.00496 -0.05140 -0.04415
Br3 0.00040 -0.00035 0.00024
Br4 -0.00173 0.00179 -0.00087
Br5 0.00025 0.00030 0.00029
Br6 0.00056 -0.00007 0.00001
Br7 -0.00185 -0.00633 -0.00488
Br8 0.00055 0.00194 0.00312
Br9 0.00008 -0.00094 0.00060
Br10 -0.00009 0.00001 0.00057
Br11 -0.00175 -0.00023 -0.00158
Br12 -0.00044 -0.00051 -0.00003
Br13 -0.00232 0.00186 -0.00019
Br14 -0.00072 -0.00024 -0.00037
Br15 0.00121 0.00024 0.00062
Br16 0.00022 0.00032 -0.00022
Br17 0.00147 0.00298 -0.00175
Br18 -0.00604 0.00669 0.00149
Br19 0.00063 -0.00058 0.00004
Br20 -0.00011 0.00057 -0.00046
Br21 0.00012 0.00032 -0.00035
Br22 0.00087 -0.00008 0.00052
Br23 0.00052 0.00031 -0.00016
Br24 0.00029 -0.00068 0.00016
Br25 -0.00023 0.00108 0.00012
Br26 -0.00049 -0.00011 -0.00034
Br27 -0.00002 0.00041 0.00027
Br28 -0.00138 0.00163 0.00299
Rb1 -0.00018 0.00040 0.00010
Rb2 0.00324 0.00415 -0.00052
Rb3 0.00017 -0.00023 -0.00055
Sb1 -0.00140 0.00040 -0.00211
Sb2 0.00289 0.03708 0.04627
Sb3 -0.00081 0.00196 -0.00102
Sb4 0.00089 -0.00165 0.00060
Sb5 0.00105 -0.00028 0.00089

Br2 moved by -0.00432 -0.01437 0.00002; energy -120502.978570
Br1 0.00065 0.00053 -0.00059
Br2 -0.00425 0.05116 0.04301
Br3 0.00036 -0.00040 0.00058
Br4 0.00063 -0.00136 0.00104
Br5 0.00045 -0.00103 0.00065
Br6 0.00025 0.00036 -0.00049
Br7 0.00175 0.00577 0.00465
Br8 -0.00070 -0.00138 -0.00206
Br9 -0.00022 -0.00097 0.00016
Br10 0.00011 -0.00059 -0.00015
Br11 0.00177 0.00041 0.00068
Br12 -0.00058 -0.00130 -0.00013
Br13 0.00235 -0.00186 0.00006
Br14 -0.00041 0.00065 -0.00036
Br15 -0.00119 -0.00101 -0.00061
Br16 0.00002 0.00007 -0.00089
Br17 -0.00140 -0.00333 -0.00022
Br18 0.00604 -0.00721 -0.00112
Br19 -0.00051 -0.00039 0.00013
Br20 0.00055 0.00001 0.00114
Br21 0.00038 0.00005 0.00041
Br22 0.00031 0.00020 -0.00036
Br23 0.00038 -0.00078 -0.00017
Br24 -0.00011 0.00015 0.00020
Br25 0.00022 0.00073 -0.00094
Br26 -0.00255 -0.00107 -0.00118
Br27 -0.00038 0.00049 -0.00076
Br28 0.00312 -0.00136 -0.00207
Rb1 -0.00027 0.00018 -0.00012
Rb2 -0.00238 -0.00401 0.00139
Rb3 0.00006 -0.00018 0.00003
Sb1 0.00030 0.00002 0.00206
Sb2 -0.00356 -0.03605 -0.04447
Sb3 -0.00032 -0.00053 0.00053
Sb4 -0.00043 0.00291 -0.00090
Sb5 -0.00047 0.00112 0.00087

Br2 moved by 0.00506 0.00530 0.01309; energy -120502.978108
Br1 -0.00120 -0.00114 0.00111
Br2 0.01479 -0.06322 -0.10651
Br3 0.00032 -0.00047 0.00035
Br4 -0.00068 -0.00010 0.00000
Br5 0.00035 -0.00013 0.00037
Br6 0.00004 -0.00008 0.00032
Br7 -0.00762 -0.00607 0.00393
Br8 0.00127 0.00297 0.00415
Br9 0.00008 -0.00095 0.00081
Br10 0.00018 0.00006 0.00041
Br11 -0.00026 -0.00384 0.00165
Br12 -0.00041 -0.00038 -0.00018
Br13 -0.00064 0.00109 -0.00126
Br14 -0.00090 -0.00021 -0.00050
Br15 0.00178 0.00096 0.00051
Br16 0.00003 0.00089 0.00019
Br17 -0.00036 0.00093 -0.00218
Br18 -0.00739 0.00535 -0.00483
Br19 -0.00029 -0.00074 0.00108
Br20 -0.00049 0.00048 -0.00001
Br21 0.00007 0.00035 -0.00066
Br22 0.00194 -0.00019 0.00209
Br23 0.00034 0.00051 -0.00019
Br24 0.00076 -0.00136 -0.00004
Br25 -0.00019 0.00113 0.00035
Br26 0.00020 0.00032 -0.00012
Br27 0.00011 0.00050 0.00051
Br28 -0.00290 0.00261 0.00473
Rb1 -0.00028 0.00058 -0.00010
Rb2 0.00031 0.00012 0.00083
Rb3 0.00021 -0.00013 -0.00080
Sb1 -0.00213 0.00009 -0.00367
Sb2 0.00058 0.05901 0.09488
Sb3 0.00037 0.00369 -0.00183
Sb4 0.00024 -0.00186 0.00230
Sb5 0.00175 -0.00079 0.00229

Br2 moved by -0.00506 -0.00530 -0.01309; energy -120502.978128
Br1 0.00104 0.00091 -0.00103
Br2 -0.01319 0.05961 0.10200
Br3 0.00044 -0.00027 0.00047
Br4 -0.00047 0.00058 0.00014
Br5 0.00035 -0.00058 0.00055
Br6 0.00080 0.00035 -0.00081
Br7 0.00745 0.00546 -0.00411
Br8 -0.00142 -0.00246 -0.00312
Br9 -0.00022 -0.00095 -0.00004
Br10 -0.00015 -0.00065 0.00000
Br11 0.00030 0.00410 -0.00256
Br12 -0.00061 -0.00143 0.00002
Br13 0.00060 -0.00102 0.00112
Br14 -0.00021 0.00062 -0.00021
Br15 -0.00173 -0.00172 -0.00047
Br16 0.00022 -0.00050 -0.00132
Br17 0.00033 -0.00141 0.00021
Br18 0.00739 -0.00593 0.00501
Br19 0.00041 -0.00022 -0.00090
Br20 0.00093 0.00012 0.00065
Br21 0.00043 0.00003 0.00071
Br22 -0.00080 0.00030 -0.00198
Br23 0.00057 -0.00097 -0.00015
Br24 -0.00062 0.00087 0.00043
Br25 0.00017 0.00068 -0.00116
Br26 -0.00323 -0.00149 -0.00139
Br27 -0.00050 0.00039 -0.00101
Br28 0.00461 -0.00231 -0.00378
Rb1 -0.00016 -0.00001 0.00009
Rb2 0.00075 0.00029 -0.00002
Rb3 0.00002 -0.00028 0.00027
Sb1 0.00103 0.00033 0.00357
Sb2 -0.00208 -0.05484 -0.08943
Sb3 -0.00155 -0.00226 0.00132
Sb4 0.00024 0.00303 -0.00257
Sb5 -0.00117 0.00165 -0.00051

Br3 moved by 0.01500 0.00001 -0.00003; energy -120502.978686
Br1 0.00083 -0.00019 0.00003
Br2 0.00007 -0.00002 0.00010
Br3 -0.03254 -0.00006 -0.00512
Br4 0.00128 -0.00086 -0.00102
Br5 0.00034 -0.00009 0.00024
Br6 0.00505 -0.00792 0.00193
Br7 0.00024 -0.00080 0.00072
Br8 -0.00026 0.00014 0.00017
Br9 0.00001 -0.00091 0.00035
Br10 0.00005 -0.00031 0.00015
Br11 -0.00062 0.00003 -0.00041
Br12 -0.00081 -0.00111 -0.00033
Br13 0.00044 -0.00004 0.00033
Br14 0.00327 -0.00194 0.00907
Br15 0.00007 -0.00041 0.00005
Br16 0.00376 -0.00202 -0.00293
Br17 0.00051 -0.00002 -0.00102
Br18 0.00015 -0.00037 0.00023
Br19 0.00114 -0.00097 0.00131
Br20 -0.00148 0.00047 -0.00164
Br21 0.00420 0.00251 0.00273
Br22 0.00251 0.00756 -0.00093
Br23 0.00012 0.00013 0.00016
Br24 0.00213 0.00189 -0.00726
Br25 -0.00023 0.00116 -0.00009
Br26 -0.00157 -0.00035 -0.00076
Br27 0.00318 0.00245 0.00170
Br28 0.00108 0.00026 0.00057
Rb1 -0.00224 0.00017 0.00007
Rb2 0.00048 0.00021 0.00041
Rb3 0.00053 -0.00026 -0.00025
Sb1 -0.00144 0.00014 0.00035
Sb2 -0.00021 0.00036 -0.00009
Sb3 0.01017 0.00090 0.00000
Sb4 -0.00021 0.00004 -0.00006
Sb5 0.00000 0.00023 0.00122

Br3 moved by -0.01500 -0.00001 0.00003; energy -120502.978675
Br1 -0.00098 0.00000 0.00004
Br2 0.00008 -0.00006 0.00025
Br3 0.03328 -0.00083 0.00607
Br4 -0.00237 0.00130 0.00112
Br5 0.00036 -0.00064 0.00070
Br6 -0.00420 0.00808 -0.00241
Br7 -0.00023 0.00032 -0.00095
Br8 0.00014 0.00045 0.00095
Br9 -0.00014 -0.00100 0.00043
Br10 -0.00003 -0.00027 0.00026
Br11 0.00062 0.00023 -0.00054
Br12 -0.00021 -0.00071 0.00016
Br13 -0.00045 0.00006 -0.00048
Br14 -0.00437 0.00235 -0.00967
Br15 -0.00007 -0.00035 -0.00006
Br16 -0.00359 0.00250 0.00187
Br17 -0.00053 -0.00047 -0.00095
Br18 -0.00009 -0.00019 0.00004
Br19 -0.00102 0.00001 -0.00115
Br20 0.00193 0.00011 0.00233
Br21 -0.00378 -0.00218 -0.00276
Br22 -0.00133 -0.00752 0.00107
Br23 0.00079 -0.00061 -0.00049
Br24 -0.00196 -0.00243 0.00771
Br25 0.00021 0.00065 -0.00073
Br26 -0.00148 -0.00082 -0.00076
Br27 -0.00352 -0.00149 -0.00217
Br28 0.00066 0.00003 0.00036
Rb1 0.00179 0.00041 -0.00010
Rb2 0.00062 0.00027 0.00040
Rb3 -0.00030 -0.00014 -0.00029
Sb1 0.00033 0.00033 -0.00043
Sb2 -0.00012 0.00020 0.00047
Sb3 -0.01129 0.00063 -0.00061
Sb4 0.00066 0.00121 -0.00025
Sb5 0.00059 0.00059 0.00057

Br3 moved by 0.00432 0.01437 -0.00002; energy -120502.978405
Br1 0.00069 0.00188 -0.00076
Br2 0.00013 -0.00003 0.00003
Br3 -0.00867 -0.06946 0.03458
Br4 -0.00013 -0.00097 -0.00007
Br5 0.00006 -0.00150 0.00133
Br6 -0.00474 0.00653 -0.00348
Br7 0.00066 0.00374 -0.00340
Br8 -0.00008 0.00046 0.00090
Br9 -0.00023 -0.00184 0.00151
Br10 0.00018 -0.00017 -0.00052
Br11 -0.00072 0.00322 -0.00382
Br12 -0.00051 -0.00117 -0.00007
Br13 0.00019 -0.00032 0.00007
Br14 0.00083 -0.00061 0.00102
Br15 0.00015 -0.00015 -0.00013
Br16 -0.00049 0.00098 0.00161
Br17 -0.00007 -0.00036 -0.00151
Br18 -0.00021 0.00024 -0.00016
Br19 -0.00113 0.00009 -0.00128
Br20 0.00171 0.00030 0.00221
Br21 0.00227 0.00032 0.00179
Br22 0.00587 0.01193 -0.00338
Br23 0.00031 -0.00041 -0.00011
Br24 0.00032 -0.00006 -0.00317
Br25 -0.00007 0.00104 0.00014
Br26 -0.00285 -0.00037 -0.00052
Br27 0.00227 0.00233 0.00281
Br28 0.00191 0.00085 0.00077
Rb1 -0.00079 0.00161 -0.00042
Rb2 0.00052 0.00020 0.00074
Rb3 0.00016 0.00048 -0.00030
Sb1 -0.00055 -0.00143 -0.00371
Sb2 -0.00068 -0.00033 0.00040
Sb3 0.00293 0.03964 -0.02504
Sb4 0.00044 0.00304 0.00028
Sb5 0.00032 0.00030 0.00166

Br3 moved by -0.00432 -0.01437 0.00002; energy -120502.978402
Br1 -0.00083 -0.00206 0.00082
Br2 0.00002 -0.00006 0.00033
Br3 0.00928 0.07093 -0.03594
Br4 -0.00100 0.00145 0.00023
Br5 0.00065 0.00080 -0.00041
Br6 0.00574 -0.00639 0.00302
Br7 -0.00073 -0.00416 0.00310
Br8 -0.00005 0.00013 0.00022
Br9 0.00010 -0.00008 -0.00072
Br10 -0.00015 -0.00041 0.00093
Br11 0.00073 -0.00297 0.00289
Br12 -0.00051 -0.00064 -0.00010
Br13 -0.00019 0.00034 -0.00018
Br14 -0.00196 0.00107 -0.00180
Br15 -0.00016 -0.00061 0.00012
Br16 0.00078 -0.00059 -0.00271
Br17 0.00006 -0.00013 -0.00045
Br18 0.00027 -0.00081 0.00044
Br19 0.00126 -0.00107 0.00146
Br20 -0.00127 0.00029 -0.00154
Br21 -0.00174 0.00014 -0.00172
Br22 -0.00501 -0.01232 0.00358
Br23 0.00061 -0.00005 -0.00021
Br24 -0.00017 -0.00043 0.00356
Br25 0.00004 0.00078 -0.00094
Br26 -0.00019 -0.00081 -0.00100
Br27 -0.00260 -0.00139 -0.00324
Br28 -0.00016 -0.00057 0.00016
Rb1 0.00033 -0.00104 0.00041
Rb2 0.00058 0.00028 0.00004
Rb3 0.00007 -0.00083 -0.00016
Sb1 -0.00058 0.00186 0.00360
Sb2 0.00040 0.00094 -0.00003
Sb3 -0.00385 -0.04021 0.02675
Sb4 -0.00003 -0.00189 -0.00063
Sb5 0.00025 0.00053 0.00012

Br3 moved by 0.00506 0.00530 0.01309; energy -120502.978601
Br1 0.00022 0.00005 -0.00007
Br2 -0.00009 -0.00013 0.00015
Br3 -0.01555 0.00757 -0.04744
Br4 -0.00042 0.00087 0.00042
Br5 0.00045 0.00026 0.00012
Br6 -0.00149 0.00060 -0.00149
Br7 0.00023 -0.00229 0.00177
Br8 -0.00012 0.00035 0.00034
Br9 0.00003 -0.00048 0.00000
Br10 -0.00038 -0.00017 0.00058
Br11 -0.00006 -0.00193 0.00048
Br12 -0.00039 -0.00061 0.00013
Br13 0.00019 -0.00017 0.00148
Br14 0.00749 -0.00467 0.01256
Br15 -0.00002 -0.00076 0.00022
Br16 -0.00040 0.00084 -0.00096
Br17 0.00035 0.00004 0.00010
Br18 0.00032 -0.00064 0.00031
Br19 -0.00019 -0.00061 -0.00013
Br20 0.00072 0.00011 0.00104
Br21 0.00438 0.00335 0.00306
Br22 0.00428 0.00688 -0.00202
Br23 -0.00007 0.00036 0.00049
Br24 -0.00326 -0.00334 0.00511
Br25 -0.00009 0.00103 -0.00044
Br26 -0.00169 -0.00042 -0.00079
Br27 0.00229 0.00241 0.00050
Br28 0.00105 0.00017 0.00059
Rb1 -0.00088 0.00039 0.00090
Rb2 0.00053 0.00031 -0.00005
Rb3 0.00027 0.00062 0.00212
Sb1 -0.00070 0.00000 0.00082
Sb2 -0.00013 0.00090 -0.00009
Sb3 0.00328 -0.00897 0.02240
Sb4 -0.00020 -0.00212 -0.00157
Sb5 0.00008 0.00021 -0.00065

Br3 moved by -0.00506 -0.00530 -0.01309; energy -120502.978591
Br1 -0.00037 -0.00029 0.00014
Br2 0.00024 0.00005 0.00020
Br3 0.01635 -0.00795 0.04778
Br4 -0.00073 -0.00041 -0.00028
Br5 0.00025 -0.00101 0.00083
Br6 0.00226 -0.00023 0.00098
Br7 -0.00026 0.00185 -0.00201
Br8 -0.00001 0.00024 0.00078
Br9 -0.00016 -0.00142 0.00076
Br10 0.00040 -0.00041 -0.00016
Br11 0.00007 0.00219 -0.00142
Br12 -0.00063 -0.00121 -0.00030
Br13 -0.00020 0.00019 -0.00166
Br14 -0.00833 0.00497 -0.01290
Br15 0.00002 0.00000 -0.00023
Br16 0.00066 -0.00046 -0.00017
Br17 -0.00036 -0.00052 -0.00206
Br18 -0.00026 0.00007 -0.00003
Br19 0.00029 -0.00034 0.00027
Br20 -0.00025 0.00047 -0.00033
Br21 -0.00402 -0.00305 -0.00309
Br22 -0.00313 -0.00677 0.00219
Br23 0.00100 -0.00085 -0.00084
Br24 0.00336 0.00278 -0.00471
Br25 0.00007 0.00077 -0.00038
Br26 -0.00135 -0.00076 -0.00073
Br27 -0.00266 -0.00149 -0.00103
Br28 0.00069 0.00013 0.00034
Rb1 0.00043 0.00019 -0.00094
Rb2 0.00057 0.00017 0.00087
Rb3 -0.00004 -0.00089 -0.00247
Sb1 -0.00039 0.00045 -0.00084
Sb2 -0.00018 -0.00034 0.00045
Sb3 -0.00448 0.00988 -0.02273
Sb4 0.00066 0.00340 0.00127
Sb5 0.00051 0.00061 0.00243

Br4 moved by 0.01500 0.00001 -0.00003; energy -120502.978394
Br1 -0.00022 -0.00023 0.00001
Br2 0.00039 -0.00136 0.00048
Br3 0.00218 -0.00047 -0.00005
Br4 -0.07092 0.03530 0.02989
Br5 0.00220 -0.00501 -0.00054
Br6 0.00027 0.00039 -0.00097
Br7 0.00131 -0.00128 -0.00041
Br8 0.00005 0.00028 0.00066
Br9 -0.00041 -0.00087 -0.00001
Br10 -0.00014 -0.00024 0.00025
Br11 0.00011 0.00010 -0.00049
Br12 -0.00137 0.00131 0.00243
Br13 0.00287 -0.00219 -0.00450
Br14 -0.00049 0.00017 -0.00019
Br15 0.00003 -0.00054 0.00004
Br16 -0.00020 0.00008 -0.00066
Br17 0.00002 -0.00022 -0.00088
Br18 0.00052 -0.00075 0.00031
Br19 -0.00052 0.00034 -0.00063
Br20 0.00116 0.00045 0.00063
Br21 0.01303 -0.00261 -0.00302
Br22 0.00076 0.00025 0.00027
Br23 0.00346 -0.00279 -0.00307
Br24 0.00013 -0.00021 0.00016
Br25 0.00007 0.00038 -0.00074
Br26 -0.00126 -0.00096 -0.00057
Br27 -0.00188 -0.00043 -0.00111
Br28 0.00063 0.00010 0.00034
Rb1 0.00182 -0.00072 0.00198
Rb2 0.00054 0.00026 0.00156
Rb3 0.00014 -0.00006 -0.00012
Sb1 0.00109 0.00112 0.00088
Sb2 -0.00108 0.00274 0.00048
Sb3 -0.00085 0.00078 -0.00055
Sb4 0.04615 -0.02338 -0.02267
Sb5 0.00041 0.00028 0.00081

Br4 moved by -0.01500 -0.00001 0.00003; energy -120502.978421
Br1 0.00006 0.00001 0.00007
Br2 -0.00024 0.00128 -0.00011
Br3 -0.00147 -0.00028 0.00094
Br4 0.06760 -0.03305 -0.02801
Br5 -0.00152 0.00420 0.00150
Br6 0.00055 -0.00010 0.00048
Br7 -0.00143 0.00079 0.00023
Br8 -0.00017 0.00031 0.00046
Br9 0.00028 -0.00104 0.00077
Br10 0.00017 -0.00034 0.00017
Br11 -0.00010 0.00013 -0.00043
Br12 0.00033 -0.00309 -0.00255
Br13 -0.00285 0.00224 0.00423
Br14 -0.00063 0.00023 -0.00053
Br15 -0.00004 -0.00023 -0.00004
Br16 0.00044 0.00032 -0.00045
Br17 -0.00003 -0.00026 -0.00107
Br18 -0.00046 0.00017 -0.00002
Br19 0.00064 -0.00131 0.00079
Br20 -0.00070 0.00013 0.00006
Br21 -0.01196 0.00294 0.00309
Br22 0.00042 -0.00013 -0.00011
Br23 -0.00256 0.00232 0.00275
Br24 0.00004 -0.00032 0.00021
Br25 -0.00009 0.00143 -0.00008
Br26 -0.00178 -0.00022 -0.00095
Br27 0.00149 0.00129 0.00058
Br28 0.00110 0.00018 0.00059
Rb1 -0.00223 0.00127 -0.00193
Rb2 0.00044 0.00021 -0.00085
Rb3 0.00009 -0.00035 -0.00041
Sb1 -0.00220 -0.00068 -0.00094
Sb2 0.00079 -0.00216 -0.00011
Sb3 -0.00030 0.00065 0.00005
Sb4 -0.04384 0.02288 0.02068
Sb5 0.00016 0.00056 0.00096

Br4 moved by 0.00432 0.01437 -0.00002; energy -120502.978706
Br1 0.00010 0.00008 -0.00010
Br2 -0.00038 0.00133 -0.00062
Br3 -0.00012 -0.00131 0.00172
Br4 0.01201 -0.03450 -0.01371
Br5 -0.00624 0.00819 0.00003
Br6 0.00042 0.00069 -0.00075
Br7 -0.00024 0.00015 0.00009
Br8 0.00005 0.00025 0.00069
Br9 0.00019 -0.00133 0.00094
Br10 -0.00002 -0.00017 0.00019
Br11 0.00005 0.00022 -0.00055
Br12 -0.00235 0.00394 0.00696
Br13 0.00267 -0.00030 -0.00560
Br14 -0.00047 0.00013 -0.00019
Br15 0.00001 0.00014 -0.00022
Br16 -0.00004 0.00023 -0.00042
Br17 0.00010 -0.00022 -0.00088
Br18 -0.00035 0.00011 -0.00001
Br19 -0.00006 -0.00060 0.00016
Br20 0.00034 0.00025 0.00040
Br21 0.00494 -0.00198 -0.00027
Br22 0.00056 -0.00019 0.00022
Br23 -0.00111 0.00004 0.00078
Br24 -0.00031 -0.00021 0.00075
Br25 0.00002 0.00075 -0.00020
Br26 -0.00198 -0.00044 -0.00087
Br27 -0.00021 0.00129 0.00108
Br28 0.00119 0.00030 0.00049
Rb1 -0.00061 0.00089 -0.00074
Rb2 0.00139 0.00076 0.00195
Rb3 0.00037 -0.00005 -0.00063
Sb1 -0.00083 0.00045 -0.00061
Sb2 0.00071 -0.00117 -0.00015
Sb3 -0.00057 0.00227 -0.00124
Sb4 -0.00903 0.02110 0.01035
Sb5 -0.00022 -0.00105 0.00096

Br4 moved by -0.00432 -0.01437 0.00002; energy -120502.978704
Br1 -0.00025 -0.00031 0.00018
Br2 0.00051 -0.00138 0.00095
Br3 0.00089 0.00054 -0.00091
Br4 -0.01346 0.03511 0.01411
Br5 0.00710 -0.00913 0.00096
Br6 0.00040 -0.00043 0.00029
Br7 0.00015 -0.00066 -0.00027
Br8 -0.00018 0.00034 0.00044
Br9 -0.00032 -0.00057 -0.00018
Br10 0.00004 -0.00041 0.00024
Br11 -0.00004 0.00000 -0.00036
Br12 0.00134 -0.00584 -0.00730
Br13 -0.00270 0.00032 0.00544
Br14 -0.00065 0.00027 -0.00054
Br15 -0.00002 -0.00089 0.00021
Br16 0.00027 0.00018 -0.00068
Br17 -0.00011 -0.00027 -0.00107
Br18 0.00041 -0.00069 0.00029
Br19 0.00018 -0.00037 0.00001
Br20 0.00011 0.00032 0.00029
Br21 -0.00445 0.00234 0.00036
Br22 0.00061 0.00031 -0.00006
Br23 0.00200 -0.00048 -0.00110
Br24 0.00048 -0.00031 -0.00039
Br25 -0.00004 0.00107 -0.00061
Br26 -0.00106 -0.00073 -0.00066
Br27 -0.00019 -0.00038 -0.00155
Br28 0.00054 -0.00001 0.00044
Rb1 0.00015 -0.00029 0.00070
Rb2 -0.00029 -0.00026 -0.00114
Rb3 -0.00014 -0.00036 0.00010
Sb1 -0.00029 -0.00003 0.00053
Sb2 -0.00098 0.00175 0.00052
Sb3 -0.00058 -0.00084 0.00076
Sb4 0.00974 -0.01977 -0.01079
Sb5 0.00081 0.00188 0.00081

Br4 moved by 0.00506 0.00530 0.01309; energy -120502.978608
Br1 -0.00010 -0.00005 0.00025
Br2 0.00014 -0.00076 0.00020
Br3 -0.00033 -0.00060 0.00144
Br4 0.01306 -0.02480 -0.04358
Br5 -0.00087 -0.00143 -0.00079
Br6 0.00049 -0.00037 0.00061
Br7 -0.00019 0.00098 -0.00023
Br8 -0.00004 0.00045 0.00077
Br9 0.00019 -0.00118 0.00102
Br10 0.00009 -0.00026 0.00014
Br11 -0.00015 0.00007 -0.00028
Br12 -0.00311 0.00765 0.00857
Br13 -0.00504 0.00035 0.00311
Br14 -0.00059 0.00020 -0.00019
Br15 0.00016 0.00028 -0.00021
Br16 -0.00009 0.00038 -0.00035
Br17 -0.00003 -0.00020 -0.00104
Br18 -0.00018 -0.00008 -0.00008
Br19 0.00066 -0.00097 0.00062
Br20 -0.00064 0.00013 0.00000
Br21 0.00799 -0.00131 -0.00200
Br22 0.00067 0.00006 0.00028
Br23 -0.00169 0.00083 0.00051
Br24 -0.00022 -0.00008 0.00080
Br25 -0.00016 0.00136 -0.00001
Br26 -0.00148 -0.00048 -0.00078
Br27 -0.00002 0.00204 0.00172
Br28 0.00086 0.00019 0.00050
Rb1 0.00079 0.00011 0.00088
Rb2 0.00295 0.00097 0.00414
Rb3 0.00044 -0.00034 -0.00102
Sb1 -0.00066 -0.00043 -0.00168
Sb2 -0.00043 -0.00115 0.00123
Sb3 0.00004 0.00104 -0.00133
Sb4 -0.01242 0.01846 0.02524
Sb5 -0.00008 -0.00106 0.00149

Br4 moved by -0.00506 -0.00530 -0.01309; energy -120502.978608
Br1 -0.00005 -0.00017 -0.00017
Br2 0.00000 0.00068 0.00016
Br3 0.00107 -0.00016 -0.00060
Br4 -0.01474 0.02578 0.04413
Br5 0.00153 0.00077 0.00174
Br6 0.00032 0.00065 -0.00109
Br7 0.00011 -0.00152 0.00003
Br8 -0.00008 0.00015 0.00035
Br9 -0.00032 -0.00073 -0.00025
Br10 -0.00007 -0.00032 0.00029
Br11 0.00015 0.00015 -0.00064
Br12 0.00211 -0.00978 -0.00906
Br13 0.00510 -0.00027 -0.00329
Br14 -0.00053 0.00020 -0.00054
Br15 -0.00017 -0.00105 0.00020
Br16 0.00033 0.00003 -0.00075
Br17 0.00002 -0.00029 -0.00091
Br18 0.00024 -0.00051 0.00036
Br19 -0.00054 -0.00001 -0.00045
Br20 0.00108 0.00045 0.00069
Br21 -0.00746 0.00168 0.00205
Br22 0.00051 0.00007 -0.00013
Br23 0.00258 -0.00128 -0.00082
Br24 0.00041 -0.00046 -0.00042
Br25 0.00014 0.00046 -0.00080
Br26 -0.00156 -0.00069 -0.00075
Br27 -0.00039 -0.00109 -0.00217
Br28 0.00088 0.00009 0.00042
Rb1 -0.00115 0.00043 -0.00076
Rb2 -0.00203 -0.00050 -0.00348
Rb3 -0.00021 -0.00007 0.00049
Sb1 -0.00045 0.00084 0.00160
Sb2 0.00016 0.00173 -0.00085
Sb3 -0.00118 0.00040 0.00084
Sb4 0.01356 -0.01757 -0.02569
Sb5 0.00066 0.00189 0.00026

Br5 moved by 0.01500 0.00001 -0.00003; energy -120502.978738
Br1 0.00017 -0.00015 0.00010
Br2 0.00014 -0.00017 0.00022
Br3 0.00037 -0.00068 0.00065
Br4 0.00130 -0.00725 0.00103
Br5 -0.02547 -0.00381 0.00670
Br6 0.00387 -0.00169 -0.00278
Br7 0.00042 -0.00017 -0.00025
Br8 0.00003 0.00030 0.00078
Br9 0.00033 -0.00093 0.00041
Br10 0.00074 0.00017 0.00014
Br11 0.00041 0.00030 -0.00078
Br12 0.00111 -0.00303 0.00672
Br13 -0.00076 0.00047 -0.00053
Br14 -0.00081 -0.00016 -0.00051
Br15 0.00018 0.00000 -0.00021
Br16 -0.00013 0.00016 -0.00049
Br17 0.00041 -0.00016 -0.00074
Br18 0.00014 -0.00102 -0.00034
Br19 0.00017 -0.00053 0.00017
Br20 0.00010 0.00038 0.00013
Br21 0.00378 0.00853 -0.00156
Br22 0.00229 0.00124 0.00106
Br23 0.00289 0.00252 -0.00774
Br24 -0.00012 -0.00012 0.00036
Br25 0.00003 0.00088 -0.00053
Br26 -0.00285 -0.00159 -0.00025
Br27 -0.00042 0.00036 -0.00028
Br28 0.00148 0.00017 0.00048
Rb1 0.00019 0.00032 -0.00012
Rb2 -0.00042 0.00017 0.00050
Rb3 0.00048 -0.00021 -0.00025
Sb1 -0.00012 0.00022 -0.00023
Sb2 -0.00042 0.00034 0.00031
Sb3 -0.00069 0.00123 -0.00044
Sb4 0.01153 0.00476 -0.00281
Sb5 -0.00034 -0.00086 0.00108

Br5 moved by -0.01500 -0.00001 0.00003; energy -120502.978727
Br1 -0.00031 -0.00008 -0.00002
Br2 0.00001 0.00008 0.00015
Br3 0.00039 -0.00006 0.00017
Br4 -0.00243 0.00778 -0.00087
Br5 0.02635 0.00317 -0.00594
Br6 -0.00311 0.00200 0.00237
Br7 -0.00050 -0.00038 0.00007
Br8 -0.00016 0.00028 0.00034
Br9 -0.00046 -0.00097 0.00037
Br10 -0.00076 -0.00077 0.00028
Br11 -0.00040 -0.00009 -0.00012
Br12 -0.00215 0.00122 -0.00697
Br13 0.00075 -0.00049 0.00043
Br14 -0.00031 0.00057 -0.00021
Br15 -0.00019 -0.00077 0.00020
Br16 0.00036 0.00024 -0.00061
Br17 -0.00043 -0.00033 -0.00122
Br18 -0.00008 0.00043 0.00063
Br19 -0.00005 -0.00043 -0.00001
Br20 0.00036 0.00020 0.00057
Br21 -0.00323 -0.00802 0.00164
Br22 -0.00109 -0.00109 -0.00088
Br23 -0.00193 -0.00298 0.00727
Br24 0.00030 -0.00041 0.00000
Br25 -0.00005 0.00093 -0.00029
Br26 -0.00020 0.00038 -0.00125
Br27 0.00002 0.00054 -0.00021
Br28 0.00020 0.00016 0.00042
Rb1 -0.00063 0.00025 0.00010
Rb2 0.00152 0.00031 0.00030
Rb3 -0.00025 -0.00020 -0.00028
Sb1 -0.00099 0.00021 0.00015
Sb2 0.00016 0.00026 0.00004
Sb3 -0.00044 0.00017 -0.00002
Sb4 -0.01117 -0.00381 0.00271
Sb5 0.00093 0.00168 0.00068

Br5 moved by 0.00432 0.01437 -0.00002; energy -120502.978262
Br1 0.00015 -0.00003 0.00002
Br2 -0.00020 0.00067 0.00024
Br3 0.00064 -0.00169 0.00158
Br4 -0.00455 0.00817 -0.00321
Br5 -0.01051 -0.08972 0.05228
Br6 0.00056 -0.00129 -0.00011
Br7 0.00061 0.00085 -0.00051
Br8 -0.00007 0.00033 0.00061
Br9 -0.00016 -0.00071 -0.00019
Br10 0.00072 0.00035 0.00030
Br11 0.00035 0.00040 -0.00125
Br12 0.00041 -0.00181 0.00095
Br13 0.00008 0.00302 -0.00367
Br14 -0.00057 -0.00049 -0.00060
Br15 0.00027 0.00046 -0.00044
Br16 -0.00021 0.00033 -0.00046
Br17 0.00101 -0.00011 -0.00037
Br18 -0.00201 0.00319 0.00053
Br19 -0.00014 -0.00045 -0.00004
Br20 0.00063 0.00032 0.00044
Br21 0.00659 0.01098 -0.00384
Br22 0.00166 -0.00053 0.00063
Br23 0.00039 0.00041 -0.00251
Br24 0.00008 -0.00051 0.00019
Br25 0.00001 0.00096 -0.00043
Br26 -0.00253 0.00118 -0.00190
Br27 -0.00007 0.00073 -0.00018
Br28 0.00057 0.00231 -0.00064
Rb1 -0.00002 0.00236 0.00026
Rb2 0.00029 0.00022 0.00119
Rb3 0.00018 -0.00016 -0.00016
Sb1 -0.00040 -0.00093 0.00019
Sb2 0.00038 -0.00217 0.00167
Sb3 -0.00138 0.00417 0.00049
Sb4 0.00887 0.06106 -0.04109
Sb5 -0.00164 -0.00186 0.00003

Br5 moved by -0.00432 -0.01437 0.00002; energy -120502.978285
Br1 -0.00030 -0.00019 0.00005
Br2 0.00034 -0.00076 0.00012
Br3 0.00012 0.00094 -0.00075
Br4 0.00322 -0.00746 0.00333
Br5 0.01078 0.08581 -0.04836
Br6 0.00030 0.00154 -0.00044
Br7 -0.00069 -0.00139 0.00032
Br8 -0.00005 0.00026 0.00051
Br9 0.00002 -0.00120 0.00096
Br10 -0.00072 -0.00094 0.00013
Br11 -0.00035 -0.00018 0.00032
Br12 -0.00144 -0.00006 -0.00109
Br13 -0.00009 -0.00303 0.00355
Br14 -0.00055 0.00089 -0.00012
Br15 -0.00028 -0.00124 0.00045
Br16 0.00045 0.00009 -0.00064
Br17 -0.00105 -0.00037 -0.00160
Br18 0.00211 -0.00386 -0.00028
Br19 0.00026 -0.00051 0.00020
Br20 -0.00017 0.00026 0.00026
Br21 -0.00573 -0.01016 0.00387
Br22 -0.00052 0.00060 -0.00049
Br23 0.00055 -0.00093 0.00215
Br24 0.00010 -0.00003 0.00017
Br25 -0.00002 0.00085 -0.00039
Br26 -0.00048 -0.00243 0.00042
Br27 -0.00032 0.00017 -0.00031
Br28 0.00119 -0.00210 0.00162
Rb1 -0.00043 -0.00170 -0.00022
Rb2 0.00081 0.00025 -0.00037
Rb3 0.00005 -0.00025 -0.00037
Sb1 -0.00072 0.00134 -0.00026
Sb2 -0.00066 0.00276 -0.00132
Sb3 0.00027 -0.00267 -0.00095
Sb4 -0.00826 -0.05703 0.03781
Sb5 0.00226 0.00272 0.00174

Br5 moved by 0.00506 0.00530 0.01309; energy -120502.978678
Br1 -0.00010 -0.00025 0.00035
Br2 0.00004 0.00002 0.00018
Br3 0.00027 -0.00007 0.00027
Br4 -0.00245 0.00119 -0.00176
Br5 -0.00422 0.01046 -0.04115
Br6 -0.00149 0.00159 0.00150
Br7 0.00025 -0.00004 -0.00033
Br8 0.00006 0.00018 0.00098
Br9 0.00030 -0.00139 0.00201
Br10 0.00047 -0.00003 0.00008
Br11 -0.00011 -0.00018 0.00054
Br12 0.00382 -0.00573 0.00964
Br13 -0.00042 -0.00170 0.00040
Br14 -0.00037 0.00057 0.00000
Br15 0.00021 0.00024 -0.00031
Br16 -0.00008 0.00017 -0.00020
Br17 0.00032 -0.00012 -0.00086
Br18 -0.00104 0.00195 0.00077
Br19 0.00029 -0.00049 0.00019
Br20 -0.00003 0.00030 0.00007
Br21 0.00491 0.00677 -0.00252
Br22 0.00181 0.00177 0.00111
Br23 -0.00363 -0.00350 0.00446
Br24 -0.00014 0.00005 0.00057
Br25 -0.00002 0.00076 -0.00023
Br26 -0.00138 -0.00189 0.00021
Br27 -0.00017 0.00033 0.00007
Br28 0.00070 -0.00053 0.00053
Rb1 -0.00005 0.00019 -0.00039
Rb2 0.00019 0.00108 0.00101
Rb3 0.00028 -0.00013 -0.00115
Sb1 -0.00042 0.00132 -0.00189
Sb2 -0.00028 0.00025 0.00106
Sb3 -0.00035 -0.00176 -0.00165
Sb4 0.00287 -0.01021 0.02442
Sb5 -0.00005 -0.00114 0.00207

Br5 moved by -0.00506 -0.00530 -0.01309; energy -120502.978666
Br1 -0.00006 0.00002 -0.00026
Br2 0.00011 -0.00010 0.00019
Br3 0.00049 -0.00066 0.00054
Br4 0.00134 -0.00079 0.00192
Br5 0.00488 -0.01152 0.04231
Br6 0.00229 -0.00129 -0.00197
Br7 -0.00033 -0.00051 0.00015
Br8 -0.00019 0.00042 0.00014
Br9 -0.00044 -0.00051 -0.00123
Br10 -0.00046 -0.00055 0.00034
Br11 0.00012 0.00039 -0.00144
Br12 -0.00502 0.00403 -0.01011
Br13 0.00042 0.00169 -0.00050
Br14 -0.00075 -0.00016 -0.00072
Br15 -0.00021 -0.00100 0.00031
Br16 0.00032 0.00024 -0.00090
Br17 -0.00034 -0.00037 -0.00109
Br18 0.00111 -0.00258 -0.00050
Br19 -0.00017 -0.00048 -0.00002
Br20 0.00048 0.00028 0.00061
Br21 -0.00437 -0.00638 0.00257
Br22 -0.00058 -0.00161 -0.00092
Br23 0.00463 0.00304 -0.00482
Br24 0.00031 -0.00057 -0.00019
Br25 0.00000 0.00105 -0.00058
Br26 -0.00164 0.00068 -0.00173
Br27 -0.00023 0.00056 -0.00057
Br28 0.00101 0.00080 0.00039
Rb1 -0.00040 0.00045 0.00044
Rb2 0.00091 -0.00061 -0.00022
Rb3 -0.00005 -0.00028 0.00061
Sb1 -0.00069 -0.00088 0.00181
Sb2 0.00003 0.00034 -0.00068
Sb3 -0.00078 0.00313 0.00117
Sb4 -0.00233 0.01178 -0.02470
Sb5 0.00058 0.00195 -0.00033

Br6 moved by 0.01500 0.00001 -0.00003; energy -120502.978369
Br1 0.00038 0.00077 -0.00014
Br2 -0.00022 0.00021 -0.00024
Br3 0.00497 -0.00711 -0.00076
Br4 -0.00071 0.00028 0.00022
Br5 0.00389 -0.00128 -0.00276
Br6 -0.07454 0.02070 0.02492
Br7 -0.00067 -0.00088 0.00044
Br8 0.00008 0.00020 0.00038
Br9 -0.00021 -0.00154 0.00040
Br10 0.00041 0.00077 0.00193
Br11 0.00405 0.00093 -0.00650
Br12 -0.00110 -0.00163 -0.00019
Br13 0.00014 0.00056 -0.00029
Br14 -0.00037 0.00079 0.00043
Br15 -0.00010 -0.00014 0.00014
Br16 0.00009 0.00032 -0.00092
Br17 0.00007 -0.00025 -0.00097
Br18 -0.00003 -0.00043 0.00012
Br19 0.01199 -0.00885 0.01507
Br20 -0.00249 0.00472 -0.00817
Br21 0.00069 0.00041 0.00046
Br22 0.01335 -0.00189 -0.00203
Br23 0.00119 -0.00090 -0.00053
Br24 0.00404 -0.00308 -0.00303
Br25 0.00010 0.00116 -0.00092
Br26 -0.00103 -0.00101 -0.00072
Br27 -0.00009 0.00036 -0.00054
Br28 0.00092 0.00018 0.00046
Rb1 0.00349 0.00426 0.00099
Rb2 0.00050 0.00010 0.00028
Rb3 0.00013 0.00039 0.00018
Sb1 -0.00105 0.00127 0.00107
Sb2 0.00062 0.00064 0.00013
Sb3 0.03150 -0.01231 -0.01825
Sb4 -0.00002 0.00209 -0.00168
Sb5 0.00003 0.00018 0.00104

Br6 moved by -0.01500 -0.00001 0.00003; energy -120502.978348
Br1 -0.00054 -0.00099 0.00021
Br2 0.00037 -0.00029 0.00061
Br3 -0.00426 0.00659 0.00154
Br4 -0.00044 0.00017 -0.00005
Br5 -0.00309 0.00056 0.00353
Br6 0.07707 -0.02182 -0.02742
Br7 0.00061 0.00035 -0.00063
Br8 -0.00020 0.00039 0.00074
Br9 0.00007 -0.00036 0.00037
Br10 -0.00039 -0.00133 -0.00149
Br11 -0.00404 -0.00076 0.00570
Br12 0.00007 -0.00019 0.00002
Br13 -0.00014 -0.00052 0.00014
Br14 -0.00068 -0.00041 -0.00118
Br15 0.00010 -0.00061 -0.00015
Br16 0.00016 0.00009 -0.00017
Br17 -0.00007 -0.00024 -0.00097
Br18 0.00009 -0.00016 0.00016
Br19 -0.01168 0.00773 -0.01462
Br20 0.00318 -0.00418 0.00892
Br21 -0.00018 -0.00004 -0.00039
Br22 -0.01279 0.00198 0.00218
Br23 -0.00025 0.00041 0.00018
Br24 -0.00385 0.00255 0.00340
Br25 -0.00012 0.00066 0.00009
Br26 -0.00198 -0.00019 -0.00080
Br27 -0.00031 0.00054 0.00005
Br28 0.00081 0.00010 0.00047
Rb1 -0.00371 -0.00347 -0.00098
Rb2 0.00059 0.00037 0.00052
Rb3 0.00011 -0.00079 -0.00071
Sb1 -0.00007 -0.00087 -0.00113
Sb2 -0.00090 -0.00005 0.00024
Sb3 -0.03461 0.01503 0.01955
Sb4 0.00051 -0.00086 0.00137
Sb5 0.00058 0.00062 0.00070

Br6 moved by 0.00432 0.01437 -0.00002; energy -120502.978662
Br1 0.00057 0.00326 -0.00065
Br2 0.00004 -0.00020 -0.00011
Br3 -0.00602 0.00649 -0.00007
Br4 -0.00037 0.00075 -0.00075
Br5 -0.00040 -0.00147 0.00217
Br6 -0.00118 -0.03692 -0.01418
Br7 0.00042 0.00012 -0.00041
Br8 0.00000 0.00045 0.00080
Br9 -0.00003 -0.00076 0.00042
Br10 0.00092 0.00077 0.00247
Br11 0.00301 -0.00021 -0.00628
Br12 -0.00033 -0.00082 0.00014
Br13 0.00004 -0.00007 -0.00007
Br14 -0.00295 0.00583 0.00714
Br15 0.00004 -0.00053 -0.00002
Br16 0.00009 0.00039 -0.00027
Br17 0.00013 -0.00014 -0.00068
Br18 -0.00004 -0.00019 -0.00003
Br19 -0.00410 -0.00156 -0.00299
Br20 0.00526 0.00354 0.00337
Br21 0.00012 0.00003 0.00012
Br22 0.00617 -0.00126 0.00005
Br23 -0.00016 -0.00006 0.00036
Br24 -0.00085 -0.00037 0.00072
Br25 -0.00012 0.00092 -0.00021
Br26 -0.00162 -0.00004 -0.00066
Br27 -0.00011 0.00071 -0.00016
Br28 0.00087 0.00004 0.00040
Rb1 0.00559 0.00590 0.00160
Rb2 0.00055 0.00017 0.00045
Rb3 0.00033 -0.00073 -0.00047
Sb1 -0.00019 -0.00100 -0.00005
Sb2 -0.00049 0.00017 0.00071
Sb3 -0.00609 0.01442 0.00728
Sb4 0.00072 0.00186 -0.00096
Sb5 0.00019 0.00052 0.00084

Br6 moved by -0.00432 -0.01437 0.00002; energy -120502.978655
Br1 -0.00076 -0.00365 0.00076
Br2 0.00010 0.00012 0.00047
Br3 0.00666 -0.00710 0.00086
Br4 -0.00076 -0.00026 0.00087
Br5 0.00110 0.00083 -0.00125
Br6 0.00186 0.03705 0.01382
Br7 -0.00050 -0.00067 0.00023
Br8 -0.00012 0.00014 0.00032
Br9 -0.00011 -0.00114 0.00034
Br10 -0.00091 -0.00136 -0.00210
Br11 -0.00297 0.00046 0.00537
Br12 -0.00069 -0.00099 -0.00031
Br13 -0.00005 0.00009 -0.00006
Br14 0.00181 -0.00533 -0.00769
Br15 -0.00004 -0.00023 0.00001
Br16 0.00016 0.00001 -0.00083
Br17 -0.00014 -0.00035 -0.00127
Br18 0.00010 -0.00040 0.00032
Br19 0.00425 0.00061 0.00320
Br20 -0.00491 -0.00298 -0.00285
Br21 0.00039 0.00035 -0.00006
Br22 -0.00499 0.00140 0.00010
Br23 0.00108 -0.00040 -0.00071
Br24 0.00105 -0.00018 -0.00038
Br25 0.00010 0.00089 -0.00060
Br26 -0.00140 -0.00115 -0.00087
Br27 -0.00030 0.00017 -0.00034
Br28 0.00086 0.00025 0.00053
Rb1 -0.00572 -0.00512 -0.00158
Rb2 0.00054 0.00030 0.00035
Rb3 -0.00009 0.00032 -0.00005
Sb1 -0.00092 0.00142 -0.00005
Sb2 0.00023 0.00043 -0.00035
Sb3 0.00498 -0.01314 -0.00784
Sb4 -0.00025 -0.00068 0.00069
Sb5 0.00039 0.00032 0.00093

Br6 moved by 0.00506 0.00530 0.01309; energy -120502.978449
Br1 0.00016 0.00140 -0.00092
Br2 0.00019 0.00012 0.00040
Br3 0.00104 -0.00302 -0.00057
Br4 -0.00115 0.00015 0.00101
Br5 -0.00135 -0.00015 0.00262
Br6 0.00519 -0.02832 -0.06367
Br7 -0.00013 -0.00031 0.00003
Br8 0.00013 0.00047 0.00043
Br9 0.00023 -0.00084 0.00009
Br10 0.00109 0.00273 0.00500
Br11 -0.00394 -0.00083 0.00330
Br12 -0.00067 -0.00105 0.00003
Br13 -0.00011 0.00012 0.00004
Br14 -0.00327 0.00866 0.00791
Br15 -0.00003 -0.00017 0.00013
Br16 -0.00002 0.00044 -0.00087
Br17 0.00025 -0.00001 -0.00028
Br18 0.00016 -0.00035 0.00024
Br19 0.00840 -0.00646 0.00453
Br20 0.00304 0.00279 0.01160
Br21 0.00031 0.00041 0.00040
Br22 0.00849 -0.00059 -0.00166
Br23 0.00009 -0.00011 0.00025
Br24 -0.00181 0.00061 0.00063
Br25 0.00031 0.00098 -0.00103
Br26 -0.00175 -0.00023 -0.00071
Br27 0.00004 0.00065 -0.00060
Br28 0.00080 0.00022 0.00064
Rb1 0.00416 0.00492 0.00108
Rb2 0.00042 0.00032 0.00017
Rb3 0.00046 -0.00046 0.00010
Sb1 -0.00114 -0.00047 0.00216
Sb2 -0.00021 0.00021 -0.00052
Sb3 -0.02158 0.01787 0.02986
Sb4 0.00115 0.00060 -0.00166
Sb5 0.00108 -0.00029 -0.00014

Br6 moved by -0.00506 -0.00530 -0.01309; energy -120502.978453
Br1 -0.00030 -0.00165 0.00103
Br2 -0.00005 -0.00021 -0.00004
Br3 -0.00020 0.00221 0.00138
Br4 0.00003 0.00031 -0.00087
Br5 0.00208 -0.00054 -0.00173
Br6 -0.00414 0.02857 0.06241
Br7 0.00004 -0.00024 -0.00020
Br8 -0.00025 0.00013 0.00070
Br9 -0.00036 -0.00107 0.00067
Br10 -0.00113 -0.00344 -0.00479
Br11 0.00392 0.00101 -0.00416
Br12 -0.00035 -0.00077 -0.00020
Br13 0.00011 -0.00010 -0.00017
Br14 0.00212 -0.00796 -0.00833
Br15 0.00003 -0.00061 -0.00013
Br16 0.00026 -0.00004 -0.00023
Br17 -0.00027 -0.00047 -0.00169
Br18 -0.00010 -0.00024 0.00004
Br19 -0.00812 0.00537 -0.00438
Br20 -0.00228 -0.00233 -0.01032
Br21 0.00020 -0.00003 -0.00034
Br22 -0.00738 0.00070 0.00183
Br23 0.00083 -0.00036 -0.00059
Br24 0.00201 -0.00116 -0.00029
Br25 -0.00033 0.00084 0.00021
Br26 -0.00128 -0.00096 -0.00081
Br27 -0.00044 0.00024 0.00011
Br28 0.00094 0.00007 0.00028
Rb1 -0.00449 -0.00424 -0.00114
Rb2 0.00068 0.00014 0.00064
Rb3 -0.00022 0.00006 -0.00062
Sb1 0.00001 0.00091 -0.00224
Sb2 -0.00005 0.00040 0.00088
Sb3 0.01969 -0.01627 -0.03019
Sb4 -0.00069 0.00060 0.00138
Sb5 -0.00053 0.00112 0.00192

Br7 moved by 0.01500 0.00001 -0.00003; energy -120502.978352
Br1 -0.00028 -0.00039 -0.00003
Br2 0.00238 -0.00261 -0.00836
Br3 0.00058 0.00031 0.00030
Br4 0.00082 -0.00040 -0.00038
Br5 0.00081 0.00018 0.00040
Br6 -0.00023 0.00082 -0.00036
Br7 -0.07694 -0.05179 0.03461
Br8 -0.00033 0.00007 0.00043
Br9 0.00021 -0.00101 0.00010
Br10 0.00013 0.00017 0.00068
Br11 0.00032 0.00040 -0.00058
Br12 -0.00043 -0.00073 -0.00004
Br13 -0.00003 0.00000 0.00014
Br14 -0.00125 0.00007 -0.00124
Br15 0.00431 -0.00153 0.00015
Br16 0.00166 -0.00125 -0.00173
Br17 -0.00008 -0.00011 -0.00155
Br18 -0.00898 0.00156 -0.00199
Br19 -0.00017 -0.00033 -0.00034
Br20 0.00067 0.00007 0.00083
Br21 0.00242 0.00201 0.00108
Br22 0.00094 0.00063 0.00009
Br23 0.00046 -0.00010 0.00010
Br24 0.00051 -0.00032 -0.00053
Br25 -0.00016 0.00093 -0.00024
Br26 -0.00145 -0.00113 -0.00091
Br27 0.00126 0.00083 0.00062
Br28 0.00123 0.00095 0.00106
Rb1 -0.00030 0.00021 0.00010
Rb2 0.00137 -0.00099 -0.00137
Rb3 0.00013 -0.00007 0.00015
Sb1 -0.00118 0.00163 0.00035
Sb2 0.07252 0.05435 -0.02323
Sb3 -0.00076 -0.00208 0.00224
Sb4 -0.00103 -0.00017 -0.00153
Sb5 0.00088 -0.00019 0.00101

Br7 moved by -0.01500 -0.00001 0.00003; energy -120502.978363
Br1 0.00013 0.00016 0.00011
Br2 -0.00220 0.00253 0.00862
Br3 0.00012 -0.00101 0.00047
Br4 -0.00193 0.00084 0.00052
Br5 -0.00012 -0.00091 0.00053
Br6 0.00105 -0.00053 -0.00012
Br7 0.07479 0.04853 -0.03320
Br8 0.00020 0.00053 0.00070
Br9 -0.00035 -0.00090 0.00068
Br10 -0.00010 -0.00074 -0.00026
Br11 -0.00032 -0.00017 -0.00034
Br12 -0.00059 -0.00108 -0.00012
Br13 0.00003 0.00001 -0.00027
Br14 0.00013 0.00033 0.00053
Br15 -0.00441 0.00080 -0.00017
Br16 -0.00146 0.00169 0.00066
Br17 0.00008 -0.00036 -0.00042
Br18 0.00894 -0.00217 0.00227
Br19 0.00029 -0.00064 0.00050
Br20 -0.00022 0.00051 -0.00014
Br21 -0.00197 -0.00168 -0.00104
Br22 0.00024 -0.00049 0.00006
Br23 0.00046 -0.00037 -0.00044
Br24 -0.00033 -0.00021 0.00089
Br25 0.00014 0.00088 -0.00057
Br26 -0.00160 -0.00004 -0.00060
Br27 -0.00164 0.00006 -0.00108
Br28 0.00052 -0.00067 -0.00014
Rb1 -0.00015 0.00037 -0.00012
Rb2 -0.00030 0.00145 0.00217
Rb3 0.00010 -0.00034 -0.00067
Sb1 0.00009 -0.00122 -0.00042
Sb2 -0.07048 -0.05102 0.02210
Sb3 -0.00035 0.00347 -0.00270
Sb4 0.00152 0.00138 0.00125
Sb5 -0.00032 0.00102 0.00076

Br7 moved by 0.00432 0.01437 -0.00002; energy -120502.978228
Br1 -0.00056 -0.00062 0.00016
Br2 -0.00089 -0.00639 -0.00571
Br3 -0.00010 0.00390 -0.00332
Br4 -0.00116 0.00075 0.00141
Br5 0.00058 0.00088 0.00022
Br6 -0.00035 0.00090 -0.00032
Br7 -0.07171 -0.07612 0.03531
Br8 -0.00034 -0.00005 0.00044
Br9 0.00014 -0.00109 0.00002
Br10 0.00009 0.00026 0.00079
Br11 0.00032 0.00038 -0.00050
Br12 -0.00047 -0.00052 0.00009
Br13 -0.00010 0.00009 0.00024
Br14 -0.00150 -0.00010 -0.00151
Br15 0.00268 -0.00018 -0.00076
Br16 0.00139 -0.00165 -0.00123
Br17 -0.00022 0.00000 -0.00173
Br18 -0.00439 0.00912 -0.00639
Br19 -0.00022 -0.00034 -0.00027
Br20 0.00067 0.00007 0.00090
Br21 0.00275 0.00267 0.00123
Br22 0.00125 0.00092 0.00029
Br23 0.00042 0.00020 0.00020
Br24 0.00073 -0.00037 -0.00094
Br25 -0.00014 0.00083 -0.00019
Br26 -0.00037 0.00025 -0.00022
Br27 0.00035 0.00008 0.00025
Br28 0.00105 0.00361 0.00247
Rb1 -0.00029 0.00014 0.00019
Rb2 0.00083 0.00048 -0.00012
Rb3 0.00018 -0.00004 0.00008
Sb1 -0.00121 0.00290 0.00024
Sb2 0.06891 0.06387 -0.02245
Sb3 -0.00023 -0.00243 0.00264
Sb4 0.00037 -0.00119 -0.00296
Sb5 0.00153 -0.00120 0.00144

Br7 moved by -0.00432 -0.01437 0.00002; energy -120502.978254
Br1 0.00040 0.00040 -0.00008
Br2 0.00097 0.00624 0.00610
Br3 0.00086 -0.00470 0.00418
Br4 0.00002 -0.00029 -0.00127
Br5 0.00011 -0.00161 0.00072
Br6 0.00119 -0.00063 -0.00017
Br7 0.06792 0.07285 -0.03353
Br8 0.00022 0.00064 0.00068
Br9 -0.00028 -0.00081 0.00073
Br10 -0.00006 -0.00085 -0.00037
Br11 -0.00031 -0.00016 -0.00042
Br12 -0.00055 -0.00129 -0.00025
Br13 0.00009 -0.00007 -0.00038
Br14 0.00041 0.00051 0.00081
Br15 -0.00267 -0.00062 0.00077
Br16 -0.00114 0.00207 0.00011
Br17 0.00023 -0.00048 -0.00021
Br18 0.00450 -0.00953 0.00655
Br19 0.00035 -0.00063 0.00044
Br20 -0.00023 0.00052 -0.00022
Br21 -0.00234 -0.00239 -0.00119
Br22 -0.00009 -0.00081 -0.00014
Br23 0.00049 -0.00067 -0.00053
Br24 -0.00057 -0.00015 0.00133
Br25 0.00012 0.00098 -0.00064
Br26 -0.00267 -0.00141 -0.00129
Br27 -0.00076 0.00080 -0.00075
Br28 0.00073 -0.00319 -0.00145
Rb1 -0.00016 0.00042 -0.00022
Rb2 0.00027 -0.00010 0.00085
Rb3 0.00005 -0.00038 -0.00059
Sb1 0.00011 -0.00247 -0.00027
Sb2 -0.06542 -0.06054 0.02087
Sb3 -0.00090 0.00387 -0.00313
Sb4 0.00010 0.00240 0.00268
Sb5 -0.00097 0.00207 0.00031

Br7 moved by 0.00506 0.00530 0.01309; energy -120502.978771
Br1 -0.00033 -0.00036 0.00025
Br2 -0.00758 -0.00492 0.00389
Br3 0.00099 -0.00183 0.00190
Br4 -0.00075 0.00053 0.00034
Br5 0.00040 -0.00011 0.00031
Br6 0.00044 0.00015 -0.00019
Br7 -0.01368 -0.01673 -0.01152
Br8 -0.00004 0.00017 0.00058
Br9 0.00019 -0.00100 0.00077
Br10 0.00011 -0.00010 0.00030
Br11 -0.00001 0.00005 -0.00057
Br12 -0.00053 -0.00075 -0.00011
Br13 -0.00004 0.00007 -0.00014
Br14 -0.00069 0.00021 -0.00057
Br15 0.00204 -0.00105 0.00000
Br16 0.00001 -0.00025 -0.00004
Br17 -0.00009 -0.00021 -0.00120
Br18 -0.00388 -0.00160 -0.00062
Br19 -0.00003 -0.00053 0.00020
Br20 0.00010 0.00037 0.00027
Br21 0.00092 0.00121 -0.00021
Br22 0.00067 -0.00009 0.00026
Br23 0.00052 -0.00023 -0.00019
Br24 0.00011 -0.00024 0.00018
Br25 -0.00004 0.00101 -0.00011
Br26 -0.00043 -0.00023 -0.00045
Br27 0.00128 0.00154 0.00078
Br28 0.00144 0.00372 0.00194
Rb1 -0.00024 0.00029 0.00006
Rb2 0.00028 0.00103 0.00147
Rb3 0.00019 -0.00013 -0.00044
Sb1 -0.00183 0.00017 -0.00077
Sb2 0.02083 0.01938 0.00279
Sb3 -0.00104 0.00021 -0.00013
Sb4 0.00039 -0.00002 -0.00017
Sb5 0.00034 0.00027 0.00115

Br7 moved by -0.00506 -0.00530 -0.01309; energy -120502.978776
Br1 0.00018 0.00014 -0.00017
Br2 0.00781 0.00486 -0.00355
Br3 -0.00024 0.00105 -0.00108
Br4 -0.00039 -0.00007 -0.00019
Br5 0.00030 -0.00061 0.00062
Br6 0.00037 0.00014 -0.00029
Br7 0.01378 0.01646 0.01140
Br8 -0.00009 0.00042 0.00054
Br9 -0.00032 -0.00091 0.00000
Br10 -0.00009 -0.00049 0.00012
Br11 0.00001 0.00017 -0.00035
Br12 -0.00049 -0.00106 -0.00006
Br13 0.00004 -0.00006 0.00000
Br14 -0.00043 0.00019 -0.00016
Br15 -0.00208 0.00030 0.00000
Br16 0.00023 0.00066 -0.00107
Br17 0.00008 -0.00028 -0.00075
Br18 0.00398 0.00096 0.00095
Br19 0.00015 -0.00044 -0.00003
Br20 0.00035 0.00022 0.00042
Br21 -0.00044 -0.00085 0.00027
Br22 0.00051 0.00022 -0.00010
Br23 0.00040 -0.00025 -0.00015
Br24 0.00007 -0.00029 0.00019
Br25 0.00003 0.00080 -0.00071
Br26 -0.00260 -0.00093 -0.00107
Br27 -0.00162 -0.00063 -0.00123
Br28 0.00032 -0.00329 -0.00094
Rb1 -0.00020 0.00028 -0.00009
Rb2 0.00083 -0.00068 -0.00076
Rb3 0.00004 -0.00028 -0.00009
Sb1 0.00070 0.00024 0.00070
Sb2 -0.02140 -0.01905 -0.00255
Sb3 -0.00009 0.00121 -0.00036
Sb4 0.00009 0.00126 -0.00011
Sb5 0.00023 0.00057 0.00062

Br8 moved by 0.01500 0.00001 -0.00003; energy -120502.978378
Br1 0.00177 0.00143 0.00293
Br2 -0.00043 0.00074 0.00157
Br3 0.00018 -0.00033 0.00041
Br4 -0.00045 0.00032 0.00002
Br5 0.00045 -0.00039 0.00059
Br6 0.00054 0.00017 -0.00008
Br7 -0.00030 -0.00048 0.00013
Br8 -0.07279 -0.03145 -0.03153
Br9 0.00277 0.00445 0.00164
Br10 -0.00047 -0.00072 0.00147
Br11 0.00039 0.00006 -0.00045
Br12 0.00014 -0.00150 0.00121
Br13 0.00191 0.00054 0.00089
Br14 -0.00044 0.00001 -0.00019
Br15 -0.00006 -0.00014 -0.00008
Br16 -0.00040 -0.00220 -0.00279
Br17 -0.00037 0.00023 -0.00156
Br18 -0.00034 0.00012 0.00002
Br19 -0.00024 -0.00040 -0.00023
Br20 0.00103 0.00113 0.00007
Br21 0.00029 0.00024 0.00003
Br22 0.00053 0.00001 -0.00001
Br23 0.00071 -0.00028 -0.00020
Br24 0.00020 -0.00035 0.00022
Br25 0.01261 0.00395 0.00260
Br26 0.00001 -0.00008 -0.00221
Br27 0.00286 0.00307 0.00251
Br28 -0.00089 0.00017 0.00101
Rb1 -0.00013 0.00017 -0.00023
Rb2 0.00268 0.00093 -0.00116
Rb3 0.00106 -0.00225 -0.00072
Sb1 0.04650 0.02299 0.02555
Sb2 0.00054 -0.00080 -0.00140
Sb3 -0.00073 0.00054 -0.00032
Sb4 -0.00076 -0.00008 -0.00036
Sb5 0.00164 0.00017 0.00071

Br8 moved by -0.01500 -0.00001 0.00003; energy -120502.978368
Br1 -0.00192 -0.00162 -0.00294
Br2 0.00061 -0.00087 -0.00125
Br3 0.00058 -0.00041 0.00042
Br4 -0.00068 0.00014 0.00013
Br5 0.00025 -0.00032 0.00035
Br6 0.00026 0.00012 -0.00040
Br7 0.00023 -0.00006 -0.00031
Br8 0.07501 0.03391 0.03457
Br9 -0.00291 -0.00648 -0.00084
Br10 0.00050 0.00014 -0.00106
Br11 -0.00040 0.00016 -0.00046
Br12 -0.00117 -0.00031 -0.00139
Br13 -0.00187 -0.00053 -0.00095
Br14 -0.00068 0.00039 -0.00053
Br15 0.00005 -0.00063 0.00007
Br16 0.00068 0.00264 0.00173
Br17 0.00036 -0.00072 -0.00039
Br18 0.00041 -0.00071 0.00027
Br19 0.00035 -0.00054 0.00038
Br20 -0.00056 -0.00054 0.00063
Br21 0.00022 0.00013 0.00004
Br22 0.00065 0.00012 0.00017
Br23 0.00021 -0.00019 -0.00013
Br24 -0.00002 -0.00019 0.00015
Br25 -0.01323 -0.00215 -0.00343
Br26 -0.00306 -0.00110 0.00069
Br27 -0.00323 -0.00217 -0.00300
Br28 0.00262 0.00011 -0.00008
Rb1 -0.00032 0.00040 0.00021
Rb2 -0.00163 -0.00048 0.00205
Rb3 -0.00069 0.00173 0.00017
Sb1 -0.04955 -0.02423 -0.02759
Sb2 -0.00083 0.00140 0.00177
Sb3 -0.00040 0.00088 -0.00017
Sb4 0.00123 0.00132 0.00006
Sb5 -0.00106 0.00066 0.00106

Br8 moved by 0.00432 0.01437 -0.00002; energy -120502.978389
Br1 -0.00136 0.00022 -0.00350
Br2 -0.00044 0.00197 0.00303
Br3 0.00018 -0.00015 0.00045
Br4 -0.00055 0.00021 0.00024
Br5 0.00038 -0.00033 0.00035
Br6 0.00036 0.00033 -0.00005
Br7 -0.00033 -0.00061 0.00003
Br8 -0.05160 -0.05940 -0.03300
Br9 0.00809 0.00913 0.00117
Br10 -0.00010 -0.00041 0.00050
Br11 0.00008 0.00093 -0.00110
Br12 -0.00061 -0.00019 -0.00086
Br13 0.00178 -0.00073 0.00207
Br14 -0.00040 0.00036 0.00009
Br15 -0.00007 -0.00010 -0.00032
Br16 0.00225 0.00377 0.00470
Br17 -0.00063 0.00027 -0.00191
Br18 -0.00021 -0.00002 0.00002
Br19 -0.00023 -0.00041 -0.00009
Br20 0.00184 0.00298 -0.00029
Br21 0.00053 0.00022 0.00059
Br22 0.00055 0.00013 0.00008
Br23 0.00069 -0.00059 -0.00010
Br24 0.00008 -0.00007 0.00028
Br25 0.00136 0.00058 0.00061
Br26 -0.00169 -0.00033 -0.00177
Br27 0.00300 0.00207 0.00210
Br28 0.00050 0.00016 0.00071
Rb1 -0.00037 -0.00036 -0.00035
Rb2 0.00207 0.00115 -0.00127
Rb3 -0.00279 0.00309 0.00063
Sb1 0.03660 0.03430 0.02733
Sb2 0.00075 0.00021 -0.00034
Sb3 -0.00079 -0.00088 -0.00024
Sb4 -0.00021 0.00219 -0.00135
Sb5 0.00130 0.00032 0.00158

Br8 moved by -0.00432 -0.01437 0.00002; energy -120502.978373
Br1 0.00124 -0.00043 0.00360
Br2 0.00058 -0.00202 -0.00260
Br3 0.00059 -0.00060 0.00037
Br4 -0.00058 0.00024 -0.00010
Br5 0.00031 -0.00038 0.00058
Br6 0.00046 -0.00004 -0.00043
Br7 0.00025 0.00007 -0.00021
Br8 0.05349 0.06115 0.03575
Br9 -0.00853 -0.01151 -0.00033
Br10 0.00011 -0.00017 -0.00006
Br11 -0.00008 -0.00069 0.00017
Br12 -0.00043 -0.00164 0.00069
Br13 -0.00178 0.00071 -0.00218
Br14 -0.00072 0.00006 -0.00082
Br15 0.00007 -0.00066 0.00031
Br16 -0.00198 -0.00346 -0.00598
Br17 0.00063 -0.00076 -0.00003
Br18 0.00027 -0.00056 0.00027
Br19 0.00036 -0.00054 0.00025
Br20 -0.00132 -0.00226 0.00095
Br21 -0.00002 0.00015 -0.00052
Br22 0.00063 0.00000 0.00008
Br23 0.00023 0.00011 -0.00024
Br24 0.00009 -0.00046 0.00009
Br25 -0.00137 0.00127 -0.00140
Br26 -0.00134 -0.00085 0.00025
Br27 -0.00339 -0.00115 -0.00259
Br28 0.00122 0.00013 0.00022
Rb1 -0.00008 0.00094 0.00033
Rb2 -0.00100 -0.00067 0.00210
Rb3 0.00309 -0.00352 -0.00117
Sb1 -0.03967 -0.03470 -0.02908
Sb2 -0.00100 0.00038 0.00069
Sb3 -0.00034 0.00229 -0.00023
Sb4 0.00072 -0.00091 0.00107
Sb5 -0.00073 0.00049 0.00017

Br8 moved by 0.00506 0.00530 0.01309; energy -120502.978191
Br1 0.00505 0.00107 0.00479
Br2 -0.00054 0.00339 0.00436
Br3 -0.00008 0.00013 0.00017
Br4 -0.00045 0.00033 0.00026
Br5 0.00058 -0.00037 0.00080
Br6 0.00026 0.00048 -0.00032
Br7 -0.00033 -0.00052 0.00010
Br8 -0.06357 -0.05099 -0.06715
Br9 0.00268 0.00122 0.00023
Br10 -0.00072 -0.00095 0.00217
Br11 0.00018 0.00041 -0.00100
Br12 0.00050 -0.00236 0.00177
Br13 0.00222 0.00010 0.00189
Br14 -0.00040 0.00034 -0.00033
Br15 -0.00013 -0.00033 0.00002
Br16 0.00343 0.00695 0.00571
Br17 -0.00020 0.00022 -0.00128
Br18 -0.00026 0.00005 0.00007
Br19 -0.00046 0.00003 -0.00043
Br20 0.00156 0.00066 0.00066
Br21 0.00050 0.00039 0.00067
Br22 0.00047 0.00012 -0.00010
Br23 0.00070 -0.00032 -0.00004
Br24 0.00003 -0.00006 0.00008
Br25 0.00106 0.00188 -0.00018
Br26 0.00000 -0.00109 0.00158
Br27 0.00431 0.00331 0.00240
Br28 -0.00097 0.00031 0.00086
Rb1 -0.00053 -0.00044 0.00001
Rb2 0.00123 0.00057 -0.00022
Rb3 -0.00161 0.00193 0.00061
Sb1 0.04473 0.03388 0.04420
Sb2 0.00088 -0.00049 -0.00140
Sb3 -0.00052 -0.00061 0.00074
Sb4 -0.00132 0.00045 -0.00169
Sb5 0.00173 0.00031 0.00002

Br8 moved by -0.00506 -0.00530 -0.01309; energy -120502.978151
Br1 -0.00537 -0.00119 -0.00498
Br2 0.00068 -0.00337 -0.00389
Br3 0.00085 -0.00088 0.00065
Br4 -0.00068 0.00013 -0.00013
Br5 0.00012 -0.00035 0.00013
Br6 0.00055 -0.00020 -0.00016
Br7 0.00025 -0.00003 -0.00028
Br8 0.06731 0.05410 0.07100
Br9 -0.00282 -0.00318 0.00062
Br10 0.00075 0.00038 -0.00177
Br11 -0.00017 -0.00019 0.00008
Br12 -0.00151 0.00053 -0.00194
Br13 -0.00214 -0.00008 -0.00196
Br14 -0.00072 0.00007 -0.00039
Br15 0.00012 -0.00044 -0.00002
Br16 -0.00316 -0.00686 -0.00712
Br17 0.00019 -0.00071 -0.00067
Br18 0.00031 -0.00063 0.00022
Br19 0.00059 -0.00097 0.00059
Br20 -0.00111 -0.00010 0.00003
Br21 0.00000 -0.00002 -0.00061
Br22 0.00071 0.00001 0.00026
Br23 0.00021 -0.00015 -0.00029
Br24 0.00014 -0.00047 0.00029
Br25 -0.00113 -0.00003 -0.00058
Br26 -0.00305 -0.00007 -0.00316
Br27 -0.00471 -0.00240 -0.00288
Br28 0.00274 -0.00001 0.00008
Rb1 0.00009 0.00102 -0.00004
Rb2 -0.00016 -0.00010 0.00107
Rb3 0.00186 -0.00235 -0.00113
Sb1 -0.04964 -0.03587 -0.04677
Sb2 -0.00112 0.00110 0.00177
Sb3 -0.00062 0.00203 -0.00124
Sb4 0.00179 0.00078 0.00142
Sb5 -0.00116 0.00053 0.00177

Br9 moved by 0.01500 0.00001 -0.00003; energy -120502.978672
Br1 -0.00084 0.00000 -0.00004
Br2 0.00006 0.00012 0.00029
Br3 0.00046 -0.00056 0.00057
Br4 -0.00091 0.00060 0.00035
Br5 0.00075 -0.00057 0.00083
Br6 0.00027 0.00023 0.00012
Br7 0.00024 -0.00014 0.00004
Br8 0.00278 0.00818 -0.00054
Br9 -0.03390 -0.00357 0.00046
Br10 0.00006 -0.00027 0.00017
Br11 0.00062 0.00040 -0.00051
Br12 0.00345 0.00105 0.00284
Br13 -0.00001 0.00007 -0.00022
Br14 0.00379 0.00312 0.00229
Br15 0.00011 -0.00032 0.00006
Br16 0.00300 0.00227 -0.00889
Br17 0.00057 0.00036 -0.00111
Br18 0.00007 -0.00030 0.00017
Br19 0.00003 -0.00039 0.00010
Br20 0.00043 0.00022 0.00021
Br21 0.00000 0.00001 -0.00017
Br22 0.00049 -0.00003 -0.00009
Br23 0.00309 -0.00141 -0.00213
Br24 0.00318 -0.00229 -0.00134
Br25 0.00256 -0.00729 0.00095
Br26 -0.00142 -0.00073 -0.00063
Br27 0.00204 -0.00156 0.00707
Br28 0.00073 0.00021 0.00045
Rb1 0.00011 0.00030 -0.00013
Rb2 0.00089 0.00021 0.00048
Rb3 -0.00183 -0.00020 -0.00028
Sb1 0.01073 0.00101 -0.00103
Sb2 -0.00023 0.00014 -0.00031
Sb3 -0.00135 0.00095 -0.00084
Sb4 -0.00011 0.00025 -0.00022
Sb5 0.00009 -0.00006 0.00103

Br9 moved by -0.01500 -0.00001 0.00003; energy -120502.978674
Br1 0.00069 -0.00027 0.00016
Br2 0.00008 -0.00020 0.00007
Br3 0.00030 -0.00017 0.00024
Br4 -0.00022 -0.00013 -0.00021
Br5 -0.00004 -0.00016 0.00013
Br6 0.00055 0.00006 -0.00060
Br7 -0.00032 -0.00041 -0.00022
Br8 -0.00288 -0.00747 0.00168
Br9 0.03379 0.00194 0.00011
Br10 -0.00004 -0.00031 0.00026
Br11 -0.00061 -0.00020 -0.00040
Br12 -0.00438 -0.00283 -0.00292
Br13 0.00001 -0.00005 0.00008
Br14 -0.00501 -0.00281 -0.00306
Br15 -0.00011 -0.00046 -0.00006
Br16 -0.00274 -0.00186 0.00767
Br17 -0.00054 -0.00090 -0.00078
Br18 -0.00001 -0.00029 0.00012
Br19 0.00010 -0.00058 0.00007
Br20 0.00002 0.00036 0.00048
Br21 0.00050 0.00037 0.00023
Br22 0.00069 0.00016 0.00025
Br23 -0.00222 0.00094 0.00186
Br24 -0.00296 0.00170 0.00169
Br25 -0.00260 0.00922 -0.00176
Br26 -0.00161 -0.00045 -0.00089
Br27 -0.00246 0.00245 -0.00766
Br28 0.00100 0.00007 0.00048
Rb1 -0.00056 0.00027 0.00012
Rb2 0.00020 0.00025 0.00033
Rb3 0.00206 -0.00022 -0.00024
Sb1 -0.01187 -0.00077 0.00112
Sb2 -0.00003 0.00047 0.00066
Sb3 0.00021 0.00043 0.00036
Sb4 0.00057 0.00096 -0.00004
Sb5 0.00043 0.00088 0.00070

Br9 moved by 0.00432 0.01437 -0.00002; energy -120502.978328
Br1 -0.00014 0.00315 -0.00357
Br2 -0.00013 0.00008 0.00026
Br3 0.00045 -0.00131 0.00131
Br4 -0.00058 -0.00008 0.00003
Br5 0.00048 -0.00018 -0.00004
Br6 -0.00019 0.00053 0.00006
Br7 -0.00001 -0.00036 -0.00003
Br8 0.00613 0.01153 -0.00292
Br9 -0.01224 -0.07911 0.04103
Br10 -0.00001 -0.00013 0.00038
Br11 0.00018 0.00229 -0.00135
Br12 0.00114 -0.00123 0.00120
Br13 -0.00031 -0.00088 0.00052
Br14 0.00378 0.00310 0.00355
Br15 0.00013 -0.00011 -0.00001
Br16 0.00011 0.00047 -0.00350
Br17 0.00087 0.00373 -0.00275
Br18 -0.00021 -0.00012 0.00002
Br19 -0.00087 -0.00015 -0.00031
Br20 0.00106 0.00037 0.00114
Br21 0.00014 -0.00017 -0.00001
Br22 0.00047 0.00008 0.00038
Br23 0.00110 -0.00201 -0.00056
Br24 -0.00094 0.00033 0.00186
Br25 -0.00423 0.00773 -0.00331
Br26 -0.00204 -0.00056 -0.00073
Br27 0.00133 -0.00018 0.00131
Br28 0.00112 0.00015 0.00047
Rb1 -0.00018 0.00037 -0.00020
Rb2 0.00061 0.00226 0.00085
Rb3 -0.00041 0.00103 -0.00062
Sb1 0.00334 0.04730 -0.03201
Sb2 0.00021 -0.00004 0.00011
Sb3 -0.00043 -0.00062 -0.00423
Sb4 0.00049 0.00341 0.00077
Sb5 -0.00022 -0.00070 0.00093

Br9 moved by -0.00432 -0.01437 0.00002; energy -120502.978367
Br1 -0.00002 -0.00340 0.00366
Br2 0.00027 -0.00016 0.00011
Br3 0.00031 0.00058 -0.00050
Br4 -0.00055 0.00053 0.00010
Br5 0.00022 -0.00054 0.00094
Br6 0.00102 -0.00025 -0.00055
Br7 -0.00006 -0.00018 -0.00016
Br8 -0.00594 -0.01047 0.00400
Br9 0.01225 0.07479 -0.03783
Br10 0.00004 -0.00046 0.00004
Br11 -0.00018 -0.00211 0.00046
Br12 -0.00222 -0.00067 -0.00140
Br13 0.00030 0.00088 -0.00065
Br14 -0.00502 -0.00276 -0.00436
Br15 -0.00014 -0.00065 -0.00001
Br16 0.00015 -0.00012 0.00238
Br17 -0.00092 -0.00440 0.00088
Br18 0.00027 -0.00047 0.00026
Br19 0.00100 -0.00082 0.00048
Br20 -0.00060 0.00021 -0.00045
Br21 0.00037 0.00053 0.00008
Br22 0.00071 0.00005 -0.00022
Br23 -0.00016 0.00152 0.00019
Br24 0.00108 -0.00084 -0.00149
Br25 0.00401 -0.00572 0.00248
Br26 -0.00099 -0.00062 -0.00079
Br27 -0.00174 0.00102 -0.00177
Br28 0.00061 0.00013 0.00045
Rb1 -0.00026 0.00017 0.00012
Rb2 0.00048 -0.00170 0.00002
Rb3 0.00064 -0.00143 0.00008
Sb1 -0.00458 -0.04477 0.02954
Sb2 -0.00048 0.00063 0.00025
Sb3 -0.00071 0.00201 0.00378
Sb4 0.00001 -0.00210 -0.00101
Sb5 0.00082 0.00154 0.00087

Br9 moved by 0.00506 0.00530 0.01309; energy -120502.978609
Br1 -0.00040 -0.00211 0.00101
Br2 0.00006 0.00022 0.00057
Br3 0.00038 0.00026 0.00001
Br4 -0.00099 0.00082 0.00065
Br5 0.00051 -0.00088 0.00222
Br6 0.00017 0.00034 -0.00035
Br7 -0.00022 -0.00052 0.00055
Br8 0.00391 0.00653 -0.00174
Br9 -0.01245 0.00569 -0.04612
Br10 -0.00002 -0.00021 0.00018
Br11 0.00019 0.00050 -0.00059
Br12 0.00375 0.00179 0.00339
Br13 0.00004 0.00038 -0.00029
Br14 0.00312 0.00296 0.00111
Br15 0.00004 -0.00094 0.00026
Br16 -0.00450 -0.00310 0.00519
Br17 0.00070 -0.00119 0.00056
Br18 0.00034 -0.00053 0.00040
Br19 -0.00012 -0.00030 -0.00017
Br20 0.00058 0.00027 0.00047
Br21 0.00026 0.00039 0.00027
Br22 0.00056 0.00022 -0.00010
Br23 -0.00009 0.00073 0.00061
Br24 0.00012 0.00002 -0.00030
Br25 -0.00211 0.00181 -0.00225
Br26 -0.00123 -0.00078 -0.00070
Br27 0.00513 -0.00424 0.01016
Br28 0.00068 0.00020 0.00052
Rb1 -0.00023 0.00055 0.00168
Rb2 0.00059 0.00029 0.00045
Rb3 -0.00044 -0.00005 0.00076
Sb1 0.00285 -0.00887 0.02432
Sb2 0.00002 0.00095 -0.00127
Sb3 -0.00067 0.00031 0.00030
Sb4 -0.00021 -0.00219 -0.00205
Sb5 -0.00033 0.00067 0.00030

Br9 moved by -0.00506 -0.00530 -0.01309; energy -120502.978609
Br1 0.00024 0.00185 -0.00090
Br2 0.00009 -0.00031 -0.00020
Br3 0.00038 -0.00101 0.00082
Br4 -0.00014 -0.00035 -0.00050
Br5 0.00019 0.00014 -0.00124
Br6 0.00065 -0.00005 -0.00012
Br7 0.00014 -0.00002 -0.00073
Br8 -0.00401 -0.00592 0.00284
Br9 0.01222 -0.00798 0.04726
Br10 0.00004 -0.00037 0.00025
Br11 -0.00018 -0.00027 -0.00032
Br12 -0.00463 -0.00354 -0.00347
Br13 -0.00004 -0.00035 0.00014
Br14 -0.00430 -0.00260 -0.00179
Br15 -0.00004 0.00017 -0.00025
Br16 0.00483 0.00354 -0.00634
Br17 -0.00068 0.00064 -0.00245
Br18 -0.00028 -0.00007 -0.00011
Br19 0.00025 -0.00067 0.00033
Br20 -0.00012 0.00032 0.00021
Br21 0.00024 -0.00002 -0.00021
Br22 0.00061 -0.00009 0.00026
Br23 0.00102 -0.00120 -0.00095
Br24 0.00004 -0.00054 0.00068
Br25 0.00212 -0.00008 0.00145
Br26 -0.00180 -0.00040 -0.00082
Br27 -0.00573 0.00524 -0.01096
Br28 0.00105 0.00008 0.00041
Rb1 -0.00020 -0.00009 -0.00185
Rb2 0.00049 0.00025 0.00044
Rb3 0.00067 -0.00036 -0.00128
Sb1 -0.00386 0.00978 -0.02457
Sb2 -0.00028 -0.00035 0.00163
Sb3 -0.00050 0.00108 -0.00084
Sb4 0.00067 0.00337 0.00176
Sb5 0.00087 0.00015 0.00143

Br10 moved by 0.01500 0.00001 -0.00003; energy -120502.978528
Br1 0.00090 -0.00177 0.00229
Br2 0.00001 -0.00013 0.00043
Br3 0.00042 -0.00021 -0.00012
Br4 -0.00072 0.00024 0.00021
Br5 0.00113 0.00018 0.00050
Br6 0.00080 0.00098 0.00052
Br7 0.00007 -0.00023 -0.00004
Br8 -0.00055 0.00033 -0.00011
Br9 -0.00002 -0.00100 0.00035
Br10 -0.05331 0.03549 0.04540
Br11 0.00012 0.00012 -0.00069
Br12 0.00050 0.00010 -0.00025
Br13 0.00015 -0.00002 -0.00008
Br14 -0.00075 -0.00020 -0.00076
Br15 -0.00298 -0.00639 0.00335
Br16 -0.00032 0.00091 -0.00043
Br17 -0.00850 0.00162 0.00056
Br18 0.00215 -0.00186 0.00137
Br19 -0.00053 -0.00013 -0.00029
Br20 0.00121 -0.00026 0.00107
Br21 0.00042 0.00035 0.00004
Br22 0.00117 -0.00074 -0.00131
Br23 0.00136 -0.00071 -0.00008
Br24 0.00052 -0.00069 -0.00093
Br25 0.00021 0.00091 -0.00064
Br26 -0.00068 -0.00061 -0.00081
Br27 0.00011 0.00079 -0.00013
Br28 0.00051 -0.00002 0.00106
Rb1 -0.00015 0.00032 0.00013
Rb2 0.00064 0.00085 0.00015
Rb3 0.00004 -0.00040 -0.00015
Sb1 -0.00108 -0.00110 0.00094
Sb2 -0.00058 0.00000 -0.00156
Sb3 -0.00151 0.00232 0.00220
Sb4 -0.00091 0.00037 -0.00031
Sb5 0.06018 -0.02941 -0.05184

Br10 moved by -0.01500 -0.00001 0.00003; energy -120502.978532
Br1 -0.00111 0.00158 -0.00223
Br2 0.00014 0.00005 -0.00007
Br3 0.00034 -0.00053 0.00094
Br4 -0.00041 0.00021 -0.00008
Br5 -0.00038 -0.00088 0.00044
Br6 0.00001 -0.00069 -0.00103
Br7 -0.00016 -0.00032 -0.00014
Br8 0.00043 0.00026 0.00123
Br9 -0.00011 -0.00091 0.00042
Br10 0.05239 -0.03477 -0.04301
Br11 -0.00011 0.00011 -0.00022
Br12 -0.00152 -0.00191 0.00007
Br13 -0.00016 0.00004 -0.00006
Br14 -0.00037 0.00060 0.00003
Br15 0.00295 0.00563 -0.00334
Br16 0.00056 -0.00050 -0.00067
Br17 0.00842 -0.00207 -0.00247
Br18 -0.00212 0.00127 -0.00109
Br19 0.00064 -0.00082 0.00045
Br20 -0.00073 0.00083 -0.00036
Br21 0.00008 0.00002 0.00002
Br22 0.00000 0.00090 0.00152
Br23 -0.00047 0.00025 -0.00027
Br24 -0.00034 0.00017 0.00130
Br25 -0.00022 0.00089 -0.00018
Br26 -0.00233 -0.00058 -0.00070
Br27 -0.00051 0.00011 -0.00036
Br28 0.00122 0.00031 -0.00014
Rb1 -0.00029 0.00025 -0.00015
Rb2 0.00045 -0.00037 0.00065
Rb3 0.00019 0.00000 -0.00038
Sb1 -0.00003 0.00151 -0.00100
Sb2 0.00033 0.00063 0.00194
Sb3 0.00032 -0.00090 -0.00268
Sb4 0.00140 0.00086 0.00002
Sb5 -0.05849 0.02881 0.05159

Br10 moved by 0.00432 0.01437 -0.00002; energy -120502.978721
Br1 -0.00077 0.00453 -0.00365
Br2 0.00016 0.00021 0.00049
Br3 0.00037 -0.00020 0.00035
Br4 -0.00056 0.00034 0.00008
Br5 0.00103 0.00031 0.00038
Br6 0.00154 0.00115 0.00269
Br7 0.00043 0.00016 -0.00020
Br8 -0.00062 0.00031 -0.00020
Br9 -0.00004 -0.00080 0.00039
Br10 0.01816 -0.03393 -0.02439
Br11 -0.00005 0.00002 -0.00025
Br12 0.00074 -0.00060 -0.00078
Br13 0.00012 0.00050 -0.00032
Br14 -0.00058 0.00049 -0.00014
Br15 -0.00476 0.00476 0.00388
Br16 -0.00004 0.00046 -0.00042
Br17 -0.00025 0.00019 0.00561
Br18 0.00009 -0.00041 0.00021
Br19 0.00066 -0.00080 0.00043
Br20 -0.00066 0.00093 -0.00028
Br21 0.00045 0.00038 0.00007
Br22 0.00074 0.00068 0.00065
Br23 0.00011 0.00022 -0.00016
Br24 0.00012 -0.00003 0.00038
Br25 0.00050 0.00088 -0.00096
Br26 -0.00158 -0.00058 -0.00073
Br27 -0.00001 0.00057 -0.00012
Br28 0.00091 0.00028 0.00034
Rb1 -0.00026 0.00008 -0.00022
Rb2 0.00065 -0.00070 0.00085
Rb3 0.00011 -0.00032 -0.00002
Sb1 -0.00093 -0.00060 -0.00020
Sb2 -0.00134 0.00018 0.00006
Sb3 -0.00038 -0.00011 -0.00088
Sb4 -0.00034 -0.00133 -0.00015
Sb5 -0.01376 0.02282 0.01723

Br10 moved by -0.00432 -0.01437 0.00002; energy -120502.978730
Br1 0.00064 -0.00481 0.00382
Br2 -0.00002 -0.00028 -0.00013
Br3 0.00039 -0.00055 0.00048
Br4 -0.00057 0.00012 0.00006
Br5 -0.00031 -0.00102 0.00056
Br6 -0.00070 -0.00085 -0.00311
Br7 -0.00051 -0.00070 0.00002
Br8 0.00050 0.00028 0.00133
Br9 -0.00010 -0.00109 0.00037
Br10 -0.01848 0.03329 0.02481
Br11 0.00005 0.00021 -0.00066
Br12 -0.00173 -0.00120 0.00059
Br13 -0.00012 -0.00049 0.00018
Br14 -0.00055 -0.00008 -0.00058
Br15 0.00488 -0.00564 -0.00398
Br16 0.00028 -0.00005 -0.00068
Br17 0.00031 -0.00065 -0.00755
Br18 -0.00005 -0.00015 0.00007
Br19 -0.00053 -0.00018 -0.00025
Br20 0.00109 -0.00033 0.00095
Br21 0.00005 -0.00001 -0.00001
Br22 0.00044 -0.00052 -0.00046
Br23 0.00079 -0.00069 -0.00017
Br24 0.00005 -0.00049 0.00000
Br25 -0.00053 0.00092 0.00014
Br26 -0.00145 -0.00060 -0.00079
Br27 -0.00039 0.00033 -0.00038
Br28 0.00082 0.00001 0.00059
Rb1 -0.00019 0.00049 0.00019
Rb2 0.00044 0.00115 -0.00004
Rb3 0.00013 -0.00008 -0.00051
Sb1 -0.00018 0.00103 0.00015
Sb2 0.00105 0.00035 0.00032
Sb3 -0.00077 0.00149 0.00036
Sb4 0.00080 0.00255 -0.00014
Sb5 0.01446 -0.02177 -0.01555

Br10 moved by 0.00506 0.00530 0.01309; energy -120502.978466
Br1 -0.00029 -0.00314 0.00135
Br2 0.00017 0.00034 0.00042
Br3 0.00034 -0.00093 0.00092
Br4 -0.00056 0.00024 0.00003
Br5 0.00072 0.00010 0.00029
Br6 0.00247 0.00240 0.00477
Br7 0.00058 0.00031 -0.00036
Br8 0.00074 0.00023 0.00171
Br9 -0.00009 -0.00074 0.00030
Br10 0.03220 -0.03821 -0.06742
Br11 -0.00012 0.00006 -0.00034
Br12 -0.00096 -0.00159 -0.00026
Br13 -0.00007 -0.00015 0.00016
Br14 -0.00052 0.00076 0.00005
Br15 -0.00010 0.00532 -0.00127
Br16 0.00065 -0.00082 -0.00064
Br17 0.00013 0.00492 0.01528
Br18 -0.00144 0.00078 -0.00057
Br19 0.00093 -0.00094 0.00064
Br20 -0.00097 0.00132 -0.00036
Br21 0.00023 0.00030 0.00004
Br22 0.00028 0.00061 0.00115
Br23 0.00045 -0.00017 -0.00019
Br24 -0.00015 0.00021 0.00087
Br25 -0.00065 0.00081 0.00054
Br26 -0.00117 -0.00054 -0.00058
Br27 -0.00076 -0.00032 -0.00047
Br28 0.00096 0.00017 0.00012
Rb1 -0.00029 0.00048 -0.00048
Rb2 0.00050 -0.00020 0.00046
Rb3 0.00015 0.00011 -0.00040
Sb1 -0.00034 0.00246 -0.00137
Sb2 -0.00102 -0.00067 0.00151
Sb3 0.00051 -0.00004 -0.00174
Sb4 0.00070 0.00013 0.00090
Sb5 -0.03319 0.02640 0.04494

Br10 moved by -0.00506 -0.00530 -0.01309; energy -120502.978459
Br1 0.00012 0.00294 -0.00130
Br2 -0.00002 -0.00041 -0.00004
Br3 0.00042 0.00017 -0.00009
Br4 -0.00057 0.00022 0.00011
Br5 0.00000 -0.00082 0.00063
Br6 -0.00155 -0.00201 -0.00505
Br7 -0.00064 -0.00084 0.00017
Br8 -0.00084 0.00036 -0.00057
Br9 -0.00005 -0.00116 0.00047
Br10 -0.03388 0.03863 0.06909
Br11 0.00012 0.00016 -0.00058
Br12 -0.00007 -0.00023 0.00009
Br13 0.00007 0.00016 -0.00030
Br14 -0.00060 -0.00034 -0.00077
Br15 0.00013 -0.00606 0.00125
Br16 -0.00039 0.00120 -0.00047
Br17 -0.00007 -0.00561 -0.01774
Br18 0.00148 -0.00135 0.00084
Br19 -0.00079 -0.00004 -0.00046
Br20 0.00140 -0.00072 0.00103
Br21 0.00027 0.00007 0.00002
Br22 0.00088 -0.00046 -0.00095
Br23 0.00047 -0.00031 -0.00016
Br24 0.00032 -0.00073 -0.00049
Br25 0.00061 0.00100 -0.00133
Br26 -0.00185 -0.00064 -0.00095
Br27 0.00034 0.00119 -0.00004
Br28 0.00078 0.00011 0.00080
Rb1 -0.00016 0.00010 0.00046
Rb2 0.00060 0.00068 0.00033
Rb3 0.00008 -0.00051 -0.00013
Sb1 -0.00078 -0.00204 0.00129
Sb2 0.00073 0.00120 -0.00114
Sb3 -0.00164 0.00145 0.00124
Sb4 -0.00024 0.00114 -0.00116
Sb5 0.03532 -0.02650 -0.04414

Br11 moved by 0.01500 0.00001 -0.00003; energy -120502.978694
Br1 0.00024 -0.00016 0.00001
Br2 0.00183 -0.00242 0.00014
Br3 -0.00024 -0.00095 0.00082
Br4 -0.00046 0.00025 -0.00015
Br5 0.00075 -0.00012 0.00008
Br6 0.00446 0.00206 -0.00715
Br7 0.00028 -0.00003 -0.00033
Br8 0.00034 0.00026 0.00062
Br9 0.00054 -0.00095 0.00036
Br10 0.00013 -0.00038 0.00006
Br11 -0.03118 0.00804 -0.00664
Br12 -0.00056 -0.00086 -0.00011
Br13 -0.00005 -0.00018 0.00014
Br14 0.00083 0.00818 -0.00180
Br15 -0.00013 -0.00047 0.00001
Br16 0.00027 0.00013 -0.00051
Br17 -0.00026 -0.00029 -0.00113
Br18 0.00039 -0.00061 0.00055
Br19 0.00614 -0.00073 0.00167
Br20 0.00392 0.00190 -0.00255
Br21 0.00029 0.00020 0.00013
Br22 0.00248 -0.00214 0.00599
Br23 0.00025 -0.00003 -0.00012
Br24 0.00246 -0.00710 0.00207
Br25 0.00062 0.00130 -0.00084
Br26 -0.00173 -0.00054 -0.00077
Br27 -0.00004 0.00044 -0.00041
Br28 0.00107 -0.00007 0.00025
Rb1 -0.00114 0.00014 0.00000
Rb2 0.00030 0.00016 0.00025
Rb3 0.00064 -0.00024 -0.00029
Sb1 -0.00176 0.00057 0.00027
Sb2 -0.00122 0.00176 0.00192
Sb3 0.01010 -0.00779 0.00631
Sb4 0.00045 0.00018 -0.00008
Sb5 -0.00002 0.00050 0.00119

Br11 moved by -0.01500 -0.00001 0.00003; energy -120502.978693
Br1 -0.00039 -0.00007 0.00007
Br2 -0.00164 0.00230 0.00022
Br3 0.00100 0.00017 0.00004
Br4 -0.00067 0.00021 0.00029
Br5 -0.00006 -0.00060 0.00086
Br6 -0.00363 -0.00176 0.00655
Br7 -0.00036 -0.00050 0.00014
Br8 -0.00046 0.00032 0.00050
Br9 -0.00068 -0.00096 0.00040
Br10 -0.00010 -0.00021 0.00036
Br11 0.03119 -0.00758 0.00568
Br12 -0.00047 -0.00096 -0.00006
Br13 0.00004 0.00021 -0.00029
Br14 -0.00194 -0.00770 0.00109
Br15 0.00012 -0.00030 -0.00002
Br16 -0.00004 0.00028 -0.00059
Br17 0.00025 -0.00020 -0.00082
Br18 -0.00032 0.00001 -0.00027
Br19 -0.00626 -0.00029 -0.00153
Br20 -0.00335 -0.00134 0.00319
Br21 0.00022 0.00018 -0.00006
Br22 -0.00133 0.00226 -0.00593
Br23 0.00067 -0.00045 -0.00022
Br24 -0.00234 0.00670 -0.00170
Br25 -0.00064 0.00049 0.00002
Br26 -0.00131 -0.00063 -0.00075
Br27 -0.00035 0.00046 -0.00009
Br28 0.00066 0.00035 0.00067
Rb1 0.00069 0.00043 -0.00003
Rb2 0.00079 0.00032 0.00054
Rb3 -0.00041 -0.00017 -0.00024
Sb1 0.00064 -0.00013 -0.00035
Sb2 0.00092 -0.00114 -0.00154
Sb3 -0.01106 0.00887 -0.00652
Sb4 0.00001 0.00106 -0.00021
Sb5 0.00060 0.00034 0.00058

Br11 moved by 0.00432 0.01437 -0.00002; energy -120502.978297
Br1 -0.00010 0.00033 0.00006
Br2 -0.00183 -0.00030 -0.00340
Br3 0.00010 0.00257 -0.00295
Br4 -0.00055 0.00035 -0.00008
Br5 0.00065 -0.00006 -0.00012
Br6 0.00238 0.00010 -0.00333
Br7 0.00033 -0.00001 -0.00041
Br8 0.00001 0.00111 0.00060
Br9 0.00040 0.00117 -0.00017
Br10 0.00005 -0.00041 0.00015
Br11 -0.00108 -0.08786 0.05911
Br12 -0.00029 -0.00056 0.00005
Br13 -0.00005 -0.00001 0.00000
Br14 0.00373 0.01351 -0.00495
Br15 -0.00004 -0.00098 0.00017
Br16 0.00012 0.00048 -0.00060
Br17 -0.00011 -0.00019 -0.00074
Br18 0.00035 -0.00034 0.00103
Br19 0.00117 -0.00210 0.00213
Br20 0.00126 0.00173 -0.00218
Br21 0.00025 0.00025 0.00002
Br22 0.00223 -0.00089 0.00168
Br23 0.00014 0.00017 -0.00010
Br24 -0.00366 0.00521 -0.00227
Br25 0.00069 0.00477 -0.00015
Br26 -0.00137 -0.00060 -0.00084
Br27 -0.00005 0.00089 -0.00028
Br28 0.00082 -0.00010 0.00025
Rb1 -0.00052 0.00044 0.00069
Rb2 0.00051 -0.00045 0.00045
Rb3 0.00035 -0.00125 -0.00022
Sb1 -0.00042 -0.00290 0.00053
Sb2 -0.00058 0.00170 0.00257
Sb3 -0.00496 0.06356 -0.04716
Sb4 0.00039 -0.00069 0.00006
Sb5 -0.00033 0.00138 0.00038

Br11 moved by -0.00432 -0.01437 0.00002; energy -120502.978308
Br1 -0.00005 -0.00057 0.00001
Br2 0.00199 0.00027 0.00380
Br3 0.00066 -0.00335 0.00380
Br4 -0.00058 0.00011 0.00022
Br5 0.00005 -0.00067 0.00107
Br6 -0.00157 0.00014 0.00280
Br7 -0.00040 -0.00053 0.00022
Br8 -0.00012 -0.00053 0.00052
Br9 -0.00052 -0.00306 0.00093
Br10 -0.00002 -0.00017 0.00027
Br11 0.00151 0.08508 -0.05704
Br12 -0.00073 -0.00126 -0.00022
Br13 0.00005 0.00003 -0.00014
Br14 -0.00457 -0.01254 0.00415
Br15 0.00004 0.00023 -0.00018
Br16 0.00012 -0.00007 -0.00050
Br17 0.00010 -0.00029 -0.00121
Br18 -0.00031 -0.00023 -0.00077
Br19 -0.00099 0.00116 -0.00198
Br20 -0.00085 -0.00116 0.00288
Br21 0.00026 0.00012 0.00004
Br22 -0.00103 0.00097 -0.00146
Br23 0.00077 -0.00064 -0.00023
Br24 0.00369 -0.00562 0.00263
Br25 -0.00075 -0.00310 -0.00067
Br26 -0.00167 -0.00058 -0.00068
Br27 -0.00035 0.00001 -0.00022
Br28 0.00092 0.00038 0.00067
Rb1 0.00006 0.00014 -0.00071
Rb2 0.00058 0.00093 0.00034
Rb3 -0.00012 0.00083 -0.00030
Sb1 -0.00069 0.00332 -0.00059
Sb2 0.00036 -0.00116 -0.00221
Sb3 0.00322 -0.05960 0.04371
Sb4 0.00007 0.00193 -0.00037
Sb5 0.00089 -0.00055 0.00140

Br11 moved by 0.00506 0.00530 0.01309; energy -120502.978646
Br1 0.00014 0.00007 -0.00002
Br2 0.00185 -0.00236 0.00083
Br3 0.00020 -0.00249 0.00144
Br4 -0.00056 0.00020 0.00019
Br5 0.00027 -0.00081 0.00150
Br6 -0.00318 -0.00312 0.00429
Br7 0.00006 -0.00012 -0.00033
Br8 0.00005 0.00001 0.00028
Br9 0.00019 -0.00098 0.00038
Br10 -0.00015 -0.00011 0.00025
Br11 -0.01324 0.02412 -0.04720
Br12 -0.00040 -0.00089 0.00014
Br13 -0.00003 -0.00004 0.00015
Br14 0.00226 0.00644 -0.00279
Br15 -0.00007 -0.00045 -0.00002
Br16 0.00008 0.00022 -0.00068
Br17 -0.00012 -0.00031 -0.00090
Br18 0.00118 0.00009 0.00317
Br19 0.00266 0.00058 -0.00069
Br20 0.00218 -0.00042 0.00118
Br21 0.00030 0.00008 0.00030
Br22 0.00481 -0.00474 0.00789
Br23 0.00024 -0.00018 0.00012
Br24 -0.00206 0.00121 -0.00103
Br25 0.00095 0.00113 -0.00144
Br26 -0.00174 -0.00057 -0.00081
Br27 -0.00001 0.00038 -0.00062
Br28 0.00101 0.00001 0.00047
Rb1 -0.00046 0.00095 0.00057
Rb2 0.00036 0.00031 -0.00008
Rb3 0.00034 -0.00036 -0.00028
Sb1 -0.00175 0.00081 0.00172
Sb2 -0.00109 0.00214 0.00146
Sb3 0.00501 -0.02192 0.03181
Sb4 0.00026 0.00111 -0.00146
Sb5 0.00049 0.00004 0.00022

Br11 moved by -0.00506 -0.00530 -0.01309; energy -120502.978657
Br1 -0.00029 -0.00030 0.00009
Br2 -0.00168 0.00224 -0.00046
Br3 0.00057 0.00172 -0.00059
Br4 -0.00057 0.00026 -0.00005
Br5 0.00043 0.00010 -0.00058
Br6 0.00412 0.00343 -0.00486
Br7 -0.00014 -0.00041 0.00014
Br8 -0.00019 0.00058 0.00084
Br9 -0.00033 -0.00092 0.00038
Br10 0.00018 -0.00048 0.00017
Br11 0.01325 -0.02474 0.04656
Br12 -0.00061 -0.00092 -0.00031
Br13 0.00002 0.00006 -0.00029
Br14 -0.00334 -0.00600 0.00206
Br15 0.00006 -0.00031 0.00002
Br16 0.00016 0.00019 -0.00042
Br17 0.00011 -0.00018 -0.00105
Br18 -0.00108 -0.00065 -0.00276
Br19 -0.00256 -0.00155 0.00090
Br20 -0.00175 0.00101 -0.00051
Br21 0.00021 0.00029 -0.00025
Br22 -0.00386 0.00497 -0.00803
Br23 0.00068 -0.00029 -0.00046
Br24 0.00222 -0.00174 0.00143
Br25 -0.00097 0.00070 0.00064
Br26 -0.00128 -0.00061 -0.00072
Br27 -0.00039 0.00052 0.00014
Br28 0.00072 0.00028 0.00046
Rb1 0.00002 -0.00038 -0.00060
Rb2 0.00073 0.00017 0.00089
Rb3 -0.00011 -0.00006 -0.00025
Sb1 0.00067 -0.00041 -0.00181
Sb2 0.00081 -0.00150 -0.00105
Sb3 -0.00608 0.02401 -0.03240
Sb4 0.00020 0.00011 0.00119
Sb5 0.00009 0.00079 0.00155

Br12 moved by 0.01500 0.00001 -0.00003; energy -120502.978405
Br1 0.00012 -0.00006 0.00025
Br2 0.00014 0.00001 0.00025
Br3 0.00008 -0.00028 0.00063
Br4 -0.00144 -0.00147 -0.00195
Br5 0.00197 0.00011 0.00472
Br6 -0.00018 0.00051 -0.00034
Br7 0.00004 -0.00025 -0.00015
Br8 0.00061 0.00001 0.00158
Br9 0.00379 -0.00037 0.00336
Br10 0.00102 0.00067 -0.00108
Br11 -0.00004 0.00036 -0.00042
Br12 -0.06955 -0.02422 -0.03168
Br13 0.00461 0.00515 0.00231
Br14 -0.00090 0.00030 -0.00022
Br15 0.00110 0.00233 -0.00101
Br16 0.00008 0.00030 -0.00055
Br17 0.00068 -0.00027 -0.00055
Br18 -0.00002 -0.00009 0.00012
Br19 -0.00050 0.00013 -0.00061
Br20 0.00091 0.00062 0.00036
Br21 0.00365 0.00255 0.00327
Br22 0.00048 0.00047 0.00041
Br23 0.01340 0.00152 0.00266
Br24 -0.00127 0.00030 0.00079
Br25 0.00029 0.00077 -0.00053
Br26 -0.00133 -0.00082 -0.00065
Br27 -0.00002 0.00051 -0.00010
Br28 0.00065 0.00012 0.00042
Rb1 -0.00028 -0.00007 -0.00017
Rb2 0.00162 -0.00179 -0.00012
Rb3 0.00277 0.00066 -0.00286
Sb1 -0.00138 -0.00020 -0.00010
Sb2 -0.00086 0.00013 0.00022
Sb3 0.00131 -0.00053 -0.00136
Sb4 0.04053 0.01764 0.02073
Sb5 -0.00210 -0.00476 0.00237

Br12 moved by -0.01500 -0.00001 0.00003; energy -120502.978430
Br1 -0.00027 -0.00017 -0.00017
Br2 0.00000 -0.00009 0.00012
Br3 0.00068 -0.00046 0.00020
Br4 0.00028 0.00190 0.00204
Br5 -0.00128 -0.00086 -0.00370
Br6 0.00099 -0.00022 -0.00014
Br7 -0.00012 -0.00029 -0.00003
Br8 -0.00071 0.00057 -0.00044
Br9 -0.00404 -0.00153 -0.00274
Br10 -0.00100 -0.00129 0.00153
Br11 0.00005 -0.00013 -0.00050
Br12 0.06647 0.02083 0.02989
Br13 -0.00458 -0.00497 -0.00247
Br14 -0.00022 0.00011 -0.00050
Br15 -0.00110 -0.00309 0.00100
Br16 0.00016 0.00011 -0.00056
Br17 -0.00069 -0.00024 -0.00139
Br18 0.00008 -0.00050 0.00017
Br19 0.00061 -0.00110 0.00077
Br20 -0.00045 -0.00004 0.00033
Br21 -0.00316 -0.00218 -0.00321
Br22 0.00069 -0.00033 -0.00025
Br23 -0.01193 -0.00201 -0.00297
Br24 0.00143 -0.00079 -0.00038
Br25 -0.00031 0.00104 -0.00029
Br26 -0.00171 -0.00036 -0.00087
Br27 -0.00039 0.00038 -0.00040
Br28 0.00109 0.00016 0.00051
Rb1 -0.00017 0.00064 0.00014
Rb2 -0.00068 0.00239 0.00095
Rb3 -0.00249 -0.00104 0.00223
Sb1 0.00024 0.00062 0.00003
Sb2 0.00060 0.00046 0.00014
Sb3 -0.00242 0.00193 0.00086
Sb4 -0.03829 -0.01512 -0.01925
Sb5 0.00263 0.00568 -0.00063

Br12 moved by 0.00432 0.01437 -0.00002; energy -120502.978470
Br1 0.00012 0.00005 -0.00004
Br2 0.00018 0.00034 0.00059
Br3 0.00011 -0.00055 0.00096
Br4 0.00129 0.00403 0.00658
Br5 -0.00126 -0.00048 -0.00282
Br6 -0.00045 0.00054 -0.00027
Br7 0.00015 0.00006 -0.00014
Br8 -0.00044 0.00112 -0.00087
Br9 0.00291 -0.00159 0.00377
Br10 0.00124 0.00000 -0.00126
Br11 0.00004 0.00052 -0.00058
Br12 -0.04239 -0.05012 -0.02544
Br13 0.01061 0.00953 0.00201
Br14 -0.00058 0.00040 -0.00008
Br15 0.00220 0.00516 -0.00210
Br16 -0.00001 0.00018 -0.00041
Br17 0.00112 -0.00078 0.00010
Br18 -0.00022 -0.00018 0.00006
Br19 -0.00079 0.00007 -0.00068
Br20 0.00117 0.00078 0.00036
Br21 0.00341 0.00146 0.00267
Br22 0.00047 0.00026 0.00040
Br23 0.00162 -0.00113 0.00058
Br24 -0.00080 0.00121 0.00186
Br25 0.00031 0.00050 -0.00047
Br26 -0.00164 -0.00074 -0.00067
Br27 0.00037 0.00053 0.00034
Br28 0.00084 0.00018 0.00042
Rb1 -0.00052 0.00019 -0.00055
Rb2 -0.00209 0.00289 0.00121
Rb3 0.00172 0.00071 -0.00185
Sb1 -0.00099 0.00200 -0.00041
Sb2 -0.00072 -0.00099 0.00006
Sb3 0.00092 -0.00020 -0.00155
Sb4 0.02564 0.02559 0.01722
Sb5 -0.00354 -0.00155 0.00101

Br12 moved by -0.00432 -0.01437 0.00002; energy -120502.978507
Br1 -0.00027 -0.00027 0.00012
Br2 -0.00004 -0.00043 -0.00023
Br3 0.00066 -0.00019 -0.00014
Br4 -0.00244 -0.00351 -0.00629
Br5 0.00192 -0.00022 0.00369
Br6 0.00126 -0.00025 -0.00021
Br7 -0.00023 -0.00061 -0.00005
Br8 0.00033 -0.00051 0.00200
Br9 -0.00307 -0.00025 -0.00306
Br10 -0.00126 -0.00058 0.00173
Br11 -0.00003 -0.00030 -0.00033
Br12 0.03983 0.04748 0.02402
Br13 -0.01029 -0.00909 -0.00221
Br14 -0.00054 0.00000 -0.00065
Br15 -0.00227 -0.00611 0.00216
Br16 0.00025 0.00024 -0.00069
Br17 -0.00116 0.00029 -0.00207
Br18 0.00028 -0.00041 0.00022
Br19 0.00091 -0.00104 0.00085
Br20 -0.00071 -0.00020 0.00033
Br21 -0.00292 -0.00111 -0.00262
Br22 0.00070 -0.00014 -0.00025
Br23 -0.00076 0.00063 -0.00094
Br24 0.00100 -0.00177 -0.00153
Br25 -0.00033 0.00132 -0.00033
Br26 -0.00139 -0.00043 -0.00086
Br27 -0.00078 0.00037 -0.00085
Br28 0.00090 0.00011 0.00051
Rb1 0.00007 0.00039 0.00053
Rb2 0.00312 -0.00239 -0.00039
Rb3 -0.00147 -0.00114 0.00129
Sb1 -0.00018 -0.00164 0.00031
Sb2 0.00048 0.00159 0.00030
Sb3 -0.00208 0.00162 0.00108
Sb4 -0.02367 -0.02379 -0.01619
Sb5 0.00419 0.00237 0.00076

Br12 moved by 0.00506 0.00530 0.01309; energy -120502.978233
Br1 0.00009 -0.00008 0.00033
Br2 0.00016 0.00015 0.00022
Br3 0.00000 -0.00034 0.00093
Br4 0.00210 0.00725 0.00775
Br5 0.00623 -0.00122 0.00832
Br6 -0.00013 0.00060 -0.00022
Br7 0.00009 0.00000 -0.00022
Br8 0.00109 -0.00051 0.00210
Br9 0.00438 -0.00064 0.00457
Br10 0.00057 -0.00053 -0.00053
Br11 -0.00001 0.00045 -0.00031
Br12 -0.06008 -0.03964 -0.06688
Br13 0.00391 0.00166 0.00107
Br14 -0.00073 0.00047 -0.00010
Br15 0.00124 0.00279 -0.00116
Br16 0.00013 0.00029 -0.00037
Br17 0.00052 -0.00006 -0.00066
Br18 -0.00019 -0.00009 0.00004
Br19 -0.00036 0.00016 -0.00055
Br20 0.00064 0.00068 0.00022
Br21 0.00505 0.00269 0.00315
Br22 0.00049 0.00073 0.00061
Br23 0.00199 0.00013 -0.00024
Br24 -0.00136 0.00189 0.00246
Br25 0.00022 0.00084 -0.00037
Br26 -0.00114 -0.00080 -0.00065
Br27 0.00031 0.00072 0.00049
Br28 0.00051 0.00004 0.00044
Rb1 -0.00060 -0.00010 -0.00090
Rb2 -0.00113 0.00208 0.00122
Rb3 -0.00001 -0.00010 0.00036
Sb1 -0.00202 0.00003 -0.00109
Sb2 -0.00071 -0.00061 0.00054
Sb3 0.00144 -0.00106 -0.00232
Sb4 0.03966 0.02734 0.03839
Sb5 -0.00233 -0.00520 0.00335

Br12 moved by -0.00506 -0.00530 -0.01309; energy -120502.978270
Br1 -0.00024 -0.00015 -0.00024
Br2 -0.00001 -0.00023 0.00014
Br3 0.00076 -0.00040 -0.00011
Br4 -0.00325 -0.00647 -0.00729
Br5 -0.00535 0.00037 -0.00707
Br6 0.00095 -0.00031 -0.00026
Br7 -0.00016 -0.00054 0.00004
Br8 -0.00122 0.00112 -0.00098
Br9 -0.00468 -0.00128 -0.00394
Br10 -0.00054 -0.00003 0.00094
Br11 0.00002 -0.00023 -0.00060
Br12 0.05570 0.03587 0.06436
Br13 -0.00389 -0.00157 -0.00129
Br14 -0.00039 -0.00006 -0.00062
Br15 -0.00123 -0.00353 0.00114
Br16 0.00011 0.00012 -0.00073
Br17 -0.00052 -0.00045 -0.00128
Br18 0.00025 -0.00050 0.00025
Br19 0.00047 -0.00112 0.00071
Br20 -0.00019 -0.00010 0.00047
Br21 -0.00452 -0.00231 -0.00309
Br22 0.00068 -0.00060 -0.00046
Br23 -0.00102 -0.00063 -0.00014
Br24 0.00158 -0.00248 -0.00215
Br25 -0.00023 0.00096 -0.00044
Br26 -0.00189 -0.00038 -0.00087
Br27 -0.00071 0.00018 -0.00098
Br28 0.00122 0.00024 0.00049
Rb1 0.00014 0.00067 0.00086
Rb2 0.00221 -0.00160 -0.00043
Rb3 0.00029 -0.00030 -0.00096
Sb1 0.00089 0.00041 0.00097
Sb2 0.00044 0.00119 -0.00017
Sb3 -0.00260 0.00247 0.00182
Sb4 -0.03594 -0.02434 -0.03647
Sb5 0.00289 0.00603 -0.00163

Br13 moved by 0.01500 0.00001 -0.00003; energy -120502.978689
Br1 0.00054 -0.00005 -0.00014
Br2 0.00381 -0.00356 -0.00055
Br3 0.00082 -0.00030 0.00043
Br4 0.00227 0.00217 -0.00758
Br5 -0.00040 -0.00001 0.00012
Br6 0.00053 0.00016 -0.00043
Br7 -0.00007 -0.00036 -0.00009
Br8 0.00181 0.00157 0.00178
Br9 -0.00007 -0.00128 0.00057
Br10 0.00016 -0.00021 0.00004
Br11 -0.00004 0.00008 -0.00045
Br12 0.00406 0.00856 -0.00126
Br13 -0.03167 -0.00119 0.00509
Br14 -0.00068 0.00012 -0.00035
Br15 0.00036 0.00048 -0.00029
Br16 -0.00013 0.00040 -0.00041
Br17 0.00026 -0.00017 -0.00088
Br18 0.00026 -0.00060 0.00014
Br19 0.00169 0.00166 -0.00089
Br20 0.00001 -0.00041 0.00067
Br21 0.00135 -0.00237 0.00754
Br22 0.00080 0.00013 0.00024
Br23 0.00212 -0.00840 0.00093
Br24 -0.00009 -0.00013 0.00025
Br25 0.00357 -0.00088 -0.00312
Br26 -0.00166 -0.00056 -0.00082
Br27 -0.00050 0.00004 -0.00052
Br28 0.00096 0.00014 0.00048
Rb1 0.00022 0.00024 0.00000
Rb2 -0.00161 0.00051 0.00025
Rb3 0.00058 -0.00007 -0.00026
Sb1 -0.00095 0.00079 -0.00012
Sb2 -0.00025 0.00030 0.00042
Sb3 -0.00047 0.00056 -0.00026
Sb4 0.01286 0.00379 -0.00196
Sb5 -0.00046 -0.00115 0.00145

Br13 moved by -0.01500 -0.00001 0.00003; energy -120502.978689
Br1 -0.00069 -0.00017 0.00020
Br2 -0.00376 0.00358 0.00090
Br3 -0.00007 -0.00043 0.00038
Br4 -0.00342 -0.00172 0.00783
Br5 0.00111 -0.00067 0.00078
Br6 0.00025 0.00015 -0.00006
Br7 -0.00001 -0.00018 -0.00010
Br8 -0.00197 -0.00100 -0.00070
Br9 -0.00006 -0.00064 0.00021
Br10 -0.00014 -0.00037 0.00038
Br11 0.00005 0.00015 -0.00047
Br12 -0.00511 -0.01051 0.00108
Br13 0.03180 0.00098 -0.00496
Br14 -0.00044 0.00029 -0.00037
Br15 -0.00037 -0.00124 0.00028
Br16 0.00037 0.00001 -0.00069
Br17 -0.00027 -0.00031 -0.00107
Br18 -0.00020 0.00001 0.00015
Br19 -0.00165 -0.00255 0.00099
Br20 0.00051 0.00102 0.00002
Br21 -0.00085 0.00273 -0.00739
Br22 0.00038 0.00000 -0.00008
Br23 -0.00122 0.00786 -0.00127
Br24 0.00027 -0.00039 0.00012
Br25 -0.00354 0.00267 0.00223
Br26 -0.00138 -0.00062 -0.00070
Br27 0.00010 0.00085 0.00002
Br28 0.00078 0.00014 0.00044
Rb1 -0.00067 0.00032 -0.00002
Rb2 0.00271 -0.00004 0.00055
Rb3 -0.00035 -0.00032 -0.00026
Sb1 -0.00016 -0.00035 0.00002
Sb2 -0.00002 0.00032 -0.00004
Sb3 -0.00066 0.00082 -0.00023
Sb4 -0.01234 -0.00234 0.00150
Sb5 0.00104 0.00197 0.00032

Br13 moved by 0.00432 0.01437 -0.00002; energy -120502.978326
Br1 0.00045 0.00001 -0.00065
Br2 -0.00211 0.00177 0.00124
Br3 0.00046 -0.00068 0.00037
Br4 -0.00188 0.00115 -0.00110
Br5 0.00058 0.00263 -0.00284
Br6 0.00097 -0.00009 -0.00028
Br7 -0.00005 -0.00022 -0.00005
Br8 0.00101 -0.00018 0.00118
Br9 -0.00001 -0.00194 0.00117
Br10 0.00002 0.00024 -0.00020
Br11 -0.00020 0.00013 -0.00045
Br12 0.00546 0.00945 -0.00369
Br13 -0.00993 -0.08021 0.04303
Br14 -0.00047 0.00020 -0.00036
Br15 0.00041 0.00177 -0.00073
Br16 -0.00007 0.00007 -0.00057
Br17 -0.00030 -0.00020 -0.00111
Br18 -0.00051 0.00037 -0.00003
Br19 0.00120 0.00270 -0.00157
Br20 -0.00040 0.00028 0.00060
Br21 0.00255 -0.00060 0.00322
Br22 0.00067 -0.00009 0.00021
Br23 -0.00297 0.00670 -0.00389
Br24 -0.00015 -0.00024 0.00032
Br25 0.00117 -0.00167 -0.00025
Br26 -0.00204 -0.00062 -0.00075
Br27 -0.00020 -0.00008 -0.00057
Br28 0.00114 0.00017 0.00052
Rb1 -0.00006 0.00070 -0.00038
Rb2 -0.00068 0.00138 0.00016
Rb3 0.00034 0.00214 0.00072
Sb1 -0.00146 0.00321 0.00074
Sb2 0.00006 -0.00080 -0.00052
Sb3 -0.00068 0.00097 -0.00025
Sb4 0.00768 0.05351 -0.03565
Sb5 0.00001 -0.00193 0.00241

Br13 moved by -0.00432 -0.01437 0.00002; energy -120502.978311
Br1 -0.00060 -0.00023 0.00073
Br2 0.00224 -0.00186 -0.00089
Br3 0.00031 -0.00008 0.00046
Br4 0.00071 -0.00063 0.00128
Br5 0.00012 -0.00333 0.00376
Br6 -0.00014 0.00037 -0.00020
Br7 -0.00002 -0.00032 -0.00013
Br8 -0.00110 0.00083 -0.00004
Br9 -0.00013 0.00005 -0.00042
Br10 0.00000 -0.00082 0.00063
Br11 0.00020 0.00008 -0.00046
Br12 -0.00685 -0.01173 0.00354
Br13 0.01015 0.08316 -0.04591
Br14 -0.00065 0.00020 -0.00037
Br15 -0.00042 -0.00250 0.00074
Br16 0.00031 0.00034 -0.00052
Br17 0.00029 -0.00029 -0.00084
Br18 0.00058 -0.00096 0.00032
Br19 -0.00103 -0.00356 0.00166
Br20 0.00082 0.00032 0.00009
Br21 -0.00200 0.00102 -0.00315
Br22 0.00051 0.00021 -0.00005
Br23 0.00412 -0.00744 0.00357
Br24 0.00033 -0.00029 0.00005
Br25 -0.00123 0.00350 -0.00049
Br26 -0.00100 -0.00056 -0.00078
Br27 -0.00020 0.00097 0.00007
Br28 0.00059 0.00012 0.00040
Rb1 -0.00039 -0.00011 0.00035
Rb2 0.00178 -0.00092 0.00066
Rb3 -0.00011 -0.00264 -0.00133
Sb1 0.00032 -0.00288 -0.00085
Sb2 -0.00033 0.00140 0.00089
Sb3 -0.00046 0.00049 -0.00023
Sb4 -0.00727 -0.05471 0.03812
Sb5 0.00059 0.00280 -0.00065

Br13 moved by 0.00506 0.00530 0.01309; energy -120502.978666
Br1 -0.00020 -0.00025 0.00093
Br2 -0.00008 -0.00025 -0.00066
Br3 0.00087 -0.00046 0.00183
Br4 -0.00422 -0.00289 0.00411
Br5 -0.00015 -0.00234 0.00105
Br6 0.00044 0.00012 -0.00014
Br7 0.00012 -0.00004 -0.00031
Br8 0.00153 0.00209 0.00198
Br9 -0.00017 -0.00083 0.00033
Br10 0.00005 -0.00030 0.00034
Br11 0.00011 0.00012 -0.00031
Br12 0.00489 0.00649 -0.00183
Br13 -0.00673 0.00906 -0.04095
Br14 -0.00047 0.00026 -0.00006
Br15 0.00028 0.00052 -0.00003
Br16 0.00001 0.00043 -0.00026
Br17 0.00009 -0.00010 -0.00087
Br18 0.00004 -0.00035 0.00006
Br19 0.00150 -0.00027 0.00071
Br20 -0.00045 0.00015 0.00060
Br21 0.00390 -0.00550 0.01032
Br22 0.00080 0.00007 0.00035
Br23 -0.00231 0.00142 -0.00180
Br24 -0.00002 -0.00008 0.00046
Br25 -0.00153 0.00232 0.00072
Br26 -0.00104 -0.00061 -0.00079
Br27 -0.00013 0.00059 0.00008
Br28 0.00056 0.00016 0.00044
Rb1 -0.00001 0.00016 -0.00073
Rb2 -0.00020 0.00051 0.00133
Rb3 0.00029 0.00012 -0.00013
Sb1 -0.00058 -0.00184 -0.00116
Sb2 -0.00047 -0.00005 0.00078
Sb3 -0.00066 0.00106 -0.00153
Sb4 0.00400 -0.00877 0.02395
Sb5 -0.00005 -0.00071 0.00119

Br13 moved by -0.00506 -0.00530 -0.01309; energy -120502.978667
Br1 0.00005 0.00003 -0.00087
Br2 0.00026 0.00015 0.00104
Br3 -0.00011 -0.00029 -0.00101
Br4 0.00301 0.00332 -0.00394
Br5 0.00085 0.00165 -0.00015
Br6 0.00034 0.00018 -0.00034
Br7 -0.00020 -0.00050 0.00012
Br8 -0.00172 -0.00154 -0.00090
Br9 0.00004 -0.00109 0.00045
Br10 -0.00002 -0.00028 0.00007
Br11 -0.00010 0.00010 -0.00060
Br12 -0.00594 -0.00833 0.00168
Br13 0.00686 -0.00853 0.04070
Br14 -0.00065 0.00015 -0.00066
Br15 -0.00028 -0.00128 0.00003
Br16 0.00023 -0.00002 -0.00084
Br17 -0.00010 -0.00039 -0.00107
Br18 0.00002 -0.00024 0.00023
Br19 -0.00145 -0.00068 -0.00062
Br20 0.00095 0.00047 0.00009
Br21 -0.00322 0.00574 -0.00995
Br22 0.00038 0.00006 -0.00019
Br23 0.00320 -0.00181 0.00145
Br24 0.00020 -0.00045 -0.00010
Br25 0.00151 -0.00052 -0.00154
Br26 -0.00201 -0.00056 -0.00073
Br27 -0.00027 0.00031 -0.00058
Br28 0.00119 0.00013 0.00049
Rb1 -0.00043 0.00041 0.00071
Rb2 0.00130 -0.00004 -0.00053
Rb3 -0.00006 -0.00062 -0.00051
Sb1 -0.00053 0.00231 0.00108
Sb2 0.00020 0.00065 -0.00042
Sb3 -0.00047 0.00033 0.00103
Sb4 -0.00366 0.00963 -0.02420
Sb5 0.00062 0.00156 0.00057

Br14 moved by 0.01500 0.00001 -0.00003; energy -120502.978327
Br1 0.00008 -0.00010 0.00010
Br2 0.00000 -0.00018 -0.00012
Br3 0.00418 -0.00002 0.00775
Br4 -0.00049 0.00030 -0.00002
Br5 0.00010 -0.00030 0.00076
Br6 0.00057 -0.00239 -0.00236
Br7 -0.00073 -0.00106 0.00035
Br8 0.00006 0.00043 0.00065
Br9 0.00439 0.00238 0.00163
Br10 -0.00018 -0.00024 0.00032
Br11 0.00140 0.00401 0.00064
Br12 -0.00085 -0.00083 -0.00019
Br13 -0.00012 0.00014 0.00003
Br14 -0.07925 -0.02914 -0.03786
Br15 -0.00008 -0.00087 0.00026
Br16 0.00025 0.00023 -0.00059
Br17 0.00459 -0.00074 0.00221
Br18 0.00045 -0.00061 0.00023
Br19 -0.00013 -0.00069 0.00010
Br20 0.00035 -0.00057 -0.00027
Br21 0.00025 0.00074 0.00016
Br22 0.00342 0.00251 0.00300
Br23 -0.00122 0.00027 0.00036
Br24 0.01377 0.00222 0.00262
Br25 0.00002 0.00121 -0.00017
Br26 -0.00152 -0.00061 -0.00077
Br27 0.00057 0.00152 -0.00030
Br28 0.00085 0.00004 0.00042
Rb1 0.00016 0.00008 -0.00168
Rb2 0.00046 0.00004 0.00037
Rb3 0.00338 -0.00409 0.00048
Sb1 -0.00118 -0.00003 -0.00098
Sb2 0.00036 0.00116 0.00009
Sb3 0.04369 0.02536 0.02214
Sb4 0.00172 -0.00035 -0.00087
Sb5 0.00066 0.00019 0.00150

Br14 moved by -0.01500 -0.00001 0.00003; energy -120502.978334
Br1 -0.00023 -0.00013 -0.00002
Br2 0.00015 0.00010 0.00049
Br3 -0.00344 -0.00066 -0.00710
Br4 -0.00063 0.00016 0.00016
Br5 0.00060 -0.00042 0.00017
Br6 0.00027 0.00271 0.00190
Br7 0.00065 0.00052 -0.00053
Br8 -0.00018 0.00017 0.00048
Br9 -0.00440 -0.00415 -0.00083
Br10 0.00020 -0.00033 0.00012
Br11 -0.00138 -0.00386 -0.00153
Br12 -0.00016 -0.00099 0.00001
Br13 0.00011 -0.00012 -0.00017
Br14 0.08010 0.03123 0.03888
Br15 0.00007 0.00009 -0.00026
Br16 0.00000 0.00019 -0.00051
Br17 -0.00448 0.00023 -0.00403
Br18 -0.00040 0.00003 0.00006
Br19 0.00024 -0.00028 0.00006
Br20 0.00013 0.00111 0.00096
Br21 0.00026 -0.00037 -0.00010
Br22 -0.00221 -0.00237 -0.00284
Br23 0.00215 -0.00078 -0.00074
Br24 -0.01422 -0.00278 -0.00224
Br25 -0.00005 0.00060 -0.00064
Br26 -0.00152 -0.00057 -0.00075
Br27 -0.00098 -0.00063 -0.00018
Br28 0.00088 0.00025 0.00051
Rb1 -0.00049 0.00049 0.00155
Rb2 0.00064 0.00044 0.00044
Rb3 -0.00320 0.00382 -0.00103
Sb1 0.00008 0.00046 0.00090
Sb2 -0.00062 -0.00058 0.00027
Sb3 -0.04658 -0.02580 -0.02430
Sb4 -0.00129 0.00161 0.00061
Sb5 -0.00007 0.00063 0.00026

Br14 moved by 0.00432 0.01437 -0.00002; energy -120502.978359
Br1 0.00000 0.00013 -0.00012
Br2 -0.00001 -0.00050 -0.00016
Br3 -0.00056 -0.00049 -0.00183
Br4 -0.00057 0.00018 0.00008
Br5 -0.00007 -0.00093 0.00132
Br6 0.00107 0.00476 0.00575
Br7 -0.00036 -0.00076 0.00020
Br8 -0.00021 0.00053 0.00072
Br9 0.00410 0.00211 0.00187
Br10 -0.00042 0.00012 0.00082
Br11 0.00786 0.01172 -0.00056
Br12 -0.00052 -0.00071 0.00007
Br13 -0.00012 0.00007 0.00004
Br14 -0.05114 -0.06350 -0.03572
Br15 0.00011 -0.00105 0.00046
Br16 0.00015 0.00025 -0.00049
Br17 0.00194 0.00057 0.00042
Br18 0.00035 -0.00049 0.00009
Br19 -0.00146 -0.00016 -0.00038
Br20 0.00084 0.00110 0.00139
Br21 0.00029 0.00043 0.00047
Br22 0.00403 0.00179 0.00303
Br23 -0.00108 0.00113 0.00190
Br24 0.00296 -0.00107 0.00116
Br25 -0.00009 0.00158 0.00017
Br26 -0.00160 -0.00061 -0.00073
Br27 0.00091 0.00257 -0.00107
Br28 0.00086 0.00004 0.00041
Rb1 -0.00071 0.00089 0.00038
Rb2 0.00049 -0.00006 0.00053
Rb3 -0.00178 0.00274 -0.00052
Sb1 -0.00095 -0.00078 -0.00154
Sb2 0.00021 0.00112 0.00036
Sb3 0.03430 0.03703 0.02353
Sb4 0.00170 0.00049 -0.00140
Sb5 -0.00053 -0.00026 -0.00063

Br14 moved by -0.00432 -0.01437 0.00002; energy -120502.978347
Br1 -0.00015 -0.00036 0.00020
Br2 0.00016 0.00043 0.00054
Br3 0.00139 -0.00022 0.00271
Br4 -0.00056 0.00027 0.00006
Br5 0.00077 0.00021 -0.00039
Br6 -0.00020 -0.00458 -0.00642
Br7 0.00029 0.00022 -0.00039
Br8 0.00009 0.00005 0.00040
Br9 -0.00410 -0.00392 -0.00106
Br10 0.00045 -0.00071 -0.00041
Br11 -0.00814 -0.01203 -0.00027
Br12 -0.00051 -0.00111 -0.00024
Br13 0.00011 -0.00005 -0.00017
Br14 0.05249 0.06544 0.03676
Br15 -0.00011 0.00030 -0.00047
Br16 0.00009 0.00015 -0.00060
Br17 -0.00197 -0.00104 -0.00239
Br18 -0.00030 -0.00009 0.00020
Br19 0.00160 -0.00081 0.00055
Br20 -0.00037 -0.00055 -0.00072
Br21 0.00022 -0.00005 -0.00039
Br22 -0.00284 -0.00165 -0.00286
Br23 0.00196 -0.00158 -0.00220
Br24 -0.00284 0.00059 -0.00076
Br25 0.00007 0.00021 -0.00099
Br26 -0.00144 -0.00057 -0.00079
Br27 -0.00128 -0.00161 0.00052
Br28 0.00087 0.00024 0.00052
Rb1 0.00026 -0.00031 -0.00041
Rb2 0.00060 0.00054 0.00027
Rb3 0.00189 -0.00299 -0.00002
Sb1 -0.00019 0.00125 0.00143
Sb2 -0.00047 -0.00055 0.00001
Sb3 -0.03773 -0.03695 -0.02573
Sb4 -0.00122 0.00073 0.00111
Sb5 0.00109 0.00107 0.00241

Br14 moved by 0.00506 0.00530 0.01309; energy -120502.978141
Br1 -0.00005 -0.00012 -0.00015
Br2 -0.00008 -0.00022 -0.00013
Br3 0.00897 -0.00143 0.01112
Br4 -0.00040 0.00034 0.00013
Br5 0.00000 -0.00074 0.00133
Br6 0.00142 0.00768 0.00656
Br7 -0.00108 -0.00146 0.00054
Br8 0.00006 0.00079 0.00046
Br9 0.00485 0.00387 0.00057
Br10 -0.00054 0.00018 0.00089
Br11 0.00202 0.00162 -0.00065
Br12 -0.00047 -0.00060 0.00007
Br13 -0.00006 0.00007 0.00029
Br14 -0.07003 -0.05227 -0.07062
Br15 -0.00009 -0.00106 0.00038
Br16 0.00009 0.00040 -0.00088
Br17 0.00495 -0.00062 0.00278
Br18 0.00075 -0.00122 0.00085
Br19 -0.00137 0.00007 -0.00085
Br20 0.00173 0.00000 0.00189
Br21 0.00019 0.00096 0.00041
Br22 0.00444 0.00260 0.00289
Br23 -0.00119 0.00200 0.00266
Br24 0.00146 -0.00004 -0.00018
Br25 -0.00002 0.00129 -0.00026
Br26 -0.00156 -0.00062 -0.00077
Br27 0.00052 0.00082 0.00005
Br28 0.00083 0.00007 0.00050
Rb1 -0.00235 0.00111 0.00244
Rb2 0.00049 -0.00007 0.00007
Rb3 0.00111 -0.00129 0.00015
Sb1 -0.00081 -0.00137 0.00131
Sb2 0.00032 0.00183 -0.00021
Sb3 0.04355 0.03786 0.03828
Sb4 0.00134 -0.00038 -0.00211
Sb5 0.00098 -0.00006 0.00018

Br14 moved by -0.00506 -0.00530 -0.01309; energy -120502.978133
Br1 -0.00011 -0.00011 0.00023
Br2 0.00023 0.00013 0.00050
Br3 -0.00849 0.00085 -0.01072
Br4 -0.00073 0.00012 0.00001
Br5 0.00069 0.00001 -0.00040
Br6 -0.00053 -0.00770 -0.00734
Br7 0.00101 0.00092 -0.00073
Br8 -0.00018 -0.00019 0.00066
Br9 -0.00487 -0.00567 0.00016
Br10 0.00056 -0.00076 -0.00046
Br11 -0.00201 -0.00142 -0.00022
Br12 -0.00055 -0.00122 -0.00025
Br13 0.00006 -0.00005 -0.00043
Br14 0.07227 0.05535 0.07227
Br15 0.00009 0.00029 -0.00037
Br16 0.00014 0.00000 -0.00023
Br17 -0.00484 0.00010 -0.00464
Br18 -0.00068 0.00063 -0.00055
Br19 0.00149 -0.00103 0.00102
Br20 -0.00130 0.00060 -0.00123
Br21 0.00033 -0.00057 -0.00032
Br22 -0.00325 -0.00246 -0.00273
Br23 0.00206 -0.00241 -0.00293
Br24 -0.00130 -0.00046 0.00060
Br25 0.00000 0.00052 -0.00056
Br26 -0.00147 -0.00056 -0.00075
Br27 -0.00095 0.00003 -0.00054
Br28 0.00091 0.00021 0.00043
Rb1 0.00196 -0.00054 -0.00250
Rb2 0.00060 0.00054 0.00074
Rb3 -0.00088 0.00088 -0.00066
Sb1 -0.00025 0.00182 -0.00135
Sb2 -0.00060 -0.00123 0.00057
Sb3 -0.04818 -0.03913 -0.04074
Sb4 -0.00086 0.00161 0.00184
Sb5 -0.00036 0.00087 0.00162

Br15 moved by 0.01500 0.00001 -0.00003; energy -120502.978775
Br1 -0.00007 -0.00041 -0.00101
Br2 0.00156 0.00074 0.00126
Br3 0.00045 -0.00023 0.00031
Br4 -0.00053 0.00023 0.00024
Br5 0.00054 -0.00013 0.00054
Br6 0.00031 0.00022 -0.00027
Br7 0.00431 0.00114 0.00002
Br8 -0.00012 0.00024 0.00046
Br9 0.00004 -0.00085 0.00034
Br10 -0.00293 -0.00444 0.00291
Br11 -0.00012 0.00011 -0.00049
Br12 0.00059 0.00108 0.00010
Br13 0.00036 0.00032 -0.00002
Br14 -0.00063 0.00034 -0.00049
Br15 -0.02024 -0.00740 0.00119
Br16 0.00029 0.00004 -0.00061
Br17 -0.00250 -0.00697 0.00220
Br18 0.00340 -0.00194 0.00201
Br19 0.00001 -0.00038 0.00014
Br20 0.00030 0.00023 0.00033
Br21 0.00064 0.00049 0.00027
Br22 0.00065 0.00018 0.00012
Br23 0.00061 -0.00017 -0.00009
Br24 0.00038 -0.00041 -0.00002
Br25 0.00003 0.00090 -0.00042
Br26 -0.00049 -0.00022 0.00015
Br27 -0.00019 0.00037 -0.00013
Br28 0.00104 0.00000 0.00028
Rb1 -0.00024 0.00020 -0.00003
Rb2 0.00066 -0.00011 0.00027
Rb3 0.00006 -0.00024 -0.00007
Sb1 -0.00081 0.00030 0.00026
Sb2 -0.00104 0.00034 -0.00186
Sb3 -0.00087 0.00059 -0.00001
Sb4 -0.00139 -0.00024 -0.00128
Sb5 0.01594 0.01610 -0.00659

Br15 moved by -0.01500 -0.00001 0.00003; energy -120502.978773
Br1 -0.00008 0.00018 0.00109
Br2 -0.00147 -0.00085 -0.00094
Br3 0.00031 -0.00052 0.00052
Br4 -0.00060 0.00022 -0.00011
Br5 0.00016 -0.00059 0.00039
Br6 0.00051 0.00007 -0.00022
Br7 -0.00442 -0.00183 -0.00014
Br8 -0.00001 0.00035 0.00066
Br9 -0.00018 -0.00106 0.00043
Br10 0.00300 0.00385 -0.00250
Br11 0.00013 0.00012 -0.00043
Br12 -0.00163 -0.00293 -0.00027
Br13 -0.00038 -0.00033 -0.00012
Br14 -0.00048 0.00007 -0.00023
Br15 0.02058 0.00705 -0.00135
Br16 -0.00005 0.00037 -0.00048
Br17 0.00252 0.00651 -0.00419
Br18 -0.00334 0.00144 -0.00179
Br19 0.00012 -0.00058 0.00003
Br20 0.00015 0.00035 0.00036
Br21 -0.00015 -0.00013 -0.00022
Br22 0.00052 -0.00005 0.00003
Br23 0.00031 -0.00030 -0.00024
Br24 -0.00021 -0.00012 0.00040
Br25 -0.00005 0.00091 -0.00040
Br26 -0.00253 -0.00094 -0.00165
Br27 -0.00020 0.00052 -0.00035
Br28 0.00069 0.00029 0.00066
Rb1 -0.00021 0.00037 0.00000
Rb2 0.00043 0.00060 0.00053
Rb3 0.00018 -0.00016 -0.00046
Sb1 -0.00030 0.00013 -0.00035
Sb2 0.00067 0.00030 0.00228
Sb3 -0.00026 0.00082 -0.00048
Sb4 0.00188 0.00151 0.00102
Sb5 -0.01561 -0.01563 0.00850

Br15 moved by 0.00432 0.01437 -0.00002; energy -120502.978002
Br1 -0.00060 0.00055 -0.00066
Br2 0.00202 0.00035 0.00130
Br3 0.00037 -0.00010 -0.00012
Br4 -0.00070 0.00079 0.00068
Br5 0.00077 0.00045 0.00073
Br6 0.00060 -0.00005 -0.00001
Br7 0.00009 0.00072 -0.00061
Br8 0.00015 0.00049 0.00041
Br9 0.00003 -0.00068 -0.00036
Br10 -0.00663 0.00552 0.00667
Br11 -0.00011 -0.00047 -0.00027
Br12 0.00242 0.00454 0.00047
Br13 0.00093 0.00197 -0.00015
Br14 -0.00105 -0.00030 -0.00075
Br15 -0.01288 -0.12574 0.03841
Br16 0.00059 -0.00020 -0.00143
Br17 -0.00859 -0.00112 -0.00723
Br18 0.00296 -0.00290 0.00251
Br19 0.00062 -0.00072 -0.00010
Br20 -0.00055 0.00079 0.00008
Br21 0.00069 0.00049 0.00041
Br22 0.00090 0.00035 0.00033
Br23 0.00046 0.00019 0.00013
Br24 0.00062 -0.00081 -0.00059
Br25 -0.00027 0.00112 -0.00041
Br26 -0.00037 -0.00006 0.00038
Br27 -0.00050 0.00019 -0.00077
Br28 0.00092 -0.00004 0.00009
Rb1 -0.00022 -0.00008 0.00034
Rb2 0.00091 -0.00106 0.00030
Rb3 -0.00002 -0.00053 0.00026
Sb1 -0.00083 -0.00005 0.00274
Sb2 -0.00604 0.00350 -0.00175
Sb3 -0.00128 0.00184 0.00040
Sb4 -0.00274 -0.00341 -0.00249
Sb5 0.02731 0.11443 -0.03894

Br15 moved by -0.00432 -0.01437 0.00002; energy -120502.978047
Br1 0.00044 -0.00076 0.00070
Br2 -0.00193 -0.00043 -0.00095
Br3 0.00039 -0.00065 0.00094
Br4 -0.00043 -0.00033 -0.00054
Br5 -0.00007 -0.00116 0.00021
Br6 0.00021 0.00034 -0.00048
Br7 -0.00018 -0.00125 0.00042
Br8 -0.00028 0.00010 0.00071
Br9 -0.00016 -0.00123 0.00113
Br10 0.00658 -0.00596 -0.00620
Br11 0.00012 0.00069 -0.00064
Br12 -0.00341 -0.00633 -0.00063
Br13 -0.00094 -0.00200 0.00000
Br14 -0.00008 0.00070 0.00002
Br15 0.01240 0.11806 -0.03561
Br16 -0.00035 0.00061 0.00033
Br17 0.00848 0.00058 0.00523
Br18 -0.00292 0.00234 -0.00224
Br19 -0.00050 -0.00025 0.00028
Br20 0.00100 -0.00020 0.00061
Br21 -0.00019 -0.00013 -0.00035
Br22 0.00028 -0.00022 -0.00018
Br23 0.00046 -0.00067 -0.00046
Br24 -0.00044 0.00028 0.00095
Br25 0.00026 0.00069 -0.00041
Br26 -0.00265 -0.00110 -0.00187
Br27 0.00010 0.00071 0.00028
Br28 0.00081 0.00032 0.00083
Rb1 -0.00023 0.00065 -0.00037
Rb2 0.00018 0.00152 0.00051
Rb3 0.00025 0.00012 -0.00078
Sb1 -0.00029 0.00043 -0.00279
Sb2 0.00586 -0.00296 0.00209
Sb3 0.00014 -0.00042 -0.00089
Sb4 0.00318 0.00465 0.00218
Sb5 -0.02610 -0.10674 0.03796

Br15 moved by 0.00506 0.00530 0.01309; energy -120502.978795
Br1 -0.00071 0.00074 0.00306
Br2 0.00198 0.00057 0.00087
Br3 0.00044 -0.00037 0.00045
Br4 -0.00057 0.00023 0.00019
Br5 0.00037 -0.00036 0.00048
Br6 0.00058 0.00004 -0.00006
Br7 0.00117 -0.00030 -0.00002
Br8 -0.00006 0.00008 0.00064
Br9 0.00005 -0.00085 0.00034
Br10 -0.00019 0.00359 -0.00030
Br11 -0.00005 0.00005 -0.00049
Br12 -0.00006 -0.00014 0.00003
Br13 0.00017 0.00021 0.00021
Br14 -0.00053 0.00041 -0.00039
Br15 -0.00825 -0.01337 -0.01142
Br16 0.00028 -0.00004 -0.00069
Br17 -0.00120 -0.00770 0.00206
Br18 0.00070 -0.00069 0.00047
Br19 0.00059 -0.00063 0.00047
Br20 -0.00018 0.00062 0.00035
Br21 0.00037 0.00024 0.00019
Br22 0.00068 0.00010 0.00018
Br23 0.00047 -0.00019 -0.00015
Br24 0.00027 -0.00028 -0.00001
Br25 -0.00005 0.00069 -0.00021
Br26 -0.00030 0.00010 0.00070
Br27 -0.00012 0.00037 -0.00033
Br28 0.00111 0.00011 0.00055
Rb1 -0.00022 0.00023 -0.00008
Rb2 0.00058 -0.00005 0.00043
Rb3 0.00010 -0.00015 -0.00015
Sb1 -0.00088 0.00169 -0.00036
Sb2 -0.00101 0.00091 0.00037
Sb3 -0.00086 0.00066 -0.00043
Sb4 -0.00035 0.00053 -0.00072
Sb5 0.00567 0.01295 0.00378

Br15 moved by -0.00506 -0.00530 -0.01309; energy -120502.978799
Br1 0.00052 -0.00093 -0.00284
Br2 -0.00191 -0.00068 -0.00054
Br3 0.00032 -0.00038 0.00038
Br4 -0.00056 0.00022 -0.00006
Br5 0.00033 -0.00036 0.00045
Br6 0.00023 0.00026 -0.00043
Br7 -0.00123 -0.00024 -0.00017
Br8 -0.00006 0.00050 0.00049
Br9 -0.00018 -0.00106 0.00043
Br10 0.00022 -0.00414 0.00067
Br11 0.00006 0.00018 -0.00043
Br12 -0.00097 -0.00171 -0.00020
Br13 -0.00018 -0.00022 -0.00036
Br14 -0.00059 0.00000 -0.00033
Br15 0.00842 0.01310 0.01121
Br16 -0.00004 0.00044 -0.00041
Br17 0.00116 0.00730 -0.00404
Br18 -0.00064 0.00010 -0.00019
Br19 -0.00048 -0.00034 -0.00034
Br20 0.00064 -0.00004 0.00033
Br21 0.00013 0.00012 -0.00013
Br22 0.00050 0.00003 -0.00002
Br23 0.00044 -0.00028 -0.00019
Br24 -0.00010 -0.00024 0.00038
Br25 0.00004 0.00111 -0.00060
Br26 -0.00267 -0.00124 -0.00216
Br27 -0.00027 0.00053 -0.00015
Br28 0.00062 0.00017 0.00039
Rb1 -0.00023 0.00034 0.00005
Rb2 0.00051 0.00053 0.00037
Rb3 0.00013 -0.00025 -0.00038
Sb1 -0.00025 -0.00124 0.00028
Sb2 0.00078 -0.00034 0.00000
Sb3 -0.00027 0.00074 -0.00006
Sb4 0.00083 0.00073 0.00047
Sb5 -0.00523 -0.01272 -0.00186

Br16 moved by 0.01500 0.00001 -0.00003; energy -120502.978340
Br1 0.00149 -0.00221 -0.00198
Br2 0.00024 0.00001 -0.00002
Br3 0.00411 -0.00220 -0.00091
Br4 -0.00089 0.00017 -0.00002
Br5 0.00011 -0.00063 0.00045
Br6 0.00037 0.00012 -0.00038
Br7 0.00155 0.00059 -0.00120
Br8 -0.00058 0.00265 0.00357
Br9 0.00281 -0.00187 -0.00566
Br10 -0.00043 -0.00032 0.00098
Br11 0.00016 0.00006 -0.00055
Br12 -0.00055 -0.00103 0.00000
Br13 -0.00026 -0.00011 -0.00005
Br14 -0.00044 0.00019 -0.00044
Br15 0.00017 0.00005 -0.00007
Br16 -0.07794 0.02598 0.03635
Br17 -0.00033 0.00022 -0.00134
Br18 0.00000 -0.00026 0.00014
Br19 -0.00011 -0.00032 0.00000
Br20 0.00040 0.00024 0.00045
Br21 -0.00097 -0.00034 -0.00103
Br22 0.00070 0.00012 -0.00009
Br23 0.00058 -0.00069 -0.00040
Br24 0.00085 -0.00111 0.00009
Br25 0.00320 -0.00157 -0.00337
Br26 -0.00024 0.00227 -0.00180
Br27 0.01353 -0.00264 -0.00278
Br28 -0.00046 -0.00010 0.00073
Rb1 0.00295 0.00456 -0.00072
Rb2 0.00056 0.00047 0.00054
Rb3 0.00132 0.00012 0.00224
Sb1 0.04710 -0.02364 -0.02523
Sb2 -0.00051 -0.00031 -0.00022
Sb3 -0.00139 0.00048 0.00112
Sb4 0.00174 0.00136 0.00065
Sb5 0.00117 -0.00032 0.00095

Br16 moved by -0.01500 -0.00001 0.00003; energy -120502.978325
Br1 -0.00165 0.00209 0.00202
Br2 -0.00009 -0.00009 0.00037
Br3 -0.00325 0.00135 0.00171
Br4 -0.00024 0.00030 0.00016
Br5 0.00060 -0.00009 0.00049
Br6 0.00044 0.00017 -0.00010
Br7 -0.00157 -0.00111 0.00095
Br8 0.00049 -0.00208 -0.00246
Br9 -0.00295 -0.00009 0.00657
Br10 0.00046 -0.00026 -0.00057
Br11 -0.00015 0.00016 -0.00037
Br12 -0.00047 -0.00078 -0.00016
Br13 0.00025 0.00013 -0.00008
Br14 -0.00069 0.00021 -0.00029
Br15 -0.00017 -0.00083 0.00006
Br16 0.08050 -0.02727 -0.03945
Br17 0.00032 -0.00071 -0.00061
Br18 0.00006 -0.00033 0.00015
Br19 0.00023 -0.00064 0.00017
Br20 0.00005 0.00035 0.00023
Br21 0.00148 0.00074 0.00112
Br22 0.00048 0.00001 0.00025
Br23 0.00034 0.00022 0.00008
Br24 -0.00068 0.00058 0.00027
Br25 -0.00319 0.00337 0.00254
Br26 -0.00284 -0.00345 0.00028
Br27 -0.01458 0.00354 0.00228
Br28 0.00219 0.00037 0.00020
Rb1 -0.00343 -0.00411 0.00071
Rb2 0.00054 0.00001 0.00027
Rb3 -0.00094 -0.00052 -0.00263
Sb1 -0.05014 0.02592 0.02700
Sb2 0.00023 0.00089 0.00060
Sb3 0.00027 0.00092 -0.00159
Sb4 -0.00129 -0.00014 -0.00097
Sb5 -0.00060 0.00116 0.00083

Br16 moved by 0.00432 0.01437 -0.00002; energy -120502.978601
Br1 -0.00503 0.00537 0.00063
Br2 -0.00031 0.00023 0.00096
Br3 -0.00071 0.00052 0.00102
Br4 -0.00077 0.00027 0.00026
Br5 0.00024 -0.00031 0.00038
Br6 0.00051 0.00029 -0.00012
Br7 -0.00101 -0.00146 0.00024
Br8 -0.00252 0.00534 0.00823
Br9 0.00275 -0.00150 -0.00566
Br10 0.00056 -0.00025 -0.00095
Br11 -0.00003 0.00040 -0.00056
Br12 -0.00043 -0.00100 0.00002
Br13 0.00011 -0.00022 0.00019
Br14 -0.00051 0.00025 -0.00019
Br15 -0.00011 -0.00062 -0.00008
Br16 0.00295 -0.04650 -0.01382
Br17 -0.00013 -0.00030 -0.00116
Br18 0.00012 -0.00044 0.00024
Br19 0.00009 -0.00048 0.00011
Br20 0.00025 0.00029 0.00031
Br21 0.00039 0.00105 0.00119
Br22 0.00056 0.00024 0.00022
Br23 0.00055 -0.00042 -0.00013
Br24 -0.00049 0.00071 -0.00019
Br25 -0.00184 0.00113 0.00054
Br26 -0.00109 0.00757 -0.00293
Br27 0.00649 -0.00134 -0.00042
Br28 0.00178 -0.00004 0.00047
Rb1 0.00341 0.00563 -0.00069
Rb2 0.00081 0.00041 0.00007
Rb3 0.00112 0.00027 0.00160
Sb1 -0.00875 0.02120 0.01084
Sb2 0.00103 0.00163 -0.00048
Sb3 -0.00001 0.00021 -0.00124
Sb4 0.00007 0.00074 -0.00061
Sb5 -0.00007 0.00114 0.00173

Br16 moved by -0.00432 -0.01437 0.00002; energy -120502.978593
Br1 0.00476 -0.00546 -0.00059
Br2 0.00046 -0.00031 -0.00059
Br3 0.00150 -0.00132 -0.00017
Br4 -0.00036 0.00019 -0.00012
Br5 0.00046 -0.00041 0.00055
Br6 0.00030 -0.00001 -0.00035
Br7 0.00091 0.00092 -0.00039
Br8 0.00239 -0.00465 -0.00693
Br9 -0.00286 -0.00039 0.00644
Br10 -0.00054 -0.00034 0.00138
Br11 0.00004 -0.00017 -0.00035
Br12 -0.00059 -0.00081 -0.00019
Br13 -0.00012 0.00023 -0.00033
Br14 -0.00062 0.00016 -0.00053
Br15 0.00010 -0.00015 0.00007
Br16 -0.00229 0.04696 0.01252
Br17 0.00012 -0.00018 -0.00079
Br18 -0.00006 -0.00015 0.00005
Br19 0.00004 -0.00049 0.00005
Br20 0.00019 0.00029 0.00037
Br21 0.00011 -0.00070 -0.00116
Br22 0.00062 -0.00011 -0.00006
Br23 0.00037 -0.00005 -0.00022
Br24 0.00068 -0.00126 0.00058
Br25 0.00185 0.00065 -0.00138
Br26 -0.00183 -0.00838 0.00129
Br27 -0.00689 0.00226 -0.00009
Br28 -0.00004 0.00033 0.00046
Rb1 -0.00409 -0.00545 0.00069
Rb2 0.00028 0.00007 0.00074
Rb3 -0.00090 -0.00071 -0.00213
Sb1 0.00740 -0.02091 -0.01078
Sb2 -0.00129 -0.00103 0.00083
Sb3 -0.00112 0.00121 0.00073
Sb4 0.00040 0.00049 0.00035
Sb5 0.00065 -0.00031 0.00004

Br16 moved by 0.00506 0.00530 0.01309; energy -120502.978580
Br1 -0.00056 -0.00187 -0.00022
Br2 -0.00023 0.00044 0.00111
Br3 -0.00126 0.00215 -0.00028
Br4 -0.00080 0.00037 0.00030
Br5 0.00031 -0.00034 0.00073
Br6 0.00011 0.00054 -0.00056
Br7 -0.00106 -0.00080 0.00081
Br8 -0.00307 0.00830 0.00917
Br9 -0.00562 -0.00189 0.00553
Br10 0.00021 -0.00020 -0.00019
Br11 0.00006 0.00015 -0.00064
Br12 -0.00048 -0.00085 0.00010
Br13 0.00010 -0.00016 0.00030
Br14 -0.00054 0.00028 -0.00065
Br15 -0.00006 -0.00114 0.00015
Br16 0.01605 -0.03312 -0.04550
Br17 0.00039 -0.00062 -0.00055
Br18 0.00004 -0.00030 0.00022
Br19 -0.00016 -0.00038 -0.00017
Br20 0.00066 0.00026 0.00071
Br21 0.00015 0.00146 0.00142
Br22 0.00062 0.00031 -0.00003
Br23 0.00033 0.00012 0.00017
Br24 -0.00005 -0.00045 0.00020
Br25 -0.00231 0.00174 0.00024
Br26 -0.00109 0.00144 -0.00175
Br27 0.00840 -0.00068 -0.00236
Br28 0.00072 0.00008 0.00064
Rb1 0.00095 0.00186 -0.00007
Rb2 0.00084 0.00015 -0.00032
Rb3 0.00394 0.00072 0.00482
Sb1 -0.01670 0.02128 0.02682
Sb2 0.00042 0.00051 -0.00091
Sb3 -0.00040 -0.00062 0.00172
Sb4 0.00028 0.00001 -0.00163
Sb5 -0.00018 0.00126 0.00067

Br16 moved by -0.00506 -0.00530 -0.01309; energy -120502.978594
Br1 0.00044 0.00160 0.00028
Br2 0.00038 -0.00052 -0.00074
Br3 0.00205 -0.00292 0.00116
Br4 -0.00032 0.00009 -0.00016
Br5 0.00039 -0.00038 0.00020
Br6 0.00071 -0.00026 0.00008
Br7 0.00101 0.00028 -0.00100
Br8 0.00292 -0.00741 -0.00775
Br9 0.00540 -0.00007 -0.00471
Br10 -0.00020 -0.00039 0.00063
Br11 -0.00005 0.00008 -0.00028
Br12 -0.00054 -0.00097 -0.00027
Br13 -0.00011 0.00018 -0.00044
Br14 -0.00058 0.00013 -0.00007
Br15 0.00005 0.00040 -0.00017
Br16 -0.01532 0.03311 0.04372
Br17 -0.00040 0.00014 -0.00141
Br18 0.00002 -0.00029 0.00007
Br19 0.00029 -0.00059 0.00034
Br20 -0.00021 0.00032 -0.00002
Br21 0.00037 -0.00113 -0.00139
Br22 0.00055 -0.00018 0.00018
Br23 0.00059 -0.00059 -0.00051
Br24 0.00022 -0.00008 0.00017
Br25 0.00231 0.00006 -0.00108
Br26 -0.00193 -0.00264 0.00021
Br27 -0.00882 0.00157 0.00190
Br28 0.00100 0.00020 0.00029
Rb1 -0.00142 -0.00133 0.00006
Rb2 0.00026 0.00032 0.00113
Rb3 -0.00348 -0.00113 -0.00516
Sb1 0.01487 -0.02051 -0.02672
Sb2 -0.00069 0.00005 0.00126
Sb3 -0.00071 0.00206 -0.00225
Sb4 0.00017 0.00123 0.00134
Sb5 0.00077 -0.00045 0.00109

Br17 moved by 0.01500 0.00001 -0.00003; energy -120502.978254
Br1 -0.00019 -0.00027 0.00002
Br2 0.00084 0.00121 -0.00102
Br3 0.00090 -0.00058 0.00069
Br4 -0.00053 0.00033 -0.00001
Br5 0.00077 0.00060 0.00030
Br6 0.00048 0.00026 -0.00002
Br7 -0.00012 -0.00048 -0.00007
Br8 -0.00043 -0.00026 0.00070
Br9 0.00047 -0.00019 0.00065
Br10 -0.00851 0.00196 0.00263
Br11 -0.00025 0.00009 -0.00047
Br12 0.00017 0.00008 -0.00015
Br13 0.00026 -0.00038 0.00009
Br14 0.00392 0.00088 0.00316
Br15 -0.00253 -0.00856 0.00291
Br16 -0.00021 0.00017 0.00004
Br17 -0.09030 -0.00549 -0.06747
Br18 0.00595 -0.00163 -0.00032
Br19 0.00118 -0.00228 -0.00028
Br20 -0.00027 0.00116 0.00043
Br21 0.00026 0.00023 -0.00026
Br22 0.00064 0.00022 0.00025
Br23 0.00097 0.00004 -0.00112
Br24 0.00465 -0.00061 -0.00291
Br25 0.00025 0.00052 -0.00026
Br26 -0.00141 -0.00064 -0.00076
Br27 0.00004 0.00043 0.00014
Br28 0.00096 0.00015 0.00046
Rb1 -0.00016 0.00043 -0.00112
Rb2 0.00056 0.00021 0.00067
Rb3 0.00007 -0.00021 -0.00023
Sb1 -0.00092 0.00187 -0.00236
Sb2 -0.00120 0.00026 0.00268
Sb3 -0.00152 0.00040 -0.00083
Sb4 -0.00114 -0.00007 0.00106
Sb5 0.08633 0.01015 0.06279

Br17 moved by -0.01500 -0.00001 0.00003; energy -120502.978268
Br1 0.00003 0.00005 0.00006
Br2 -0.00070 -0.00133 0.00139
Br3 -0.00014 -0.00015 0.00010
Br4 -0.00059 0.00012 0.00014
Br5 -0.00007 -0.00130 0.00063
Br6 0.00034 0.00002 -0.00046
Br7 0.00004 -0.00006 -0.00011
Br8 0.00030 0.00084 0.00043
Br9 -0.00063 -0.00174 0.00014
Br10 0.00841 -0.00252 -0.00224
Br11 0.00026 0.00015 -0.00043
Br12 -0.00119 -0.00189 -0.00002
Br13 -0.00027 0.00039 -0.00023
Br14 -0.00515 -0.00049 -0.00399
Br15 0.00248 0.00772 -0.00290
Br16 0.00044 0.00024 -0.00114
Br17 0.08755 0.00476 0.06220
Br18 -0.00604 0.00103 0.00067
Br19 -0.00105 0.00131 0.00046
Br20 0.00070 -0.00056 0.00023
Br21 0.00024 0.00014 0.00032
Br22 0.00054 -0.00008 -0.00008
Br23 -0.00007 -0.00052 0.00080
Br24 -0.00437 0.00012 0.00318
Br25 -0.00026 0.00127 -0.00055
Br26 -0.00162 -0.00054 -0.00076
Br27 -0.00043 0.00046 -0.00063
Br28 0.00077 0.00013 0.00046
Rb1 -0.00029 0.00015 0.00107
Rb2 0.00054 0.00026 0.00014
Rb3 0.00016 -0.00020 -0.00030
Sb1 -0.00019 -0.00141 0.00224
Sb2 0.00095 0.00035 -0.00233
Sb3 0.00039 0.00101 0.00030
Sb4 0.00161 0.00129 -0.00134
Sb5 -0.08269 -0.00905 -0.05746

Br17 moved by 0.00432 0.01437 -0.00002; energy -120502.978706
Br1 -0.00008 -0.00009 -0.00017
Br2 0.00167 0.00298 -0.00051
Br3 0.00074 -0.00061 0.00078
Br4 -0.00053 0.00028 0.00008
Br5 0.00055 0.00002 0.00048
Br6 0.00042 0.00028 0.00003
Br7 0.00006 -0.00013 -0.00018
Br8 0.00029 0.00052 0.00079
Br9 0.00070 0.00323 -0.00240
Br10 -0.00062 0.00021 0.00602
Br11 -0.00011 0.00017 -0.00054
Br12 -0.00032 -0.00115 0.00034
Br13 0.00014 -0.00008 0.00010
Br14 0.00026 0.00133 0.00006
Br15 -0.00718 -0.00164 -0.00532
Br16 0.00048 0.00000 -0.00089
Br17 -0.03041 -0.02136 -0.02514
Br18 0.00295 -0.00108 -0.00001
Br19 -0.00023 0.00160 0.00184
Br20 -0.00050 0.00146 0.00045
Br21 0.00031 0.00025 0.00000
Br22 0.00063 0.00012 0.00012
Br23 0.00042 0.00006 0.00005
Br24 0.00215 -0.00097 -0.00093
Br25 -0.00039 0.00124 -0.00008
Br26 -0.00159 -0.00057 -0.00076
Br27 -0.00054 0.00032 -0.00068
Br28 0.00101 0.00009 0.00039
Rb1 -0.00018 0.00037 -0.00044
Rb2 0.00051 -0.00004 0.00035
Rb3 0.00008 -0.00005 -0.00028
Sb1 -0.00094 -0.00013 0.00035
Sb2 -0.00187 -0.00025 0.00201
Sb3 -0.00162 -0.00003 -0.00103
Sb4 -0.00042 0.00022 -0.00033
Sb5 0.03415 0.01343 0.02545

Br17 moved by -0.00432 -0.01437 0.00002; energy -120502.978711
Br1 -0.00007 -0.00014 0.00025
Br2 -0.00160 -0.00321 0.00091
Br3 0.00001 -0.00013 0.00003
Br4 -0.00059 0.00018 0.00006
Br5 0.00015 -0.00074 0.00045
Br6 0.00039 0.00000 -0.00052
Br7 -0.00014 -0.00042 -0.00001
Br8 -0.00041 0.00007 0.00034
Br9 -0.00081 -0.00499 0.00307
Br10 0.00069 -0.00085 -0.00560
Br11 0.00012 0.00005 -0.00038
Br12 -0.00068 -0.00066 -0.00049
Br13 -0.00014 0.00009 -0.00024
Br14 -0.00141 -0.00096 -0.00079
Br15 0.00721 0.00085 0.00537
Br16 -0.00023 0.00041 -0.00021
Br17 0.03045 0.02135 0.02321
Br18 -0.00293 0.00051 0.00029
Br19 0.00038 -0.00263 -0.00173
Br20 0.00096 -0.00091 0.00022
Br21 0.00019 0.00011 0.00006
Br22 0.00055 0.00001 0.00003
Br23 0.00049 -0.00053 -0.00038
Br24 -0.00199 0.00043 0.00130
Br25 0.00037 0.00058 -0.00073
Br26 -0.00145 -0.00061 -0.00076
Br27 0.00013 0.00058 0.00018
Br28 0.00072 0.00019 0.00054
Rb1 -0.00028 0.00021 0.00041
Rb2 0.00059 0.00052 0.00045
Rb3 0.00015 -0.00036 -0.00025
Sb1 -0.00019 0.00056 -0.00043
Sb2 0.00163 0.00085 -0.00167
Sb3 0.00052 0.00148 0.00056
Sb4 0.00087 0.00103 0.00004
Sb5 -0.03362 -0.01293 -0.02357

Br17 moved by 0.00506 0.00530 0.01309; energy -120502.977999
Br1 -0.00029 0.00007 -0.00046
Br2 0.00065 0.00076 -0.00121
Br3 0.00061 -0.00098 0.00188
Br4 -0.00046 0.00033 -0.00006
Br5 0.00073 0.00050 0.00026
Br6 0.00043 0.00049 0.00051
Br7 -0.00051 -0.00081 0.00006
Br8 -0.00052 -0.00045 0.00085
Br9 0.00019 -0.00090 0.00166
Br10 -0.00079 0.00613 0.01690
Br11 -0.00023 0.00038 -0.00046
Br12 0.00008 0.00011 -0.00014
Br13 0.00019 -0.00027 0.00016
Br14 0.00347 0.00124 0.00304
Br15 -0.00042 -0.00928 0.00332
Br16 -0.00014 0.00004 0.00004
Br17 -0.09102 -0.01438 -0.10082
Br18 0.00310 -0.00194 0.00047
Br19 0.00073 0.00049 0.00184
Br20 -0.00099 0.00239 0.00069
Br21 0.00019 0.00022 -0.00030
Br22 0.00069 0.00052 0.00057
Br23 0.00065 0.00021 -0.00055
Br24 -0.00081 0.00094 0.00109
Br25 0.00035 0.00023 -0.00009
Br26 -0.00144 -0.00062 -0.00073
Br27 0.00000 0.00033 0.00024
Br28 0.00098 0.00022 0.00046
Rb1 -0.00028 0.00031 -0.00122
Rb2 0.00058 0.00017 0.00075
Rb3 0.00008 0.00000 -0.00017
Sb1 -0.00059 0.00250 -0.00336
Sb2 0.00022 0.00136 0.00237
Sb3 -0.00010 -0.00233 -0.00241
Sb4 -0.00101 -0.00004 0.00084
Sb5 0.08569 0.01204 0.07396

Br17 moved by -0.00506 -0.00530 -0.01309; energy -120502.978053
Br1 0.00014 -0.00029 0.00053
Br2 -0.00049 -0.00084 0.00159
Br3 0.00015 0.00025 -0.00109
Br4 -0.00066 0.00012 0.00020
Br5 -0.00003 -0.00121 0.00066
Br6 0.00039 -0.00021 -0.00099
Br7 0.00044 0.00028 -0.00025
Br8 0.00041 0.00105 0.00028
Br9 -0.00034 -0.00107 -0.00087
Br10 0.00090 -0.00654 -0.01598
Br11 0.00025 -0.00016 -0.00045
Br12 -0.00110 -0.00192 -0.00004
Br13 -0.00020 0.00027 -0.00030
Br14 -0.00471 -0.00085 -0.00386
Br15 0.00043 0.00843 -0.00330
Br16 0.00038 0.00036 -0.00114
Br17 0.08616 0.01398 0.09473
Br18 -0.00301 0.00136 -0.00019
Br19 -0.00061 -0.00147 -0.00169
Br20 0.00144 -0.00190 -0.00011
Br21 0.00032 0.00014 0.00036
Br22 0.00049 -0.00038 -0.00041
Br23 0.00028 -0.00068 0.00019
Br24 0.00094 -0.00146 -0.00070
Br25 -0.00037 0.00158 -0.00072
Br26 -0.00160 -0.00056 -0.00079
Br27 -0.00041 0.00056 -0.00074
Br28 0.00076 0.00006 0.00047
Rb1 -0.00017 0.00026 0.00121
Rb2 0.00051 0.00031 0.00005
Rb3 0.00015 -0.00040 -0.00037
Sb1 -0.00052 -0.00204 0.00327
Sb2 -0.00053 -0.00082 -0.00196
Sb3 -0.00103 0.00374 0.00190
Sb4 0.00145 0.00129 -0.00109
Sb5 -0.08018 -0.01124 -0.06841

Br18 moved by 0.01500 0.00001 -0.00003; energy -120502.978450
Br1 -0.00018 -0.00028 0.00029
Br2 0.00115 -0.00670 -0.00600
Br3 0.00050 -0.00065 0.00082
Br4 -0.00007 -0.00032 -0.00014
Br5 0.00047 -0.00254 0.00008
Br6 0.00034 0.00009 -0.00004
Br7 -0.00904 -0.00219 -0.00037
Br8 -0.00044 0.00015 0.00043
Br9 -0.00003 -0.00121 0.00083
Br10 0.00211 -0.00084 -0.00201
Br11 0.00037 0.00035 0.00060
Br12 -0.00055 -0.00114 -0.00022
Br13 0.00023 -0.00063 0.00011
Br14 -0.00013 0.00041 0.00021
Br15 0.00331 0.00166 -0.00136
Br16 0.00009 0.00031 -0.00057
Br17 0.00601 0.00103 -0.00038
Br18 -0.06399 0.05590 -0.03195
Br19 -0.00012 -0.00049 -0.00005
Br20 0.00043 0.00023 0.00055
Br21 -0.00012 -0.00030 -0.00034
Br22 0.00051 -0.00018 0.00002
Br23 0.00085 -0.00091 -0.00067
Br24 0.00007 -0.00016 0.00048
Br25 0.00000 0.00090 -0.00028
Br26 -0.00168 -0.00032 -0.00120
Br27 0.00024 0.00061 0.00055
Br28 0.00104 0.00028 0.00162
Rb1 -0.00021 0.00057 -0.00008
Rb2 0.00097 0.00118 0.00052
Rb3 0.00008 0.00013 -0.00064
Sb1 -0.00071 0.00003 -0.00088
Sb2 0.06295 -0.04831 0.04048
Sb3 -0.00120 0.00102 -0.00200
Sb4 -0.00071 0.00377 0.00024
Sb5 -0.00252 -0.00142 0.00135

Br18 moved by -0.01500 -0.00001 0.00003; energy -120502.978456
Br1 0.00003 0.00005 -0.00022
Br2 -0.00100 0.00657 0.00636
Br3 0.00027 -0.00009 0.00001
Br4 -0.00105 0.00078 0.00027
Br5 0.00025 0.00183 0.00086
Br6 0.00047 0.00020 -0.00044
Br7 0.00887 0.00167 0.00015
Br8 0.00031 0.00044 0.00069
Br9 -0.00010 -0.00069 -0.00006
Br10 -0.00214 0.00030 0.00251
Br11 -0.00035 -0.00013 -0.00150
Br12 -0.00046 -0.00066 0.00005
Br13 -0.00023 0.00065 -0.00025
Br14 -0.00099 -0.00001 -0.00093
Br15 -0.00341 -0.00245 0.00137
Br16 0.00015 0.00010 -0.00053
Br17 -0.00599 -0.00151 -0.00172
Br18 0.06262 -0.05403 0.03074
Br19 0.00024 -0.00047 0.00021
Br20 0.00002 0.00036 0.00014
Br21 0.00063 0.00067 0.00040
Br22 0.00067 0.00031 0.00014
Br23 0.00008 0.00042 0.00033
Br24 0.00010 -0.00037 -0.00014
Br25 -0.00002 0.00091 -0.00054
Br26 -0.00138 -0.00086 -0.00029
Br27 -0.00064 0.00028 -0.00103
Br28 0.00070 0.00000 -0.00072
Rb1 -0.00023 0.00000 0.00006
Rb2 0.00013 -0.00071 0.00028
Rb3 0.00014 -0.00054 0.00011
Sb1 -0.00040 0.00039 0.00080
Sb2 -0.06161 0.04645 -0.03854
Sb3 0.00005 0.00041 0.00151
Sb4 0.00113 -0.00254 -0.00051
Sb5 0.00315 0.00227 0.00040

Br18 moved by 0.00432 0.01437 -0.00002; energy -120502.978578
Br1 -0.00014 -0.00009 -0.00004
Br2 -0.00443 0.00643 0.00307
Br3 0.00033 0.00010 -0.00006
Br4 -0.00087 0.00061 0.00020
Br5 -0.00033 0.00279 0.00162
Br6 0.00026 0.00027 -0.00026
Br7 -0.00081 0.00787 -0.00574
Br8 0.00023 0.00041 0.00069
Br9 -0.00006 -0.00085 0.00019
Br10 -0.00086 -0.00013 0.00118
Br11 -0.00019 0.00020 0.00034
Br12 -0.00033 -0.00092 0.00001
Br13 -0.00023 0.00058 -0.00027
Br14 -0.00075 0.00015 -0.00106
Br15 -0.00067 -0.00194 0.00067
Br16 0.00015 0.00008 -0.00051
Br17 0.00045 -0.00029 -0.00193
Br18 0.03397 -0.05844 0.02530
Br19 0.00004 -0.00052 0.00010
Br20 0.00014 0.00033 0.00026
Br21 0.00044 0.00038 0.00016
Br22 0.00083 0.00026 0.00019
Br23 0.00072 0.00236 -0.00053
Br24 0.00034 -0.00043 -0.00036
Br25 -0.00004 0.00095 -0.00039
Br26 -0.00123 -0.00056 -0.00096
Br27 -0.00031 0.00032 -0.00046
Br28 0.00100 -0.00021 0.00091
Rb1 -0.00023 0.00016 0.00007
Rb2 0.00032 -0.00050 0.00021
Rb3 0.00014 -0.00035 -0.00012
Sb1 -0.00070 0.00033 0.00019
Sb2 -0.03095 0.03916 -0.02357
Sb3 -0.00048 0.00056 0.00130
Sb4 0.00044 -0.00108 0.00015
Sb5 0.00383 0.00203 -0.00054

Br18 moved by -0.00432 -0.01437 0.00002; energy -120502.978586
Br1 -0.00001 -0.00013 0.00011
Br2 0.00470 -0.00659 -0.00270
Br3 0.00044 -0.00084 0.00087
Br4 -0.00026 -0.00015 -0.00006
Br5 0.00100 -0.00342 -0.00064
Br6 0.00055 0.00002 -0.00022
Br7 0.00080 -0.00860 0.00571
Br8 -0.00035 0.00018 0.00043
Br9 -0.00007 -0.00105 0.00057
Br10 0.00090 -0.00045 -0.00076
Br11 0.00019 0.00001 -0.00126
Br12 -0.00069 -0.00089 -0.00017
Br13 0.00022 -0.00056 0.00013
Br14 -0.00037 0.00025 0.00032
Br15 0.00062 0.00114 -0.00065
Br16 0.00009 0.00033 -0.00059
Br17 -0.00045 -0.00020 -0.00002
Br18 -0.03514 0.05836 -0.02574
Br19 0.00008 -0.00045 0.00007
Br20 0.00031 0.00026 0.00043
Br21 0.00007 -0.00001 -0.00010
Br22 0.00035 -0.00013 -0.00003
Br23 0.00021 -0.00271 0.00017
Br24 -0.00017 -0.00010 0.00072
Br25 0.00002 0.00086 -0.00043
Br26 -0.00181 -0.00062 -0.00057
Br27 -0.00009 0.00058 -0.00003
Br28 0.00074 0.00049 0.00000
Rb1 -0.00022 0.00042 -0.00009
Rb2 0.00077 0.00097 0.00060
Rb3 0.00009 -0.00006 -0.00041
Sb1 -0.00041 0.00009 -0.00026
Sb2 0.03174 -0.03901 0.02451
Sb3 -0.00065 0.00088 -0.00179
Sb4 0.00003 0.00229 -0.00043
Sb5 -0.00324 -0.00114 0.00230

Br18 moved by 0.00506 0.00530 0.01309; energy -120502.978695
Br1 -0.00037 -0.00037 0.00038
Br2 -0.00481 0.00305 -0.00468
Br3 0.00047 -0.00056 0.00059
Br4 -0.00042 0.00006 -0.00013
Br5 -0.00030 0.00079 0.00140
Br6 0.00032 0.00003 -0.00004
Br7 -0.00425 -0.00300 -0.00019
Br8 -0.00015 0.00022 0.00058
Br9 -0.00003 -0.00109 0.00070
Br10 0.00124 -0.00062 -0.00095
Br11 0.00037 0.00090 0.00254
Br12 -0.00047 -0.00103 -0.00015
Br13 -0.00004 -0.00009 -0.00012
Br14 -0.00046 0.00016 0.00021
Br15 0.00218 0.00118 -0.00105
Br16 0.00012 0.00027 -0.00050
Br17 0.00109 0.00002 -0.00068
Br18 -0.02945 0.02264 -0.03322
Br19 -0.00010 -0.00052 0.00002
Br20 0.00034 0.00027 0.00039
Br21 0.00008 -0.00006 -0.00026
Br22 0.00069 -0.00022 0.00020
Br23 0.00066 -0.00040 -0.00050
Br24 0.00000 -0.00018 0.00013
Br25 0.00003 0.00090 -0.00022
Br26 -0.00034 -0.00029 -0.00088
Br27 0.00013 0.00053 0.00032
Br28 0.00117 -0.00037 0.00476
Rb1 -0.00021 0.00049 -0.00003
Rb2 0.00062 0.00058 0.00056
Rb3 0.00011 0.00000 -0.00059
Sb1 -0.00088 0.00024 -0.00105
Sb2 0.03646 -0.02679 0.03141
Sb3 -0.00110 0.00179 -0.00135
Sb4 -0.00040 0.00243 0.00060
Sb5 -0.00232 -0.00095 0.00176

Br18 moved by -0.00506 -0.00530 -0.01309; energy -120502.978693
Br1 0.00022 0.00014 -0.00030
Br2 0.00496 -0.00313 0.00503
Br3 0.00029 -0.00018 0.00023
Br4 -0.00071 0.00039 0.00027
Br5 0.00098 -0.00148 -0.00045
Br6 0.00049 0.00026 -0.00045
Br7 0.00419 0.00251 -0.00003
Br8 0.00003 0.00037 0.00055
Br9 -0.00010 -0.00081 0.00006
Br10 -0.00124 0.00005 0.00141
Br11 -0.00038 -0.00072 -0.00360
Br12 -0.00054 -0.00077 -0.00002
Br13 0.00003 0.00010 -0.00002
Br14 -0.00067 0.00025 -0.00095
Br15 -0.00221 -0.00196 0.00106
Br16 0.00012 0.00014 -0.00060
Br17 -0.00114 -0.00052 -0.00129
Br18 0.02925 -0.02260 0.03363
Br19 0.00022 -0.00045 0.00014
Br20 0.00011 0.00031 0.00029
Br21 0.00042 0.00043 0.00032
Br22 0.00049 0.00035 -0.00005
Br23 0.00025 -0.00007 0.00017
Br24 0.00018 -0.00035 0.00023
Br25 -0.00005 0.00090 -0.00060
Br26 -0.00269 -0.00089 -0.00064
Br27 -0.00052 0.00036 -0.00082
Br28 0.00059 0.00064 -0.00364
Rb1 -0.00024 0.00009 0.00001
Rb2 0.00047 -0.00011 0.00025
Rb3 0.00012 -0.00041 0.00007
Sb1 -0.00024 0.00019 0.00098
Sb2 -0.03649 0.02676 -0.03120
Sb3 -0.00002 -0.00040 0.00089
Sb4 0.00085 -0.00119 -0.00093
Sb5 0.00299 0.00180 0.00000

Br19 moved by 0.01500 0.00001 -0.00003; energy -120502.978156
Br1 -0.00030 -0.00022 -0.00023
Br2 0.00145 0.00013 -0.00081
Br3 0.00146 -0.00194 0.00036
Br4 -0.00115 0.00028 0.00096
Br5 0.00046 -0.00060 0.00079
Br6 0.01215 -0.00771 0.00777
Br7 -0.00027 -0.00050 -0.00001
Br8 -0.00035 0.00008 0.00016
Br9 -0.00010 -0.00193 0.00058
Br10 -0.00057 0.00051 0.00110
Br11 0.00628 -0.00067 0.00050
Br12 -0.00107 -0.00163 -0.00006
Br13 0.00170 0.00068 0.00069
Br14 -0.00075 -0.00135 -0.00130
Br15 -0.00006 0.00022 0.00038
Br16 -0.00005 0.00028 -0.00077
Br17 0.00111 -0.00090 -0.00038
Br18 -0.00015 -0.00026 0.00002
Br19 -0.10243 0.03675 -0.06585
Br20 0.08418 -0.03053 0.05704
Br21 0.00028 0.00018 0.00014
Br22 0.00350 0.00072 -0.00138
Br23 0.00084 -0.00059 -0.00009
Br24 0.00099 -0.00013 -0.00021
Br25 0.00127 0.00011 -0.00163
Br26 -0.00112 -0.00063 -0.00097
Br27 -0.00026 0.00040 -0.00054
Br28 0.00059 0.00022 0.00049
Rb1 0.00038 0.00011 0.00049
Rb2 0.00054 0.00021 0.00027
Rb3 -0.00004 0.00026 -0.00003
Sb1 -0.00010 0.00038 0.00158
Sb2 0.00050 0.00026 0.00007
Sb3 -0.00901 0.00642 0.00401
Sb4 -0.00020 0.00231 -0.00273
Sb5 0.00030 -0.00092 -0.00041

Br19 moved by -0.01500 -0.00001 0.00003; energy -120502.978133
Br1 0.00015 0.00001 0.00031
Br2 -0.00137 -0.00021 0.00122
Br3 -0.00070 0.00120 0.00047
Br4 0.00001 0.00018 -0.00082
Br5 0.00024 -0.00012 0.00015
Br6 -0.01149 0.00807 -0.00839
Br7 0.00019 -0.00004 -0.00017
Br8 0.00024 0.00051 0.00097
Br9 -0.00003 0.00000 0.00020
Br10 0.00060 -0.00108 -0.00068
Br11 -0.00611 0.00080 -0.00129
Br12 0.00004 -0.00019 -0.00012
Br13 -0.00166 -0.00067 -0.00085
Br14 -0.00038 0.00174 0.00058
Br15 0.00005 -0.00098 -0.00039
Br16 0.00029 0.00013 -0.00033
Br17 -0.00113 0.00041 -0.00158
Br18 0.00021 -0.00033 0.00027
Br19 0.10666 -0.03990 0.07016
Br20 -0.08781 0.03327 -0.06040
Br21 0.00023 0.00020 -0.00008
Br22 -0.00233 -0.00060 0.00153
Br23 0.00008 0.00012 -0.00025
Br24 -0.00081 -0.00041 0.00057
Br25 -0.00126 0.00169 0.00079
Br26 -0.00193 -0.00054 -0.00055
Br27 -0.00014 0.00049 0.00004
Br28 0.00115 0.00006 0.00043
Rb1 -0.00083 0.00046 -0.00052
Rb2 0.00055 0.00027 0.00053
Rb3 0.00028 -0.00066 -0.00049
Sb1 -0.00104 0.00004 -0.00165
Sb2 -0.00077 0.00034 0.00031
Sb3 0.00788 -0.00490 -0.00462
Sb4 0.00063 -0.00107 0.00244
Sb5 0.00028 0.00174 0.00220

Br19 moved by 0.00432 0.01437 -0.00002; energy -120502.978820
Br1 0.00001 -0.00012 -0.00002
Br2 0.00063 -0.00013 -0.00039
Br3 0.00022 -0.00010 0.00014
Br4 0.00006 -0.00011 -0.00036
Br5 0.00033 -0.00038 0.00055
Br6 -0.00415 -0.00083 -0.00187
Br7 0.00004 -0.00024 -0.00022
Br8 -0.00009 0.00027 0.00094
Br9 0.00001 -0.00092 0.00048
Br10 0.00017 -0.00047 0.00001
Br11 0.00155 -0.00167 0.00169
Br12 -0.00007 -0.00073 0.00024
Br13 0.00246 0.00267 -0.00137
Br14 -0.00080 0.00014 -0.00012
Br15 0.00008 -0.00046 0.00002
Br16 0.00022 0.00019 -0.00054
Br17 -0.00142 0.00224 -0.00011
Br18 -0.00003 -0.00031 0.00008
Br19 0.00653 -0.01645 0.00826
Br20 -0.00217 0.00995 -0.00216
Br21 -0.00042 0.00000 -0.00085
Br22 0.00053 0.00072 -0.00122
Br23 -0.00023 0.00047 0.00026
Br24 0.00062 0.00134 0.00010
Br25 -0.00055 0.00210 0.00001
Br26 -0.00168 -0.00053 -0.00098
Br27 -0.00019 0.00031 -0.00036
Br28 0.00083 0.00018 0.00056
Rb1 -0.00069 -0.00042 0.00031
Rb2 0.00045 0.00033 0.00027
Rb3 0.00017 -0.00045 -0.00033
Sb1 -0.00163 0.00048 -0.00013
Sb2 0.00002 0.00042 0.00027
Sb3 0.00010 0.00084 -0.00269
Sb4 -0.00071 0.00111 -0.00120
Sb5 -0.00018 0.00058 0.00073

Br19 moved by -0.00432 -0.01437 0.00002; energy -120502.978832
Br1 -0.00017 -0.00011 0.00010
Br2 -0.00048 0.00005 0.00076
Br3 0.00055 -0.00065 0.00068
Br4 -0.00118 0.00057 0.00049
Br5 0.00037 -0.00033 0.00038
Br6 0.00497 0.00110 0.00137
Br7 -0.00012 -0.00030 0.00003
Br8 -0.00006 0.00031 0.00016
Br9 -0.00015 -0.00099 0.00028
Br10 -0.00015 -0.00011 0.00041
Br11 -0.00159 0.00188 -0.00259
Br12 -0.00094 -0.00107 -0.00041
Br13 -0.00253 -0.00276 0.00134
Br14 -0.00032 0.00026 -0.00061
Br15 -0.00008 -0.00029 -0.00003
Br16 0.00001 0.00022 -0.00056
Br17 0.00137 -0.00264 -0.00179
Br18 0.00009 -0.00028 0.00020
Br19 -0.00695 0.01578 -0.00875
Br20 0.00321 -0.00969 0.00334
Br21 0.00093 0.00037 0.00092
Br22 0.00068 -0.00059 0.00134
Br23 0.00115 -0.00094 -0.00059
Br24 -0.00040 -0.00176 0.00025
Br25 0.00056 -0.00032 -0.00082
Br26 -0.00134 -0.00064 -0.00054
Br27 -0.00020 0.00059 -0.00013
Br28 0.00090 0.00010 0.00036
Rb1 0.00024 0.00099 -0.00033
Rb2 0.00065 0.00015 0.00053
Rb3 0.00006 0.00004 -0.00020
Sb1 0.00053 -0.00006 0.00007
Sb2 -0.00028 0.00017 0.00009
Sb3 -0.00128 0.00061 0.00222
Sb4 0.00119 0.00008 0.00095
Sb5 0.00074 0.00025 0.00104

Br19 moved by 0.00506 0.00530 0.01309; energy -120502.978357
Br1 -0.00011 -0.00030 -0.00026
Br2 -0.00075 0.00033 0.00110
Br3 0.00165 -0.00221 0.00032
Br4 -0.00109 0.00037 0.00080
Br5 0.00045 -0.00055 0.00071
Br6 0.01440 -0.00874 0.00317
Br7 -0.00043 -0.00052 0.00022
Br8 -0.00041 0.00016 0.00023
Br9 -0.00003 -0.00152 0.00035
Br10 -0.00039 0.00024 0.00086
Br11 0.00343 0.00075 -0.00140
Br12 -0.00109 -0.00154 -0.00015
Br13 0.00050 -0.00003 0.00109
Br14 -0.00067 -0.00061 -0.00126
Br15 0.00006 -0.00046 0.00057
Br16 0.00004 0.00027 -0.00085
Br17 -0.00060 0.00226 0.00068
Br18 -0.00015 -0.00025 0.00006
Br19 -0.07942 0.02689 -0.06688
Br20 0.06793 -0.02233 0.05521
Br21 0.00042 0.00028 0.00032
Br22 0.00255 -0.00061 0.00123
Br23 0.00094 -0.00077 -0.00015
Br24 0.00076 0.00015 -0.00028
Br25 0.00050 0.00184 -0.00141
Br26 -0.00137 -0.00056 -0.00108
Br27 -0.00010 0.00034 -0.00065
Br28 0.00051 0.00024 0.00068
Rb1 0.00028 0.00037 0.00051
Rb2 0.00055 0.00023 0.00020
Rb3 0.00010 -0.00001 -0.00005
Sb1 -0.00154 0.00066 0.00201
Sb2 0.00023 -0.00017 -0.00051
Sb3 -0.00750 0.00444 0.00714
Sb4 0.00026 0.00135 -0.00187
Sb5 0.00006 0.00005 -0.00067

Br19 moved by -0.00506 -0.00530 -0.01309; energy -120502.978349
Br1 -0.00005 0.00008 0.00034
Br2 0.00089 -0.00041 -0.00074
Br3 -0.00088 0.00146 0.00050
Br4 -0.00004 0.00009 -0.00065
Br5 0.00025 -0.00016 0.00023
Br6 -0.01365 0.00906 -0.00371
Br7 0.00035 -0.00002 -0.00041
Br8 0.00028 0.00043 0.00089
Br9 -0.00010 -0.00037 0.00041
Br10 0.00041 -0.00082 -0.00043
Br11 -0.00338 -0.00051 0.00045
Br12 0.00005 -0.00030 -0.00003
Br13 -0.00048 0.00011 -0.00122
Br14 -0.00044 0.00102 0.00053
Br15 -0.00007 -0.00030 -0.00055
Br16 0.00020 0.00014 -0.00026
Br17 0.00056 -0.00269 -0.00261
Br18 0.00021 -0.00034 0.00023
Br19 0.08297 -0.03005 0.06890
Br20 -0.07085 0.02492 -0.05631
Br21 0.00009 0.00010 -0.00025
Br22 -0.00137 0.00075 -0.00111
Br23 -0.00001 0.00029 -0.00019
Br24 -0.00059 -0.00067 0.00064
Br25 -0.00054 -0.00001 0.00063
Br26 -0.00167 -0.00061 -0.00042
Br27 -0.00030 0.00055 0.00015
Br28 0.00124 0.00004 0.00022
Rb1 -0.00073 0.00021 -0.00054
Rb2 0.00054 0.00024 0.00060
Rb3 0.00013 -0.00040 -0.00047
Sb1 0.00042 -0.00025 -0.00210
Sb2 -0.00050 0.00077 0.00087
Sb3 0.00635 -0.00302 -0.00758
Sb4 0.00019 -0.00011 0.00156
Sb5 0.00052 0.00079 0.00243

Br20 moved by 0.01500 0.00001 -0.00003; energy -120502.978174
Br1 0.00008 -0.00012 0.00044
Br2 0.00040 -0.00049 -0.00058
Br3 -0.00131 0.00169 0.00078
Br4 0.00035 0.00008 -0.00119
Br5 0.00022 0.00009 0.00005
Br6 -0.00255 0.00629 0.00131
Br7 0.00040 0.00007 -0.00054
Br8 0.00074 0.00170 0.00121
Br9 0.00014 -0.00016 0.00038
Br10 0.00097 -0.00148 -0.00103
Br11 0.00357 0.00014 0.00038
Br12 0.00015 -0.00015 -0.00019
Br13 -0.00025 -0.00053 -0.00057
Br14 -0.00044 0.00081 0.00108
Br15 0.00007 -0.00121 -0.00016
Br16 0.00030 0.00018 -0.00012
Br17 -0.00050 -0.00087 -0.00194
Br18 0.00023 -0.00044 0.00026
Br19 0.08806 -0.03018 0.05993
Br20 -0.10137 0.02779 -0.05254
Br21 0.00006 0.00015 -0.00057
Br22 0.00001 0.00055 0.00037
Br23 -0.00018 0.00055 -0.00022
Br24 -0.00112 -0.00017 0.00083
Br25 -0.00005 0.00061 0.00021
Br26 -0.00239 0.00004 -0.00013
Br27 -0.00034 0.00047 0.00011
Br28 0.00126 -0.00005 0.00050
Rb1 -0.00102 0.00189 -0.00150
Rb2 0.00068 0.00003 0.00075
Rb3 0.00026 -0.00103 -0.00060
Sb1 -0.00068 -0.00070 -0.00282
Sb2 -0.00059 0.00075 0.00086
Sb3 0.01515 -0.00709 -0.01084
Sb4 -0.00032 -0.00150 0.00334
Sb5 -0.00001 0.00228 0.00273

Br20 moved by -0.01500 -0.00001 0.00003; energy -120502.978185
Br1 -0.00023 -0.00009 -0.00038
Br2 -0.00025 0.00040 0.00094
Br3 0.00209 -0.00244 0.00003
Br4 -0.00151 0.00039 0.00137
Br5 0.00048 -0.00083 0.00090
Br6 0.00307 -0.00601 -0.00192
Br7 -0.00048 -0.00061 0.00036
Br8 -0.00085 -0.00112 -0.00008
Br9 -0.00027 -0.00176 0.00039
Br10 -0.00096 0.00092 0.00146
Br11 -0.00371 0.00011 -0.00129
Br12 -0.00120 -0.00170 0.00001
Br13 0.00025 0.00060 0.00039
Br14 -0.00067 -0.00039 -0.00181
Br15 -0.00008 0.00045 0.00016
Br16 -0.00005 0.00022 -0.00100
Br17 0.00048 0.00037 -0.00003
Br18 -0.00017 -0.00014 0.00003
Br19 -0.08392 0.02693 -0.05552
Br20 0.09830 -0.02514 0.04909
Br21 0.00046 0.00023 0.00065
Br22 0.00124 -0.00042 -0.00025
Br23 0.00113 -0.00105 -0.00013
Br24 0.00130 -0.00037 -0.00047
Br25 0.00003 0.00123 -0.00105
Br26 -0.00064 -0.00119 -0.00136
Br27 -0.00006 0.00042 -0.00061
Br28 0.00049 0.00032 0.00042
Rb1 0.00057 -0.00128 0.00148
Rb2 0.00041 0.00044 0.00005
Rb3 -0.00003 0.00063 0.00008
Sb1 -0.00047 0.00112 0.00279
Sb2 0.00033 -0.00016 -0.00050
Sb3 -0.01648 0.00861 0.01045
Sb4 0.00078 0.00277 -0.00368
Sb5 0.00061 -0.00147 -0.00097

Br20 moved by 0.00432 0.01437 -0.00002; energy -120502.978699
Br1 -0.00033 -0.00037 0.00009
Br2 0.00017 0.00011 0.00006
Br3 0.00006 0.00018 0.00027
Br4 -0.00014 0.00010 -0.00050
Br5 0.00040 -0.00022 0.00032
Br6 0.00380 0.00395 0.00054
Br7 -0.00013 -0.00034 0.00001
Br8 0.00092 0.00301 -0.00010
Br9 -0.00008 -0.00063 0.00034
Br10 -0.00023 0.00015 0.00086
Br11 0.00260 0.00109 -0.00200
Br12 0.00000 -0.00028 0.00004
Br13 -0.00075 0.00004 -0.00019
Br14 -0.00135 0.00146 -0.00039
Br15 -0.00004 -0.00011 0.00013
Br16 0.00012 0.00021 -0.00044
Br17 0.00068 0.00054 0.00043
Br18 0.00003 -0.00029 0.00016
Br19 -0.00619 0.01052 -0.00542
Br20 -0.00266 -0.03136 0.00486
Br21 0.00000 0.00005 -0.00029
Br22 0.00276 0.00031 -0.00055
Br23 0.00012 0.00003 -0.00004
Br24 0.00005 -0.00041 0.00004
Br25 -0.00041 0.00074 0.00015
Br26 -0.00121 0.00260 0.00286
Br27 -0.00020 0.00054 -0.00004
Br28 0.00131 0.00002 0.00020
Rb1 0.00167 0.00677 -0.00326
Rb2 0.00057 0.00038 0.00036
Rb3 0.00007 -0.00023 -0.00042
Sb1 -0.00008 0.00043 -0.00081
Sb2 -0.00006 0.00035 0.00000
Sb3 -0.00227 0.00093 0.00177
Sb4 0.00050 0.00003 0.00064
Sb5 0.00029 -0.00028 0.00030

Br20 moved by -0.00432 -0.01437 0.00002; energy -120502.978691
Br1 0.00018 0.00014 -0.00001
Br2 -0.00002 -0.00019 0.00032
Br3 0.00070 -0.00091 0.00055
Br4 -0.00098 0.00035 0.00063
Br5 0.00030 -0.00050 0.00061
Br6 -0.00312 -0.00354 -0.00109
Br7 0.00005 -0.00021 -0.00019
Br8 -0.00113 -0.00256 0.00124
Br9 -0.00007 -0.00129 0.00043
Br10 0.00026 -0.00073 -0.00043
Br11 -0.00260 -0.00087 0.00109
Br12 -0.00101 -0.00153 -0.00020
Br13 0.00076 -0.00001 0.00005
Br14 0.00020 -0.00102 -0.00032
Br15 0.00003 -0.00065 -0.00013
Br16 0.00012 0.00020 -0.00066
Br17 -0.00068 -0.00099 -0.00233
Br18 0.00003 -0.00030 0.00013
Br19 0.00562 -0.01104 0.00501
Br20 0.00392 0.03122 -0.00328
Br21 0.00050 0.00032 0.00034
Br22 -0.00157 -0.00018 0.00070
Br23 0.00079 -0.00049 -0.00030
Br24 0.00013 -0.00011 0.00033
Br25 0.00039 0.00108 -0.00096
Br26 -0.00183 -0.00385 -0.00450
Br27 -0.00020 0.00035 -0.00045
Br28 0.00042 0.00027 0.00073
Rb1 -0.00203 -0.00586 0.00303
Rb2 0.00053 0.00009 0.00044
Rb3 0.00016 -0.00018 -0.00011
Sb1 -0.00102 -0.00003 0.00075
Sb2 -0.00021 0.00024 0.00036
Sb3 0.00118 0.00046 -0.00234
Sb4 -0.00005 0.00119 -0.00091
Sb5 0.00027 0.00112 0.00148

Br20 moved by 0.00506 0.00530 0.01309; energy -120502.978365
Br1 -0.00013 -0.00022 0.00051
Br2 0.00015 -0.00081 -0.00005
Br3 -0.00184 0.00251 0.00090
Br4 0.00004 0.00013 -0.00085
Br5 0.00014 -0.00006 0.00006
Br6 -0.00651 0.00803 0.01190
Br7 0.00045 0.00017 -0.00055
Br8 0.00026 0.00116 0.00107
Br9 -0.00014 0.00011 0.00024
Br10 0.00076 -0.00115 -0.00046
Br11 -0.00066 -0.00106 0.00158
Br12 -0.00016 -0.00050 -0.00020
Br13 -0.00006 0.00005 -0.00015
Br14 -0.00133 0.00191 0.00126
Br15 -0.00001 -0.00071 0.00012
Br16 0.00026 0.00015 -0.00006
Br17 0.00024 0.00000 -0.00030
Br18 0.00026 -0.00046 0.00021
Br19 0.07083 -0.02202 0.05561
Br20 -0.07016 0.01298 -0.06481
Br21 0.00017 0.00020 -0.00039
Br22 -0.00299 -0.00012 0.00081
Br23 0.00014 0.00022 -0.00032
Br24 -0.00086 -0.00036 0.00096
Br25 -0.00082 0.00056 0.00114
Br26 -0.00178 0.00381 0.00362
Br27 -0.00030 0.00057 0.00035
Br28 0.00180 -0.00022 0.00020
Rb1 -0.00101 0.00029 -0.00110
Rb2 0.00065 0.00000 0.00084
Rb3 0.00017 -0.00098 -0.00058
Sb1 0.00025 -0.00082 -0.00345
Sb2 -0.00059 0.00089 0.00123
Sb3 0.01291 -0.00485 -0.01439
Sb4 -0.00018 -0.00105 0.00259
Sb5 0.00000 0.00166 0.00247

Br20 moved by -0.00506 -0.00530 -0.01309; energy -120502.978358
Br1 -0.00001 0.00000 -0.00045
Br2 -0.00001 0.00072 0.00045
Br3 0.00265 -0.00331 -0.00008
Br4 -0.00119 0.00034 0.00102
Br5 0.00056 -0.00066 0.00088
Br6 0.00712 -0.00777 -0.01302
Br7 -0.00053 -0.00071 0.00037
Br8 -0.00037 -0.00056 0.00006
Br9 0.00001 -0.00203 0.00053
Br10 -0.00074 0.00058 0.00090
Br11 0.00074 0.00132 -0.00255
Br12 -0.00088 -0.00134 0.00002
Br13 0.00006 0.00000 -0.00001
Br14 0.00025 -0.00153 -0.00200
Br15 0.00000 -0.00005 -0.00012
Br16 -0.00002 0.00026 -0.00105
Br17 -0.00021 -0.00044 -0.00155
Br18 -0.00020 -0.00013 0.00008
Br19 -0.06731 0.01898 -0.05364
Br20 0.06740 -0.01016 0.06429
Br21 0.00035 0.00018 0.00048
Br22 0.00416 0.00023 -0.00067
Br23 0.00080 -0.00071 -0.00002
Br24 0.00105 -0.00017 -0.00060
Br25 0.00079 0.00128 -0.00198
Br26 -0.00127 -0.00519 -0.00532
Br27 -0.00010 0.00032 -0.00085
Br28 -0.00008 0.00050 0.00073
Rb1 0.00057 0.00027 0.00107
Rb2 0.00044 0.00047 -0.00004
Rb3 0.00006 0.00059 0.00007
Sb1 -0.00139 0.00126 0.00341
Sb2 0.00033 -0.00029 -0.00087
Sb3 -0.01423 0.00629 0.01410
Sb4 0.00063 0.00230 -0.00293
Sb5 0.00058 -0.00083 -0.00070

Br21 moved by 0.01500 0.00001 -0.00003; energy -120502.978339
Br1 -0.00019 -0.00001 0.00001
Br2 0.00007 -0.00018 0.00003
Br3 0.00443 0.00053 0.00338
Br4 0.01166 0.00140 0.00361
Br5 0.00385 0.00495 0.00227
Br6 0.00084 -0.00013 -0.00024
Br7 0.00218 0.00175 -0.00098
Br8 -0.00003 0.00057 0.00072
Br9 -0.00031 -0.00100 0.00051
Br10 0.00018 -0.00013 0.00005
Br11 0.00004 0.00010 -0.00042
Br12 0.00291 0.00138 0.00316
Br13 0.00109 0.00207 0.00268
Br14 -0.00057 0.00025 -0.00045
Br15 0.00039 -0.00004 -0.00015
Br16 -0.00109 0.00070 -0.00043
Br17 0.00001 -0.00018 -0.00108
Br18 -0.00035 0.00002 -0.00003
Br19 0.00009 -0.00119 0.00054
Br20 0.00003 0.00010 0.00040
Br21 -0.07830 -0.03272 -0.03447
Br22 0.00139 -0.00007 0.00106
Br23 -0.00043 -0.00258 -0.00282
Br24 0.00012 -0.00024 0.00013
Br25 0.00000 0.00088 -0.00055
Br26 -0.00159 -0.00011 -0.00113
Br27 -0.00048 0.00047 -0.00025
Br28 0.00113 0.00017 0.00062
Rb1 0.00264 0.00126 -0.00331
Rb2 0.00137 0.00022 -0.00178
Rb3 0.00015 -0.00025 -0.00026
Sb1 0.00078 -0.00045 -0.00039
Sb2 -0.00030 0.00016 0.00133
Sb3 -0.00154 0.00010 -0.00011
Sb4 0.05006 0.02255 0.02712
Sb5 -0.00021 -0.00035 0.00122

Br21 moved by -0.01500 -0.00001 0.00003; energy -120502.978320
Br1 0.00004 -0.00022 0.00007
Br2 0.00007 0.00010 0.00033
Br3 -0.00356 -0.00126 -0.00243
Br4 -0.01335 -0.00091 -0.00351
Br5 -0.00318 -0.00583 -0.00130
Br6 -0.00003 0.00042 -0.00024
Br7 -0.00221 -0.00223 0.00077
Br8 -0.00010 0.00002 0.00039
Br9 0.00018 -0.00091 0.00025
Br10 -0.00015 -0.00045 0.00036
Br11 -0.00003 0.00013 -0.00050
Br12 -0.00390 -0.00319 -0.00332
Br13 -0.00108 -0.00202 -0.00291
Br14 -0.00055 0.00016 -0.00027
Br15 -0.00040 -0.00072 0.00014
Br16 0.00135 -0.00032 -0.00071
Br17 -0.00001 -0.00030 -0.00087
Br18 0.00040 -0.00060 0.00031
Br19 0.00003 0.00023 -0.00039
Br20 0.00043 0.00049 0.00029
Br21 0.08119 0.03470 0.03665
Br22 -0.00023 0.00021 -0.00091
Br23 0.00138 0.00213 0.00251
Br24 0.00005 -0.00029 0.00023
Br25 -0.00002 0.00092 -0.00027
Br26 -0.00144 -0.00107 -0.00039
Br27 0.00008 0.00042 -0.00025
Br28 0.00060 0.00011 0.00031
Rb1 -0.00314 -0.00071 0.00340
Rb2 -0.00015 0.00026 0.00246
Rb3 0.00009 -0.00015 -0.00027
Sb1 -0.00192 0.00090 0.00033
Sb2 0.00003 0.00043 -0.00095
Sb3 0.00042 0.00130 -0.00037
Sb4 -0.05167 -0.02291 -0.02954
Sb5 0.00079 0.00118 0.00056

Br21 moved by 0.00432 0.01437 -0.00002; energy -120502.978462
Br1 -0.00008 0.00013 -0.00011
Br2 0.00005 0.00006 0.00027
Br3 0.00381 -0.00074 0.00417
Br4 0.00039 -0.00079 0.00104
Br5 0.00913 0.00918 0.00184
Br6 0.00075 -0.00016 0.00000
Br7 0.00240 0.00234 -0.00071
Br8 0.00000 0.00040 0.00081
Br9 -0.00031 -0.00126 0.00083
Br10 0.00022 -0.00010 0.00017
Br11 0.00002 0.00017 -0.00060
Br12 0.00275 0.00037 0.00247
Br13 -0.00213 0.00052 -0.00444
Br14 -0.00003 0.00029 0.00022
Br15 0.00041 -0.00006 -0.00018
Br16 -0.00076 0.00139 0.00071
Br17 0.00004 -0.00017 -0.00100
Br18 -0.00054 0.00013 -0.00013
Br19 0.00006 -0.00087 0.00039
Br20 0.00013 0.00011 0.00044
Br21 -0.05406 -0.04860 -0.03324
Br22 0.00060 0.00097 -0.00083
Br23 0.00221 0.00272 0.00592
Br24 0.00005 -0.00033 0.00041
Br25 -0.00006 0.00080 -0.00038
Br26 -0.00179 0.00012 -0.00128
Br27 -0.00023 0.00045 -0.00007
Br28 0.00128 0.00008 0.00065
Rb1 0.00164 0.00113 -0.00224
Rb2 0.00038 0.00047 0.00068
Rb3 -0.00009 -0.00007 -0.00069
Sb1 0.00033 -0.00006 -0.00062
Sb2 0.00032 -0.00034 0.00100
Sb3 -0.00149 0.00236 -0.00134
Sb4 0.03497 0.03025 0.02494
Sb5 -0.00035 -0.00091 0.00091

Br21 moved by -0.00432 -0.01437 0.00002; energy -120502.978448
Br1 -0.00007 -0.00036 0.00019
Br2 0.00010 -0.00014 0.00009
Br3 -0.00300 -0.00009 -0.00325
Br4 -0.00150 0.00127 -0.00088
Br5 -0.00875 -0.01032 -0.00086
Br6 0.00007 0.00044 -0.00048
Br7 -0.00239 -0.00279 0.00052
Br8 -0.00012 0.00020 0.00032
Br9 0.00018 -0.00064 -0.00006
Br10 -0.00020 -0.00048 0.00025
Br11 -0.00002 0.00005 -0.00032
Br12 -0.00375 -0.00216 -0.00263
Br13 0.00216 -0.00049 0.00434
Br14 -0.00108 0.00011 -0.00093
Br15 -0.00041 -0.00070 0.00018
Br16 0.00098 -0.00096 -0.00178
Br17 -0.00005 -0.00032 -0.00095
Br18 0.00060 -0.00072 0.00042
Br19 0.00006 -0.00010 -0.00022
Br20 0.00032 0.00047 0.00025
Br21 0.05636 0.04989 0.03466
Br22 0.00055 -0.00087 0.00099
Br23 -0.00127 -0.00327 -0.00641
Br24 0.00012 -0.00021 -0.00004
Br25 0.00005 0.00101 -0.00043
Br26 -0.00125 -0.00131 -0.00024
Br27 -0.00017 0.00044 -0.00042
Br28 0.00045 0.00020 0.00028
Rb1 -0.00210 -0.00053 0.00223
Rb2 0.00071 0.00001 0.00012
Rb3 0.00032 -0.00034 0.00015
Sb1 -0.00143 0.00047 0.00053
Sb2 -0.00058 0.00095 -0.00062
Sb3 0.00042 -0.00086 0.00086
Sb4 -0.03626 -0.02960 -0.02670
Sb5 0.00094 0.00173 0.00087

Br21 moved by 0.00506 0.00530 0.01309; energy -120502.978132
Br1 -0.00022 -0.00001 0.00021
Br2 0.00003 -0.00038 -0.00036
Br3 0.00504 0.00062 0.00430
Br4 -0.00003 0.00065 0.00007
Br5 0.00305 0.00135 0.00067
Br6 0.00100 -0.00006 0.00009
Br7 0.00228 0.00197 -0.00147
Br8 -0.00003 0.00090 0.00113
Br9 -0.00038 -0.00107 0.00088
Br10 0.00014 -0.00015 0.00015
Br11 0.00010 0.00010 -0.00024
Br12 0.00431 0.00165 0.00300
Br13 0.00591 0.00168 0.00603
Br14 -0.00026 0.00061 0.00000
Br15 0.00045 0.00010 -0.00014
Br16 -0.00145 0.00214 0.00118
Br17 -0.00023 -0.00015 -0.00126
Br18 -0.00059 0.00015 -0.00025
Br19 0.00016 -0.00161 0.00088
Br20 -0.00038 0.00005 0.00022
Br21 -0.06771 -0.04632 -0.07596
Br22 0.00197 -0.00050 0.00163
Br23 0.00339 0.00543 0.00697
Br24 0.00021 -0.00022 0.00036
Br25 -0.00003 0.00103 -0.00028
Br26 -0.00146 -0.00013 -0.00108
Br27 -0.00030 0.00063 -0.00004
Br28 0.00103 0.00018 0.00062
Rb1 -0.00059 0.00059 0.00050
Rb2 -0.00212 0.00061 0.00406
Rb3 -0.00020 -0.00032 -0.00104
Sb1 0.00097 -0.00103 -0.00177
Sb2 -0.00045 -0.00044 0.00214
Sb3 -0.00253 -0.00022 -0.00094
Sb4 0.04879 0.03281 0.04824
Sb5 0.00015 -0.00065 0.00150

Br21 moved by -0.00506 -0.00530 -0.01309; energy -120502.978102
Br1 0.00007 -0.00022 -0.00013
Br2 0.00012 0.00029 0.00072
Br3 -0.00412 -0.00132 -0.00336
Br4 -0.00115 -0.00015 0.00012
Br5 -0.00237 -0.00213 0.00035
Br6 -0.00020 0.00035 -0.00057
Br7 -0.00235 -0.00250 0.00126
Br8 -0.00009 -0.00031 0.00001
Br9 0.00025 -0.00084 -0.00011
Br10 -0.00012 -0.00043 0.00027
Br11 -0.00010 0.00013 -0.00068
Br12 -0.00533 -0.00346 -0.00317
Br13 -0.00609 -0.00154 -0.00650
Br14 -0.00087 -0.00020 -0.00074
Br15 -0.00046 -0.00086 0.00014
Br16 0.00164 -0.00168 -0.00225
Br17 0.00023 -0.00033 -0.00068
Br18 0.00065 -0.00074 0.00054
Br19 -0.00005 0.00067 -0.00074
Br20 0.00085 0.00053 0.00048
Br21 0.07225 0.04901 0.07903
Br22 -0.00079 0.00061 -0.00147
Br23 -0.00244 -0.00622 -0.00764
Br24 -0.00003 -0.00030 0.00000
Br25 0.00001 0.00077 -0.00053
Br26 -0.00158 -0.00105 -0.00044
Br27 -0.00010 0.00027 -0.00046
Br28 0.00070 0.00010 0.00031
Rb1 0.00008 -0.00002 -0.00045
Rb2 0.00329 -0.00012 -0.00331
Rb3 0.00043 -0.00008 0.00053
Sb1 -0.00205 0.00146 0.00171
Sb2 0.00019 0.00104 -0.00177
Sb3 0.00141 0.00158 0.00050
Sb4 -0.05232 -0.03378 -0.05121
Sb5 0.00042 0.00148 0.00026

Br22 moved by 0.01500 0.00001 -0.00003; energy -120502.978351
Br1 0.00067 -0.00021 -0.00009
Br2 0.00060 0.00009 0.00149
Br3 0.00230 0.00480 0.00184
Br4 -0.00039 0.00015 0.00012
Br5 0.00202 0.00027 0.00090
Br6 0.01379 0.00205 0.00305
Br7 0.00031 0.00033 -0.00038
Br8 -0.00013 0.00027 0.00046
Br9 -0.00016 -0.00105 0.00043
Br10 0.00059 -0.00031 -0.00036
Br11 0.00191 0.00122 0.00335
Br12 -0.00062 -0.00100 -0.00012
Br13 0.00021 0.00003 0.00008
Br14 0.00223 0.00293 0.00184
Br15 0.00006 -0.00007 -0.00005
Br16 0.00023 0.00015 -0.00053
Br17 0.00005 -0.00021 -0.00089
Br18 -0.00005 -0.00002 0.00018
Br19 0.00299 -0.00144 0.00159
Br20 -0.00046 0.00273 -0.00450
Br21 0.00107 -0.00003 0.00138
Br22 -0.07784 -0.03840 -0.04011
Br23 0.00064 -0.00019 -0.00025
Br24 -0.00065 -0.00259 -0.00274
Br25 0.00006 0.00096 -0.00054
Br26 -0.00213 0.00007 -0.00060
Br27 -0.00012 0.00036 -0.00011
Br28 0.00259 0.00199 0.00139
Rb1 -0.00001 -0.00100 -0.00031
Rb2 0.00068 0.00047 0.00031
Rb3 0.00023 -0.00024 -0.00047
Sb1 -0.00074 -0.00002 0.00015
Sb2 -0.00035 -0.00088 -0.00102
Sb3 0.05091 0.02919 0.03482
Sb4 -0.00089 -0.00007 -0.00068
Sb5 0.00040 -0.00034 0.00037

Br22 moved by -0.01500 -0.00001 0.00003; energy -120502.978344
Br1 -0.00082 -0.00002 0.00017
Br2 -0.00046 -0.00017 -0.00113
Br3 -0.00155 -0.00543 -0.00105
Br4 -0.00074 0.00031 0.00001
Br5 -0.00136 -0.00099 -0.00003
Br6 -0.01237 -0.00176 -0.00349
Br7 -0.00039 -0.00087 0.00019
Br8 0.00000 0.00032 0.00066
Br9 0.00003 -0.00086 0.00034
Br10 -0.00058 -0.00027 0.00077
Br11 -0.00189 -0.00104 -0.00415
Br12 -0.00040 -0.00083 -0.00006
Br13 -0.00021 -0.00001 -0.00022
Br14 -0.00339 -0.00255 -0.00257
Br15 -0.00007 -0.00068 0.00004
Br16 0.00001 0.00027 -0.00058
Br17 -0.00005 -0.00027 -0.00106
Br18 0.00011 -0.00057 0.00011
Br19 -0.00285 0.00046 -0.00140
Br20 0.00080 -0.00216 0.00519
Br21 -0.00055 0.00040 -0.00132
Br22 0.07689 0.03670 0.03812
Br23 0.00028 -0.00029 -0.00009
Br24 0.00080 0.00204 0.00308
Br25 -0.00008 0.00085 -0.00028
Br26 -0.00088 -0.00124 -0.00093
Br27 -0.00028 0.00055 -0.00039
Br28 -0.00088 -0.00179 -0.00049
Rb1 -0.00055 0.00167 0.00030
Rb2 0.00041 0.00000 0.00050
Rb3 0.00000 -0.00016 -0.00006
Sb1 -0.00038 0.00043 -0.00022
Sb2 0.00007 0.00147 0.00140
Sb3 -0.05021 -0.02597 -0.03318
Sb4 0.00135 0.00129 0.00041
Sb5 0.00018 0.00114 0.00139

Br22 moved by 0.00432 0.01437 -0.00002; energy -120502.978345
Br1 -0.00027 0.00049 -0.00034
Br2 0.00028 -0.00016 0.00032
Br3 0.00831 0.01135 0.00145
Br4 -0.00033 -0.00010 0.00014
Br5 0.00195 -0.00106 0.00237
Br6 0.00234 -0.00010 0.00101
Br7 0.00060 0.00062 -0.00084
Br8 -0.00013 0.00037 0.00058
Br9 -0.00018 -0.00094 0.00058
Br10 -0.00061 0.00053 0.00060
Br11 -0.00159 0.00012 -0.00379
Br12 -0.00015 -0.00085 0.00045
Br13 0.00012 -0.00015 0.00002
Br14 0.00257 0.00199 0.00172
Br15 0.00012 -0.00005 -0.00012
Br16 0.00021 0.00034 -0.00036
Br17 0.00015 -0.00022 -0.00051
Br18 -0.00022 0.00005 -0.00018
Br19 0.00152 -0.00030 -0.00065
Br20 0.00050 0.00110 -0.00146
Br21 0.00035 0.00109 -0.00052
Br22 -0.05874 -0.06407 -0.04190
Br23 0.00042 -0.00022 -0.00002
Br24 0.00168 0.00307 0.00543
Br25 -0.00003 0.00092 -0.00014
Br26 -0.00100 0.00019 -0.00071
Br27 -0.00006 0.00044 0.00031
Br28 0.00272 0.00227 0.00148
Rb1 -0.00258 0.00319 0.00081
Rb2 0.00063 0.00040 0.00040
Rb3 0.00001 -0.00067 -0.00078
Sb1 -0.00085 -0.00118 -0.00043
Sb2 -0.00090 -0.00051 0.00066
Sb3 0.04311 0.04056 0.03592
Sb4 -0.00042 0.00199 -0.00142
Sb5 0.00046 -0.00052 -0.00012

Br22 moved by -0.00432 -0.01437 0.00002; energy -120502.978349
Br1 0.00014 -0.00072 0.00042
Br2 -0.00014 0.00008 0.00004
Br3 -0.00724 -0.01151 -0.00072
Br4 -0.00079 0.00056 0.00001
Br5 -0.00126 0.00038 -0.00147
Br6 -0.00148 0.00035 -0.00152
Br7 -0.00067 -0.00114 0.00065
Br8 0.00001 0.00022 0.00054
Br9 0.00005 -0.00096 0.00018
Br10 0.00062 -0.00112 -0.00017
Br11 0.00156 0.00007 0.00285
Br12 -0.00086 -0.00096 -0.00063
Br13 -0.00012 0.00017 -0.00016
Br14 -0.00372 -0.00161 -0.00246
Br15 -0.00013 -0.00072 0.00012
Br16 0.00004 0.00006 -0.00074
Br17 -0.00016 -0.00026 -0.00143
Br18 0.00029 -0.00064 0.00046
Br19 -0.00142 -0.00067 0.00085
Br20 -0.00006 -0.00052 0.00216
Br21 0.00017 -0.00071 0.00060
Br22 0.05768 0.06261 0.04003
Br23 0.00050 -0.00024 -0.00031
Br24 -0.00155 -0.00350 -0.00488
Br25 0.00001 0.00089 -0.00068
Br26 -0.00207 -0.00139 -0.00081
Br27 -0.00035 0.00044 -0.00080
Br28 -0.00104 -0.00205 -0.00058
Rb1 0.00205 -0.00258 -0.00082
Rb2 0.00047 0.00007 0.00040
Rb3 0.00022 0.00025 0.00024
Sb1 -0.00027 0.00160 0.00035
Sb2 0.00063 0.00109 -0.00031
Sb3 -0.04202 -0.03809 -0.03438
Sb4 0.00082 -0.00081 0.00111
Sb5 0.00012 0.00137 0.00187

Br22 moved by 0.00506 0.00530 0.01309; energy -120502.978081
Br1 0.00034 0.00017 -0.00045
Br2 0.00084 0.00018 0.00226
Br3 0.00283 0.00216 0.00051
Br4 -0.00027 0.00017 0.00022
Br5 0.00215 -0.00022 0.00184
Br6 0.00233 0.00101 -0.00029
Br7 0.00029 0.00038 -0.00034
Br8 -0.00018 0.00034 0.00039
Br9 -0.00029 -0.00065 0.00022
Br10 -0.00131 0.00088 0.00138
Br11 0.00517 0.00019 0.00533
Br12 -0.00011 -0.00069 0.00045
Br13 0.00023 0.00003 0.00019
Br14 0.00380 0.00342 0.00196
Br15 0.00010 0.00003 -0.00006
Br16 0.00003 0.00041 -0.00059
Br17 0.00021 -0.00023 -0.00035
Br18 -0.00013 0.00001 0.00013
Br19 0.00002 -0.00143 0.00214
Br20 0.00045 0.00051 -0.00056
Br21 0.00134 -0.00061 0.00179
Br22 -0.07522 -0.06068 -0.07712
Br23 0.00047 -0.00009 -0.00007
Br24 0.00199 0.00684 0.00719
Br25 0.00002 0.00108 -0.00054
Br26 -0.00197 0.00024 -0.00050
Br27 0.00000 0.00057 -0.00018
Br28 0.00285 0.00263 0.00172
Rb1 -0.00184 0.00222 0.00081
Rb2 0.00075 0.00055 0.00017
Rb3 -0.00011 -0.00081 -0.00029
Sb1 -0.00067 -0.00106 0.00094
Sb2 -0.00034 -0.00116 -0.00162
Sb3 0.05695 0.04399 0.05569
Sb4 -0.00145 0.00017 -0.00163
Sb5 0.00073 -0.00054 -0.00072

Br22 moved by -0.00506 -0.00530 -0.01309; energy -120502.978099
Br1 -0.00050 -0.00039 0.00053
Br2 -0.00069 -0.00027 -0.00189
Br3 -0.00205 -0.00282 0.00023
Br4 -0.00085 0.00029 -0.00008
Br5 -0.00152 -0.00050 -0.00096
Br6 -0.00144 -0.00075 -0.00024
Br7 -0.00037 -0.00092 0.00015
Br8 0.00005 0.00025 0.00074
Br9 0.00015 -0.00125 0.00054
Br10 0.00134 -0.00148 -0.00098
Br11 -0.00499 -0.00009 -0.00596
Br12 -0.00090 -0.00112 -0.00061
Br13 -0.00024 -0.00002 -0.00032
Br14 -0.00493 -0.00302 -0.00270
Br15 -0.00010 -0.00080 0.00006
Br16 0.00021 0.00000 -0.00051
Br17 -0.00022 -0.00026 -0.00160
Br18 0.00020 -0.00060 0.00015
Br19 0.00012 0.00044 -0.00196
Br20 -0.00001 0.00009 0.00122
Br21 -0.00084 0.00100 -0.00174
Br22 0.07205 0.05775 0.07403
Br23 0.00044 -0.00038 -0.00026
Br24 -0.00187 -0.00707 -0.00653
Br25 -0.00004 0.00073 -0.00027
Br26 -0.00106 -0.00144 -0.00102
Br27 -0.00040 0.00032 -0.00031
Br28 -0.00117 -0.00243 -0.00081
Rb1 0.00138 -0.00163 -0.00085
Rb2 0.00034 -0.00008 0.00063
Rb3 0.00033 0.00040 -0.00024
Sb1 -0.00044 0.00148 -0.00101
Sb2 0.00007 0.00176 0.00199
Sb3 -0.05382 -0.03964 -0.05323
Sb4 0.00189 0.00106 0.00133
Sb5 -0.00013 0.00138 0.00248

Br23 moved by 0.01500 0.00001 -0.00003; energy -120502.978416
Br1 0.00003 -0.00007 -0.00011
Br2 0.00028 -0.00003 -0.00003
Br3 0.00004 -0.00043 -0.00005
Br4 0.00246 -0.00232 -0.00252
Br5 0.00275 -0.00119 -0.00482
Br6 0.00113 -0.00072 -0.00059
Br7 -0.00004 -0.00030 -0.00001
Br8 0.00019 0.00046 0.00067
Br9 0.00262 -0.00109 -0.00127
Br10 0.00094 -0.00093 0.00011
Br11 -0.00021 -0.00015 -0.00052
Br12 0.01186 -0.00345 -0.00222
Br13 0.00167 -0.00414 -0.00218
Br14 -0.00225 -0.00087 -0.00112
Br15 0.00015 -0.00043 -0.00002
Br16 0.00025 0.00026 -0.00078
Br17 0.00054 -0.00045 -0.00088
Br18 0.00041 -0.00014 0.00017
Br19 0.00044 -0.00132 0.00081
Br20 -0.00043 0.00014 0.00029
Br21 -0.00063 0.00225 0.00284
Br22 0.00076 -0.00003 0.00006
Br23 -0.06822 0.03363 0.03123
Br24 -0.00021 -0.00040 0.00006
Br25 0.00059 0.00079 -0.00105
Br26 -0.00160 -0.00019 -0.00095
Br27 -0.00017 0.00039 -0.00022
Br28 0.00106 0.00007 0.00058
Rb1 -0.00016 0.00068 0.00006
Rb2 0.00081 0.00150 0.00080
Rb3 0.00223 -0.00109 0.00173
Sb1 -0.00111 0.00025 0.00031
Sb2 -0.00060 0.00100 0.00004
Sb3 0.00072 0.00223 0.00101
Sb4 0.04445 -0.02379 -0.02272
Sb5 -0.00075 -0.00012 0.00131

Br23 moved by -0.01500 -0.00001 0.00003; energy -120502.978392
Br1 -0.00018 -0.00016 0.00019
Br2 -0.00013 -0.00005 0.00040
Br3 0.00072 -0.00032 0.00087
Br4 -0.00356 0.00276 0.00265
Br5 -0.00208 0.00043 0.00589
Br6 -0.00031 0.00101 0.00012
Br7 -0.00004 -0.00023 -0.00017
Br8 -0.00031 0.00014 0.00045
Br9 -0.00269 -0.00080 0.00194
Br10 -0.00090 0.00033 0.00032
Br11 0.00022 0.00038 -0.00039
Br12 -0.01344 0.00167 0.00203
Br13 -0.00165 0.00425 0.00201
Br14 0.00113 0.00130 0.00044
Br15 -0.00015 -0.00034 0.00002
Br16 0.00000 0.00014 -0.00034
Br17 -0.00052 -0.00006 -0.00107
Br18 -0.00036 -0.00044 0.00011
Br19 -0.00032 0.00035 -0.00065
Br20 0.00088 0.00044 0.00041
Br21 0.00116 -0.00191 -0.00282
Br22 0.00042 0.00016 0.00009
Br23 0.07126 -0.03601 -0.03327
Br24 0.00039 -0.00012 0.00031
Br25 -0.00061 0.00102 0.00024
Br26 -0.00144 -0.00098 -0.00057
Br27 -0.00024 0.00050 -0.00028
Br28 0.00068 0.00021 0.00035
Rb1 -0.00029 -0.00010 -0.00008
Rb2 0.00039 -0.00093 0.00001
Rb3 -0.00203 0.00071 -0.00233
Sb1 0.00001 0.00016 -0.00036
Sb2 0.00036 -0.00041 0.00032
Sb3 -0.00187 -0.00083 -0.00150
Sb4 -0.04579 0.02674 0.02422
Sb5 0.00130 0.00098 0.00046

Br23 moved by 0.00432 0.01437 -0.00002; energy -120502.978640
Br1 -0.00001 -0.00006 -0.00005
Br2 -0.00011 0.00058 0.00078
Br3 0.00064 -0.00068 0.00092
Br4 -0.00213 0.00048 0.00101
Br5 0.00369 -0.00072 -0.00563
Br6 -0.00001 0.00025 -0.00011
Br7 0.00009 0.00010 -0.00026
Br8 -0.00003 0.00000 0.00066
Br9 -0.00043 -0.00241 0.00200
Br10 -0.00018 0.00012 0.00020
Br11 0.00014 0.00038 -0.00064
Br12 0.00484 -0.00302 -0.00038
Br13 -0.00741 0.00834 0.00027
Br14 -0.00054 0.00109 0.00113
Br15 0.00010 0.00001 -0.00015
Br16 -0.00028 0.00017 -0.00004
Br17 0.00042 -0.00009 -0.00065
Br18 -0.00050 0.00241 -0.00087
Br19 -0.00018 0.00008 -0.00048
Br20 0.00081 0.00027 0.00053
Br21 -0.00225 0.00450 0.00669
Br22 0.00068 0.00003 0.00022
Br23 0.01377 -0.04403 -0.01657
Br24 -0.00011 -0.00022 0.00033
Br25 -0.00003 0.00100 -0.00064
Br26 -0.00172 -0.00058 -0.00073
Br27 -0.00015 0.00030 -0.00009
Br28 0.00097 0.00019 0.00051
Rb1 -0.00001 0.00038 -0.00032
Rb2 0.00327 0.00439 0.00133
Rb3 -0.00031 0.00046 -0.00117
Sb1 -0.00067 0.00219 -0.00090
Sb2 0.00079 -0.00077 0.00005
Sb3 -0.00070 0.00088 -0.00085
Sb4 -0.01218 0.02470 0.01329
Sb5 -0.00029 -0.00077 0.00063

Br23 moved by -0.00432 -0.01437 0.00002; energy -120502.978644
Br1 -0.00015 -0.00017 0.00013
Br2 0.00025 -0.00066 -0.00041
Br3 0.00012 -0.00007 -0.00010
Br4 0.00102 -0.00005 -0.00089
Br5 -0.00297 0.00001 0.00657
Br6 0.00083 0.00003 -0.00038
Br7 -0.00017 -0.00066 0.00008
Br8 -0.00009 0.00059 0.00047
Br9 0.00027 0.00053 -0.00121
Br10 0.00021 -0.00070 0.00023
Br11 -0.00013 -0.00016 -0.00028
Br12 -0.00583 0.00122 0.00019
Br13 0.00722 -0.00808 -0.00047
Br14 -0.00059 -0.00070 -0.00188
Br15 -0.00011 -0.00078 0.00014
Br16 0.00052 0.00024 -0.00106
Br17 -0.00042 -0.00041 -0.00130
Br18 0.00056 -0.00312 0.00119
Br19 0.00030 -0.00105 0.00065
Br20 -0.00035 0.00031 0.00016
Br21 0.00275 -0.00404 -0.00646
Br22 0.00049 0.00009 -0.00006
Br23 -0.01264 0.04327 0.01589
Br24 0.00029 -0.00031 0.00003
Br25 0.00001 0.00083 -0.00018
Br26 -0.00132 -0.00059 -0.00080
Br27 -0.00025 0.00059 -0.00040
Br28 0.00077 0.00009 0.00042
Rb1 -0.00044 0.00020 0.00030
Rb2 -0.00197 -0.00374 -0.00049
Rb3 0.00055 -0.00088 0.00066
Sb1 -0.00042 -0.00178 0.00082
Sb2 -0.00108 0.00136 0.00030
Sb3 -0.00043 0.00054 0.00037
Sb4 0.01234 -0.02355 -0.01338
Sb5 0.00085 0.00160 0.00114

Br23 moved by 0.00506 0.00530 0.01309; energy -120502.978607
Br1 -0.00016 -0.00010 0.00019
Br2 0.00008 0.00019 0.00032
Br3 0.00069 -0.00054 0.00107
Br4 -0.00298 0.00135 0.00080
Br5 -0.00444 -0.00085 0.00423
Br6 0.00011 0.00056 0.00003
Br7 0.00024 0.00012 -0.00036
Br8 -0.00003 0.00030 0.00073
Br9 -0.00131 -0.00133 0.00197
Br10 0.00023 -0.00030 0.00014
Br11 0.00005 0.00020 -0.00028
Br12 0.00682 -0.00232 -0.00166
Br13 -0.00133 -0.00165 -0.00094
Br14 -0.00045 0.00198 0.00190
Br15 0.00014 0.00001 -0.00017
Br16 -0.00021 0.00031 -0.00004
Br17 -0.00056 0.00021 -0.00105
Br18 -0.00051 0.00058 -0.00032
Br19 0.00013 -0.00010 -0.00011
Br20 0.00025 0.00038 0.00021
Br21 -0.00321 0.00873 0.00892
Br22 0.00059 0.00018 0.00019
Br23 0.01768 -0.03194 -0.04275
Br24 -0.00015 -0.00008 0.00044
Br25 -0.00040 0.00078 -0.00002
Br26 -0.00143 -0.00093 -0.00058
Br27 -0.00024 0.00043 0.00001
Br28 0.00071 0.00025 0.00039
Rb1 0.00010 0.00012 -0.00076
Rb2 0.00227 0.00329 0.00150
Rb3 0.00104 -0.00061 0.00068
Sb1 0.00017 0.00058 -0.00122
Sb2 0.00013 -0.00054 0.00061
Sb3 -0.00049 0.00022 -0.00168
Sb4 -0.01408 0.02100 0.02590
Sb5 0.00057 -0.00049 0.00169

Br23 moved by -0.00506 -0.00530 -0.01309; energy -120502.978610
Br1 0.00001 -0.00013 -0.00010
Br2 0.00007 -0.00027 0.00004
Br3 0.00008 -0.00021 -0.00024
Br4 0.00187 -0.00092 -0.00069
Br5 0.00507 0.00009 -0.00326
Br6 0.00071 -0.00028 -0.00052
Br7 -0.00032 -0.00067 0.00017
Br8 -0.00010 0.00029 0.00039
Br9 0.00120 -0.00055 -0.00123
Br10 -0.00021 -0.00027 0.00029
Br11 -0.00004 0.00002 -0.00063
Br12 -0.00787 0.00052 0.00150
Br13 0.00137 0.00162 0.00077
Br14 -0.00065 -0.00163 -0.00269
Br15 -0.00014 -0.00077 0.00016
Br16 0.00045 0.00010 -0.00107
Br17 0.00058 -0.00071 -0.00088
Br18 0.00058 -0.00117 0.00061
Br19 -0.00001 -0.00087 0.00027
Br20 0.00020 0.00020 0.00048
Br21 0.00369 -0.00804 -0.00853
Br22 0.00058 -0.00005 -0.00003
Br23 -0.01602 0.03083 0.04215
Br24 0.00033 -0.00046 -0.00008
Br25 0.00039 0.00103 -0.00080
Br26 -0.00160 -0.00024 -0.00094
Br27 -0.00016 0.00046 -0.00050
Br28 0.00102 0.00003 0.00053
Rb1 -0.00054 0.00046 0.00073
Rb2 -0.00111 -0.00273 -0.00071
Rb3 -0.00089 0.00024 -0.00136
Sb1 -0.00127 -0.00019 0.00115
Sb2 -0.00040 0.00114 -0.00024
Sb3 -0.00066 0.00120 0.00119
Sb4 0.01378 -0.01939 -0.02599
Sb5 0.00001 0.00131 0.00005

Br24 moved by 0.01500 0.00001 -0.00003; energy -120502.978323
Br1 0.00002 -0.00022 0.00008
Br2 0.00027 0.00011 0.00084
Br3 0.00244 -0.00071 -0.00410
Br4 -0.00052 -0.00020 -0.00014
Br5 0.00014 -0.00031 0.00027
Br6 0.00434 -0.00204 -0.00307
Br7 0.00038 0.00029 -0.00046
Br8 0.00004 0.00026 0.00047
Br9 0.00297 -0.00288 0.00004
Br10 0.00045 -0.00038 -0.00019
Br11 0.00241 -0.00450 -0.00197
Br12 -0.00186 -0.00146 -0.00105
Br13 -0.00018 -0.00019 -0.00005
Br14 0.01373 -0.00096 -0.00371
Br15 0.00030 0.00008 -0.00009
Br16 0.00089 -0.00063 -0.00066
Br17 0.00444 0.00055 -0.00398
Br18 0.00001 -0.00002 -0.00006
Br19 0.00096 -0.00022 0.00040
Br20 -0.00099 0.00061 -0.00041
Br21 0.00029 0.00013 0.00017
Br22 -0.00015 0.00197 0.00181
Br23 0.00016 -0.00036 -0.00029
Br24 -0.08101 0.03102 0.03842
Br25 0.00018 0.00047 -0.00052
Br26 -0.00150 -0.00056 -0.00079
Br27 0.00000 0.00039 -0.00016
Br28 0.00079 -0.00008 0.00048
Rb1 0.00098 0.00029 0.00254
Rb2 0.00047 0.00051 0.00042
Rb3 0.00235 0.00185 -0.00088
Sb1 -0.00139 0.00097 0.00037
Sb2 -0.00060 -0.00050 0.00010
Sb3 0.04827 -0.02398 -0.02746
Sb4 0.00185 0.00120 0.00073
Sb5 -0.00095 -0.00051 0.00291

Br24 moved by -0.01500 -0.00001 0.00003; energy -120502.978331
Br1 -0.00017 -0.00001 0.00000
Br2 -0.00012 -0.00019 -0.00047
Br3 -0.00166 0.00001 0.00480
Br4 -0.00061 0.00066 0.00027
Br5 0.00056 -0.00041 0.00066
Br6 -0.00355 0.00233 0.00259
Br7 -0.00046 -0.00082 0.00027
Br8 -0.00017 0.00033 0.00065
Br9 -0.00318 0.00109 0.00072
Br10 -0.00042 -0.00020 0.00061
Br11 -0.00238 0.00460 0.00108
Br12 0.00084 -0.00038 0.00085
Br13 0.00017 0.00020 -0.00009
Br14 -0.01424 0.00140 0.00296
Br15 -0.00030 -0.00084 0.00009
Br16 -0.00064 0.00104 -0.00044
Br17 -0.00458 -0.00106 0.00215
Br18 0.00004 -0.00056 0.00035
Br19 -0.00085 -0.00074 -0.00024
Br20 0.00144 -0.00004 0.00110
Br21 0.00022 0.00024 -0.00011
Br22 0.00129 -0.00182 -0.00162
Br23 0.00075 -0.00012 -0.00005
Br24 0.07893 -0.03001 -0.03594
Br25 -0.00020 0.00135 -0.00030
Br26 -0.00154 -0.00061 -0.00074
Br27 -0.00040 0.00051 -0.00034
Br28 0.00095 0.00036 0.00044
Rb1 -0.00156 0.00029 -0.00271
Rb2 0.00062 -0.00003 0.00038
Rb3 -0.00208 -0.00218 0.00033
Sb1 0.00026 -0.00056 -0.00042
Sb2 0.00034 0.00108 0.00026
Sb3 -0.04741 0.02372 0.02502
Sb4 -0.00138 0.00005 -0.00100
Sb5 0.00150 0.00133 -0.00115

Br24 moved by 0.00432 0.01437 -0.00002; energy -120502.978705
Br1 0.00000 0.00017 -0.00015
Br2 -0.00015 -0.00033 -0.00061
Br3 0.00304 -0.00092 -0.00487
Br4 -0.00049 0.00014 0.00019
Br5 0.00043 -0.00063 0.00081
Br6 -0.00116 0.00024 0.00067
Br7 0.00003 -0.00020 -0.00011
Br8 -0.00011 0.00050 0.00070
Br9 -0.00110 -0.00035 0.00086
Br10 -0.00027 0.00003 0.00063
Br11 -0.00586 0.00615 0.00029
Br12 -0.00037 0.00028 0.00132
Br13 0.00007 -0.00006 0.00010
Br14 0.00587 -0.00169 -0.00138
Br15 -0.00006 -0.00075 0.00021
Br16 -0.00048 0.00121 -0.00098
Br17 0.00096 -0.00061 -0.00019
Br18 0.00013 -0.00041 0.00022
Br19 0.00044 0.00105 -0.00003
Br20 -0.00002 0.00020 0.00006
Br21 0.00029 0.00011 0.00013
Br22 -0.00182 0.00452 0.00736
Br23 0.00024 -0.00018 0.00003
Br24 0.00605 -0.03262 -0.01174
Br25 0.00010 0.00111 -0.00025
Br26 -0.00166 -0.00051 -0.00071
Br27 -0.00021 0.00053 -0.00017
Br28 0.00106 0.00021 0.00046
Rb1 0.00063 0.00077 0.00163
Rb2 0.00057 0.00006 0.00049
Rb3 0.00159 0.00172 -0.00074
Sb1 0.00006 -0.00076 -0.00068
Sb2 -0.00021 0.00081 0.00037
Sb3 -0.00707 0.01889 0.00830
Sb4 -0.00005 0.00077 -0.00085
Sb5 -0.00045 0.00056 -0.00134

Br24 moved by -0.00432 -0.01437 0.00002; energy -120502.978713
Br1 -0.00015 -0.00039 0.00023
Br2 0.00029 0.00025 0.00098
Br3 -0.00228 0.00017 0.00567
Br4 -0.00063 0.00032 -0.00004
Br5 0.00027 -0.00009 0.00012
Br6 0.00194 0.00007 -0.00113
Br7 -0.00011 -0.00035 -0.00006
Br8 -0.00002 0.00009 0.00042
Br9 0.00095 -0.00153 -0.00010
Br10 0.00029 -0.00062 -0.00020
Br11 0.00599 -0.00604 -0.00118
Br12 -0.00065 -0.00208 -0.00145
Br13 -0.00007 0.00007 -0.00023
Br14 -0.00696 0.00208 0.00067
Br15 0.00005 -0.00001 -0.00021
Br16 0.00070 -0.00076 -0.00015
Br17 -0.00095 0.00012 -0.00180
Br18 -0.00006 -0.00017 0.00007
Br19 -0.00035 -0.00211 0.00021
Br20 0.00048 0.00038 0.00063
Br21 0.00022 0.00027 -0.00007
Br22 0.00301 -0.00448 -0.00736
Br23 0.00068 -0.00029 -0.00036
Br24 -0.00621 0.03189 0.01231
Br25 -0.00011 0.00070 -0.00057
Br26 -0.00138 -0.00067 -0.00081
Br27 -0.00019 0.00036 -0.00033
Br28 0.00068 0.00008 0.00046
Rb1 -0.00106 -0.00017 -0.00165
Rb2 0.00052 0.00041 0.00031
Rb3 -0.00123 -0.00192 0.00019
Sb1 -0.00118 0.00118 0.00062
Sb2 -0.00005 -0.00022 -0.00001
Sb3 0.00604 -0.01730 -0.00882
Sb4 0.00050 0.00047 0.00055
Sb5 0.00105 0.00029 0.00311

Br24 moved by 0.00506 0.00530 0.01309; energy -120502.978607
Br1 0.00011 -0.00011 -0.00024
Br2 -0.00014 -0.00008 -0.00014
Br3 -0.00465 -0.00172 0.00530
Br4 -0.00055 0.00063 0.00047
Br5 0.00049 -0.00048 0.00089
Br6 -0.00207 0.00103 0.00045
Br7 -0.00054 -0.00097 0.00039
Br8 -0.00002 0.00044 0.00045
Br9 -0.00107 0.00073 -0.00030
Br10 -0.00098 0.00028 0.00115
Br11 0.00000 -0.00139 -0.00129
Br12 -0.00026 0.00082 0.00178
Br13 0.00004 0.00004 0.00021
Br14 0.00715 -0.00053 -0.00283
Br15 -0.00014 -0.00107 0.00019
Br16 0.00001 0.00004 -0.00055
Br17 -0.00129 -0.00042 0.00064
Br18 0.00034 -0.00086 0.00021
Br19 0.00007 0.00020 -0.00023
Br20 0.00042 0.00003 0.00075
Br21 0.00023 0.00036 0.00021
Br22 -0.00298 0.00750 0.00867
Br23 0.00020 -0.00007 0.00011
Br24 0.01605 -0.02570 -0.04468
Br25 -0.00009 0.00121 -0.00056
Br26 -0.00170 -0.00043 -0.00067
Br27 -0.00016 0.00063 -0.00063
Br28 0.00113 0.00033 0.00058
Rb1 0.00341 0.00087 0.00511
Rb2 0.00057 0.00004 0.00009
Rb3 0.00038 -0.00011 0.00015
Sb1 -0.00065 -0.00091 0.00195
Sb2 0.00028 0.00135 -0.00041
Sb3 -0.01435 0.01809 0.02562
Sb4 -0.00029 -0.00018 -0.00190
Sb5 0.00106 0.00042 -0.00092

Br24 moved by -0.00506 -0.00530 -0.01309; energy -120502.978601
Br1 -0.00026 -0.00012 0.00032
Br2 0.00028 0.00000 0.00049
Br3 0.00549 0.00103 -0.00452
Br4 -0.00058 -0.00016 -0.00033
Br5 0.00021 -0.00023 0.00005
Br6 0.00286 -0.00072 -0.00091
Br7 0.00045 0.00042 -0.00057
Br8 -0.00010 0.00015 0.00068
Br9 0.00092 -0.00263 0.00103
Br10 0.00098 -0.00085 -0.00071
Br11 -0.00003 0.00167 0.00040
Br12 -0.00076 -0.00258 -0.00190
Br13 -0.00005 -0.00003 -0.00034
Br14 -0.00828 0.00093 0.00208
Br15 0.00013 0.00029 -0.00020
Br16 0.00024 0.00036 -0.00055
Br17 0.00124 -0.00009 -0.00257
Br18 -0.00027 0.00025 0.00008
Br19 0.00004 -0.00116 0.00040
Br20 0.00004 0.00055 -0.00006
Br21 0.00027 0.00001 -0.00014
Br22 0.00420 -0.00765 -0.00880
Br23 0.00071 -0.00040 -0.00044
Br24 -0.01631 0.02558 0.04574
Br25 0.00007 0.00061 -0.00026
Br26 -0.00133 -0.00075 -0.00085
Br27 -0.00023 0.00027 0.00013
Br28 0.00060 -0.00004 0.00035
Rb1 -0.00410 -0.00028 -0.00535
Rb2 0.00052 0.00043 0.00072
Rb3 -0.00014 -0.00027 -0.00068
Sb1 -0.00048 0.00133 -0.00200
Sb2 -0.00054 -0.00073 0.00077
Sb3 0.01393 -0.01699 -0.02632
Sb4 0.00074 0.00140 0.00160
Sb5 -0.00046 0.00042 0.00266

Br25 moved by 0.01500 0.00001 -0.00003; energy -120502.978319
Br1 0.00284 -0.00147 -0.00332
Br2 -0.00011 -0.00023 0.00011
Br3 0.00016 -0.00036 0.00040
Br4 -0.00048 0.00023 -0.00013
Br5 0.00039 -0.00035 0.00044
Br6 0.00051 0.00000 0.00014
Br7 -0.00019 -0.00036 -0.00004
Br8 0.01315 -0.00217 -0.00217
Br9 0.00251 -0.00609 -0.00096
Br10 0.00023 0.00018 -0.00080
Br11 0.00064 0.00067 0.00019
Br12 -0.00021 -0.00066 -0.00004
Br13 0.00351 0.00017 -0.00319
Br14 -0.00053 0.00010 -0.00035
Br15 0.00004 -0.00067 0.00005
Br16 0.00331 -0.00269 -0.00326
Br17 0.00025 -0.00072 -0.00047
Br18 0.00004 -0.00033 0.00020
Br19 0.00130 -0.00142 0.00057
Br20 0.00019 -0.00011 -0.00039
Br21 0.00027 0.00012 0.00003
Br22 0.00066 0.00003 0.00011
Br23 0.00106 -0.00043 -0.00077
Br24 0.00028 -0.00022 0.00000
Br25 -0.08139 0.03378 0.03431
Br26 -0.00290 -0.00058 -0.00071
Br27 -0.00056 0.00313 0.00239
Br28 0.00201 0.00003 0.00101
Rb1 -0.00010 0.00031 0.00024
Rb2 0.00291 -0.00069 0.00315
Rb3 0.00147 0.00228 0.00018
Sb1 0.05040 -0.02485 -0.02727
Sb2 0.00024 0.00042 -0.00020
Sb3 -0.00102 0.00168 -0.00071
Sb4 -0.00020 0.00053 0.00024
Sb5 -0.00067 0.00076 0.00104

Br25 moved by -0.01500 -0.00001 0.00003; energy -120502.978331
Br1 -0.00298 0.00128 0.00329
Br2 0.00025 0.00014 0.00025
Br3 0.00061 -0.00038 0.00042
Br4 -0.00065 0.00023 0.00028
Br5 0.00031 -0.00036 0.00049
Br6 0.00029 0.00029 -0.00063
Br7 0.00011 -0.00018 -0.00015
Br8 -0.01267 0.00275 0.00330
Br9 -0.00264 0.00404 0.00177
Br10 -0.00020 -0.00076 0.00121
Br11 -0.00063 -0.00046 -0.00107
Br12 -0.00081 -0.00115 -0.00013
Br13 -0.00359 -0.00018 0.00318
Br14 -0.00060 0.00029 -0.00037
Br15 -0.00005 -0.00009 -0.00005
Br16 -0.00309 0.00311 0.00216
Br17 -0.00026 0.00023 -0.00148
Br18 0.00002 -0.00027 0.00009
Br19 -0.00124 0.00050 -0.00043
Br20 0.00027 0.00071 0.00110
Br21 0.00024 0.00025 0.00003
Br22 0.00052 0.00010 0.00005
Br23 -0.00014 -0.00003 0.00043
Br24 -0.00010 -0.00032 0.00036
Br25 0.07903 -0.03001 -0.03328
Br26 -0.00013 -0.00059 -0.00082
Br27 0.00012 -0.00222 -0.00286
Br28 -0.00028 0.00025 -0.00011
Rb1 -0.00035 0.00027 -0.00026
Rb2 -0.00179 0.00114 -0.00226
Rb3 -0.00139 -0.00283 -0.00073
Sb1 -0.04943 0.02353 0.02521
Sb2 -0.00050 0.00019 0.00058
Sb3 -0.00011 -0.00023 0.00019
Sb4 0.00064 0.00072 -0.00054
Sb5 0.00124 0.00007 0.00074

Br25 moved by 0.00432 0.01437 -0.00002; energy -120502.978660
Br1 0.00387 -0.00018 -0.00532
Br2 0.00003 0.00008 0.00034
Br3 0.00056 -0.00032 0.00044
Br4 -0.00104 0.00022 0.00070
Br5 0.00034 -0.00030 0.00029
Br6 0.00068 0.00005 -0.00012
Br7 -0.00005 -0.00038 0.00006
Br8 0.00657 -0.00164 0.00020
Br9 -0.00715 0.00660 0.00042
Br10 0.00008 -0.00018 -0.00017
Br11 0.00059 0.00417 -0.00175
Br12 -0.00055 -0.00121 0.00006
Br13 -0.00066 -0.00205 0.00206
Br14 -0.00025 0.00078 -0.00029
Br15 0.00000 -0.00025 -0.00031
Br16 -0.00134 0.00034 0.00013
Br17 -0.00029 0.00006 -0.00161
Br18 0.00003 -0.00026 0.00014
Br19 -0.00034 0.00069 0.00096
Br20 -0.00008 0.00010 -0.00012
Br21 0.00024 0.00007 0.00022
Br22 0.00066 0.00005 0.00026
Br23 0.00052 -0.00018 -0.00048
Br24 -0.00028 0.00009 0.00049
Br25 0.00736 -0.04028 -0.01677
Br26 -0.00348 -0.00067 -0.00103
Br27 -0.00252 0.00556 0.00707
Br28 0.00197 0.00012 0.00054
Rb1 -0.00003 -0.00013 -0.00029
Rb2 0.00020 0.00066 -0.00030
Rb3 0.00402 0.00466 0.00083
Sb1 -0.01050 0.02039 0.01253
Sb2 -0.00014 0.00043 -0.00015
Sb3 -0.00021 -0.00037 0.00055
Sb4 0.00049 0.00289 -0.00135
Sb5 0.00070 0.00040 0.00180

Br25 moved by -0.00432 -0.01437 0.00002; energy -120502.978634
Br1 -0.00405 -0.00004 0.00538
Br2 0.00012 -0.00016 0.00003
Br3 0.00020 -0.00043 0.00039
Br4 -0.00008 0.00023 -0.00055
Br5 0.00036 -0.00042 0.00065
Br6 0.00013 0.00024 -0.00036
Br7 -0.00002 -0.00016 -0.00024
Br8 -0.00670 0.00222 0.00095
Br9 0.00719 -0.00869 0.00040
Br10 -0.00006 -0.00041 0.00061
Br11 -0.00055 -0.00379 0.00081
Br12 -0.00047 -0.00061 -0.00023
Br13 0.00067 0.00200 -0.00221
Br14 -0.00086 -0.00036 -0.00043
Br15 -0.00001 -0.00052 0.00030
Br16 0.00155 0.00010 -0.00121
Br17 0.00028 -0.00054 -0.00034
Br18 0.00003 -0.00033 0.00015
Br19 0.00043 -0.00163 -0.00078
Br20 0.00054 0.00049 0.00081
Br21 0.00027 0.00030 -0.00016
Br22 0.00051 0.00007 -0.00009
Br23 0.00039 -0.00031 0.00016
Br24 0.00045 -0.00061 -0.00013
Br25 -0.00742 0.04226 0.01618
Br26 0.00046 -0.00051 -0.00049
Br27 0.00212 -0.00477 -0.00775
Br28 -0.00024 0.00017 0.00039
Rb1 -0.00042 0.00071 0.00027
Rb2 0.00088 -0.00017 0.00108
Rb3 -0.00403 -0.00526 -0.00139
Sb1 0.00953 -0.01983 -0.01268
Sb2 -0.00013 0.00016 0.00051
Sb3 -0.00092 0.00180 -0.00102
Sb4 -0.00005 -0.00163 0.00105
Sb5 -0.00011 0.00042 -0.00004

Br25 moved by 0.00506 0.00530 0.01309; energy -120502.978600
Br1 -0.00597 -0.00029 0.00322
Br2 0.00014 0.00041 0.00076
Br3 0.00067 0.00006 0.00012
Br4 -0.00101 0.00050 0.00065
Br5 0.00025 -0.00032 0.00060
Br6 0.00008 0.00039 -0.00069
Br7 0.00007 -0.00017 0.00016
Br8 0.00801 -0.00086 -0.00109
Br9 -0.00097 -0.00226 -0.00102
Br10 -0.00011 -0.00058 0.00104
Br11 -0.00002 0.00207 -0.00184
Br12 -0.00056 -0.00100 0.00007
Br13 -0.00178 0.00010 0.00170
Br14 -0.00023 0.00087 -0.00045
Br15 0.00000 -0.00039 0.00009
Br16 -0.00226 0.00124 0.00007
Br17 0.00007 0.00002 -0.00093
Br18 0.00014 -0.00031 0.00031
Br19 -0.00085 0.00040 -0.00040
Br20 0.00066 0.00048 0.00122
Br21 0.00013 0.00019 0.00025
Br22 0.00052 0.00034 -0.00006
Br23 0.00005 -0.00030 0.00020
Br24 -0.00010 0.00005 0.00007
Br25 0.01327 -0.03062 -0.04269
Br26 0.00071 -0.00085 -0.00035
Br27 -0.00362 0.00949 0.00904
Br28 0.00003 0.00021 0.00135
Rb1 0.00008 -0.00033 0.00017
Rb2 0.00205 -0.00038 0.00254
Rb3 0.00268 0.00341 0.00085
Sb1 -0.01371 0.01835 0.02585
Sb2 -0.00027 -0.00017 -0.00132
Sb3 -0.00006 -0.00074 0.00134
Sb4 0.00127 0.00068 -0.00106
Sb5 0.00065 0.00031 0.00024

Br25 moved by -0.00506 -0.00530 -0.01309; energy -120502.978599
Br1 0.00587 0.00011 -0.00318
Br2 0.00001 -0.00048 -0.00038
Br3 0.00009 -0.00080 0.00071
Br4 -0.00011 -0.00005 -0.00051
Br5 0.00045 -0.00040 0.00033
Br6 0.00072 -0.00009 0.00019
Br7 -0.00014 -0.00037 -0.00034
Br8 -0.00811 0.00145 0.00219
Br9 0.00078 0.00044 0.00179
Br10 0.00013 -0.00001 -0.00060
Br11 0.00002 -0.00182 0.00089
Br12 -0.00046 -0.00083 -0.00025
Br13 0.00174 -0.00011 -0.00181
Br14 -0.00089 -0.00045 -0.00027
Br15 -0.00001 -0.00037 -0.00010
Br16 0.00248 -0.00081 -0.00115
Br17 -0.00008 -0.00050 -0.00102
Br18 -0.00008 -0.00028 -0.00002
Br19 0.00096 -0.00140 0.00052
Br20 -0.00020 0.00012 -0.00051
Br21 0.00038 0.00018 -0.00019
Br22 0.00066 -0.00020 0.00021
Br23 0.00086 -0.00017 -0.00053
Br24 0.00027 -0.00058 0.00030
Br25 -0.01400 0.03300 0.04221
Br26 -0.00375 -0.00033 -0.00118
Br27 0.00326 -0.00892 -0.00984
Br28 0.00168 0.00009 -0.00045
Rb1 -0.00054 0.00090 -0.00020
Rb2 -0.00085 0.00080 -0.00153
Rb3 -0.00254 -0.00391 -0.00136
Sb1 0.01333 -0.01822 -0.02609
Sb2 0.00001 0.00075 0.00168
Sb3 -0.00105 0.00213 -0.00182
Sb4 -0.00082 0.00059 0.00078
Sb5 -0.00006 0.00052 0.00153

Br26 moved by 0.01500 0.00001 -0.00003; energy -120502.977863
Br1 -0.00485 -0.01344 0.01318
Br2 0.00006 0.00100 0.00165
Br3 0.00034 -0.00173 0.00079
Br4 -0.00031 -0.00033 0.00024
Br5 -0.00097 -0.00105 0.00141
Br6 0.00088 -0.00011 -0.00059
Br7 0.00002 0.00090 0.00065
Br8 0.00148 -0.00033 0.00194
Br9 0.00003 -0.00152 0.00090
Br10 0.00083 -0.00061 0.00040
Br11 -0.00020 0.00033 -0.00072
Br12 -0.00032 -0.00109 0.00034
Br13 -0.00014 -0.00049 0.00073
Br14 -0.00056 0.00012 -0.00038
Br15 0.00101 0.00049 0.00059
Br16 0.00144 0.00023 -0.00059
Br17 0.00010 -0.00035 -0.00089
Br18 -0.00013 0.00006 0.00140
Br19 0.00047 -0.00078 0.00022
Br20 -0.00065 0.00086 0.00013
Br21 0.00018 -0.00007 0.00023
Br22 -0.00003 0.00079 -0.00049
Br23 0.00038 -0.00042 0.00004
Br24 0.00011 -0.00041 0.00003
Br25 -0.00138 -0.00070 0.00330
Br26 -0.14235 -0.00337 -0.00650
Br27 -0.00161 -0.00266 0.00015
Br28 0.14601 0.00350 0.00516
Rb1 -0.00029 0.00103 0.00005
Rb2 0.00038 -0.00002 -0.00034
Rb3 0.00023 -0.00056 0.00023
Sb1 -0.00334 0.01993 -0.01654
Sb2 0.00353 -0.00372 -0.00527
Sb3 0.00016 0.00118 0.00055
Sb4 0.00064 0.00298 -0.00241
Sb5 -0.00116 0.00035 0.00041

Br26 moved by -0.01500 -0.00001 0.00003; energy -120502.977967
Br1 0.00462 0.01354 -0.01342
Br2 0.00008 -0.00116 -0.00140
Br3 0.00043 0.00103 0.00002
Br4 -0.00082 0.00079 -0.00010
Br5 0.00168 0.00029 -0.00044
Br6 -0.00007 0.00040 0.00010
Br7 -0.00013 -0.00146 -0.00082
Br8 -0.00160 0.00096 -0.00087
Br9 -0.00016 -0.00036 -0.00016
Br10 -0.00083 0.00003 0.00000
Br11 0.00022 -0.00011 -0.00018
Br12 -0.00070 -0.00072 -0.00052
Br13 0.00014 0.00051 -0.00089
Br14 -0.00056 0.00028 -0.00035
Br15 -0.00103 -0.00128 -0.00061
Br16 -0.00116 0.00023 -0.00055
Br17 -0.00011 -0.00014 -0.00107
Br18 0.00017 -0.00064 -0.00112
Br19 -0.00034 -0.00018 -0.00006
Br20 0.00110 -0.00031 0.00053
Br21 0.00032 0.00044 -0.00017
Br22 0.00123 -0.00071 0.00066
Br23 0.00054 -0.00005 -0.00037
Br24 0.00006 -0.00010 0.00035
Br25 0.00137 0.00257 -0.00418
Br26 0.12772 0.00192 0.00517
Br27 0.00122 0.00360 -0.00067
Br28 -0.13260 -0.00301 -0.00446
Rb1 -0.00016 -0.00046 -0.00007
Rb2 0.00072 0.00050 0.00115
Rb3 0.00000 0.00014 -0.00075
Sb1 0.00223 -0.01999 0.01688
Sb2 -0.00377 0.00449 0.00590
Sb3 -0.00134 0.00023 -0.00105
Sb4 -0.00019 -0.00176 0.00213
Sb5 0.00174 0.00049 0.00138

Br26 moved by 0.00432 0.01437 -0.00002; energy -120502.978616
Br1 -0.00648 0.00104 0.00344
Br2 0.00019 0.00072 0.00139
Br3 0.00059 -0.00063 0.00057
Br4 -0.00085 0.00033 0.00027
Br5 -0.00098 0.00157 -0.00119
Br6 0.00015 0.00075 -0.00007
Br7 -0.00053 0.00103 0.00029
Br8 0.00088 0.00023 0.00016
Br9 -0.00017 -0.00105 0.00035
Br10 0.00024 -0.00037 0.00033
Br11 -0.00001 0.00015 -0.00053
Br12 -0.00068 -0.00106 -0.00008
Br13 -0.00001 -0.00018 0.00015
Br14 -0.00058 0.00016 -0.00038
Br15 0.00062 0.00028 0.00059
Br16 0.00317 0.00719 -0.00223
Br17 -0.00002 -0.00024 -0.00097
Br18 0.00024 -0.00024 0.00075
Br19 0.00013 -0.00050 0.00014
Br20 0.00057 0.00355 0.00383
Br21 0.00071 0.00070 0.00019
Br22 0.00103 0.00087 0.00034
Br23 0.00082 -0.00040 -0.00060
Br24 0.00012 -0.00024 0.00027
Br25 -0.00040 0.00035 0.00042
Br26 -0.04274 -0.02932 -0.00228
Br27 -0.00086 0.00062 -0.00055
Br28 0.04355 0.00676 0.00247
Rb1 -0.00012 0.00034 -0.00005
Rb2 0.00044 0.00003 0.00035
Rb3 0.00011 -0.00046 0.00006
Sb1 0.00081 0.00687 -0.00515
Sb2 0.00007 -0.00124 -0.00235
Sb3 -0.00116 0.00095 -0.00032
Sb4 0.00112 0.00113 -0.00037
Sb5 0.00002 0.00030 0.00075

Br26 moved by -0.00432 -0.01437 0.00002; energy -120502.978640
Br1 0.00618 -0.00151 -0.00330
Br2 -0.00004 -0.00080 -0.00102
Br3 0.00017 -0.00014 0.00027
Br4 -0.00029 0.00015 -0.00013
Br5 0.00168 -0.00222 0.00205
Br6 0.00066 -0.00044 -0.00043
Br7 0.00047 -0.00162 -0.00050
Br8 -0.00100 0.00037 0.00096
Br9 0.00004 -0.00085 0.00040
Br10 -0.00021 -0.00022 0.00011
Br11 0.00002 0.00007 -0.00040
Br12 -0.00035 -0.00077 -0.00010
Br13 0.00000 0.00019 -0.00027
Br14 -0.00055 0.00024 -0.00034
Br15 -0.00065 -0.00106 -0.00061
Br16 -0.00305 -0.00711 0.00121
Br17 0.00002 -0.00025 -0.00097
Br18 -0.00019 -0.00035 -0.00046
Br19 -0.00002 -0.00046 0.00002
Br20 -0.00010 -0.00288 -0.00300
Br21 -0.00018 -0.00030 -0.00012
Br22 0.00014 -0.00076 -0.00020
Br23 0.00011 -0.00008 0.00024
Br24 0.00006 -0.00030 0.00009
Br25 0.00038 0.00146 -0.00123
Br26 0.03990 0.02917 0.00051
Br27 0.00046 0.00026 0.00005
Br28 -0.04166 -0.00708 -0.00150
Rb1 -0.00033 0.00024 0.00002
Rb2 0.00066 0.00044 0.00046
Rb3 0.00012 0.00006 -0.00058
Sb1 -0.00203 -0.00644 0.00512
Sb2 -0.00034 0.00184 0.00272
Sb3 0.00001 0.00049 -0.00014
Sb4 -0.00064 0.00011 0.00009
Sb5 0.00055 0.00053 0.00099

Br26 moved by 0.00506 0.00530 0.01309; energy -120502.978598
Br1 0.00282 -0.00252 0.00721
Br2 0.00030 0.00082 0.00142
Br3 0.00045 -0.00057 0.00044
Br4 -0.00044 -0.00001 0.00016
Br5 0.00000 -0.00101 0.00137
Br6 0.00046 0.00039 -0.00026
Br7 -0.00033 0.00099 0.00036
Br8 -0.00064 -0.00043 0.00385
Br9 0.00003 -0.00113 0.00052
Br10 0.00024 -0.00035 0.00048
Br11 -0.00006 0.00011 -0.00056
Br12 -0.00043 -0.00095 0.00007
Br13 -0.00009 -0.00015 0.00018
Br14 -0.00058 0.00020 -0.00040
Br15 0.00123 0.00083 0.00114
Br16 0.00067 0.00120 -0.00115
Br17 0.00001 -0.00026 -0.00093
Br18 -0.00031 -0.00025 0.00069
Br19 -0.00001 -0.00071 -0.00007
Br20 0.00069 0.00492 0.00462
Br21 0.00008 -0.00006 0.00009
Br22 0.00075 0.00054 0.00024
Br23 0.00040 -0.00025 -0.00006
Br24 0.00008 -0.00024 0.00026
Br25 -0.00042 0.00007 0.00126
Br26 -0.05315 -0.01168 -0.02335
Br27 -0.00062 -0.00006 -0.00044
Br28 0.05283 0.00356 0.00849
Rb1 -0.00019 0.00046 0.00008
Rb2 0.00043 0.00012 0.00007
Rb3 0.00015 -0.00024 -0.00018
Sb1 -0.00225 0.00553 -0.00346
Sb2 -0.00096 -0.00103 -0.00149
Sb3 -0.00096 0.00084 -0.00015
Sb4 0.00034 0.00135 -0.00117
Sb5 -0.00054 0.00000 0.00066

Br26 moved by -0.00506 -0.00530 -0.01309; energy -120502.978638
Br1 -0.00318 0.00225 -0.00708
Br2 -0.00014 -0.00090 -0.00105
Br3 0.00031 -0.00018 0.00038
Br4 -0.00068 0.00047 -0.00003
Br5 0.00071 0.00028 -0.00043
Br6 0.00036 -0.00010 -0.00023
Br7 0.00027 -0.00159 -0.00056
Br8 0.00048 0.00100 -0.00266
Br9 -0.00016 -0.00077 0.00026
Br10 -0.00022 -0.00023 -0.00006
Br11 0.00007 0.00012 -0.00036
Br12 -0.00059 -0.00087 -0.00024
Br13 0.00009 0.00016 -0.00031
Br14 -0.00055 0.00020 -0.00033
Br15 -0.00129 -0.00166 -0.00119
Br16 -0.00041 -0.00077 0.00005
Br17 -0.00002 -0.00022 -0.00103
Br18 0.00039 -0.00034 -0.00045
Br19 0.00012 -0.00026 0.00022
Br20 -0.00024 -0.00412 -0.00375
Br21 0.00043 0.00044 -0.00003
Br22 0.00043 -0.00042 -0.00009
Br23 0.00051 -0.00022 -0.00027
Br24 0.00009 -0.00029 0.00012
Br25 0.00040 0.00176 -0.00208
Br26 0.04993 0.01064 0.02224
Br27 0.00022 0.00094 -0.00006
Br28 -0.05062 -0.00347 -0.00811
Rb1 -0.00026 0.00012 -0.00010
Rb2 0.00067 0.00035 0.00073
Rb3 0.00008 -0.00017 -0.00035
Sb1 0.00111 -0.00509 0.00331
Sb2 0.00067 0.00163 0.00185
Sb3 -0.00018 0.00058 -0.00033
Sb4 0.00012 -0.00012 0.00088
Sb5 0.00111 0.00087 0.00111

Br27 moved by 0.01500 0.00001 -0.00003; energy -120502.978360
Br1 0.00260 0.00373 0.00169
Br2 0.00012 0.00013 0.00044
Br3 0.00369 0.00111 0.00133
Br4 -0.00225 0.00074 0.00075
Br5 0.00013 -0.00016 0.00051
Br6 0.00052 0.00020 -0.00004
Br7 0.00139 -0.00012 0.00092
Br8 0.00297 0.00271 0.00356
Br9 0.00218 -0.00005 0.00539
Br10 0.00032 -0.00018 -0.00059
Br11 0.00016 0.00022 -0.00035
Br12 -0.00032 -0.00036 0.00021
Br13 -0.00030 0.00010 0.00009
Br14 0.00022 0.00112 -0.00020
Br15 0.00000 -0.00070 0.00021
Br16 0.01451 0.00297 0.00278
Br17 0.00023 -0.00067 -0.00066
Br18 0.00047 -0.00054 0.00045
Br19 0.00000 -0.00046 0.00021
Br20 0.00009 0.00033 0.00027
Br21 -0.00003 0.00024 0.00001
Br22 0.00066 0.00019 0.00022
Br23 0.00049 -0.00019 -0.00024
Br24 0.00029 -0.00034 0.00018
Br25 -0.00038 -0.00144 -0.00330
Br26 -0.00293 -0.00085 -0.00059
Br27 -0.07590 -0.02950 -0.03501
Br28 0.00260 -0.00091 0.00081
Rb1 0.00209 -0.00185 0.00060
Rb2 0.00056 -0.00006 0.00028
Rb3 0.00057 -0.00051 -0.00199
Sb1 0.04591 0.02271 0.02570
Sb2 -0.00070 0.00091 -0.00189
Sb3 -0.00119 0.00092 -0.00159
Sb4 0.00189 -0.00032 -0.00103
Sb5 -0.00064 0.00086 0.00089

Br27 moved by -0.01500 -0.00001 0.00003; energy -120502.978377
Br1 -0.00274 -0.00384 -0.00163
Br2 0.00003 -0.00021 -0.00008
Br3 -0.00301 -0.00196 -0.00051
Br4 0.00111 -0.00025 -0.00057
Br5 0.00057 -0.00055 0.00043
Br6 0.00029 0.00008 -0.00045
Br7 -0.00151 -0.00041 -0.00116
Br8 -0.00312 -0.00213 -0.00245
Br9 -0.00231 -0.00190 -0.00451
Br10 -0.00029 -0.00040 0.00100
Br11 -0.00015 0.00000 -0.00057
Br12 -0.00070 -0.00145 -0.00037
Br13 0.00029 -0.00009 -0.00022
Br14 -0.00134 -0.00071 -0.00054
Br15 -0.00001 -0.00007 -0.00022
Br16 -0.01363 -0.00257 -0.00386
Br17 -0.00024 0.00017 -0.00128
Br18 -0.00040 -0.00005 -0.00016
Br19 0.00012 -0.00051 -0.00004
Br20 0.00036 0.00025 0.00042
Br21 0.00053 0.00014 0.00006
Br22 0.00051 -0.00006 -0.00007
Br23 0.00043 -0.00028 -0.00009
Br24 -0.00011 -0.00019 0.00019
Br25 0.00033 0.00322 0.00246
Br26 -0.00010 -0.00032 -0.00094
Br27 0.07331 0.02885 0.03253
Br28 -0.00088 0.00122 0.00011
Rb1 -0.00249 0.00234 -0.00060
Rb2 0.00053 0.00053 0.00053
Rb3 -0.00046 0.00011 0.00157
Sb1 -0.04519 -0.02064 -0.02396
Sb2 0.00041 -0.00033 0.00228
Sb3 0.00005 0.00049 0.00111
Sb4 -0.00140 0.00153 0.00072
Sb5 0.00121 -0.00002 0.00088

Br27 moved by 0.00432 0.01437 -0.00002; energy -120502.978424
Br1 0.00961 0.00857 0.00126
Br2 -0.00001 0.00000 0.00037
Br3 0.00319 0.00134 0.00154
Br4 -0.00185 0.00144 0.00183
Br5 0.00020 0.00000 0.00026
Br6 0.00035 0.00046 -0.00004
Br7 0.00074 -0.00069 0.00144
Br8 0.00331 0.00184 0.00323
Br9 -0.00138 -0.00073 -0.00266
Br10 0.00043 -0.00024 -0.00099
Br11 0.00003 0.00058 -0.00068
Br12 -0.00039 -0.00070 0.00024
Br13 -0.00047 -0.00037 0.00044
Br14 0.00068 0.00222 -0.00097
Br15 -0.00007 -0.00071 0.00009
Br16 0.00123 0.00007 0.00066
Br17 0.00005 -0.00049 -0.00096
Br18 0.00032 -0.00055 0.00034
Br19 0.00000 -0.00060 0.00007
Br20 0.00021 0.00039 0.00042
Br21 0.00019 0.00020 0.00021
Br22 0.00052 0.00013 0.00028
Br23 0.00041 -0.00035 -0.00013
Br24 0.00009 -0.00018 0.00035
Br25 0.00244 0.00468 0.00617
Br26 -0.00497 0.00042 -0.00053
Br27 -0.05064 -0.05562 -0.03458
Br28 0.00214 0.00072 -0.00003
Rb1 -0.00060 0.00071 -0.00006
Rb2 0.00029 0.00030 -0.00003
Rb3 -0.00028 0.00014 0.00022
Sb1 0.03434 0.03333 0.02536
Sb2 0.00012 0.00224 -0.00161
Sb3 -0.00127 -0.00001 -0.00202
Sb4 0.00154 0.00045 -0.00110
Sb5 -0.00051 0.00100 0.00162

Br27 moved by -0.00432 -0.01437 0.00002; energy -120502.978421
Br1 -0.00941 -0.00835 -0.00124
Br2 0.00015 -0.00007 0.00001
Br3 -0.00251 -0.00214 -0.00076
Br4 0.00076 -0.00101 -0.00173
Br5 0.00050 -0.00072 0.00067
Br6 0.00045 -0.00016 -0.00044
Br7 -0.00083 0.00017 -0.00164
Br8 -0.00346 -0.00127 -0.00212
Br9 0.00120 -0.00121 0.00339
Br10 -0.00040 -0.00034 0.00139
Br11 -0.00003 -0.00036 -0.00024
Br12 -0.00063 -0.00112 -0.00042
Br13 0.00047 0.00038 -0.00058
Br14 -0.00183 -0.00187 0.00030
Br15 0.00007 -0.00006 -0.00010
Br16 -0.00096 0.00030 -0.00179
Br17 -0.00006 0.00000 -0.00099
Br18 -0.00024 -0.00005 -0.00004
Br19 0.00012 -0.00037 0.00009
Br20 0.00024 0.00019 0.00027
Br21 0.00032 0.00017 -0.00015
Br22 0.00066 0.00001 -0.00013
Br23 0.00050 -0.00012 -0.00020
Br24 0.00009 -0.00035 0.00000
Br25 -0.00250 -0.00277 -0.00680
Br26 0.00184 -0.00158 -0.00098
Br27 0.04815 0.05537 0.03253
Br28 -0.00037 -0.00042 0.00095
Rb1 0.00021 -0.00022 0.00004
Rb2 0.00080 0.00018 0.00084
Rb3 0.00051 -0.00055 -0.00074
Sb1 -0.03352 -0.03202 -0.02389
Sb2 -0.00042 -0.00165 0.00193
Sb3 0.00016 0.00138 0.00158
Sb4 -0.00110 0.00079 0.00081
Sb5 0.00108 -0.00016 0.00016

Br27 moved by 0.00506 0.00530 0.01309; energy -120502.978181
Br1 0.00244 0.00070 0.00060
Br2 0.00007 0.00047 0.00087
Br3 0.00386 0.00284 0.00027
Br4 -0.00215 0.00219 0.00251
Br5 0.00021 -0.00012 0.00071
Br6 0.00015 0.00043 -0.00044
Br7 0.00129 -0.00016 0.00132
Br8 0.00430 0.00285 0.00337
Br9 0.00653 -0.00123 0.00887
Br10 0.00034 -0.00016 -0.00070
Br11 -0.00009 0.00033 -0.00085
Br12 -0.00029 -0.00021 0.00058
Br13 -0.00048 -0.00033 0.00067
Br14 0.00005 0.00047 0.00005
Br15 0.00007 -0.00108 0.00016
Br16 0.00157 0.00130 -0.00084
Br17 0.00041 -0.00092 -0.00034
Br18 0.00092 -0.00084 0.00075
Br19 -0.00024 -0.00055 -0.00018
Br20 0.00051 0.00043 0.00080
Br21 0.00017 0.00037 0.00024
Br22 0.00070 0.00058 0.00001
Br23 0.00047 -0.00013 0.00002
Br24 0.00021 -0.00020 -0.00018
Br25 0.00310 0.00798 0.00758
Br26 -0.00275 -0.00066 -0.00081
Br27 -0.06706 -0.04978 -0.06862
Br28 0.00187 0.00006 0.00057
Rb1 0.00087 -0.00107 0.00072
Rb2 0.00019 -0.00008 -0.00053
Rb3 -0.00226 0.00037 0.00280
Sb1 0.04605 0.03464 0.04399
Sb2 -0.00110 0.00113 -0.00291
Sb3 -0.00047 -0.00066 0.00094
Sb4 0.00155 -0.00037 -0.00252
Sb5 -0.00102 0.00142 0.00056

Br27 moved by -0.00506 -0.00530 -0.01309; energy -120502.978207
Br1 -0.00258 -0.00089 -0.00057
Br2 0.00008 -0.00056 -0.00051
Br3 -0.00316 -0.00366 0.00059
Br4 0.00106 -0.00179 -0.00242
Br5 0.00049 -0.00061 0.00024
Br6 0.00066 -0.00014 -0.00004
Br7 -0.00144 -0.00038 -0.00156
Br8 -0.00442 -0.00226 -0.00226
Br9 -0.00646 -0.00080 -0.00777
Br10 -0.00031 -0.00042 0.00112
Br11 0.00010 -0.00010 -0.00007
Br12 -0.00073 -0.00162 -0.00076
Br13 0.00048 0.00035 -0.00081
Br14 -0.00114 -0.00003 -0.00078
Br15 -0.00007 0.00032 -0.00017
Br16 -0.00131 -0.00092 -0.00031
Br17 -0.00041 0.00043 -0.00161
Br18 -0.00088 0.00026 -0.00047
Br19 0.00035 -0.00041 0.00034
Br20 -0.00005 0.00015 -0.00010
Br21 0.00034 0.00000 -0.00017
Br22 0.00047 -0.00046 0.00014
Br23 0.00045 -0.00034 -0.00035
Br24 -0.00003 -0.00032 0.00055
Br25 -0.00316 -0.00585 -0.00808
Br26 -0.00030 -0.00052 -0.00071
Br27 0.06306 0.04826 0.06540
Br28 -0.00012 0.00022 0.00036
Rb1 -0.00131 0.00163 -0.00076
Rb2 0.00090 0.00055 0.00134
Rb3 0.00242 -0.00078 -0.00329
Sb1 -0.04357 -0.03182 -0.04179
Sb2 0.00086 -0.00055 0.00330
Sb3 -0.00070 0.00204 -0.00146
Sb4 -0.00112 0.00161 0.00223
Sb5 0.00159 -0.00059 0.00121

Br28 moved by 0.01500 0.00001 -0.00003; energy -120502.977734
Br1 0.01980 0.00851 -0.00922
Br2 -0.00029 -0.00231 -0.00310
Br3 0.00059 0.00065 0.00012
Br4 -0.00079 0.00064 -0.00002
Br5 0.00099 -0.00087 0.00025
Br6 0.00046 0.00013 -0.00034
Br7 0.00031 -0.00021 0.00040
Br8 -0.00182 0.00045 -0.00095
Br9 -0.00020 -0.00065 0.00010
Br10 -0.00034 -0.00014 0.00038
Br11 0.00021 0.00000 -0.00033
Br12 -0.00073 -0.00087 -0.00042
Br13 0.00008 0.00027 -0.00057
Br14 -0.00058 0.00020 -0.00040
Br15 0.00017 -0.00037 0.00021
Br16 -0.00120 0.00156 -0.00075
Br17 0.00009 -0.00012 -0.00094
Br18 0.00019 -0.00020 0.00038
Br19 -0.00022 -0.00044 -0.00025
Br20 0.00061 0.00064 0.00112
Br21 0.00051 0.00054 -0.00003
Br22 0.00233 0.00151 0.00113
Br23 0.00065 -0.00019 -0.00044
Br24 0.00000 -0.00004 0.00043
Br25 0.00113 0.00172 -0.00211
Br26 0.13220 0.00199 0.00360
Br27 0.00154 0.00122 -0.00010
Br28 -0.15809 -0.00418 -0.00245
Rb1 -0.00022 -0.00016 -0.00007
Rb2 0.00075 0.00053 0.00086
Rb3 0.00000 -0.00006 -0.00047
Sb1 0.00115 -0.01207 0.01030
Sb2 0.00080 0.00203 0.00232
Sb3 -0.00133 0.00074 -0.00045
Sb4 0.00009 -0.00072 0.00136
Sb5 0.00115 0.00028 0.00043

Br28 moved by -0.01500 -0.00001 0.00003; energy -120502.977652
Br1 -0.02018 -0.00873 0.00934
Br2 0.00043 0.00219 0.00342
Br3 0.00017 -0.00138 0.00069
Br4 -0.00033 -0.00019 0.00016
Br5 -0.00030 0.00016 0.00069
Br6 0.00035 0.00015 -0.00014
Br7 -0.00041 -0.00032 -0.00055
Br8 0.00171 0.00015 0.00207
Br9 0.00007 -0.00125 0.00066
Br10 0.00038 -0.00045 0.00002
Br11 -0.00020 0.00022 -0.00058
Br12 -0.00028 -0.00094 0.00025
Br13 -0.00009 -0.00025 0.00043
Br14 -0.00055 0.00020 -0.00032
Br15 -0.00018 -0.00040 -0.00021
Br16 0.00146 -0.00114 -0.00036
Br17 -0.00010 -0.00037 -0.00101
Br18 -0.00015 -0.00037 -0.00007
Br19 0.00034 -0.00053 0.00041
Br20 -0.00016 -0.00007 -0.00046
Br21 -0.00001 -0.00017 0.00009
Br22 -0.00114 -0.00137 -0.00097
Br23 0.00026 -0.00028 0.00010
Br24 0.00017 -0.00049 -0.00006
Br25 -0.00114 0.00010 0.00132
Br26 -0.14639 -0.00339 -0.00522
Br27 -0.00193 -0.00037 -0.00039
Br28 0.17117 0.00470 0.00334
Rb1 -0.00023 0.00074 0.00005
Rb2 0.00035 -0.00006 -0.00006
Rb3 0.00024 -0.00035 -0.00005
Sb1 -0.00232 0.01245 -0.01034
Sb2 -0.00100 -0.00139 -0.00190
Sb3 0.00018 0.00067 -0.00004
Sb4 0.00037 0.00197 -0.00167
Sb5 -0.00058 0.00056 0.00136

Br28 moved by 0.00432 0.01437 -0.00002; energy -120502.978712
Br1 0.00777 -0.00043 -0.00215
Br2 0.00021 0.00074 0.00129
Br3 0.00055 0.00060 0.00003
Br4 -0.00067 0.00052 0.00005
Br5 0.00054 0.00172 -0.00124
Br6 0.00047 0.00003 -0.00016
Br7 0.00083 0.00284 0.00223
Br8 -0.00054 0.00034 0.00029
Br9 -0.00004 -0.00087 0.00034
Br10 -0.00025 -0.00007 0.00028
Br11 -0.00014 -0.00011 -0.00042
Br12 -0.00060 -0.00086 -0.00030
Br13 0.00002 0.00011 -0.00021
Br14 -0.00067 0.00013 -0.00039
Br15 -0.00010 -0.00052 0.00014
Br16 -0.00048 0.00048 -0.00055
Br17 0.00003 -0.00026 -0.00085
Br18 0.00022 -0.00067 -0.00023
Br19 0.00006 -0.00045 0.00006
Br20 0.00015 0.00033 0.00028
Br21 0.00036 0.00022 0.00008
Br22 0.00293 0.00214 0.00182
Br23 0.00045 -0.00015 -0.00013
Br24 -0.00015 -0.00006 0.00049
Br25 0.00021 0.00114 -0.00080
Br26 0.04150 0.00642 0.00072
Br27 -0.00072 0.00155 -0.00026
Br28 -0.05064 -0.01522 -0.00416
Rb1 -0.00038 0.00021 -0.00001
Rb2 0.00055 0.00004 0.00039
Rb3 0.00007 -0.00025 -0.00025
Sb1 -0.00143 -0.00271 0.00228
Sb2 -0.00040 0.00145 0.00028
Sb3 0.00004 0.00151 -0.00036
Sb4 -0.00041 -0.00042 0.00064
Sb5 0.00066 0.00052 0.00078

Br28 moved by -0.00432 -0.01437 0.00002; energy -120502.978703
Br1 -0.00787 0.00019 0.00224
Br2 -0.00006 -0.00081 -0.00089
Br3 0.00021 -0.00133 0.00078
Br4 -0.00046 -0.00005 0.00009
Br5 0.00017 -0.00239 0.00213
Br6 0.00036 0.00026 -0.00033
Br7 -0.00094 -0.00354 -0.00255
Br8 0.00041 0.00025 0.00083
Br9 -0.00010 -0.00103 0.00042
Br10 0.00027 -0.00052 0.00014
Br11 0.00014 0.00033 -0.00050
Br12 -0.00043 -0.00096 0.00012
Br13 -0.00003 -0.00010 0.00007
Br14 -0.00046 0.00027 -0.00034
Br15 0.00009 -0.00025 -0.00014
Br16 0.00073 -0.00006 -0.00056
Br17 -0.00004 -0.00023 -0.00109
Br18 -0.00015 0.00007 0.00054
Br19 0.00006 -0.00051 0.00010
Br20 0.00030 0.00026 0.00042
Br21 0.00015 0.00015 -0.00001
Br22 -0.00169 -0.00193 -0.00162
Br23 0.00047 -0.00032 -0.00020
Br24 0.00032 -0.00046 -0.00012
Br25 -0.00023 0.00066 -0.00003
Br26 -0.04479 -0.00709 -0.00227
Br27 0.00032 -0.00065 -0.00025
Br28 0.05252 0.01495 0.00523
Rb1 -0.00007 0.00036 -0.00002
Rb2 0.00054 0.00043 0.00042
Rb3 0.00016 -0.00016 -0.00028
Sb1 0.00035 0.00316 -0.00233
Sb2 0.00012 -0.00088 0.00002
Sb3 -0.00113 -0.00006 -0.00010
Sb4 0.00085 0.00164 -0.00091
Sb5 -0.00008 0.00031 0.00099

Br28 moved by 0.00506 0.00530 0.01309; energy -120502.978660
Br1 0.00177 0.00120 -0.00393
Br2 0.00045 0.00192 0.00304
Br3 0.00059 0.00047 0.00019
Br4 -0.00077 0.00048 0.00010
Br5 0.00060 -0.00076 0.00028
Br6 0.00044 0.00004 -0.00003
Br7 0.00088 0.00248 0.00144
Br8 -0.00017 0.00043 0.00029
Br9 -0.00010 -0.00084 0.00036
Br10 0.00036 -0.00044 -0.00015
Br11 -0.00019 -0.00013 -0.00029
Br12 -0.00063 -0.00091 -0.00024
Br13 0.00004 0.00016 -0.00029
Br14 -0.00064 0.00013 -0.00031
Br15 -0.00016 -0.00072 0.00036
Br16 -0.00018 0.00055 -0.00048
Br17 0.00003 -0.00029 -0.00090
Br18 0.00116 -0.00030 0.00372
Br19 0.00002 -0.00037 0.00020
Br20 0.00032 0.00014 0.00034
Br21 0.00049 0.00041 0.00009
Br22 0.00268 0.00186 0.00163
Br23 0.00060 -0.00019 -0.00033
Br24 0.00000 -0.00015 0.00047
Br25 0.00084 0.00110 -0.00019
Br26 0.05049 0.00317 0.00753
Br27 0.00031 0.00051 -0.00001
Br28 -0.05846 -0.01001 -0.01510
Rb1 -0.00029 0.00020 -0.00002
Rb2 0.00048 -0.00011 0.00043
Rb3 0.00013 0.00018 -0.00067
Sb1 -0.00009 -0.00285 0.00191
Sb2 -0.00062 0.00027 0.00033
Sb3 -0.00055 0.00127 -0.00110
Sb4 0.00013 -0.00022 0.00051
Sb5 0.00005 0.00133 0.00081

Br28 moved by -0.00506 -0.00530 -0.01309; energy -120502.978637
Br1 -0.00189 -0.00141 0.00404
Br2 -0.00030 -0.00200 -0.00268
Br3 0.00018 -0.00121 0.00063
Br4 -0.00036 -0.00002 0.00003
Br5 0.00010 0.00004 0.00066
Br6 0.00038 0.00025 -0.00046
Br7 -0.00097 -0.00316 -0.00171
Br8 0.00004 0.00017 0.00083
Br9 -0.00003 -0.00106 0.00040
Br10 -0.00033 -0.00014 0.00058
Br11 0.00019 0.00035 -0.00064
Br12 -0.00039 -0.00091 0.00007
Br13 -0.00005 -0.00014 0.00015
Br14 -0.00048 0.00026 -0.00041
Br15 0.00016 -0.00005 -0.00036
Br16 0.00042 -0.00014 -0.00062
Br17 -0.00004 -0.00019 -0.00105
Br18 -0.00111 -0.00029 -0.00363
Br19 0.00010 -0.00058 -0.00002
Br20 0.00013 0.00045 0.00037
Br21 0.00001 -0.00004 -0.00003
Br22 -0.00146 -0.00169 -0.00146
Br23 0.00032 -0.00029 -0.00001
Br24 0.00018 -0.00038 -0.00010
Br25 -0.00083 0.00071 -0.00060
Br26 -0.05406 -0.00417 -0.00853
Br27 -0.00071 0.00040 -0.00048
Br28 0.06069 0.01025 0.01581
Rb1 -0.00016 0.00037 0.00000
Rb2 0.00061 0.00059 0.00038
Rb3 0.00011 -0.00058 0.00014
Sb1 -0.00102 0.00326 -0.00198
Sb2 0.00031 0.00024 -0.00010
Sb3 -0.00057 0.00016 0.00062
Sb4 0.00033 0.00146 -0.00080
Sb5 0.00052 -0.00049 0.00096

Rb1 moved by 0.01500 0.00001 -0.00003; energy -120502.978783
Br1 0.00044 -0.00020 0.00007
Br2 0.00003 0.00002 0.00010
Br3 -0.00163 -0.00035 0.00042
Br4 0.00145 -0.00076 0.00077
Br5 0.00076 -0.00027 0.00048
Br6 0.00390 0.00486 0.00136
Br7 -0.00012 -0.00032 -0.00007
Br8 0.00004 0.00011 0.00024
Br9 0.00026 -0.00101 0.00025
Br10 0.00008 -0.00035 0.00013
Br11 -0.00091 0.00008 -0.00037
Br12 -0.00056 -0.00120 -0.00037
Br13 0.00044 0.00004 -0.00001
Br14 -0.00030 -0.00040 -0.00266
Br15 -0.00002 -0.00037 0.00000
Br16 0.00332 0.00321 -0.00162
Br17 0.00006 -0.00021 -0.00108
Br18 0.00004 -0.00031 0.00016
Br19 0.00066 -0.00115 0.00069
Br20 -0.00056 0.00247 -0.00113
Br21 0.00316 0.00128 -0.00196
Br22 0.00091 -0.00249 -0.00086
Br23 0.00052 -0.00003 0.00009
Br24 0.00143 0.00024 0.00385
Br25 0.00012 0.00107 -0.00017
Br26 -0.00158 -0.00046 -0.00075
Br27 0.00208 -0.00062 0.00056
Br28 0.00087 -0.00002 0.00046
Rb1 -0.01893 -0.00514 0.00016
Rb2 0.00081 0.00025 0.00035
Rb3 0.00070 -0.00014 -0.00023
Sb1 -0.00437 0.00024 0.00015
Sb2 -0.00002 0.00023 0.00018
Sb3 0.01025 0.00068 0.00008
Sb4 -0.00340 0.00059 -0.00034
Sb5 0.00004 0.00042 0.00108

Rb1 moved by -0.01500 -0.00001 0.00003; energy -120502.978790
Br1 -0.00059 -0.00003 0.00001
Br2 0.00011 -0.00010 0.00026
Br3 0.00239 -0.00039 0.00040
Br4 -0.00260 0.00123 -0.00069
Br5 -0.00006 -0.00044 0.00045
Br6 -0.00330 -0.00479 -0.00187
Br7 0.00004 -0.00022 -0.00012
Br8 -0.00016 0.00047 0.00088
Br9 -0.00040 -0.00090 0.00050
Br10 -0.00006 -0.00023 0.00029
Br11 0.00092 0.00015 -0.00055
Br12 -0.00046 -0.00062 0.00020
Br13 -0.00045 -0.00003 -0.00012
Br14 -0.00094 0.00081 0.00204
Br15 0.00001 -0.00039 -0.00001
Br16 -0.00306 -0.00270 0.00052
Br17 -0.00007 -0.00028 -0.00087
Br18 0.00002 -0.00028 0.00013
Br19 -0.00055 0.00018 -0.00054
Br20 0.00103 -0.00188 0.00182
Br21 -0.00262 -0.00089 0.00192
Br22 0.00037 0.00251 0.00101
Br23 0.00039 -0.00044 -0.00042
Br24 -0.00112 -0.00077 -0.00333
Br25 -0.00014 0.00074 -0.00065
Br26 -0.00146 -0.00072 -0.00078
Br27 -0.00250 0.00159 -0.00106
Br28 0.00086 0.00031 0.00047
Rb1 0.01854 0.00590 -0.00028
Rb2 0.00028 0.00022 0.00046
Rb3 -0.00047 -0.00026 -0.00030
Sb1 0.00326 0.00016 -0.00022
Sb2 -0.00024 0.00037 0.00018
Sb3 -0.01137 0.00068 -0.00052
Sb4 0.00386 0.00064 0.00008
Sb5 0.00053 0.00041 0.00070

Rb1 moved by 0.00432 0.01437 -0.00002; energy -120502.978738
Br1 -0.00015 -0.00083 0.00016
Br2 0.00014 0.00007 0.00042
Br3 -0.00031 0.00099 0.00002
Br4 -0.00093 0.00082 0.00012
Br5 0.00050 0.00166 -0.00053
Br6 0.00501 0.00582 0.00202
Br7 -0.00014 -0.00040 0.00000
Br8 -0.00014 -0.00038 -0.00004
Br9 0.00004 -0.00085 0.00067
Br10 0.00007 -0.00053 0.00047
Br11 -0.00040 0.00029 0.00027
Br12 -0.00086 -0.00099 -0.00046
Br13 0.00009 0.00043 -0.00034
Br14 -0.00066 0.00068 -0.00034
Br15 -0.00009 -0.00072 0.00011
Br16 0.00530 0.00555 -0.00246
Br17 0.00015 -0.00019 -0.00104
Br18 0.00031 -0.00051 0.00035
Br19 0.00007 -0.00133 0.00067
Br20 0.00147 0.00661 -0.00294
Br21 0.00203 0.00103 -0.00079
Br22 -0.00059 0.00261 0.00109
Br23 0.00085 -0.00020 -0.00041
Br24 0.00045 0.00034 0.00165
Br25 0.00004 0.00053 -0.00085
Br26 -0.00082 -0.00071 -0.00078
Br27 -0.00158 0.00124 -0.00115
Br28 0.00043 0.00015 0.00051
Rb1 -0.01080 -0.02327 0.00140
Rb2 0.00061 0.00039 0.00067
Rb3 0.00034 -0.00038 0.00032
Sb1 -0.00208 0.00686 0.00304
Sb2 -0.00030 0.00065 -0.00060
Sb3 0.00257 -0.00410 -0.00337
Sb4 -0.00085 -0.00222 0.00135
Sb5 0.00024 0.00089 0.00081

Rb1 moved by -0.00432 -0.01437 0.00002; energy -120502.978732
Br1 0.00000 0.00060 -0.00008
Br2 0.00001 -0.00015 -0.00005
Br3 0.00107 -0.00174 0.00080
Br4 -0.00018 -0.00037 0.00003
Br5 0.00020 -0.00243 0.00142
Br6 -0.00447 -0.00575 -0.00254
Br7 0.00006 -0.00014 -0.00018
Br8 0.00002 0.00096 0.00116
Br9 -0.00018 -0.00101 0.00014
Br10 -0.00004 -0.00006 -0.00005
Br11 0.00041 -0.00007 -0.00119
Br12 -0.00015 -0.00083 0.00029
Br13 -0.00009 -0.00042 0.00020
Br14 -0.00046 -0.00029 -0.00040
Br15 0.00008 -0.00004 -0.00012
Br16 -0.00482 -0.00474 0.00133
Br17 -0.00016 -0.00029 -0.00091
Br18 -0.00024 -0.00008 -0.00006
Br19 0.00005 0.00037 -0.00051
Br20 -0.00110 -0.00635 0.00380
Br21 -0.00153 -0.00068 0.00084
Br22 0.00181 -0.00250 -0.00094
Br23 0.00007 -0.00028 0.00008
Br24 -0.00028 -0.00088 -0.00129
Br25 -0.00006 0.00128 0.00004
Br26 -0.00221 -0.00046 -0.00074
Br27 0.00112 -0.00026 0.00065
Br28 0.00130 0.00013 0.00042
Rb1 0.01052 0.02388 -0.00156
Rb2 0.00048 0.00009 0.00014
Rb3 -0.00010 -0.00003 -0.00085
Sb1 0.00094 -0.00637 -0.00309
Sb2 0.00003 -0.00005 0.00096
Sb3 -0.00374 0.00555 0.00291
Sb4 0.00131 0.00348 -0.00161
Sb5 0.00034 -0.00005 0.00096

Rb1 moved by 0.00506 0.00530 0.01309; energy -120502.978798
Br1 0.00002 -0.00036 0.00010
Br2 0.00010 0.00011 0.00011
Br3 -0.00026 -0.00026 0.00133
Br4 0.00143 -0.00094 0.00082
Br5 0.00040 0.00063 -0.00040
Br6 0.00378 0.00453 0.00128
Br7 0.00000 -0.00017 -0.00008
Br8 -0.00026 -0.00024 0.00047
Br9 -0.00006 -0.00100 0.00237
Br10 0.00017 -0.00062 -0.00014
Br11 -0.00034 0.00081 0.00015
Br12 -0.00079 -0.00145 -0.00094
Br13 0.00014 -0.00016 -0.00074
Br14 -0.00194 0.00103 0.00180
Br15 -0.00005 -0.00017 -0.00016
Br16 0.00211 0.00237 -0.00115
Br17 -0.00089 -0.00032 -0.00184
Br18 0.00007 -0.00029 0.00019
Br19 0.00064 -0.00079 0.00074
Br20 -0.00078 0.00072 -0.00083
Br21 -0.00132 -0.00040 0.00132
Br22 -0.00006 0.00127 0.00084
Br23 0.00067 -0.00048 -0.00085
Br24 0.00293 0.00089 0.00568
Br25 0.00026 0.00048 -0.00028
Br26 -0.00122 -0.00065 -0.00068
Br27 0.00037 0.00026 0.00023
Br28 0.00066 0.00013 0.00048
Rb1 -0.00837 -0.00843 -0.01317
Rb2 0.00060 0.00033 0.00123
Rb3 0.00035 0.00023 0.00008
Sb1 -0.00199 0.00442 -0.00125
Sb2 -0.00033 -0.00007 0.00017
Sb3 0.00357 -0.00393 -0.00602
Sb4 -0.00090 0.00173 0.00681
Sb5 0.00130 0.00081 0.00232

Rb1 moved by -0.00506 -0.00530 -0.01309; energy -120502.978797
Br1 -0.00017 0.00014 -0.00001
Br2 0.00004 -0.00019 0.00025
Br3 0.00103 -0.00048 -0.00050
Br4 -0.00265 0.00143 -0.00083
Br5 0.00030 -0.00142 0.00127
Br6 -0.00309 -0.00435 -0.00174
Br7 -0.00008 -0.00037 -0.00011
Br8 0.00013 0.00083 0.00066
Br9 -0.00009 -0.00081 -0.00147
Br10 -0.00015 0.00004 0.00056
Br11 0.00035 -0.00058 -0.00107
Br12 -0.00023 -0.00036 0.00077
Br13 -0.00015 0.00018 0.00061
Br14 0.00079 -0.00063 -0.00252
Br15 0.00005 -0.00059 0.00015
Br16 -0.00185 -0.00191 0.00004
Br17 0.00088 -0.00017 -0.00012
Br18 -0.00001 -0.00030 0.00010
Br19 -0.00052 -0.00018 -0.00057
Br20 0.00124 -0.00011 0.00150
Br21 0.00188 0.00078 -0.00133
Br22 0.00123 -0.00112 -0.00067
Br23 0.00024 0.00000 0.00052
Br24 -0.00253 -0.00142 -0.00510
Br25 -0.00027 0.00132 -0.00053
Br26 -0.00182 -0.00053 -0.00085
Br27 -0.00075 0.00063 -0.00071
Br28 0.00108 0.00016 0.00044
Rb1 0.00783 0.00895 0.01317
Rb2 0.00049 0.00015 -0.00043
Rb3 -0.00012 -0.00063 -0.00061
Sb1 0.00087 -0.00398 0.00113
Sb2 0.00006 0.00066 0.00020
Sb3 -0.00468 0.00533 0.00550
Sb4 0.00139 -0.00049 -0.00715
Sb5 -0.00072 0.00002 -0.00054

Rb2 moved by 0.01500 0.00001 -0.00003; energy -120502.978821
Br1 0.00042 -0.00007 0.00003
Br2 0.00227 0.00230 -0.00184
Br3 0.00031 -0.00039 0.00043
Br4 -0.00045 0.00109 0.00260
Br5 -0.00062 -0.00034 0.00042
Br6 0.00036 0.00016 -0.00038
Br7 0.00080 -0.00022 -0.00075
Br8 0.00211 0.00126 0.00010
Br9 0.00028 -0.00098 0.00032
Br10 0.00011 -0.00022 0.00008
Br11 -0.00024 0.00015 -0.00059
Br12 0.00072 -0.00404 -0.00121
Br13 -0.00217 -0.00062 0.00016
Br14 -0.00065 0.00017 -0.00037
Br15 0.00011 -0.00003 -0.00015
Br16 0.00013 0.00048 -0.00033
Br17 0.00001 -0.00029 -0.00092
Br18 0.00045 -0.00066 0.00022
Br19 0.00005 -0.00058 0.00013
Br20 0.00036 0.00027 0.00042
Br21 0.00095 -0.00023 -0.00313
Br22 0.00072 0.00011 0.00024
Br23 0.00061 0.00239 0.00060
Br24 0.00001 -0.00022 0.00022
Br25 0.00233 -0.00015 0.00074
Br26 -0.00168 -0.00065 -0.00081
Br27 -0.00019 0.00018 -0.00054
Br28 0.00107 0.00009 0.00034
Rb1 0.00004 0.00028 -0.00005
Rb2 -0.01468 -0.00241 0.00192
Rb3 0.00072 -0.00014 -0.00013
Sb1 -0.00405 0.00021 -0.00003
Sb2 -0.00135 0.00165 0.00237
Sb3 -0.00041 0.00063 -0.00026
Sb4 0.01160 0.00116 -0.00097
Sb5 -0.00007 -0.00033 0.00116

Rb2 moved by -0.01500 -0.00001 0.00003; energy -120502.978805
Br1 -0.00057 -0.00016 0.00006
Br2 -0.00208 -0.00227 0.00220
Br3 0.00045 -0.00036 0.00040
Br4 -0.00055 -0.00063 -0.00235
Br5 0.00132 -0.00037 0.00051
Br6 0.00045 0.00013 -0.00010
Br7 -0.00087 -0.00032 0.00056
Br8 -0.00221 -0.00066 0.00096
Br9 -0.00041 -0.00091 0.00044
Br10 -0.00008 -0.00037 0.00034
Br11 0.00025 0.00008 -0.00033
Br12 -0.00158 0.00209 0.00102
Br13 0.00215 0.00065 -0.00030
Br14 -0.00047 0.00024 -0.00035
Br15 -0.00012 -0.00073 0.00014
Br16 0.00011 -0.00007 -0.00077
Br17 -0.00001 -0.00020 -0.00103
Br18 -0.00039 0.00007 0.00007
Br19 0.00007 -0.00038 0.00003
Br20 0.00009 0.00031 0.00026
Br21 -0.00057 0.00059 0.00334
Br22 0.00045 0.00002 -0.00009
Br23 0.00020 -0.00297 -0.00094
Br24 0.00016 -0.00031 0.00014
Br25 -0.00236 0.00196 -0.00162
Br26 -0.00135 -0.00052 -0.00072
Br27 -0.00021 0.00072 0.00005
Br28 0.00067 0.00020 0.00059
Rb1 -0.00049 0.00030 0.00002
Rb2 0.01569 0.00306 -0.00124
Rb3 -0.00049 -0.00026 -0.00040
Sb1 0.00293 0.00021 -0.00002
Sb2 0.00107 -0.00107 -0.00200
Sb3 -0.00073 0.00078 -0.00022
Sb4 -0.01115 0.00002 0.00073
Sb5 0.00065 0.00116 0.00061

Rb2 moved by 0.00432 0.01437 -0.00002; energy -120502.978826
Br1 0.00015 0.00006 -0.00014
Br2 0.00395 0.00391 -0.00300
Br3 0.00033 -0.00041 0.00052
Br4 -0.00052 0.00097 0.00137
Br5 0.00001 -0.00035 0.00140
Br6 0.00026 0.00012 -0.00012
Br7 -0.00097 0.00042 0.00088
Br8 0.00124 0.00128 0.00025
Br9 0.00001 0.00099 -0.00043
Br10 0.00062 -0.00136 -0.00008
Br11 -0.00015 -0.00055 -0.00011
Br12 -0.00215 0.00144 0.00107
Br13 -0.00036 0.00089 -0.00024
Br14 -0.00078 -0.00006 -0.00053
Br15 -0.00031 -0.00147 0.00025
Br16 0.00034 0.00039 -0.00071
Br17 -0.00003 -0.00053 -0.00092
Br18 0.00106 -0.00140 0.00060
Br19 0.00003 -0.00041 0.00006
Br20 0.00007 0.00049 0.00010
Br21 0.00045 0.00030 -0.00060
Br22 0.00086 0.00017 0.00035
Br23 0.00159 0.00416 0.00139
Br24 0.00033 -0.00051 -0.00002
Br25 -0.00020 0.00128 -0.00065
Br26 -0.00182 -0.00073 -0.00076
Br27 -0.00048 0.00051 -0.00063
Br28 0.00121 -0.00016 0.00004
Rb1 -0.00013 0.00043 0.00001
Rb2 -0.00648 -0.01259 -0.00031
Rb3 0.00031 -0.00039 0.00039
Sb1 -0.00148 -0.00262 0.00156
Sb2 0.00005 0.00477 0.00264
Sb3 -0.00060 0.00173 -0.00077
Sb4 0.00408 -0.00339 -0.00399
Sb5 -0.00049 0.00260 0.00115

Rb2 moved by -0.00432 -0.01437 0.00002; energy -120502.978816
Br1 -0.00030 -0.00029 0.00022
Br2 -0.00356 -0.00367 0.00330
Br3 0.00043 -0.00034 0.00031
Br4 -0.00060 -0.00053 -0.00124
Br5 0.00070 -0.00037 -0.00047
Br6 0.00055 0.00016 -0.00036
Br7 0.00088 -0.00089 -0.00099
Br8 -0.00136 -0.00069 0.00085
Br9 -0.00014 -0.00296 0.00115
Br10 -0.00060 0.00079 0.00051
Br11 0.00015 0.00077 -0.00080
Br12 0.00119 -0.00328 -0.00125
Br13 0.00036 -0.00089 0.00010
Br14 -0.00034 0.00045 -0.00019
Br15 0.00030 0.00070 -0.00025
Br16 -0.00010 0.00002 -0.00040
Br17 0.00001 0.00005 -0.00103
Br18 -0.00100 0.00082 -0.00031
Br19 0.00009 -0.00056 0.00011
Br20 0.00038 0.00009 0.00058
Br21 0.00005 0.00007 0.00065
Br22 0.00033 -0.00005 -0.00019
Br23 -0.00086 -0.00482 -0.00175
Br24 -0.00015 -0.00002 0.00039
Br25 0.00020 0.00052 -0.00016
Br26 -0.00123 -0.00044 -0.00077
Br27 0.00008 0.00038 0.00014
Br28 0.00053 0.00044 0.00088
Rb1 -0.00032 0.00015 -0.00004
Rb2 0.00749 0.01286 0.00116
Rb3 -0.00008 -0.00002 -0.00091
Sb1 0.00036 0.00307 -0.00161
Sb2 -0.00032 -0.00414 -0.00226
Sb3 -0.00054 -0.00031 0.00028
Sb4 -0.00366 0.00466 0.00373
Sb5 0.00107 -0.00177 0.00062

Rb2 moved by 0.00506 0.00530 0.01309; energy -120502.978829
Br1 0.00042 -0.00009 -0.00046
Br2 0.00107 0.00130 -0.00043
Br3 0.00035 -0.00007 -0.00014
Br4 0.00061 0.00180 0.00415
Br5 0.00009 0.00034 0.00111
Br6 0.00024 0.00022 -0.00045
Br7 -0.00174 0.00006 0.00186
Br8 -0.00048 -0.00024 0.00068
Br9 0.00011 0.00008 -0.00012
Br10 0.00004 -0.00021 0.00003
Br11 -0.00023 -0.00003 -0.00083
Br12 -0.00133 0.00014 0.00075
Br13 -0.00077 0.00000 0.00098
Br14 -0.00069 0.00023 -0.00080
Br15 -0.00020 -0.00077 0.00016
Br16 0.00032 -0.00001 -0.00119
Br17 0.00022 -0.00047 -0.00064
Br18 0.00061 -0.00100 0.00053
Br19 -0.00007 -0.00057 -0.00004
Br20 0.00051 0.00024 0.00065
Br21 -0.00137 0.00095 0.00313
Br22 0.00064 0.00014 0.00001
Br23 0.00127 0.00273 0.00127
Br24 0.00018 -0.00026 -0.00024
Br25 0.00277 -0.00052 0.00133
Br26 -0.00232 -0.00051 -0.00091
Br27 -0.00041 0.00004 -0.00120
Br28 0.00144 -0.00012 0.00021
Rb1 -0.00017 0.00059 0.00073
Rb2 -0.00418 -0.00622 -0.01150
Rb3 0.00039 0.00031 0.00003
Sb1 -0.00208 0.00114 0.00666
Sb2 0.00145 0.00361 0.00006
Sb3 -0.00028 0.00008 0.00133
Sb4 0.00377 -0.00398 -0.00713
Sb5 -0.00015 0.00106 0.00043

Rb2 moved by -0.00506 -0.00530 -0.01309; energy -120502.978810
Br1 -0.00057 -0.00014 0.00054
Br2 -0.00091 -0.00135 0.00080
Br3 0.00042 -0.00067 0.00096
Br4 -0.00157 -0.00134 -0.00387
Br5 0.00061 -0.00105 -0.00017
Br6 0.00057 0.00007 -0.00003
Br7 0.00164 -0.00049 -0.00194
Br8 0.00037 0.00083 0.00041
Br9 -0.00024 -0.00207 0.00081
Br10 -0.00001 -0.00038 0.00039
Br11 0.00024 0.00026 -0.00008
Br12 0.00031 -0.00193 -0.00090
Br13 0.00076 0.00001 -0.00111
Br14 -0.00043 0.00018 0.00007
Br15 0.00020 0.00000 -0.00016
Br16 -0.00008 0.00041 0.00009
Br17 -0.00023 -0.00002 -0.00131
Br18 -0.00055 0.00041 -0.00024
Br19 0.00019 -0.00040 0.00020
Br20 -0.00005 0.00035 0.00004
Br21 0.00182 -0.00059 -0.00306
Br22 0.00054 -0.00001 0.00015
Br23 -0.00042 -0.00327 -0.00160
Br24 0.00000 -0.00026 0.00060
Br25 -0.00290 0.00237 -0.00235
Br26 -0.00072 -0.00067 -0.00061
Br27 0.00001 0.00085 0.00071
Br28 0.00029 0.00040 0.00072
Rb1 -0.00027 -0.00002 -0.00076
Rb2 0.00529 0.00663 0.01243
Rb3 -0.00016 -0.00072 -0.00056
Sb1 0.00099 -0.00070 -0.00679
Sb2 -0.00170 -0.00300 0.00028
Sb3 -0.00085 0.00132 -0.00181
Sb4 -0.00330 0.00521 0.00681
Sb5 0.00073 -0.00022 0.00135

Rb3 moved by 0.01500 0.00001 -0.00003; energy -120502.978791
Br1 -0.00110 -0.00009 -0.00001
Br2 0.00005 0.00002 0.00028
Br3 0.00080 -0.00045 0.00046
Br4 -0.00053 0.00049 0.00032
Br5 0.00072 -0.00040 0.00053
Br6 0.00042 0.00036 0.00005
Br7 -0.00002 -0.00021 -0.00004
Br8 0.00074 -0.00297 -0.00041
Br9 -0.00201 -0.00091 0.00048
Br10 -0.00007 -0.00028 0.00028
Br11 0.00053 0.00020 -0.00044
Br12 0.00211 -0.00004 -0.00159
Br13 0.00046 0.00010 -0.00009
Br14 0.00275 -0.00276 0.00068
Br15 -0.00006 -0.00050 0.00005
Br16 0.00118 0.00092 0.00289
Br17 -0.00005 -0.00027 -0.00098
Br18 0.00000 -0.00026 0.00013
Br19 -0.00010 -0.00038 0.00009
Br20 0.00037 0.00021 0.00039
Br21 0.00028 -0.00004 -0.00025
Br22 0.00070 -0.00007 -0.00016
Br23 0.00259 -0.00132 0.00058
Br24 0.00229 0.00051 -0.00070
Br25 0.00150 0.00476 0.00051
Br26 -0.00140 -0.00063 -0.00075
Br27 0.00037 -0.00012 -0.00296
Br28 0.00074 0.00013 0.00053
Rb1 0.00036 0.00034 0.00001
Rb2 0.00115 0.00026 0.00047
Rb3 -0.01831 0.00104 -0.00013
Sb1 0.01071 0.00020 -0.00012
Sb2 -0.00006 0.00017 -0.00012
Sb3 -0.00443 0.00058 -0.00045
Sb4 -0.00328 0.00062 -0.00026
Sb5 0.00061 0.00079 0.00069

Rb3 moved by -0.01500 -0.00001 0.00003; energy -120502.978787
Br1 0.00094 -0.00015 0.00009
Br2 0.00009 -0.00010 0.00009
Br3 -0.00004 -0.00030 0.00038
Br4 -0.00059 -0.00003 -0.00019
Br5 -0.00001 -0.00032 0.00040
Br6 0.00039 -0.00007 -0.00053
Br7 -0.00006 -0.00034 -0.00015
Br8 -0.00101 0.00370 0.00155
Br9 0.00188 -0.00100 0.00028
Br10 0.00009 -0.00031 0.00015
Br11 -0.00052 0.00003 -0.00048
Br12 -0.00316 -0.00179 0.00151
Br13 -0.00047 -0.00009 -0.00005
Br14 -0.00383 0.00304 -0.00140
Br15 0.00006 -0.00026 -0.00006
Br16 -0.00108 -0.00051 -0.00414
Br17 0.00004 -0.00022 -0.00097
Br18 0.00006 -0.00033 0.00015
Br19 0.00022 -0.00058 0.00008
Br20 0.00008 0.00038 0.00030
Br21 0.00022 0.00040 0.00031
Br22 0.00048 0.00020 0.00032
Br23 -0.00166 0.00084 -0.00085
Br24 -0.00214 -0.00110 0.00107
Br25 -0.00136 -0.00279 -0.00131
Br26 -0.00163 -0.00055 -0.00078
Br27 -0.00065 0.00102 0.00235
Br28 0.00099 0.00015 0.00040
Rb1 -0.00081 0.00023 -0.00003
Rb2 -0.00006 0.00022 0.00034
Rb3 0.01856 -0.00160 -0.00027
Sb1 -0.01182 0.00028 -0.00001
Sb2 -0.00021 0.00043 0.00048
Sb3 0.00330 0.00085 -0.00005
Sb4 0.00375 0.00062 -0.00005
Sb5 -0.00002 0.00004 0.00108

Rb3 moved by 0.00432 0.01437 -0.00002; energy -120502.978803
Br1 -0.00034 0.00029 0.00047
Br2 0.00017 -0.00008 0.00028
Br3 0.00045 0.00025 0.00097
Br4 -0.00042 0.00041 -0.00010
Br5 0.00045 -0.00032 0.00055
Br6 0.00097 -0.00049 -0.00038
Br7 0.00009 -0.00012 -0.00009
Br8 -0.00175 0.00323 0.00180
Br9 -0.00062 0.00029 0.00008
Br10 -0.00020 -0.00035 0.00067
Br11 0.00012 -0.00089 -0.00019
Br12 0.00106 0.00004 -0.00100
Br13 0.00025 0.00241 -0.00063
Br14 -0.00335 0.00329 -0.00141
Br15 -0.00006 -0.00073 0.00021
Br16 0.00075 0.00082 0.00119
Br17 -0.00002 -0.00009 -0.00082
Br18 0.00034 -0.00053 0.00034
Br19 0.00045 -0.00083 0.00028
Br20 -0.00053 0.00048 -0.00029
Br21 0.00021 0.00027 -0.00022
Br22 0.00058 -0.00042 -0.00046
Br23 0.00020 0.00039 -0.00047
Br24 0.00258 0.00110 -0.00122
Br25 0.00297 0.00631 0.00123
Br26 -0.00183 -0.00076 -0.00060
Br27 -0.00035 0.00072 -0.00044
Br28 0.00097 0.00005 0.00088
Rb1 0.00000 0.00012 0.00052
Rb2 0.00078 0.00004 0.00104
Rb3 -0.00402 -0.01592 -0.00220
Sb1 0.00271 -0.00465 -0.00363
Sb2 -0.00043 0.00035 -0.00041
Sb3 -0.00200 0.00690 0.00277
Sb4 -0.00075 -0.00235 0.00143
Sb5 0.00052 0.00075 -0.00013

Rb3 moved by -0.00432 -0.01437 0.00002; energy -120502.978807
Br1 0.00019 -0.00051 -0.00039
Br2 -0.00003 0.00000 0.00009
Br3 0.00032 -0.00105 -0.00020
Br4 -0.00071 0.00004 0.00024
Br5 0.00025 -0.00039 0.00039
Br6 -0.00016 0.00078 -0.00010
Br7 -0.00017 -0.00042 -0.00009
Br8 0.00156 -0.00262 -0.00067
Br9 0.00048 -0.00219 0.00069
Br10 0.00023 -0.00023 -0.00025
Br11 -0.00012 0.00112 -0.00073
Br12 -0.00208 -0.00184 0.00085
Br13 -0.00025 -0.00234 0.00055
Br14 0.00234 -0.00304 0.00069
Br15 0.00005 -0.00004 -0.00021
Br16 -0.00052 -0.00039 -0.00229
Br17 0.00001 -0.00040 -0.00113
Br18 -0.00028 -0.00006 -0.00005
Br19 -0.00033 -0.00014 -0.00011
Br20 0.00098 0.00011 0.00097
Br21 0.00029 0.00010 0.00028
Br22 0.00060 0.00055 0.00062
Br23 0.00070 -0.00085 0.00013
Br24 -0.00254 -0.00184 0.00161
Br25 -0.00275 -0.00431 -0.00201
Br26 -0.00122 -0.00042 -0.00092
Br27 -0.00006 0.00018 -0.00003
Br28 0.00077 0.00023 0.00005
Rb1 -0.00045 0.00046 -0.00055
Rb2 0.00032 0.00043 -0.00024
Rb3 0.00405 0.01571 0.00163
Sb1 -0.00379 0.00504 0.00353
Sb2 0.00016 0.00024 0.00077
Sb3 0.00090 -0.00555 -0.00329
Sb4 0.00121 0.00355 -0.00174
Sb5 0.00005 0.00009 0.00191

Rb3 moved by 0.00506 0.00530 0.01309; energy -120502.978800
Br1 -0.00051 0.00043 0.00070
Br2 0.00014 -0.00032 -0.00020
Br3 0.00053 -0.00028 0.00288
Br4 -0.00037 -0.00001 -0.00059
Br5 0.00048 -0.00026 -0.00041
Br6 0.00101 -0.00035 0.00011
Br7 0.00037 0.00000 -0.00047
Br8 -0.00085 0.00153 0.00142
Br9 -0.00073 -0.00079 0.00145
Br10 0.00001 -0.00012 0.00015
Br11 0.00014 -0.00020 -0.00038
Br12 -0.00156 -0.00112 0.00107
Br13 0.00020 0.00189 -0.00043
Br14 -0.00021 0.00028 -0.00019
Br15 0.00013 -0.00012 -0.00003
Br16 0.00264 0.00165 0.00455
Br17 0.00001 -0.00021 -0.00082
Br18 -0.00019 -0.00014 -0.00009
Br19 0.00037 -0.00071 0.00034
Br20 -0.00032 0.00028 -0.00006
Br21 0.00025 -0.00022 -0.00076
Br22 0.00044 -0.00056 0.00003
Br23 0.00268 -0.00164 0.00085
Br24 0.00101 0.00019 0.00018
Br25 0.00182 0.00467 0.00098
Br26 -0.00118 -0.00050 -0.00085
Br27 -0.00166 0.00132 0.00234
Br28 0.00069 0.00017 0.00027
Rb1 0.00002 0.00076 0.00031
Rb2 0.00089 0.00073 0.00068
Rb3 -0.00556 -0.00750 -0.01392
Sb1 0.00325 -0.00460 -0.00642
Sb2 -0.00051 0.00000 0.00120
Sb3 -0.00219 0.00497 -0.00150
Sb4 -0.00127 0.00117 0.00685
Sb5 0.00002 -0.00042 0.00076

Rb3 moved by -0.00506 -0.00530 -0.01309; energy -120502.978808
Br1 0.00036 -0.00066 -0.00061
Br2 0.00000 0.00024 0.00057
Br3 0.00024 -0.00059 -0.00221
Br4 -0.00075 0.00047 0.00073
Br5 0.00022 -0.00046 0.00134
Br6 -0.00020 0.00064 -0.00060
Br7 -0.00045 -0.00054 0.00029
Br8 0.00073 -0.00096 -0.00032
Br9 0.00060 -0.00111 -0.00068
Br10 0.00001 -0.00047 0.00028
Br11 -0.00014 0.00042 -0.00054
Br12 0.00051 -0.00070 -0.00119
Br13 -0.00020 -0.00178 0.00039
Br14 -0.00094 0.00014 -0.00055
Br15 -0.00014 -0.00065 0.00002
Br16 -0.00262 -0.00126 -0.00584
Br17 -0.00002 -0.00027 -0.00113
Br18 0.00025 -0.00045 0.00037
Br19 -0.00025 -0.00026 -0.00017
Br20 0.00077 0.00030 0.00075
Br21 0.00026 0.00059 0.00082
Br22 0.00074 0.00069 0.00012
Br23 -0.00167 0.00113 -0.00103
Br24 -0.00085 -0.00075 0.00018
Br25 -0.00175 -0.00278 -0.00181
Br26 -0.00186 -0.00068 -0.00067
Br27 0.00130 -0.00042 -0.00284
Br28 0.00104 0.00011 0.00065
Rb1 -0.00048 -0.00019 -0.00033
Rb2 0.00021 -0.00025 0.00012
Rb3 0.00587 0.00713 0.01337
Sb1 -0.00438 0.00504 0.00637
Sb2 0.00025 0.00060 -0.00084
Sb3 0.00107 -0.00358 0.00106
Sb4 0.00170 0.00005 -0.00708
Sb5 0.00056 0.00125 0.00101

Sb1 moved by 0.01500 0.00001 -0.00003; energy -120502.977298
Br1 0.01407 -0.00221 0.00144
Br2 0.00043 -0.00104 -0.00136
Br3 -0.00050 -0.00009 0.00047
Br4 0.00108 -0.00053 -0.00035
Br5 0.00079 -0.00033 0.00045
Br6 -0.00009 0.00067 -0.00093
Br7 -0.00067 -0.00077 -0.00109
Br8 0.04895 0.02649 0.02663
Br9 0.01124 0.00005 -0.00069
Br10 -0.00052 -0.00052 0.00076
Br11 -0.00120 0.00060 -0.00158
Br12 -0.00133 -0.00109 -0.00137
Br13 -0.00039 -0.00081 0.00039
Br14 -0.00118 0.00001 -0.00036
Br15 -0.00025 -0.00060 -0.00018
Br16 0.04973 -0.02377 -0.02901
Br17 -0.00036 -0.00053 -0.00074
Br18 -0.00012 -0.00040 -0.00012
Br19 0.00053 -0.00176 -0.00071
Br20 0.00012 0.00082 0.00112
Br21 0.00160 0.00071 0.00104
Br22 0.00041 -0.00019 0.00012
Br23 -0.00009 -0.00019 0.00086
Br24 -0.00074 0.00064 0.00004
Br25 0.04883 -0.02377 -0.02398
Br26 -0.00431 0.00173 -0.00255
Br27 0.04440 0.02142 0.02372
Br28 0.00262 -0.00131 0.00092
Rb1 -0.00404 -0.00015 0.00001
Rb2 -0.00294 0.00031 -0.00005
Rb3 0.01138 -0.00021 -0.00023
Sb1 -0.21660 0.00369 0.00177
Sb2 -0.00012 0.00113 0.00474
Sb3 0.00135 -0.00042 0.00088
Sb4 -0.00233 0.00179 -0.00065
Sb5 0.00026 0.00063 0.00062

Sb1 moved by -0.01500 -0.00001 0.00003; energy -120502.977315
Br1 -0.01421 0.00163 -0.00105
Br2 -0.00028 0.00094 0.00170
Br3 0.00127 -0.00067 0.00037
Br4 -0.00221 0.00101 0.00052
Br5 -0.00009 -0.00040 0.00049
Br6 0.00090 -0.00038 0.00045
Br7 0.00059 0.00023 0.00091
Br8 -0.04709 -0.02429 -0.02363
Br9 -0.01136 -0.00162 0.00116
Br10 0.00054 -0.00006 -0.00034
Br11 0.00121 -0.00040 0.00068
Br12 0.00029 -0.00073 0.00118
Br13 0.00039 0.00081 -0.00052
Br14 0.00008 0.00042 -0.00036
Br15 0.00025 -0.00017 0.00017
Br16 -0.04750 0.02245 0.02614
Br17 0.00036 0.00003 -0.00119
Br18 0.00018 -0.00019 0.00040
Br19 -0.00040 0.00078 0.00087
Br20 0.00032 -0.00023 -0.00043
Br21 -0.00110 -0.00032 -0.00096
Br22 0.00076 0.00031 0.00004
Br23 0.00102 -0.00028 -0.00120
Br24 0.00091 -0.00115 0.00033
Br25 -0.05101 0.02728 0.02504
Br26 0.00118 -0.00291 0.00103
Br27 -0.04670 -0.02208 -0.02597
Br28 -0.00080 0.00159 0.00001
Rb1 0.00359 0.00071 -0.00002
Rb2 0.00404 0.00014 0.00087
Rb3 -0.01115 -0.00023 -0.00028
Sb1 0.21555 -0.00318 -0.00214
Sb2 -0.00014 -0.00053 -0.00436
Sb3 -0.00249 0.00184 -0.00141
Sb4 0.00279 -0.00055 0.00035
Sb5 0.00030 0.00021 0.00114

Sb1 moved by 0.00432 0.01437 -0.00002; energy -120502.977347
Br1 -0.00421 0.04964 -0.03490
Br2 0.00072 -0.00030 -0.00062
Br3 0.00003 -0.00191 0.00087
Br4 0.00076 0.00000 -0.00107
Br5 0.00048 -0.00150 0.00213
Br6 0.00129 -0.00123 -0.00098
Br7 0.00113 0.00186 -0.00186
Br8 0.03730 0.03577 0.02683
Br9 0.00399 0.04398 -0.02784
Br10 -0.00138 -0.00079 0.00349
Br11 0.00000 -0.00297 0.00106
Br12 -0.00117 0.00097 -0.00132
Br13 0.00042 0.00264 -0.00359
Br14 -0.00096 -0.00079 -0.00163
Br15 0.00001 -0.00071 0.00164
Br16 -0.00948 0.02180 0.01210
Br17 0.00147 -0.00115 0.00131
Br18 -0.00018 -0.00015 0.00009
Br19 0.00036 -0.00063 0.00020
Br20 -0.00067 0.00094 -0.00043
Br21 -0.00001 0.00027 -0.00077
Br22 0.00032 -0.00134 -0.00069
Br23 0.00036 0.00174 -0.00028
Br24 0.00057 -0.00119 -0.00088
Br25 -0.00875 0.02053 0.01054
Br26 0.01680 0.00100 -0.00322
Br27 0.03271 0.03266 0.02381
Br28 -0.01037 0.00031 0.00154
Rb1 -0.00128 0.00674 0.00190
Rb2 -0.00046 -0.00258 0.00243
Rb3 0.00331 -0.00503 -0.00356
Sb1 -0.05936 -0.20217 -0.00686
Sb2 -0.00196 -0.00345 0.00212
Sb3 -0.00068 0.00993 0.00187
Sb4 -0.00083 -0.00343 0.00160
Sb5 -0.00028 0.00054 -0.00503

Sb1 moved by -0.00432 -0.01437 0.00002; energy -120502.977345
Br1 0.00390 -0.04775 0.03272
Br2 -0.00057 0.00021 0.00097
Br3 0.00073 0.00115 -0.00003
Br4 -0.00190 0.00048 0.00123
Br5 0.00021 0.00076 -0.00118
Br6 -0.00047 0.00151 0.00050
Br7 -0.00121 -0.00240 0.00168
Br8 -0.03554 -0.03426 -0.02413
Br9 -0.00404 -0.04806 0.03092
Br10 0.00141 0.00021 -0.00310
Br11 0.00001 0.00317 -0.00196
Br12 0.00009 -0.00280 0.00109
Br13 -0.00043 -0.00264 0.00344
Br14 -0.00012 0.00123 0.00093
Br15 -0.00002 -0.00006 -0.00162
Br16 0.00986 -0.02128 -0.01327
Br17 -0.00147 0.00064 -0.00324
Br18 0.00024 -0.00044 0.00019
Br19 -0.00024 -0.00034 -0.00004
Br20 0.00113 -0.00035 0.00113
Br21 0.00051 0.00011 0.00083
Br22 0.00085 0.00145 0.00084
Br23 0.00060 -0.00223 -0.00009
Br24 -0.00042 0.00068 0.00126
Br25 0.00872 -0.01891 -0.01136
Br26 -0.01987 -0.00216 0.00166
Br27 -0.03500 -0.03274 -0.02584
Br28 0.01215 -0.00005 -0.00061
Rb1 0.00084 -0.00622 -0.00195
Rb2 0.00154 0.00306 -0.00162
Rb3 -0.00309 0.00463 0.00303
Sb1 0.05824 0.20287 0.00687
Sb2 0.00170 0.00404 -0.00176
Sb3 -0.00047 -0.00851 -0.00242
Sb4 0.00131 0.00470 -0.00187
Sb5 0.00083 0.00031 0.00679

Sb1 moved by 0.00506 0.00530 0.01309; energy -120502.977290
Br1 0.00764 -0.01421 0.02381
Br2 0.00039 -0.00228 -0.00333
Br3 0.00040 -0.00430 0.00269
Br4 0.00109 -0.00078 -0.00208
Br5 0.00033 -0.00052 -0.00081
Br6 0.00158 -0.00053 0.00127
Br7 0.00058 0.00053 -0.00190
Br8 0.04963 0.03911 0.04600
Br9 0.00314 -0.01168 0.02542
Br10 0.00022 -0.00094 0.00005
Br11 0.00000 -0.00048 0.00133
Br12 -0.00100 -0.00056 -0.00173
Br13 0.00000 0.00153 -0.00267
Br14 -0.00166 -0.00130 0.00126
Br15 0.00020 0.00188 -0.00085
Br16 -0.01469 0.01942 0.02650
Br17 -0.00155 0.00031 -0.00300
Br18 -0.00082 0.00015 -0.00084
Br19 0.00169 -0.00135 0.00166
Br20 -0.00259 0.00067 -0.00226
Br21 0.00015 -0.00010 -0.00147
Br22 0.00061 -0.00091 0.00088
Br23 0.00058 -0.00037 -0.00091
Br24 0.00043 -0.00109 0.00188
Br25 -0.01485 0.02082 0.02543
Br26 -0.01003 0.00023 0.00031
Br27 0.04280 0.03235 0.04153
Br28 0.00616 -0.00074 -0.00032
Rb1 -0.00133 0.00531 -0.00166
Rb2 -0.00063 0.00066 0.00721
Rb3 0.00384 -0.00525 -0.00653
Sb1 -0.07102 -0.08075 -0.18989
Sb2 -0.00093 0.00025 0.00922
Sb3 -0.00087 0.00584 -0.00790
Sb4 -0.00075 0.00098 0.00815
Sb5 0.00127 -0.00192 0.00354

Sb1 moved by -0.00506 -0.00530 -0.01309; energy -120502.977297
Br1 -0.00769 0.01432 -0.02378
Br2 -0.00024 0.00217 0.00367
Br3 0.00037 0.00357 -0.00185
Br4 -0.00223 0.00127 0.00225
Br5 0.00037 -0.00021 0.00175
Br6 -0.00077 0.00081 -0.00176
Br7 -0.00066 -0.00107 0.00171
Br8 -0.04598 -0.03606 -0.04229
Br9 -0.00335 0.00947 -0.02457
Br10 -0.00019 0.00037 0.00034
Br11 0.00001 0.00068 -0.00223
Br12 -0.00005 -0.00125 0.00153
Br13 -0.00001 -0.00153 0.00253
Br14 0.00057 0.00175 -0.00199
Br15 -0.00021 -0.00267 0.00085
Br16 0.01551 -0.01930 -0.02775
Br17 0.00155 -0.00081 0.00107
Br18 0.00088 -0.00075 0.00113
Br19 -0.00157 0.00037 -0.00150
Br20 0.00304 -0.00009 0.00295
Br21 0.00036 0.00047 0.00154
Br22 0.00056 0.00104 -0.00073
Br23 0.00034 -0.00010 0.00057
Br24 -0.00026 0.00057 -0.00151
Br25 0.01427 -0.01878 -0.02610
Br26 0.00689 -0.00142 -0.00181
Br27 -0.04674 -0.03381 -0.04441
Br28 -0.00435 0.00101 0.00126
Rb1 0.00090 -0.00476 0.00164
Rb2 0.00170 -0.00019 -0.00635
Rb3 -0.00360 0.00483 0.00601
Sb1 0.06967 0.08114 0.18950
Sb2 0.00065 0.00036 -0.00884
Sb3 -0.00029 -0.00444 0.00740
Sb4 0.00125 0.00026 -0.00844
Sb5 -0.00072 0.00278 -0.00177

Sb2 moved by 0.01500 0.00001 -0.00003; energy -120502.977792
Br1 -0.00072 0.00030 0.00033
Br2 0.01099 0.00005 -0.00253
Br3 0.00034 -0.00091 0.00066
Br4 -0.00150 0.00140 -0.00038
Br5 0.00006 0.00026 0.00015
Br6 0.00118 -0.00047 -0.00038
Br7 0.07015 0.04697 -0.02247
Br8 0.00061 0.00101 0.00115
Br9 -0.00017 -0.00056 0.00044
Br10 -0.00044 -0.00142 -0.00018
Br11 -0.00106 -0.00007 -0.00105
Br12 -0.00125 -0.00133 -0.00029
Br13 -0.00012 0.00025 -0.00051
Br14 -0.00006 0.00042 -0.00010
Br15 -0.00085 -0.00646 0.00174
Br16 -0.00025 0.00153 -0.00032
Br17 -0.00108 -0.00177 0.00050
Br18 0.06142 -0.05035 0.03772
Br19 0.00070 -0.00052 0.00027
Br20 -0.00024 0.00051 -0.00009
Br21 0.00008 0.00070 -0.00050
Br22 0.00038 -0.00068 0.00022
Br23 -0.00002 0.00088 -0.00014
Br24 -0.00039 -0.00020 0.00082
Br25 0.00036 0.00078 -0.00066
Br26 0.00214 -0.00146 -0.00274
Br27 -0.00075 0.00090 -0.00133
Br28 0.00175 -0.00037 -0.00016
Rb1 -0.00011 0.00008 -0.00020
Rb2 -0.00066 0.00080 0.00245
Rb3 0.00019 -0.00053 -0.00060
Sb1 -0.00054 -0.00171 -0.00018
Sb2 -0.15051 0.00338 -0.01052
Sb3 -0.00020 0.00300 -0.00174
Sb4 0.00298 -0.00167 0.00199
Sb5 0.00759 0.00725 -0.00139

Sb2 moved by -0.01500 -0.00001 0.00003; energy -120502.977774
Br1 0.00054 -0.00052 -0.00026
Br2 -0.01095 0.00007 0.00323
Br3 0.00042 0.00020 0.00013
Br4 0.00037 -0.00093 0.00052
Br5 0.00064 -0.00099 0.00079
Br6 -0.00035 0.00075 -0.00010
Br7 -0.07284 -0.05041 0.02380
Br8 -0.00077 -0.00041 -0.00004
Br9 0.00003 -0.00135 0.00033
Br10 0.00047 0.00080 0.00058
Br11 0.00109 0.00028 0.00016
Br12 0.00022 -0.00051 0.00012
Br13 0.00011 -0.00024 0.00037
Br14 -0.00104 0.00000 -0.00061
Br15 0.00083 0.00546 -0.00169
Br16 0.00049 -0.00112 -0.00080
Br17 0.00107 0.00124 -0.00240
Br18 -0.06313 0.05226 -0.03914
Br19 -0.00057 -0.00045 -0.00011
Br20 0.00069 0.00008 0.00078
Br21 0.00042 -0.00033 0.00054
Br22 0.00079 0.00080 -0.00008
Br23 0.00094 -0.00136 -0.00020
Br24 0.00055 -0.00031 -0.00045
Br25 -0.00038 0.00102 -0.00016
Br26 -0.00516 0.00030 0.00123
Br27 0.00036 0.00000 0.00082
Br28 -0.00004 0.00071 0.00117
Rb1 -0.00034 0.00049 0.00017
Rb2 0.00176 -0.00032 -0.00165
Rb3 0.00004 0.00013 0.00007
Sb1 -0.00055 0.00213 0.00013
Sb2 0.15469 -0.00265 0.01069
Sb3 -0.00093 -0.00161 0.00125
Sb4 -0.00251 0.00290 -0.00225
Sb5 -0.00695 -0.00611 0.00306

Sb2 moved by 0.00432 0.01437 -0.00002; energy -120502.977821
Br1 0.00172 0.00158 -0.00079
Br2 -0.00149 0.03773 0.04737
Br3 0.00045 -0.00117 0.00139
Br4 0.00149 -0.00159 -0.00166
Br5 0.00030 -0.00266 0.00131
Br6 0.00096 -0.00027 -0.00043
Br7 0.06899 0.05938 -0.02326
Br8 -0.00093 0.00073 0.00017
Br9 -0.00025 -0.00113 0.00130
Br10 -0.00044 -0.00060 -0.00079
Br11 0.00110 0.00107 0.00044
Br12 -0.00088 -0.00227 -0.00057
Br13 -0.00004 -0.00102 -0.00013
Br14 0.00042 0.00085 0.00084
Br15 -0.00022 0.00114 -0.00014
Br16 -0.00055 0.00209 -0.00063
Br17 -0.00039 -0.00122 0.00087
Br18 -0.02811 0.03791 -0.02230
Br19 0.00020 -0.00036 -0.00042
Br20 0.00053 0.00028 0.00073
Br21 0.00007 -0.00028 -0.00064
Br22 -0.00061 -0.00062 -0.00087
Br23 0.00100 -0.00119 -0.00083
Br24 -0.00081 0.00050 0.00151
Br25 0.00020 0.00097 -0.00107
Br26 -0.00440 -0.00121 -0.00114
Br27 0.00024 0.00235 -0.00057
Br28 0.00278 0.00066 -0.00063
Rb1 -0.00026 0.00060 -0.00059
Rb2 0.00150 0.00445 0.00245
Rb3 0.00001 -0.00021 -0.00068
Sb1 0.00024 -0.00433 0.00117
Sb2 -0.03873 -0.14198 -0.00143
Sb3 -0.00067 0.00187 -0.00316
Sb4 -0.00145 0.00721 0.00252
Sb5 -0.00197 0.00070 0.00065

Sb2 moved by -0.00432 -0.01437 0.00002; energy -120502.977793
Br1 -0.00186 -0.00179 0.00086
Br2 0.00191 -0.03837 -0.04856
Br3 0.00031 0.00046 -0.00060
Br4 -0.00266 0.00208 0.00182
Br5 0.00039 0.00194 -0.00038
Br6 -0.00014 0.00055 -0.00007
Br7 -0.07298 -0.06273 0.02495
Br8 0.00078 -0.00014 0.00094
Br9 0.00012 -0.00078 -0.00052
Br10 0.00042 0.00004 0.00125
Br11 -0.00106 -0.00085 -0.00133
Br12 -0.00014 0.00045 0.00040
Br13 0.00003 0.00103 0.00000
Br14 -0.00153 -0.00044 -0.00155
Br15 0.00023 -0.00188 0.00013
Br16 0.00081 -0.00169 -0.00050
Br17 0.00032 0.00071 -0.00281
Br18 0.02706 -0.03800 0.02198
Br19 -0.00008 -0.00061 0.00058
Br20 -0.00008 0.00030 -0.00004
Br21 0.00043 0.00065 0.00069
Br22 0.00176 0.00074 0.00100
Br23 -0.00008 0.00071 0.00049
Br24 0.00097 -0.00102 -0.00113
Br25 -0.00023 0.00084 0.00025
Br26 0.00135 0.00002 -0.00040
Br27 -0.00064 -0.00145 0.00009
Br28 -0.00101 -0.00037 0.00153
Rb1 -0.00019 -0.00002 0.00056
Rb2 -0.00041 -0.00400 -0.00168
Rb3 0.00022 -0.00020 0.00015
Sb1 -0.00135 0.00474 -0.00122
Sb2 0.04315 0.14546 0.00213
Sb3 -0.00046 -0.00048 0.00270
Sb4 0.00194 -0.00599 -0.00284
Sb5 0.00268 0.00008 0.00110

Sb2 moved by 0.00506 0.00530 0.01309; energy -120502.977821
Br1 0.00255 0.00229 -0.00234
Br2 -0.00591 0.05624 0.09222
Br3 0.00015 -0.00053 0.00055
Br4 0.00025 -0.00056 0.00041
Br5 0.00038 0.00026 0.00099
Br6 0.00074 0.00034 -0.00122
Br7 0.02299 0.01976 0.00162
Br8 -0.00162 0.00057 -0.00047
Br9 -0.00059 -0.00087 -0.00058
Br10 -0.00181 -0.00032 0.00154
Br11 0.00168 0.00213 -0.00028
Br12 -0.00078 -0.00162 0.00008
Br13 0.00015 -0.00100 0.00061
Br14 -0.00016 0.00067 -0.00029
Br15 -0.00210 -0.00241 0.00173
Br16 -0.00058 0.00072 -0.00128
Br17 0.00181 0.00008 0.00094
Br18 0.03861 -0.03004 0.03189
Br19 0.00015 -0.00033 -0.00075
Br20 0.00082 0.00000 0.00134
Br21 0.00114 0.00058 0.00105
Br22 -0.00097 0.00039 -0.00195
Br23 0.00042 -0.00040 0.00010
Br24 -0.00043 0.00022 0.00018
Br25 -0.00020 0.00071 -0.00200
Br26 -0.00667 -0.00187 -0.00080
Br27 -0.00201 0.00019 -0.00261
Br28 0.00364 -0.00023 -0.00041
Rb1 -0.00021 -0.00036 0.00000
Rb2 0.00252 0.00358 0.00013
Rb3 -0.00017 -0.00075 0.00082
Sb1 0.00376 -0.00136 0.00767
Sb2 -0.06039 -0.04961 -0.12483
Sb3 0.00026 -0.00144 0.00281
Sb4 0.00005 0.00262 -0.00244
Sb5 0.00252 0.00236 -0.00442

Sb2 moved by -0.00506 -0.00530 -0.01309; energy -120502.977788
Br1 -0.00265 -0.00246 0.00238
Br2 0.00719 -0.06000 -0.09721
Br3 0.00061 -0.00022 0.00026
Br4 -0.00137 0.00102 -0.00029
Br5 0.00032 -0.00099 -0.00005
Br6 0.00009 -0.00007 0.00073
Br7 -0.02288 -0.02019 -0.00169
Br8 0.00147 0.00004 0.00159
Br9 0.00044 -0.00104 0.00134
Br10 0.00178 -0.00026 -0.00108
Br11 -0.00164 -0.00195 -0.00059
Br12 -0.00024 -0.00019 -0.00025
Br13 -0.00017 0.00104 -0.00075
Br14 -0.00095 -0.00027 -0.00043
Br15 0.00206 0.00164 -0.00171
Br16 0.00081 -0.00030 0.00015
Br17 -0.00182 -0.00056 -0.00291
Br18 -0.03901 0.03019 -0.03162
Br19 -0.00003 -0.00063 0.00092
Br20 -0.00038 0.00059 -0.00066
Br21 -0.00065 -0.00020 -0.00101
Br22 0.00212 -0.00028 0.00208
Br23 0.00049 -0.00006 -0.00043
Br24 0.00059 -0.00075 0.00019
Br25 0.00017 0.00111 0.00118
Br26 0.00353 0.00067 -0.00072
Br27 0.00158 0.00072 0.00207
Br28 -0.00185 0.00051 0.00133
Rb1 -0.00024 0.00093 -0.00003
Rb2 -0.00144 -0.00312 0.00069
Rb3 0.00040 0.00032 -0.00133
Sb1 -0.00481 0.00171 -0.00766
Sb2 0.05931 0.05305 0.13049
Sb3 -0.00138 0.00294 -0.00329
Sb4 0.00043 -0.00140 0.00218
Sb5 -0.00188 -0.00156 0.00613

Sb3 moved by 0.01500 0.00001 -0.00003; energy -120502.977344
Br1 -0.00137 -0.00005 -0.00016
Br2 0.00058 -0.00044 0.00126
Br3 0.01112 -0.00013 0.00063
Br4 -0.00084 0.00032 0.00085
Br5 0.00023 -0.00117 0.00109
Br6 0.03444 -0.01628 -0.03124
Br7 -0.00024 0.00014 -0.00073
Br8 -0.00022 0.00010 0.00075
Br9 -0.00085 -0.00056 0.00042
Br10 -0.00092 0.00021 0.00162
Br11 0.01051 -0.00695 0.00446
Br12 0.00136 0.00009 0.00109
Br13 0.00010 -0.00014 -0.00015
Br14 0.04547 0.02510 0.02573
Br15 -0.00030 -0.00103 0.00004
Br16 -0.00070 0.00103 -0.00040
Br17 -0.00097 -0.00107 0.00027
Br18 -0.00059 -0.00002 -0.00034
Br19 -0.00838 0.00278 -0.00590
Br20 0.01609 -0.00626 0.01243
Br21 -0.00072 -0.00051 -0.00155
Br22 0.05020 0.02845 0.03104
Br23 0.00175 -0.00077 -0.00037
Br24 0.04687 -0.02073 -0.02500
Br25 -0.00046 0.00141 0.00012
Br26 -0.00077 -0.00142 -0.00116
Br27 -0.00082 -0.00012 0.00034
Br28 0.00012 0.00098 0.00043
Rb1 0.01058 0.00035 0.00052
Rb2 0.00071 0.00016 0.00069
Rb3 -0.00375 -0.00056 -0.00049
Sb1 0.00136 -0.00047 -0.00079
Sb2 0.00023 0.00008 0.00106
Sb3 -0.21057 -0.00599 -0.01400
Sb4 -0.00215 0.00166 0.00007
Sb5 0.00292 0.00182 -0.00260

Sb3 moved by -0.01500 -0.00001 0.00003; energy -120502.977359
Br1 0.00122 -0.00016 0.00024
Br2 -0.00043 0.00036 -0.00090
Br3 -0.01034 -0.00094 0.00049
Br4 -0.00030 0.00014 -0.00069
Br5 0.00047 0.00047 -0.00016
Br6 -0.03162 0.01527 0.02896
Br7 0.00018 -0.00067 0.00054
Br8 0.00010 0.00049 0.00037
Br9 0.00072 -0.00133 0.00033
Br10 0.00092 -0.00076 -0.00117
Br11 -0.01065 0.00763 -0.00579
Br12 -0.00238 -0.00192 -0.00128
Br13 -0.00010 0.00016 0.00001
Br14 -0.04482 -0.02299 -0.02486
Br15 0.00030 0.00027 -0.00005
Br16 0.00096 -0.00064 -0.00070
Br17 0.00094 0.00058 -0.00221
Br18 0.00065 -0.00056 0.00063
Br19 0.00856 -0.00374 0.00610
Br20 -0.01564 0.00685 -0.01179
Br21 0.00124 0.00089 0.00164
Br22 -0.05091 -0.03006 -0.03288
Br23 -0.00083 0.00028 0.00000
Br24 -0.04880 0.02183 0.02727
Br25 0.00044 0.00040 -0.00094
Br26 -0.00227 0.00025 -0.00036
Br27 0.00040 0.00099 -0.00084
Br28 0.00163 -0.00069 0.00050
Rb1 -0.01104 0.00025 -0.00057
Rb2 0.00039 0.00032 0.00011
Rb3 0.00398 0.00016 -0.00005
Sb1 -0.00247 0.00090 0.00075
Sb2 -0.00051 0.00051 -0.00069
Sb3 0.20972 0.00691 0.01399
Sb4 0.00260 -0.00044 -0.00034
Sb5 -0.00232 -0.00101 0.00435

Sb3 moved by 0.00432 0.01437 -0.00002; energy -120502.977243
Br1 -0.00050 -0.00263 0.00155
Br2 0.00050 0.00102 0.00317
Br3 0.00342 0.04065 -0.02716
Br4 -0.00061 0.00181 0.00002
Br5 0.00081 0.00266 -0.00353
Br6 -0.00316 0.01340 0.00772
Br7 -0.00274 -0.00250 0.00114
Br8 -0.00026 -0.00129 -0.00015
Br9 -0.00004 -0.00222 0.00043
Br10 0.00128 -0.00141 -0.00028
Br11 -0.00480 0.06072 -0.04558
Br12 -0.00115 -0.00118 -0.00101
Br13 -0.00010 0.00027 0.00023
Br14 0.03806 0.03746 0.02850
Br15 -0.00020 0.00059 -0.00046
Br16 -0.00031 -0.00001 -0.00173
Br17 -0.00059 -0.00115 -0.00357
Br18 0.00014 -0.00046 0.00118
Br19 0.00308 -0.00107 0.00098
Br20 -0.00277 0.00091 -0.00041
Br21 -0.00057 0.00178 -0.00187
Br22 0.04047 0.03930 0.03121
Br23 0.00230 -0.00067 -0.00123
Br24 -0.00893 0.01849 0.01056
Br25 0.00077 -0.00031 -0.00163
Br26 -0.00084 -0.00074 -0.00095
Br27 -0.00020 -0.00049 -0.00135
Br28 0.00068 0.00115 0.00074
Rb1 0.00289 -0.00453 -0.00297
Rb2 0.00052 0.00125 -0.00059
Rb3 -0.00113 0.00599 0.00190
Sb1 -0.00108 0.00955 0.00197
Sb2 0.00217 0.00074 -0.00303
Sb3 -0.06729 -0.21478 -0.00160
Sb4 -0.00123 -0.00321 0.00255
Sb5 0.00140 0.00087 0.00525

Sb3 moved by -0.00432 -0.01437 0.00002; energy -120502.977228
Br1 0.00033 0.00243 -0.00148
Br2 -0.00036 -0.00109 -0.00282
Br3 -0.00284 -0.03935 0.02591
Br4 -0.00057 -0.00132 0.00016
Br5 -0.00011 -0.00338 0.00449
Br6 0.00390 -0.01296 -0.00807
Br7 0.00268 0.00198 -0.00135
Br8 0.00015 0.00189 0.00128
Br9 -0.00009 0.00033 0.00032
Br10 -0.00127 0.00084 0.00071
Br11 0.00537 -0.06304 0.04753
Br12 0.00012 -0.00065 0.00082
Br13 0.00010 -0.00021 -0.00040
Br14 -0.03692 -0.03565 -0.02750
Br15 0.00020 -0.00136 0.00046
Br16 0.00060 0.00039 0.00061
Br17 0.00055 0.00067 0.00159
Br18 -0.00009 -0.00012 -0.00091
Br19 -0.00288 0.00007 -0.00077
Br20 0.00313 -0.00028 0.00102
Br21 0.00115 -0.00137 0.00201
Br22 -0.04143 -0.04030 -0.03297
Br23 -0.00136 0.00017 0.00086
Br24 0.00909 -0.01917 -0.01021
Br25 -0.00080 0.00213 0.00082
Br26 -0.00218 -0.00044 -0.00057
Br27 -0.00025 0.00134 0.00083
Br28 0.00105 -0.00088 0.00019
Rb1 -0.00333 0.00510 0.00294
Rb2 0.00058 -0.00078 0.00139
Rb3 0.00135 -0.00633 -0.00239
Sb1 -0.00002 -0.00914 -0.00198
Sb2 -0.00244 -0.00016 0.00340
Sb3 0.06573 0.21627 0.00044
Sb4 0.00165 0.00439 -0.00287
Sb5 -0.00080 -0.00003 -0.00348

Sb3 moved by 0.00506 0.00530 0.01309; energy -120502.977233
Br1 -0.00081 -0.00024 0.00151
Br2 0.00098 -0.00064 0.00008
Br3 0.00439 -0.00904 0.02265
Br4 -0.00090 0.00000 -0.00042
Br5 0.00031 0.00128 -0.00249
Br6 -0.00946 0.01317 0.02725
Br7 0.00108 0.00099 -0.00131
Br8 -0.00024 -0.00032 0.00135
Br9 -0.00075 -0.00483 0.00259
Br10 0.00238 -0.00179 -0.00146
Br11 0.00627 -0.02211 0.03099
Br12 -0.00129 -0.00168 -0.00148
Br13 -0.00003 0.00006 -0.00124
Br14 0.04575 0.03695 0.04193
Br15 0.00006 0.00036 -0.00064
Br16 0.00096 -0.00094 0.00109
Br17 -0.00095 -0.00134 -0.00338
Br18 -0.00162 0.00159 -0.00088
Br19 0.00304 -0.00331 0.00630
Br20 -0.00657 0.00367 -0.00969
Br21 -0.00016 -0.00043 -0.00138
Br22 0.05506 0.04322 0.05142
Br23 0.00253 -0.00141 -0.00211
Br24 -0.01534 0.01663 0.02694
Br25 -0.00022 0.00141 0.00066
Br26 -0.00041 -0.00113 -0.00098
Br27 -0.00153 -0.00133 0.00167
Br28 0.00045 0.00064 -0.00020
Rb1 0.00366 -0.00442 -0.00565
Rb2 0.00056 0.00012 0.00187
Rb3 -0.00142 0.00482 -0.00188
Sb1 0.00068 0.00515 -0.00818
Sb2 -0.00049 -0.00188 0.00368
Sb3 -0.08587 -0.07755 -0.19387
Sb4 -0.00010 0.00205 0.00751
Sb5 0.00001 0.00228 0.00777

Sb3 moved by -0.00506 -0.00530 -0.01309; energy -120502.977231
Br1 0.00066 0.00003 -0.00144
Br2 -0.00083 0.00057 0.00029
Br3 -0.00358 0.00858 -0.02189
Br4 -0.00023 0.00047 0.00057
Br5 0.00040 -0.00200 0.00343
Br6 0.01077 -0.01305 -0.02787
Br7 -0.00113 -0.00151 0.00111
Br8 0.00012 0.00091 -0.00023
Br9 0.00061 0.00291 -0.00184
Br10 -0.00239 0.00123 0.00191
Br11 -0.00634 0.02176 -0.03180
Br12 0.00026 -0.00013 0.00130
Br13 0.00003 -0.00004 0.00110
Br14 -0.04346 -0.03395 -0.04054
Br15 -0.00006 -0.00112 0.00064
Br16 -0.00070 0.00133 -0.00219
Br17 0.00091 0.00086 0.00142
Br18 0.00166 -0.00215 0.00114
Br19 -0.00283 0.00234 -0.00611
Br20 0.00694 -0.00305 0.01033
Br21 0.00070 0.00081 0.00148
Br22 -0.05809 -0.04605 -0.05429
Br23 -0.00161 0.00092 0.00174
Br24 0.01493 -0.01690 -0.02639
Br25 0.00019 0.00041 -0.00147
Br26 -0.00264 -0.00005 -0.00054
Br27 0.00109 0.00218 -0.00216
Br28 0.00130 -0.00036 0.00113
Rb1 -0.00413 0.00501 0.00562
Rb2 0.00054 0.00035 -0.00107
Rb3 0.00164 -0.00519 0.00135
Sb1 -0.00178 -0.00472 0.00813
Sb2 0.00022 0.00244 -0.00331
Sb3 0.08568 0.07946 0.19429
Sb4 0.00052 -0.00083 -0.00781
Sb5 0.00060 -0.00147 -0.00602

Sb4 moved by 0.01500 0.00001 -0.00003; energy -120502.977383
Br1 -0.00006 -0.00026 0.00007
Br2 -0.00020 0.00072 -0.00003
Br3 -0.00005 0.00000 -0.00005
Br4 0.04348 -0.02232 -0.02198
Br5 0.01175 0.00550 -0.00345
Br6 0.00015 0.00074 0.00067
Br7 -0.00131 0.00026 0.00035
Br8 -0.00105 0.00011 -0.00075
Br9 -0.00041 -0.00059 -0.00014
Br10 -0.00115 -0.00053 0.00130
Br11 0.00022 0.00021 -0.00055
Br12 0.03797 0.01237 0.02143
Br13 0.01257 0.00395 -0.00213
Br14 0.00094 0.00129 -0.00010
Br15 -0.00163 -0.00298 0.00101
Br16 0.00164 -0.00043 -0.00083
Br17 -0.00138 -0.00050 -0.00174
Br18 -0.00089 0.00020 -0.00041
Br19 -0.00035 -0.00135 0.00063
Br20 -0.00033 0.00075 -0.00009
Br21 0.05220 0.02289 0.03033
Br22 -0.00054 -0.00024 -0.00128
Br23 0.04650 -0.02749 -0.02377
Br24 0.00170 -0.00102 -0.00071
Br25 -0.00043 0.00132 0.00080
Br26 -0.00110 0.00020 -0.00111
Br27 0.00144 0.00132 0.00029
Br28 0.00072 -0.00047 0.00065
Rb1 -0.00385 0.00024 0.00008
Rb2 0.01193 0.00088 -0.00020
Rb3 -0.00340 -0.00017 -0.00065
Sb1 -0.00312 -0.00015 -0.00007
Sb2 0.00261 -0.00229 -0.00003
Sb3 -0.00293 -0.00009 0.00061
Sb4 -0.20623 -0.00014 0.00336
Sb5 0.00461 0.00810 -0.00150

Sb4 moved by -0.01500 -0.00001 0.00003; energy -120502.977377
Br1 -0.00009 0.00004 0.00001
Br2 0.00035 -0.00082 0.00040
Br3 0.00082 -0.00075 0.00089
Br4 -0.04651 0.02443 0.02375
Br5 -0.01094 -0.00581 0.00406
Br6 0.00067 -0.00044 -0.00117
Br7 0.00122 -0.00081 -0.00054
Br8 0.00094 0.00048 0.00189
Br9 0.00027 -0.00130 0.00089
Br10 0.00116 -0.00004 -0.00087
Br11 -0.00021 0.00001 -0.00037
Br12 -0.04087 -0.01547 -0.02329
Br13 -0.01264 -0.00431 0.00231
Br14 -0.00206 -0.00086 -0.00060
Br15 0.00163 0.00221 -0.00101
Br16 -0.00139 0.00082 -0.00030
Br17 0.00138 0.00001 -0.00020
Br18 0.00095 -0.00078 0.00070
Br19 0.00046 0.00038 -0.00047
Br20 0.00079 -0.00016 0.00079
Br21 -0.04953 -0.02095 -0.02823
Br22 0.00170 0.00037 0.00142
Br23 -0.04374 0.02536 0.02175
Br24 -0.00153 0.00051 0.00109
Br25 0.00040 0.00049 -0.00159
Br26 -0.00194 -0.00138 -0.00041
Br27 -0.00185 -0.00045 -0.00081
Br28 0.00101 0.00075 0.00027
Rb1 0.00340 0.00032 -0.00009
Rb2 -0.01083 -0.00038 0.00097
Rb3 0.00363 -0.00022 0.00011
Sb1 0.00200 0.00057 0.00000
Sb2 -0.00287 0.00290 0.00041
Sb3 0.00182 0.00150 -0.00111
Sb4 0.20642 0.00103 -0.00390
Sb5 -0.00402 -0.00725 0.00324

Sb4 moved by 0.00432 0.01437 -0.00002; energy -120502.977318
Br1 -0.00092 -0.00102 0.00113
Br2 0.00037 -0.00222 -0.00174
Br3 -0.00031 0.00236 -0.00361
Br4 -0.00979 0.02056 0.01083
Br5 0.00751 0.05768 -0.03625
Br6 0.00176 0.00115 -0.00089
Br7 -0.00114 -0.00168 0.00024
Br8 -0.00099 0.00200 -0.00042
Br9 -0.00052 0.00201 -0.00383
Br10 -0.00055 -0.00223 0.00081
Br11 -0.00035 -0.00105 0.00072
Br12 0.02582 0.02278 0.01992
Br13 0.00652 0.05567 -0.03481
Br14 -0.00106 0.00068 -0.00107
Br15 -0.00130 -0.00492 0.00203
Br16 0.00128 -0.00007 -0.00154
Br17 -0.00104 -0.00053 -0.00158
Br18 0.00278 -0.00273 0.00185
Br19 0.00156 -0.00070 0.00039
Br20 -0.00198 0.00046 -0.00085
Br21 0.03750 0.03022 0.02775
Br22 -0.00041 0.00157 -0.00121
Br23 -0.01060 0.02360 0.01197
Br24 0.00110 -0.00050 -0.00115
Br25 -0.00025 0.00332 -0.00088
Br26 0.00087 -0.00054 -0.00086
Br27 -0.00061 0.00079 -0.00087
Br28 -0.00046 -0.00068 0.00035
Rb1 -0.00129 -0.00256 0.00239
Rb2 0.00438 -0.00378 -0.00331
Rb3 -0.00089 -0.00316 0.00142
Sb1 -0.00017 -0.00432 0.00167
Sb2 -0.00154 0.00680 0.00026
Sb3 -0.00023 -0.00360 0.00285
Sb4 -0.05972 -0.20675 0.00842
Sb5 0.00470 0.01140 -0.00015

Sb4 moved by -0.00432 -0.01437 0.00002; energy -120502.977298
Br1 0.00077 0.00082 -0.00106
Br2 -0.00021 0.00212 0.00210
Br3 0.00107 -0.00312 0.00442
Br4 0.00851 -0.02017 -0.01062
Br5 -0.00700 -0.06120 0.04006
Br6 -0.00091 -0.00088 0.00035
Br7 0.00106 0.00115 -0.00044
Br8 0.00093 -0.00140 0.00159
Br9 0.00038 -0.00390 0.00460
Br10 0.00058 0.00165 -0.00039
Br11 0.00036 0.00126 -0.00162
Br12 -0.02823 -0.02519 -0.02124
Br13 -0.00640 -0.05317 0.03206
Br14 -0.00005 -0.00026 0.00036
Br15 0.00130 0.00413 -0.00203
Br16 -0.00103 0.00047 0.00042
Br17 0.00106 0.00004 -0.00035
Br18 -0.00274 0.00217 -0.00157
Br19 -0.00146 -0.00026 -0.00025
Br20 0.00245 0.00014 0.00153
Br21 -0.03529 -0.02917 -0.02627
Br22 0.00154 -0.00145 0.00133
Br23 0.01170 -0.02397 -0.01242
Br24 -0.00093 -0.00002 0.00152
Br25 0.00017 -0.00149 0.00012
Br26 -0.00392 -0.00065 -0.00066
Br27 0.00021 0.00009 0.00037
Br28 0.00220 0.00097 0.00057
Rb1 0.00083 0.00315 -0.00240
Rb2 -0.00326 0.00424 0.00412
Rb3 0.00113 0.00273 -0.00196
Sb1 -0.00096 0.00469 -0.00177
Sb2 0.00128 -0.00622 0.00015
Sb3 -0.00089 0.00505 -0.00332
Sb4 0.05990 0.20822 -0.00919
Sb5 -0.00416 -0.01054 0.00189

Sb4 moved by 0.00506 0.00530 0.01309; energy -120502.977322
Br1 0.00014 -0.00016 -0.00122
Br2 -0.00012 0.00010 0.00165
Br3 0.00011 0.00110 -0.00279
Br4 -0.01269 0.01783 0.02539
Br5 0.00330 -0.01240 0.02522
Br6 -0.00049 0.00030 -0.00113
Br7 -0.00196 -0.00289 0.00146
Br8 -0.00082 -0.00017 -0.00116
Br9 -0.00040 0.00106 -0.00350
Br10 -0.00060 -0.00102 0.00175
Br11 -0.00003 -0.00011 -0.00147
Br12 0.03446 0.02025 0.03815
Br13 0.00392 -0.01201 0.02518
Br14 -0.00105 -0.00032 -0.00190
Br15 -0.00186 -0.00449 0.00151
Br16 0.00161 -0.00070 -0.00248
Br17 0.00034 -0.00090 -0.00062
Br18 0.00116 -0.00091 0.00122
Br19 -0.00174 -0.00107 -0.00039
Br20 0.00235 0.00025 0.00147
Br21 0.05225 0.03351 0.05182
Br22 -0.00053 -0.00046 -0.00160
Br23 -0.01338 0.02064 0.02543
Br24 0.00158 -0.00139 -0.00220
Br25 0.00015 0.00069 -0.00088
Br26 -0.00252 0.00000 -0.00129
Br27 -0.00074 0.00013 -0.00218
Br28 0.00167 0.00001 0.00048
Rb1 -0.00164 0.00064 0.00740
Rb2 0.00383 -0.00440 -0.00646
Rb3 -0.00113 0.00020 0.00665
Sb1 -0.00144 0.00019 0.00836
Sb2 0.00183 0.00399 -0.00364
Sb3 -0.00078 0.00135 0.00770
Sb4 -0.06718 -0.06947 -0.19152
Sb5 0.00239 0.01062 -0.00442

Sb4 moved by -0.00506 -0.00530 -0.01309; energy -120502.977321
Br1 -0.00028 -0.00006 0.00130
Br2 0.00027 -0.00018 -0.00128
Br3 0.00066 -0.00186 0.00362
Br4 0.01104 -0.01712 -0.02511
Br5 -0.00268 0.01155 -0.02439
Br6 0.00131 -0.00001 0.00063
Br7 0.00186 0.00232 -0.00165
Br8 0.00072 0.00076 0.00232
Br9 0.00026 -0.00295 0.00427
Br10 0.00063 0.00044 -0.00133
Br11 0.00003 0.00033 0.00055
Br12 -0.03876 -0.02394 -0.04066
Br13 -0.00384 0.01222 -0.02529
Br14 -0.00007 0.00074 0.00119
Br15 0.00185 0.00371 -0.00151
Br16 -0.00135 0.00109 0.00136
Br17 -0.00034 0.00040 -0.00132
Br18 -0.00110 0.00033 -0.00093
Br19 0.00185 0.00010 0.00056
Br20 -0.00189 0.00034 -0.00078
Br21 -0.04777 -0.03086 -0.04895
Br22 0.00167 0.00059 0.00173
Br23 0.01491 -0.02142 -0.02595
Br24 -0.00142 0.00088 0.00258
Br25 -0.00018 0.00112 0.00008
Br26 -0.00051 -0.00118 -0.00023
Br27 0.00033 0.00075 0.00167
Br28 0.00006 0.00027 0.00044
Rb1 0.00117 -0.00006 -0.00737
Rb2 -0.00274 0.00488 0.00725
Rb3 0.00138 -0.00060 -0.00724
Sb1 0.00029 0.00023 -0.00844
Sb2 -0.00209 -0.00339 0.00400
Sb3 -0.00031 0.00006 -0.00820
Sb4 0.06687 0.07027 0.19091
Sb5 -0.00182 -0.00976 0.00617

Sb5 moved by 0.01500 0.00001 -0.00003; energy -120502.977719
Br1 -0.00016 0.00081 -0.00211
Br2 -0.00038 0.00091 0.00166
Br3 0.00009 -0.00025 0.00023
Br4 -0.00044 -0.00035 -0.00017
Br5 -0.00029 -0.00222 0.00110
Br6 0.00013 0.00012 0.00079
Br7 0.00058 0.00087 -0.00072
Br8 0.00130 0.00095 0.00144
Br9 -0.00024 -0.00146 -0.00003
Br10 0.05864 -0.03223 -0.04772
Br11 -0.00031 -0.00043 0.00012
Br12 -0.00286 -0.00427 -0.00080
Br13 -0.00075 -0.00008 -0.00013
Br14 -0.00020 -0.00076 0.00065
Br15 0.01585 0.02302 -0.00932
Br16 0.00101 -0.00045 -0.00117
Br17 0.08280 0.00964 0.05536
Br18 -0.00287 0.00433 -0.00370
Br19 0.00007 -0.00096 0.00002
Br20 -0.00008 0.00040 0.00009
Br21 -0.00025 -0.00035 0.00028
Br22 0.00070 0.00022 0.00049
Br23 -0.00056 -0.00053 0.00066
Br24 -0.00114 -0.00067 0.00172
Br25 -0.00097 0.00161 0.00009
Br26 -0.00298 -0.00043 -0.00122
Br27 -0.00114 -0.00011 -0.00116
Br28 0.00174 0.00027 -0.00020
Rb1 -0.00046 0.00031 0.00123
Rb2 0.00018 -0.00047 0.00032
Rb3 0.00043 -0.00005 -0.00076
Sb1 -0.00057 -0.00034 0.00131
Sb2 0.00723 -0.00445 0.00183
Sb3 0.00205 0.00106 -0.00177
Sb4 0.00454 0.00399 -0.00075
Sb5 -0.16067 0.00235 0.00236

Sb5 moved by -0.01500 -0.00001 0.00003; energy -120502.977687
Br1 0.00001 -0.00101 0.00215
Br2 0.00052 -0.00095 -0.00126
Br3 0.00067 -0.00049 0.00059
Br4 -0.00069 0.00080 0.00031
Br5 0.00098 0.00146 -0.00016
Br6 0.00067 0.00016 -0.00128
Br7 -0.00062 -0.00137 0.00052
Br8 -0.00140 -0.00035 -0.00030
Br9 0.00010 -0.00048 0.00082
Br10 -0.06005 0.03313 0.05037
Br11 0.00031 0.00065 -0.00102
Br12 0.00188 0.00238 0.00067
Br13 0.00075 0.00009 -0.00001
Br14 -0.00093 0.00114 -0.00138
Br15 -0.01568 -0.02354 0.00922
Br16 -0.00076 0.00084 0.00007
Br17 -0.08621 -0.01046 -0.06092
Br18 0.00283 -0.00476 0.00387
Br19 0.00004 0.00000 0.00015
Br20 0.00054 0.00019 0.00060
Br21 0.00075 0.00070 -0.00022
Br22 0.00048 -0.00008 -0.00031
Br23 0.00149 0.00004 -0.00100
Br24 0.00131 0.00014 -0.00131
Br25 0.00094 0.00020 -0.00089
Br26 -0.00008 -0.00075 -0.00032
Br27 0.00072 0.00099 0.00066
Br28 0.00001 0.00001 0.00111
Rb1 0.00002 0.00027 -0.00126
Rb2 0.00091 0.00094 0.00048
Rb3 -0.00020 -0.00035 0.00023
Sb1 -0.00054 0.00078 -0.00141
Sb2 -0.00734 0.00478 -0.00135
Sb3 -0.00319 0.00036 0.00125
Sb4 -0.00411 -0.00268 0.00042
Sb5 0.16587 -0.00280 0.00091

Sb5 moved by 0.00432 0.01437 -0.00002; energy -120502.977797
Br1 0.00070 -0.00125 0.00262
Br2 -0.00090 -0.00022 -0.00024
Br3 0.00012 -0.00040 0.00022
Br4 -0.00067 -0.00137 -0.00100
Br5 -0.00107 -0.00283 0.00019
Br6 0.00012 0.00029 -0.00069
Br7 -0.00045 -0.00141 0.00038
Br8 0.00010 0.00047 0.00081
Br9 -0.00056 -0.00209 0.00113
Br10 -0.01076 0.02089 0.01346
Br11 -0.00001 0.00089 -0.00111
Br12 -0.00627 -0.00231 -0.00440
Br13 -0.00173 -0.00194 0.00002
Br14 -0.00067 -0.00068 -0.00026
Br15 0.01919 0.10881 -0.03595
Br16 -0.00033 0.00095 0.00010
Br17 0.03336 0.01321 0.02061
Br18 -0.00257 0.00312 -0.00262
Br19 -0.00120 -0.00008 -0.00006
Br20 0.00192 -0.00091 0.00144
Br21 -0.00063 -0.00107 -0.00034
Br22 -0.00009 -0.00062 -0.00029
Br23 -0.00038 -0.00135 -0.00030
Br24 -0.00115 0.00002 0.00080
Br25 0.00004 0.00100 -0.00046
Br26 -0.00200 -0.00064 -0.00131
Br27 -0.00006 0.00074 0.00024
Br28 0.00099 0.00032 0.00127
Rb1 -0.00029 0.00076 0.00060
Rb2 -0.00028 0.00244 0.00038
Rb3 0.00057 0.00006 -0.00157
Sb1 -0.00037 0.00011 -0.00233
Sb2 0.00836 -0.00260 0.00097
Sb3 0.00154 0.00086 0.00085
Sb4 0.00893 0.01040 0.00456
Sb5 -0.04353 -0.14358 0.00228

Sb5 moved by -0.00432 -0.01437 0.00002; energy -120502.977748
Br1 -0.00087 0.00106 -0.00261
Br2 0.00106 0.00013 0.00059
Br3 0.00064 -0.00034 0.00058
Br4 -0.00047 0.00181 0.00112
Br5 0.00173 0.00208 0.00072
Br6 0.00071 -0.00002 0.00021
Br7 0.00035 0.00086 -0.00056
Br8 -0.00020 0.00013 0.00034
Br9 0.00043 0.00016 -0.00035
Br10 0.01063 -0.02164 -0.01287
Br11 0.00002 -0.00068 0.00020
Br12 0.00512 0.00052 0.00412
Br13 0.00169 0.00195 -0.00017
Br14 -0.00046 0.00107 -0.00047
Br15 -0.02002 -0.11662 0.03874
Br16 0.00058 -0.00055 -0.00121
Br17 -0.03354 -0.01341 -0.02272
Br18 0.00262 -0.00373 0.00293
Br19 0.00133 -0.00089 0.00025
Br20 -0.00149 0.00150 -0.00076
Br21 0.00113 0.00143 0.00040
Br22 0.00127 0.00075 0.00045
Br23 0.00127 0.00087 -0.00004
Br24 0.00132 -0.00055 -0.00043
Br25 -0.00007 0.00082 -0.00035
Br26 -0.00103 -0.00054 -0.00022
Br27 -0.00036 0.00015 -0.00074
Br28 0.00075 -0.00004 -0.00034
Rb1 -0.00016 -0.00019 -0.00060
Rb2 0.00135 -0.00196 0.00042
Rb3 -0.00033 -0.00047 0.00101
Sb1 -0.00075 0.00031 0.00224
Sb2 -0.00863 0.00328 -0.00061
Sb3 -0.00269 0.00058 -0.00131
Sb4 -0.00826 -0.00905 -0.00470
Sb5 0.04534 0.15123 -0.00325

Sb5 moved by 0.00506 0.00530 0.01309; energy -120502.977903
Br1 0.00035 0.00045 0.00223
Br2 -0.00040 0.00012 0.00176
Br3 0.00050 0.00026 -0.00160
Br4 -0.00063 -0.00041 0.00023
Br5 -0.00013 -0.00254 0.00201
Br6 0.00039 0.00011 -0.00123
Br7 0.00005 0.00005 -0.00003
Br8 0.00016 0.00120 -0.00024
Br9 -0.00015 -0.00153 -0.00003
Br10 -0.03610 0.02902 0.04466
Br11 0.00019 -0.00027 -0.00111
Br12 -0.00183 -0.00250 0.00029
Br13 -0.00031 0.00051 -0.00043
Br14 0.00002 -0.00189 -0.00039
Br15 0.00433 0.01373 0.00278
Br16 0.00021 0.00108 -0.00099
Br17 0.08203 0.01362 0.06683
Br18 -0.00115 0.00059 -0.00046
Br19 -0.00154 -0.00023 -0.00116
Br20 0.00240 -0.00115 0.00206
Br21 0.00009 -0.00047 0.00049
Br22 -0.00008 -0.00093 -0.00108
Br23 0.00030 -0.00106 0.00079
Br24 0.00110 -0.00281 -0.00068
Br25 -0.00009 0.00191 -0.00132
Br26 -0.00247 -0.00055 -0.00115
Br27 -0.00036 0.00109 -0.00087
Br28 0.00071 0.00027 0.00069
Rb1 -0.00013 0.00035 0.00191
Rb2 0.00040 0.00106 -0.00024
Rb3 0.00019 -0.00095 -0.00056
Sb1 -0.00070 -0.00527 0.00432
Sb2 0.00275 -0.00147 -0.00382
Sb3 -0.00220 0.00573 0.00588
Sb4 0.00231 0.00470 -0.00297
Sb5 -0.05020 -0.05181 -0.11655

Sb5 moved by -0.00506 -0.00530 -0.01309; energy -120502.977851
Br1 -0.00052 -0.00063 -0.00219
Br2 0.00055 -0.00020 -0.00141
Br3 0.00026 -0.00101 0.00242
Br4 -0.00049 0.00085 -0.00009
Br5 0.00083 0.00179 -0.00103
Br6 0.00044 0.00017 0.00074
Br7 -0.00014 -0.00060 -0.00015
Br8 -0.00026 -0.00060 0.00138
Br9 0.00001 -0.00043 0.00084
Br10 0.03455 -0.02876 -0.04326
Br11 -0.00018 0.00050 0.00020
Br12 0.00083 0.00064 -0.00042
Br13 0.00031 -0.00051 0.00030
Br14 -0.00115 0.00229 -0.00033
Br15 -0.00435 -0.01404 -0.00287
Br16 0.00004 -0.00068 -0.00012
Br17 -0.08698 -0.01412 -0.07251
Br18 0.00124 -0.00119 0.00074
Br19 0.00167 -0.00071 0.00135
Br20 -0.00196 0.00174 -0.00138
Br21 0.00040 0.00083 -0.00043
Br22 0.00126 0.00106 0.00124
Br23 0.00063 0.00057 -0.00113
Br24 -0.00096 0.00230 0.00104
Br25 0.00005 -0.00009 0.00052
Br26 -0.00059 -0.00062 -0.00039
Br27 -0.00005 -0.00020 0.00038
Br28 0.00103 0.00002 0.00024
Rb1 -0.00031 0.00023 -0.00194
Rb2 0.00069 -0.00058 0.00105
Rb3 0.00005 0.00054 0.00003
Sb1 -0.00041 0.00570 -0.00442
Sb2 -0.00298 0.00208 0.00422
Sb3 0.00107 -0.00434 -0.00639
Sb4 -0.00188 -0.00339 0.00263
Sb5 0.05729 0.05136 0.12115
```

The force constants are Φ(iα, jβ) = −ΔF(jβ)/Δu(iα), with the forces at rest taken off. In the first cell the force on Br1 changes by -0.04014 eV/Å along its shift, so its spring that way is 0.04014/0.015 = 2.676 eV/Å² from this one sense. The two senses are averaged, and symmetry supplies the other atoms.

An exact Φ is symmetric, and each row sums to zero over the atoms, since moving the whole crystal costs nothing. The raw one is asymmetric by 0.00024 eV/Å² in root mean square and 0.0046 at most, and its sums miss zero by up to 0.00027. Both faults were taken out. That repair, weighted by the masses and applied to a mode's eigenvector, measures the mode's noise, which is taken as no less than the root-mean-square asymmetry divided by the mode's mean mass, weighted by the squared displacements. For the lowest mode its size is 5.88e-06 eV/Å²/amu, which is worth 521.47 × √5.88e-06 = 1.3 cm⁻¹. A mode whose frequency is under its own noise can't be told from zero.

Each site's own block of Φ gives the springs that hold it when all other atoms stand still, and the frequencies at which it would rattle alone:

| Site | Atoms | Principal springs (eV/Å²) | Lone frequencies (cm⁻¹) |
| --- | --- | --- | --- |
| Br1 | 1 | 1.62 2.61 8.25 | 74 94 168 |
| Br2 | 1 | 1.39 1.64 9.64 | 69 75 181 |
| Br3 | 1 | 1.90 2.42 7.29 | 80 91 158 |
| Br4 | 1 | 1.44 2.05 7.70 | 70 83 162 |
| Br5 | 1 | 1.61 2.03 8.84 | 74 83 173 |
| Br6 | 1 | 2.07 3.24 7.62 | 84 105 161 |
| Br7 | 1 | 1.07 1.43 9.17 | 60 70 177 |
| Br8 | 1 | 1.88 2.05 8.26 | 80 84 168 |
| Br9 | 1 | 2.13 2.36 7.74 | 85 90 162 |
| Br10 | 1 | 0.93 1.54 9.39 | 56 72 179 |
| Br11 | 1 | 1.44 2.02 9.89 | 70 83 183 |
| Br12 | 1 | 1.98 2.18 7.09 | 82 86 155 |
| Br13 | 1 | 1.84 2.27 8.12 | 79 88 166 |
| Br14 | 1 | 1.80 2.47 8.70 | 78 92 172 |
| Br15 | 1 | 1.02 1.35 9.26 | 59 68 177 |
| Br16 | 1 | 1.75 2.61 8.41 | 77 94 169 |
| Br17 | 1 | 1.34 1.47 10.16 | 67 71 186 |
| Br18 | 1 | 0.99 1.29 9.83 | 58 66 183 |
| Br19 | 1 | 0.78 0.88 11.43 | 52 55 197 |
| Br20 | 1 | 1.77 2.03 9.71 | 78 83 182 |
| Br21 | 1 | 1.41 2.41 8.59 | 69 91 171 |
| Br22 | 1 | 1.71 1.88 9.15 | 76 80 177 |
| Br23 | 1 | 1.74 1.83 8.17 | 77 79 167 |
| Br24 | 1 | 1.63 1.97 8.35 | 75 82 169 |
| Br25 | 1 | 1.59 2.24 8.40 | 74 87 169 |
| Br26 | 1 | 1.57 1.98 9.03 | 73 82 175 |
| Br27 | 1 | 1.74 2.07 8.02 | 77 84 165 |
| Br28 | 1 | 0.71 1.24 10.99 | 49 65 193 |
| Rb1 | 1 | 0.97 1.07 1.79 | 56 58 76 |
| Rb2 | 1 | 0.66 0.97 1.14 | 46 56 60 |
| Rb3 | 1 | 0.90 1.15 1.30 | 53 60 64 |
| Sb1 | 1 | 13.68 14.31 14.89 | 175 179 182 |
| Sb2 | 1 | 9.04 10.00 10.71 | 142 149 155 |
| Sb3 | 1 | 13.15 14.96 15.31 | 171 183 185 |
| Sb4 | 1 | 13.71 14.11 15.26 | 175 178 185 |
| Sb5 | 1 | 9.13 10.29 10.94 | 143 152 156 |

### The modes

Dividing Φ by the square roots of the two masses gives the dynamical matrix, whose eigenvalues are the squared frequencies. Three are the crystal's rigid translations, which leaves 105 optical modes. The matrix was first split by the point group's representations, so that each mode has a label however close two frequencies lie. By symmetry the optical modes are 105A, allowed in both Raman and infrared spectra.

For the highest mode the eigenvalue is 0.2594 eV/Å²/amu, and 521.47 × √0.2594 = 265.6 cm⁻¹. These are transverse frequencies, without the field of a long polar wave. The number of atoms that take part is the inverse of the sum of the squares of their shares of the kinetic energy.

| Mode | cm⁻¹ | THz | Symmetry | Allowed in | Atoms taking part | Kinetic energy and motion |
| --- | --- | --- | --- | --- | --- | --- |
| 1 | 13.7 | 0.41 | A | Raman and infrared | 14.2 | Br 72%, Sb 25% |
| 2 | 17.3 | 0.52 | A | Raman and infrared | 15.7 | Br 73%, Sb 22% |
| 3 | 22.0 | 0.66 | A | Raman and infrared | 22.4 | Br 79% |
| 4 | 24.4 | 0.73 | A | Raman and infrared | 11.0 | Br 79% |
| 5 | 25.1 | 0.75 | A | Raman and infrared | 20.5 | Br 66%, Sb 20% |
| 6 | 26.6 | 0.80 | A | Raman and infrared | 17.0 | Br 82% |
| 7 | 28.2 | 0.84 | A | Raman and infrared | 23.9 | Br 68%, Rb 16%, Sb 15% |
| 8 | 28.7 | 0.86 | A | Raman and infrared | 24.6 | Br 78% |
| 9 | 31.2 | 0.94 | A | Raman and infrared | 13.8 | Br 86% |
| 10 | 31.8 | 0.95 | A | Raman and infrared | 24.4 | Br 71%, Sb 21% |
| 11 | 33.2 | 0.99 | A | Raman and infrared | 21.3 | Br 74%, Sb 15% |
| 12 | 33.8 | 1.01 | A | Raman and infrared | 16.6 | Br 78%, Sb 17% |
| 13 | 35.3 | 1.06 | A | Raman and infrared | 19.0 | Br 79% |
| 14 | 37.3 | 1.12 | A | Raman and infrared | 17.0 | Br 80% |
| 15 | 37.9 | 1.14 | A | Raman and infrared | 13.3 | Br 83% |
| 16 | 38.4 | 1.15 | A | Raman and infrared | 17.0 | Br 85% |
| 17 | 39.8 | 1.19 | A | Raman and infrared | 26.0 | Br 78% |
| 18 | 40.9 | 1.23 | A | Raman and infrared | 17.0 | Br 82% |
| 19 | 41.7 | 1.25 | A | Raman and infrared | 17.2 | Br 83% |
| 20 | 42.4 | 1.27 | A | Raman and infrared | 28.1 | Br 82% |
| 21 | 43.7 | 1.31 | A | Raman and infrared | 19.4 | Br 80% |
| 22 | 45.4 | 1.36 | A | Raman and infrared | 14.7 | Br 87% |
| 23 | 46.2 | 1.39 | A | Raman and infrared | 16.2 | Br 84% |
| 24 | 46.7 | 1.40 | A | Raman and infrared | 25.4 | Br 81% |
| 25 | 47.7 | 1.43 | A | Raman and infrared | 18.7 | Br 74%, Rb 22% |
| 26 | 48.0 | 1.44 | A | Raman and infrared | 25.4 | Br 81% |
| 27 | 49.8 | 1.49 | A | Raman and infrared | 15.1 | Br 75%, Rb 21% |
| 28 | 50.7 | 1.52 | A | Raman and infrared | 20.3 | Br 78% |
| 29 | 51.3 | 1.54 | A | Raman and infrared | 18.4 | Br 72%, Rb 23% |
| 30 | 51.9 | 1.56 | A | Raman and infrared | 9.0 | Br 52%, Rb 41% |
| 31 | 54.4 | 1.63 | A | Raman and infrared | 5.3 | Br 51%, Rb 45% |
| 32 | 55.2 | 1.66 | A | Raman and infrared | 12.9 | Br 69%, Rb 21% |
| 33 | 55.5 | 1.67 | A | Raman and infrared | 7.9 | Rb 54%, Br 39% |
| 34 | 56.2 | 1.69 | A | Raman and infrared | 15.6 | Br 69%, Rb 25% |
| 35 | 57.7 | 1.73 | A | Raman and infrared | 12.8 | Br 62%, Rb 31% |
| 36 | 58.7 | 1.76 | A | Raman and infrared | 11.6 | Br 59%, Rb 28% |
| 37 | 60.4 | 1.81 | A | Raman and infrared | 5.7 | Rb 50%, Br 46% |
| 38 | 60.9 | 1.82 | A | Raman and infrared | 8.6 | Br 75%, Rb 18% |
| 39 | 62.0 | 1.86 | A | Raman and infrared | 15.9 | Br 67%, Rb 29% |
| 40 | 62.8 | 1.88 | A | Raman and infrared | 12.6 | Br 59%, Rb 36% |
| 41 | 66.0 | 1.98 | A | Raman and infrared | 12.8 | Br 65%, Rb 29% |
| 42 | 69.0 | 2.07 | A | Raman and infrared | 8.6 | Br 68%, Rb 30% |
| 43 | 72.6 | 2.18 | A | Raman and infrared | 14.2 | Br 93% |
| 44 | 74.5 | 2.23 | A | Raman and infrared | 13.8 | Br 87% |
| 45 | 75.0 | 2.25 | A | Raman and infrared | 15.3 | Br 83%, Rb 16% |
| 46 | 75.5 | 2.26 | A | Raman and infrared | 16.5 | Br 81%, Rb 18% |
| 47 | 76.8 | 2.30 | A | Raman and infrared | 10.0 | Br 97% |
| 48 | 78.6 | 2.36 | A | Raman and infrared | 7.7 | Br 91% |
| 49 | 79.7 | 2.39 | A | Raman and infrared | 11.0 | Br 97% |
| 50 | 81.3 | 2.44 | A | Raman and infrared | 17.6 | Br 89% |
| 51 | 82.6 | 2.48 | A | Raman and infrared | 15.6 | Br 91% |
| 52 | 84.9 | 2.55 | A | Raman and infrared | 14.5 | Br 90% |
| 53 | 85.5 | 2.56 | A | Raman and infrared | 5.8 | Br 85% |
| 54 | 87.4 | 2.62 | A | Raman and infrared | 9.7 | Br 94% |
| 55 | 89.0 | 2.67 | A | Raman and infrared | 11.4 | Br 86% |
| 56 | 90.4 | 2.71 | A | Raman and infrared | 14.8 | Br 88% |
| 57 | 92.7 | 2.78 | A | Raman and infrared | 8.0 | Br 90% |
| 58 | 95.0 | 2.85 | A | Raman and infrared | 10.1 | Br 94% |
| 59 | 96.1 | 2.88 | A | Raman and infrared | 4.6 | Br 92% |
| 60 | 100.4 | 3.01 | A | Raman and infrared | 15.7 | Br 97% |
| 61 | 100.9 | 3.02 | A | Raman and infrared | 11.8 | Br 97% |
| 62 | 101.5 | 3.04 | A | Raman and infrared | 10.4 | Br 83%, Sb 16% |
| 63 | 103.1 | 3.09 | A | Raman and infrared | 6.7 | Br 96% |
| 64 | 104.4 | 3.13 | A | Raman and infrared | 14.1 | Br 95% |
| 65 | 105.0 | 3.15 | A | Raman and infrared | 11.7 | Br 90% |
| 66 | 107.1 | 3.21 | A | Raman and infrared | 8.1 | Br 80%, Sb 20% |
| 67 | 107.6 | 3.23 | A | Raman and infrared | 10.0 | Br 90% |
| 68 | 108.3 | 3.25 | A | Raman and infrared | 9.0 | Br 95% |
| 69 | 109.6 | 3.29 | A | Raman and infrared | 12.3 | Br 86% |
| 70 | 110.5 | 3.31 | A | Raman and infrared | 8.7 | Br 91% |
| 71 | 112.5 | 3.37 | A | Raman and infrared | 11.6 | Br 86% |
| 72 | 114.6 | 3.44 | A | Raman and infrared | 11.1 | Br 84% |
| 73 | 115.8 | 3.47 | A | Raman and infrared | 13.9 | Br 80%, Sb 18% |
| 74 | 117.9 | 3.54 | A | Raman and infrared | 6.9 | Br 82%, Sb 17% |
| 75 | 119.4 | 3.58 | A | Raman and infrared | 17.3 | Br 81%, Sb 18% |
| 76 | 120.1 | 3.60 | A | Raman and infrared | 8.5 | Br 84% |
| 77 | 120.8 | 3.62 | A | Raman and infrared | 9.8 | Br 81%, Sb 18% |
| 78 | 123.0 | 3.69 | A | Raman and infrared | 13.0 | Br 81%, Sb 19% |
| 79 | 126.0 | 3.78 | A | Raman and infrared | 4.9 | Br 88% |
| 80 | 160.8 | 4.82 | A | Raman and infrared | 7.5 | Br 98% |
| 81 | 162.2 | 4.86 | A | Raman and infrared | 5.7 | Br 99% |
| 82 | 166.7 | 5.00 | A | Raman and infrared | 10.9 | Br 99% |
| 83 | 167.0 | 5.01 | A | Raman and infrared | 10.2 | Br 99% |
| 84 | 168.2 | 5.04 | A | Raman and infrared | 11.3 | Br 99% |
| 85 | 170.6 | 5.11 | A | Raman and infrared | 12.7 | Br 99% |
| 86 | 178.0 | 5.34 | A | Raman and infrared | 8.5 | Br 99% |
| 87 | 179.7 | 5.39 | A | Raman and infrared | 9.7 | Br 100% |
| 88 | 185.0 | 5.55 | A | Raman and infrared | 4.8 | Br 99% |
| 89 | 211.8 | 6.35 | A | Raman and infrared | 9.9 | Br 54%, Sb 45% |
| 90 | 213.4 | 6.40 | A | Raman and infrared | 7.5 | Br 56%, Sb 44% |
| 91 | 215.2 | 6.45 | A | Raman and infrared | 10.5 | Br 53%, Sb 47% |
| 92 | 217.9 | 6.53 | A | Raman and infrared | 6.8 | Br 54%, Sb 46% |
| 93 | 220.1 | 6.60 | A | Raman and infrared | 8.0 | Br 50%, Sb 50% |
| 94 | 221.7 | 6.65 | A | Raman and infrared | 5.2 | Br 56%, Sb 44% |
| 95 | 224.7 | 6.74 | A | Raman and infrared | 8.6 | Sb 52%, Br 48% |
| 96 | 224.7 | 6.74 | A | Raman and infrared | 10.4 | Sb 51%, Br 48% |
| 97 | 227.1 | 6.81 | A | Raman and infrared | 5.1 | Sb 54%, Br 46% |
| 98 | 230.2 | 6.90 | A | Raman and infrared | 12.5 | Sb 50%, Br 50% |
| 99 | 233.9 | 7.01 | A | Raman and infrared | 5.2 | Sb 53%, Br 47% |
| 100 | 235.7 | 7.07 | A | Raman and infrared | 9.9 | Br 57%, Sb 43% |
| 101 | 238.2 | 7.14 | A | Raman and infrared | 5.9 | Sb 51%, Br 49% |
| 102 | 240.9 | 7.22 | A | Raman and infrared | 8.5 | Sb 50%, Br 49% |
| 103 | 244.2 | 7.32 | A | Raman and infrared | 8.5 | Br 59%, Sb 41% |
| 104 | 262.1 | 7.86 | A | Raman and infrared | 2.7 | Br 94%; stretches Br–Br |
| 105 | 265.6 | 7.96 | A | Raman and infrared | 2.6 | Br 94%; stretches Br–Br |

The eigenvectors of the lowest and highest modes follow, weighted by mass and of unit length, with one partner of any degenerate set:

| Atom | 14 cm⁻¹ (A) | 17 cm⁻¹ (A) | 22 cm⁻¹ (A) | 262 cm⁻¹ (A) | 266 cm⁻¹ (A) |
| --- | --- | --- | --- | --- | --- |
| Br1 | -0.089 -0.039 -0.148 | 0.140 -0.072 -0.015 | 0.279 0.060 -0.015 | -0.047 -0.141 0.129 | 0.007 0.035 -0.036 |
| Br2 | 0.042 -0.030 0.091 | -0.088 0.004 -0.086 | -0.078 -0.158 -0.074 | -0.005 0.024 0.037 | -0.002 0.007 0.011 |
| Br3 | -0.033 -0.092 -0.022 | -0.017 0.086 0.029 | 0.008 -0.011 -0.029 | 0.001 -0.007 0.002 | 0.009 -0.005 -0.009 |
| Br4 | -0.027 -0.020 -0.006 | -0.061 0.052 -0.010 | -0.020 -0.048 0.001 | 0.002 -0.004 0.001 | -0.012 0.008 0.014 |
| Br5 | -0.111 -0.053 -0.060 | -0.008 0.079 0.092 | -0.188 -0.141 -0.044 | -0.006 -0.019 0.016 | -0.002 -0.023 0.025 |
| Br6 | 0.009 -0.077 0.119 | -0.140 0.038 -0.007 | -0.026 -0.011 0.072 | 0.025 -0.012 -0.008 | 0.117 -0.076 -0.054 |
| Br7 | -0.081 -0.088 0.019 | 0.147 0.025 0.063 | -0.020 -0.076 -0.022 | -0.003 0.000 0.002 | -0.008 -0.007 0.005 |
| Br8 | -0.084 0.070 -0.096 | 0.033 -0.025 0.061 | 0.117 -0.028 0.035 | 0.012 -0.002 0.011 | -0.013 -0.007 -0.016 |
| Br9 | -0.046 0.060 -0.049 | -0.062 0.016 0.090 | -0.059 0.066 -0.008 | -0.001 -0.056 0.049 | -0.001 0.015 -0.017 |
| Br10 | 0.320 0.115 -0.072 | 0.319 -0.129 -0.078 | -0.092 0.083 0.026 | 0.005 0.003 -0.009 | -0.027 0.023 0.034 |
| Br11 | 0.022 0.096 0.185 | -0.180 0.054 -0.004 | -0.006 0.116 0.102 | 0.001 0.016 -0.013 | 0.012 0.016 -0.023 |
| Br12 | -0.054 0.085 -0.081 | 0.028 -0.016 0.044 | -0.040 0.058 -0.072 | -0.002 -0.005 0.000 | 0.001 0.000 0.006 |
| Br13 | 0.046 0.012 0.031 | -0.034 0.002 -0.003 | 0.140 -0.043 0.095 | -0.002 -0.023 0.020 | -0.001 -0.018 0.020 |
| Br14 | -0.028 0.067 -0.010 | -0.111 0.003 0.059 | -0.005 0.081 -0.031 | 0.000 -0.002 0.000 | -0.006 -0.013 -0.016 |
| Br15 | 0.112 0.095 -0.172 | 0.162 -0.140 -0.135 | -0.067 0.086 0.012 | 0.005 0.024 -0.009 | -0.002 -0.001 0.004 |
| Br16 | -0.062 0.005 -0.064 | 0.039 -0.072 0.125 | 0.121 -0.039 0.058 | 0.020 -0.015 -0.009 | 0.000 0.000 -0.007 |
| Br17 | -0.004 0.150 -0.044 | -0.138 -0.175 -0.013 | -0.138 0.042 0.036 | 0.006 0.003 0.004 | 0.017 0.002 0.022 |
| Br18 | 0.257 0.010 0.253 | 0.051 0.041 0.085 | -0.172 -0.146 -0.114 | -0.007 0.007 -0.003 | 0.002 -0.003 0.002 |
| Br19 | 0.045 0.106 0.154 | -0.132 -0.101 -0.151 | -0.007 0.076 0.116 | -0.110 0.044 -0.082 | -0.521 0.207 -0.389 |
| Br20 | 0.030 0.006 0.116 | -0.155 -0.019 -0.085 | -0.014 0.014 0.089 | 0.100 -0.041 0.074 | 0.484 -0.191 0.358 |
| Br21 | -0.012 -0.127 0.028 | -0.073 0.151 0.036 | -0.017 -0.247 0.114 | -0.002 -0.003 0.001 | 0.007 0.004 0.010 |
| Br22 | 0.026 -0.117 0.103 | -0.100 0.117 -0.062 | -0.039 -0.016 0.108 | -0.006 -0.004 -0.006 | 0.015 -0.005 -0.007 |
| Br23 | -0.069 -0.047 -0.036 | 0.030 0.042 0.117 | -0.072 -0.151 0.039 | 0.003 -0.006 -0.001 | -0.001 0.000 0.005 |
| Br24 | -0.033 0.035 -0.015 | -0.129 0.087 -0.028 | -0.005 0.124 0.008 | 0.007 -0.004 -0.005 | 0.058 -0.033 -0.046 |
| Br25 | -0.069 0.052 -0.113 | 0.045 0.059 0.002 | 0.116 0.159 -0.138 | 0.002 -0.012 0.006 | 0.015 -0.007 -0.017 |
| Br26 | -0.002 0.004 -0.006 | 0.197 -0.083 0.002 | 0.184 -0.020 0.021 | -0.622 -0.012 -0.023 | 0.126 -0.001 0.001 |
| Br27 | -0.060 -0.046 -0.046 | 0.030 0.006 0.052 | 0.135 0.112 -0.110 | -0.009 -0.011 -0.002 | -0.005 -0.002 -0.010 |
| Br28 | -0.012 -0.095 0.188 | 0.187 -0.017 -0.016 | 0.198 -0.004 -0.184 | 0.679 0.016 0.016 | -0.136 -0.001 -0.002 |
| Rb1 | -0.017 -0.040 -0.002 | -0.155 0.026 0.019 | -0.054 0.011 0.053 | 0.002 0.002 -0.001 | 0.011 0.009 0.007 |
| Rb2 | -0.106 0.014 -0.075 | -0.014 0.001 0.048 | -0.161 -0.086 0.002 | -0.001 0.003 -0.002 | 0.000 0.000 -0.004 |
| Rb3 | -0.069 0.056 -0.074 | 0.062 0.064 0.081 | 0.185 0.109 -0.017 | 0.001 0.002 0.002 | -0.003 0.001 0.004 |
| Sb1 | -0.085 0.030 -0.103 | 0.048 -0.011 0.062 | 0.159 0.054 -0.033 | -0.024 0.187 -0.137 | 0.006 -0.029 0.077 |
| Sb2 | 0.102 -0.221 0.239 | 0.134 0.003 -0.067 | -0.095 -0.080 -0.158 | 0.015 -0.027 -0.029 | 0.004 0.002 -0.015 |
| Sb3 | -0.010 -0.019 0.069 | -0.151 0.081 0.002 | -0.038 0.058 0.044 | -0.019 0.002 0.029 | -0.140 0.077 0.142 |
| Sb4 | -0.046 -0.029 -0.023 | -0.024 0.056 0.063 | -0.052 -0.118 0.035 | 0.005 0.046 -0.029 | 0.005 0.022 -0.057 |
| Sb5 | 0.175 0.102 -0.255 | 0.098 -0.219 -0.318 | -0.137 0.110 0.005 | -0.014 -0.020 0.006 | 0.010 -0.017 -0.045 |

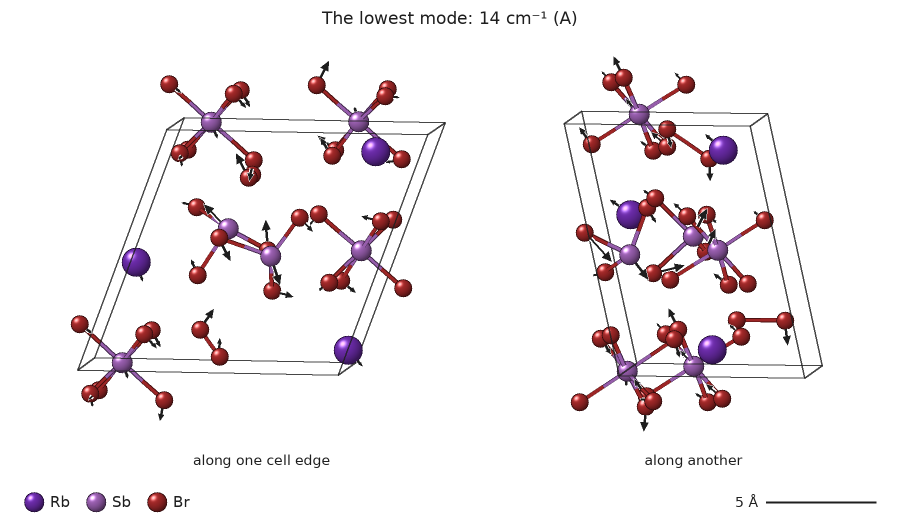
The lowest mode of polymorph S1 of Rb3Sb5Br28, at 14 cm⁻¹ (A). Its kinetic energy and motion: Br 72%, Sb 25%. The arrows give the atoms' displacements, much enlarged and seen along two edges of the cell. Those under 15% of the largest are left out.

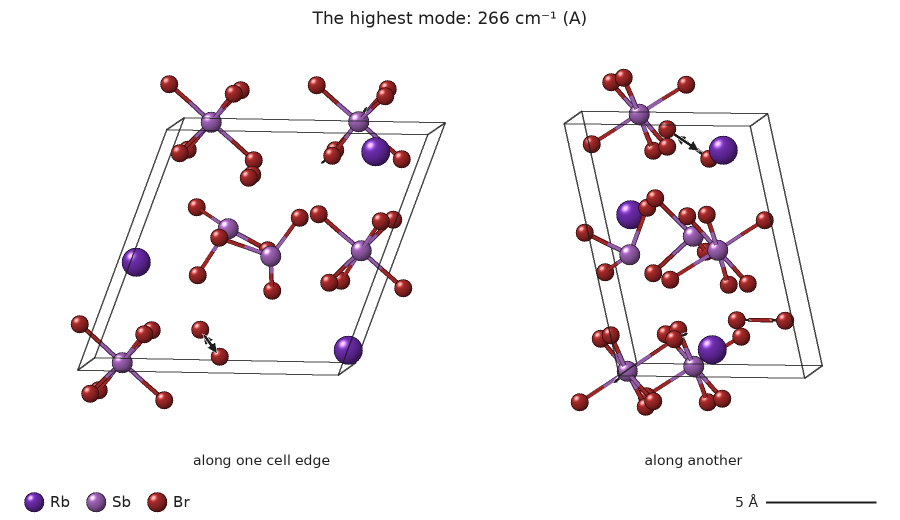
The highest mode of polymorph S1 of Rb3Sb5Br28, at 266 cm⁻¹ (A). Its kinetic energy and motion: Br 94%; stretches Br–Br. The arrows give the atoms' displacements, much enlarged and seen along two edges of the cell. Those under 15% of the largest are left out.

### Convergence and error bars

To test the settings, a mode was frozen in, by 0.03 Å for the atom that moves most, in both senses. The table has its normal coordinate Q in Å √amu, and the returned forces projected on it, in eV/(Å √amu). The frequency is 521.47 times the root of (F₋ − F₊)/2Q.

| Mode | k-mesh | Cutoff (eV) | Q | F₊ | F₋ | cm⁻¹ |
| --- | --- | --- | --- | --- | --- | --- |
| 63 cm⁻¹ (A) | 4×3×3 | 500 | 0.63074 | -0.009158 | 0.009131 | 62.79 |
| 63 cm⁻¹ (A) | 5×4×4 | 500 | 0.63074 | -0.009156 | 0.009132 | 62.79 |
| 63 cm⁻¹ (A) | 4×3×3 | 650 | 0.63074 | -0.009121 | 0.009137 | 62.74 |
| 266 cm⁻¹ (A) | 4×3×3 | 500 | 0.39273 | -0.090398 | 0.115303 | 266.86 |
| 266 cm⁻¹ (A) | 5×4×4 | 500 | 0.39273 | -0.090392 | 0.115309 | 266.86 |
| 266 cm⁻¹ (A) | 4×3×3 | 650 | 0.39273 | -0.090495 | 0.115352 | 266.96 |

So the mode at 63 cm⁻¹ (A) moves by 0.00 for the finer mesh, 0.05 for the higher cutoff, 0.02 for freezing the mode in place of single atoms and 0.01 for the noise in the force constants, which add in quadrature to ±0.1 cm⁻¹.

So the mode at 266 cm⁻¹ (A) moves by 0.00 for the finer mesh, 0.09 for the higher cutoff, 1.27 for freezing the mode in place of single atoms and 0.01 for the noise in the force constants, which add in quadrature to ±1.3 cm⁻¹.

The error bars are numerical, and rounded up. They leave out the functional's own error, which is usually the larger, and all effects of temperature.

### Against the learned potential

The search for structures calculated the same modes in its learned interatomic potential, which is neither PET-MAD nor PET-OMat, and returned the frequencies in the last column.

| Place | DFT (cm⁻¹) | Potential (cm⁻¹) |
| --- | --- | --- |
| 1 | 14 | 14 |
| 2 | 17 | 14 |
| 3 | 22 | 19 |
| 4 | 24 | 21 |
| 5 | 25 | 24 |
| 6 | 27 | 25 |
| 7 | 28 | 28 |
| 8 | 29 | 29 |
| 9 | 31 | 30 |
| 10 | 32 | 30 |
| 11 | 33 | 32 |
| 12 | 34 | 33 |
| 13 | 35 | 33 |
| 14 | 37 | 36 |
| 15 | 38 | 36 |
| 16 | 38 | 37 |
| 17 | 40 | 38 |
| 18 | 41 | 39 |
| 19 | 42 | 40 |
| 20 | 42 | 41 |
| 21 | 44 | 41 |
| 22 | 45 | 43 |
| 23 | 46 | 44 |
| 24 | 47 | 44 |
| 25 | 48 | 45 |
| 26 | 48 | 47 |
| 27 | 50 | 48 |
| 28 | 51 | 49 |
| 29 | 51 | 49 |
| 30 | 52 | 50 |
| 31 | 54 | 53 |
| 32 | 55 | 53 |
| 33 | 56 | 54 |
| 34 | 56 | 55 |
| 35 | 58 | 55 |
| 36 | 59 | 56 |
| 37 | 60 | 58 |
| 38 | 61 | 59 |
| 39 | 62 | 60 |
| 40 | 63 | 61 |
| 41 | 66 | 63 |
| 42 | 69 | 65 |
| 43 | 73 | 67 |
| 44 | 75 | 70 |
| 45 | 75 | 73 |
| 46 | 75 | 75 |
| 47 | 77 | 76 |
| 48 | 79 | 77 |
| 49 | 80 | 79 |
| 50 | 81 | 80 |
| 51 | 83 | 82 |
| 52 | 85 | 82 |
| 53 | 85 | 84 |
| 54 | 87 | 85 |
| 55 | 89 | 87 |
| 56 | 90 | 88 |
| 57 | 93 | 89 |
| 58 | 95 | 91 |
| 59 | 96 | 93 |
| 60 | 100 | 104 |
| 61 | 101 | 105 |
| 62 | 101 | 105 |
| 63 | 103 | 107 |
| 64 | 104 | 108 |
| 65 | 105 | 108 |
| 66 | 107 | 109 |
| 67 | 108 | 109 |
| 68 | 108 | 111 |
| 69 | 110 | 112 |
| 70 | 111 | 114 |
| 71 | 113 | 118 |
| 72 | 115 | 120 |
| 73 | 116 | 120 |
| 74 | 118 | 122 |
| 75 | 119 | 123 |
| 76 | 120 | 125 |
| 77 | 121 | 125 |
| 78 | 123 | 127 |
| 79 | 126 | 129 |
| 80 | 161 | 170 |
| 81 | 162 | 171 |
| 82 | 167 | 176 |
| 83 | 167 | 177 |
| 84 | 168 | 177 |
| 85 | 171 | 179 |
| 86 | 178 | 197 |
| 87 | 180 | 198 |
| 88 | 185 | 201 |
| 89 | 212 | 228 |
| 90 | 213 | 232 |
| 91 | 215 | 233 |
| 92 | 218 | 235 |
| 93 | 220 | 237 |
| 94 | 222 | 239 |
| 95 | 225 | 241 |
| 96 | 225 | 242 |
| 97 | 227 | 245 |
| 98 | 230 | 246 |
| 99 | 234 | 250 |
| 100 | 236 | 253 |
| 101 | 238 | 256 |
| 102 | 241 | 257 |
| 103 | 244 | 260 |
| 104 | 262 | 305 |
| 105 | 266 | 312 |

Paired in order of frequency, the learned potential's 105 optical modes differ from DFT's by 10 cm⁻¹ in root mean square, and by 47 at most. Above 100 cm⁻¹ the potential is 5.6% higher at the median. Its lowest is 14 cm⁻¹ and its highest 312. Each method is on its own relaxed cell.

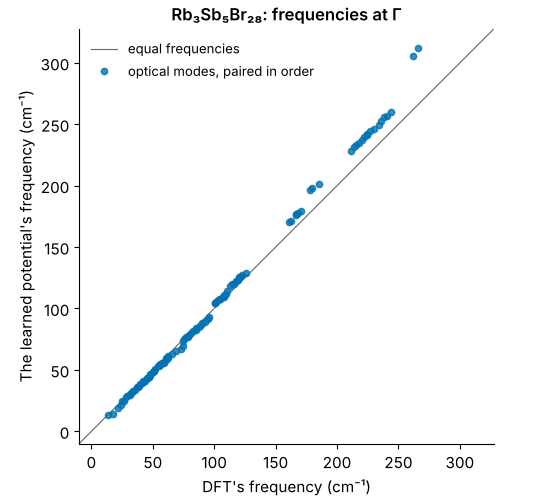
The optical frequencies at Γ of polymorph S1 of Rb3Sb5Br28, in the learned potential against DFT, paired in order of frequency and not by symmetry. An imaginary frequency is drawn as negative.


```
Our DFT code, r²SCAN+rVV10, a relaxation of the cell and the atoms: 36 atoms (P1 at rest), 4×3×3 k-points, 500 eV, 16 s on one NVIDIA H100 GPU
Our DFT code, r²SCAN+rVV10, the forces and stress at rest: 36 atoms (P1 at rest), 4×3×3 k-points, 500 eV, 5 s on one NVIDIA H100 GPU
Our DFT code, r²SCAN+rVV10, the forces of a displaced cell: 36 atoms (P1 at rest), 4×3×3 k-points, 500 eV, 5 s (median of 216 runs) on one NVIDIA H100 GPU
Our DFT code, r²SCAN+rVV10, the forces of a frozen mode: 36 atoms (P1 at rest), 4×3×3 k-points, 500 eV, 5 s (median of 4 runs) on one NVIDIA H100 GPU
Our DFT code, r²SCAN+rVV10, the forces of a frozen mode: 36 atoms (P1 at rest), 5×4×4 k-points, 500 eV, 8 s (median of 4 runs) on one NVIDIA H100 GPU
Our DFT code, r²SCAN+rVV10, the forces of a frozen mode: 36 atoms (P1 at rest), 4×3×3 k-points, 650 eV, 6 s (median of 4 runs) on one NVIDIA H100 GPU
```

### Limits

Only Γ was calculated, so these modes say nothing of distortions that enlarge the cell. They are harmonic, at 0 K.

## The vibrations under pressure: polymorph S1 of Rb3Sb5Br28

The modes are from r²SCAN+rVV10, in our DFT code.

Pressure shortens bonds and usually raises their frequencies, and a mode that falls instead may point to a coming distortion. The elastic constants and the atoms' shifts under strain, from strained cells, gave the cell and the atoms for a small pressure of each sign. Each of those cells then had its force constants calculated as the relaxed one had, by displacements of 0.015 Å in r²SCAN+rVV10, in our DFT code.

### The squeezed cell

Its vectors, as rows in Å, are:

```
 8.9866   0.0100  -0.0258
 3.6715  12.1874  -0.0190
 4.3138   4.5301  11.1704
```

It returned this stress in GPa, positive in tension:

```
-0.1415   0.0005  -0.0006
 0.0005  -0.1424  -0.0004
-0.0006  -0.0004  -0.1428
```

So its pressure is +0.1420 GPa from the relaxed cell's 0.0003, at a volume -1.20% from it. The largest force left on an atom is 1.7 meV/Å. Its displaced cells returned these forces in eV/Å, with the shifts in Å:

```
at rest
Br1 0.00015 -0.00083 0.00059
Br2 -0.00021 0.00021 0.00072
Br3 0.00081 -0.00066 0.00116
Br4 -0.00047 -0.00012 -0.00017
Br5 0.00043 0.00052 0.00001
Br6 0.00030 0.00067 0.00030
Br7 0.00085 0.00053 -0.00086
Br8 -0.00021 0.00003 0.00053
Br9 -0.00017 -0.00039 -0.00003
Br10 0.00064 -0.00054 -0.00073
Br11 0.00013 0.00070 -0.00070
Br12 -0.00018 -0.00069 0.00029
Br13 0.00015 -0.00064 0.00052
Br14 -0.00127 -0.00001 -0.00097
Br15 -0.00030 -0.00046 -0.00047
Br16 -0.00029 0.00023 -0.00020
Br17 0.00019 -0.00030 -0.00005
Br18 0.00010 -0.00104 0.00022
Br19 -0.00093 0.00008 -0.00075
Br20 0.00076 -0.00007 0.00085
Br21 -0.00045 -0.00030 -0.00076
Br22 0.00067 0.00060 0.00036
Br23 0.00016 0.00043 -0.00020
Br24 0.00067 -0.00015 -0.00012
Br25 0.00077 0.00038 -0.00077
Br26 0.00033 -0.00103 -0.00034
Br27 0.00027 0.00046 0.00009
Br28 -0.00149 0.00002 0.00014
Rb1 -0.00015 0.00023 -0.00001
Rb2 0.00065 0.00025 0.00025
Rb3 0.00005 -0.00033 -0.00021
Sb1 -0.00043 0.00023 0.00013
Sb2 -0.00091 -0.00010 0.00009
Sb3 -0.00070 0.00059 -0.00024
Sb4 0.00037 0.00073 -0.00018
Sb5 -0.00028 0.00080 0.00150

Br1 moved by 0.01500 0.00002 -0.00004
Br1 -0.04019 0.00522 -0.00308
Br2 -0.00031 -0.00053 -0.00024
Br3 0.00174 -0.00013 0.00093
Br4 -0.00061 0.00010 -0.00024
Br5 0.00068 0.00068 -0.00016
Br6 0.00079 0.00136 0.00016
Br7 0.00066 0.00010 -0.00091
Br8 0.00170 -0.00187 0.00655
Br9 -0.00093 -0.00023 -0.00016
Br10 0.00164 -0.00161 -0.00089
Br11 0.00045 0.00058 -0.00053
Br12 0.00001 -0.00055 0.00034
Br13 0.00079 -0.00026 -0.00005
Br14 -0.00112 0.00001 -0.00101
Br15 -0.00028 -0.00103 -0.00106
Br16 0.00133 -0.00531 0.00085
Br17 0.00008 -0.00027 -0.00026
Br18 -0.00001 -0.00108 -0.00006
Br19 -0.00116 0.00024 -0.00076
Br20 0.00092 -0.00038 0.00086
Br21 -0.00057 -0.00027 -0.00089
Br22 0.00149 0.00005 0.00074
Br23 0.00026 0.00047 -0.00035
Br24 0.00076 -0.00009 0.00004
Br25 0.00363 0.00370 -0.01002
Br26 -0.00426 -0.00620 0.00706
Br27 0.00289 0.00955 -0.00174
Br28 0.01897 0.00202 -0.00630
Rb1 0.00036 0.00000 0.00000
Rb2 0.00115 0.00034 0.00059
Rb3 -0.00097 -0.00029 -0.00035
Sb1 0.01365 -0.00830 0.00687
Sb2 -0.00157 0.00200 0.00255
Sb3 -0.00201 0.00055 -0.00056
Sb4 0.00038 -0.00018 0.00042
Sb5 -0.00036 0.00163 0.00165

Br1 moved by -0.01500 -0.00002 0.00004
Br1 0.03938 -0.00670 0.00423
Br2 -0.00011 0.00092 0.00164
Br3 -0.00011 -0.00116 0.00138
Br4 -0.00033 -0.00034 -0.00011
Br5 0.00020 0.00036 0.00018
Br6 -0.00019 -0.00002 0.00044
Br7 0.00102 0.00095 -0.00082
Br8 -0.00211 0.00195 -0.00543
Br9 0.00060 -0.00052 0.00006
Br10 -0.00034 0.00054 -0.00067
Br11 -0.00019 0.00082 -0.00086
Br12 -0.00037 -0.00083 0.00023
Br13 -0.00049 -0.00101 0.00106
Br14 -0.00143 -0.00004 -0.00094
Br15 -0.00032 0.00010 0.00014
Br16 -0.00188 0.00572 -0.00128
Br17 0.00029 -0.00033 0.00014
Br18 0.00020 -0.00100 0.00050
Br19 -0.00070 -0.00009 -0.00073
Br20 0.00060 0.00025 0.00084
Br21 -0.00033 -0.00032 -0.00062
Br22 -0.00014 0.00117 0.00000
Br23 0.00006 0.00039 -0.00005
Br24 0.00058 -0.00020 -0.00027
Br25 -0.00211 -0.00293 0.00860
Br26 0.00540 0.00399 -0.00768
Br27 -0.00235 -0.00874 0.00191
Br28 -0.02117 -0.00196 0.00648
Rb1 -0.00067 0.00044 -0.00002
Rb2 0.00016 0.00016 -0.00008
Rb3 0.00107 -0.00038 -0.00007
Sb1 -0.01465 0.00874 -0.00663
Sb2 -0.00024 -0.00213 -0.00228
Sb3 0.00058 0.00059 0.00008
Sb4 0.00035 0.00161 -0.00077
Sb5 -0.00024 0.00003 0.00140

Br1 moved by 0.00433 0.01436 -0.00002
Br1 -0.00537 -0.07665 0.04549
Br2 -0.00032 -0.00061 -0.00039
Br3 0.00100 0.00147 0.00053
Br4 -0.00062 0.00017 -0.00018
Br5 0.00046 0.00063 -0.00020
Br6 0.00147 0.00451 0.00033
Br7 0.00054 0.00000 -0.00088
Br8 0.00185 -0.00062 0.00308
Br9 -0.00028 0.00291 -0.00360
Br10 -0.00085 0.00468 -0.00593
Br11 0.00017 0.00112 -0.00060
Br12 -0.00008 -0.00051 0.00027
Br13 0.00040 -0.00044 0.00014
Br14 -0.00122 0.00022 -0.00110
Br15 -0.00062 0.00016 0.00025
Br16 -0.00174 0.00442 -0.00341
Br17 0.00003 -0.00022 0.00018
Br18 -0.00010 -0.00097 -0.00011
Br19 -0.00110 0.00014 -0.00093
Br20 0.00079 -0.00041 0.00085
Br21 -0.00039 -0.00008 -0.00081
Br22 0.00071 0.00118 0.00055
Br23 0.00024 0.00048 -0.00026
Br24 0.00060 0.00016 -0.00015
Br25 0.00022 0.00172 -0.00323
Br26 -0.01403 0.00278 0.00201
Br27 0.00442 0.01026 -0.00393
Br28 0.01257 -0.00222 -0.00232
Rb1 -0.00008 -0.00050 0.00003
Rb2 0.00084 0.00044 0.00027
Rb3 -0.00021 0.00009 0.00016
Sb1 0.00154 0.04637 -0.03192
Sb2 -0.00071 0.00204 0.00263
Sb3 -0.00100 -0.00193 0.00053
Sb4 0.00023 -0.00039 0.00034
Sb5 0.00064 -0.00042 0.00231

Br1 moved by -0.00433 -0.01436 0.00002
Br1 0.00571 0.07706 -0.04660
Br2 -0.00009 0.00104 0.00184
Br3 0.00062 -0.00283 0.00181
Br4 -0.00031 -0.00042 -0.00017
Br5 0.00041 0.00039 0.00023
Br6 -0.00082 -0.00302 0.00027
Br7 0.00116 0.00108 -0.00085
Br8 -0.00225 0.00070 -0.00201
Br9 -0.00005 -0.00368 0.00353
Br10 0.00208 -0.00566 0.00426
Br11 0.00008 0.00028 -0.00079
Br12 -0.00029 -0.00088 0.00031
Br13 -0.00011 -0.00085 0.00089
Br14 -0.00133 -0.00026 -0.00085
Br15 0.00002 -0.00109 -0.00114
Br16 0.00130 -0.00413 0.00302
Br17 0.00035 -0.00038 -0.00027
Br18 0.00030 -0.00111 0.00056
Br19 -0.00077 0.00002 -0.00057
Br20 0.00073 0.00027 0.00086
Br21 -0.00051 -0.00052 -0.00070
Br22 0.00062 0.00003 0.00017
Br23 0.00008 0.00037 -0.00014
Br24 0.00074 -0.00047 -0.00008
Br25 0.00127 -0.00092 0.00178
Br26 0.01461 -0.00459 -0.00272
Br27 -0.00418 -0.00982 0.00417
Br28 -0.01549 0.00216 0.00260
Rb1 -0.00022 0.00097 -0.00005
Rb2 0.00046 0.00006 0.00022
Rb3 0.00032 -0.00075 -0.00059
Sb1 -0.00221 -0.04787 0.03450
Sb2 -0.00114 -0.00227 -0.00245
Sb3 -0.00040 0.00314 -0.00100
Sb4 0.00050 0.00186 -0.00071
Sb5 -0.00119 0.00208 0.00068

Br1 moved by 0.00505 0.00531 0.01309
Br1 -0.01448 0.01540 -0.04199
Br2 -0.00032 0.00032 0.00094
Br3 0.00109 -0.00045 0.00106
Br4 -0.00058 -0.00008 0.00008
Br5 0.00056 0.00059 0.00018
Br6 0.00066 0.00161 -0.00044
Br7 0.00063 0.00036 -0.00069
Br8 0.00361 -0.00469 0.00837
Br9 -0.00045 -0.00241 0.00093
Br10 0.00245 -0.00315 -0.00033
Br11 0.00019 0.00089 -0.00065
Br12 0.00009 -0.00072 0.00055
Br13 0.00022 -0.00106 0.00146
Br14 -0.00116 -0.00008 -0.00118
Br15 -0.00140 -0.00064 0.00329
Br16 -0.00227 0.00169 -0.00114
Br17 0.00007 -0.00045 -0.00047
Br18 0.00024 -0.00117 0.00036
Br19 -0.00129 0.00015 -0.00103
Br20 0.00118 -0.00032 0.00123
Br21 -0.00049 -0.00034 -0.00058
Br22 0.00077 0.00036 0.00018
Br23 0.00007 0.00042 -0.00004
Br24 0.00070 -0.00021 -0.00032
Br25 -0.00164 -0.00246 0.00216
Br26 0.00550 -0.00128 0.00503
Br27 0.00392 0.00700 -0.00206
Br28 0.00032 0.00010 -0.00328
Rb1 0.00002 -0.00001 0.00001
Rb2 0.00082 0.00017 -0.00008
Rb3 -0.00032 0.00023 0.00042
Sb1 0.00486 -0.01593 0.02544
Sb2 -0.00071 0.00038 -0.00053
Sb3 -0.00129 0.00109 0.00098
Sb4 0.00035 0.00108 -0.00153
Sb5 -0.00192 0.00362 0.00367

Br1 moved by -0.00505 -0.00531 -0.01309
Br1 0.01477 -0.01648 0.04328
Br2 -0.00010 0.00010 0.00050
Br3 0.00054 -0.00088 0.00127
Br4 -0.00036 -0.00017 -0.00042
Br5 0.00030 0.00045 -0.00015
Br6 -0.00007 -0.00031 0.00101
Br7 0.00106 0.00071 -0.00103
Br8 -0.00386 0.00464 -0.00704
Br9 0.00011 0.00165 -0.00101
Br10 -0.00118 0.00210 -0.00124
Br11 0.00007 0.00052 -0.00073
Br12 -0.00046 -0.00067 0.00002
Br13 0.00008 -0.00022 -0.00043
Br14 -0.00139 0.00005 -0.00078
Br15 0.00085 -0.00031 -0.00436
Br16 0.00170 -0.00122 0.00072
Br17 0.00030 -0.00015 0.00035
Br18 -0.00005 -0.00090 0.00009
Br19 -0.00059 0.00000 -0.00047
Br20 0.00036 0.00018 0.00049
Br21 -0.00042 -0.00026 -0.00094
Br22 0.00058 0.00084 0.00054
Br23 0.00026 0.00043 -0.00036
Br24 0.00064 -0.00009 0.00008
Br25 0.00311 0.00321 -0.00365
Br26 -0.00478 -0.00076 -0.00579
Br27 -0.00343 -0.00615 0.00226
Br28 -0.00329 -0.00007 0.00356
Rb1 -0.00032 0.00047 -0.00003
Rb2 0.00049 0.00034 0.00058
Rb3 0.00042 -0.00090 -0.00084
Sb1 -0.00585 0.01597 -0.02523
Sb2 -0.00110 -0.00059 0.00070
Sb3 -0.00014 0.00010 -0.00144
Sb4 0.00038 0.00038 0.00116
Sb5 0.00137 -0.00201 -0.00069

Br2 moved by 0.01500 0.00002 -0.00004
Br1 0.00005 -0.00091 0.00053
Br2 -0.02754 0.01364 0.02239
Br3 0.00081 -0.00061 0.00094
Br4 -0.00015 -0.00072 0.00003
Br5 0.00050 0.00021 0.00007
Br6 -0.00001 0.00073 0.00054
Br7 0.00331 -0.00108 -0.00994
Br8 -0.00082 -0.00035 0.00018
Br9 -0.00018 -0.00062 0.00004
Br10 0.00057 -0.00043 -0.00066
Br11 0.00203 -0.00197 0.00188
Br12 -0.00010 -0.00059 0.00032
Br13 0.00436 -0.00442 0.00017
Br14 -0.00135 -0.00008 -0.00110
Br15 0.00140 0.00127 0.00063
Br16 -0.00012 -0.00025 -0.00046
Br17 0.00098 0.00125 -0.00031
Br18 0.00126 -0.00613 -0.00361
Br19 0.00057 0.00025 -0.00239
Br20 0.00110 -0.00006 0.00081
Br21 -0.00045 -0.00033 -0.00080
Br22 0.00122 0.00067 0.00103
Br23 0.00038 0.00016 -0.00017
Br24 0.00087 -0.00045 -0.00033
Br25 0.00058 0.00038 -0.00062
Br26 0.00030 -0.00092 -0.00014
Br27 0.00031 0.00036 0.00010
Br28 -0.00182 0.00025 0.00058
Rb1 -0.00020 0.00031 0.00001
Rb2 0.00292 0.00360 -0.00080
Rb3 0.00003 -0.00022 -0.00016
Sb1 -0.00002 0.00083 0.00016
Sb2 0.01002 -0.00567 -0.01046
Sb3 -0.00016 0.00089 0.00051
Sb4 0.00008 0.00112 -0.00047
Sb5 -0.00073 -0.00013 0.00150

Br2 moved by -0.01500 -0.00002 0.00004
Br1 0.00025 -0.00073 0.00063
Br2 0.02680 -0.01293 -0.02061
Br3 0.00082 -0.00072 0.00139
Br4 -0.00079 0.00047 -0.00038
Br5 0.00037 0.00083 -0.00005
Br6 0.00062 0.00060 0.00006
Br7 -0.00164 0.00216 0.00838
Br8 0.00035 0.00041 0.00089
Br9 -0.00016 -0.00017 -0.00010
Br10 0.00070 -0.00066 -0.00081
Br11 -0.00181 0.00343 -0.00333
Br12 -0.00026 -0.00079 0.00025
Br13 -0.00395 0.00301 0.00085
Br14 -0.00120 0.00005 -0.00085
Br15 -0.00191 -0.00214 -0.00152
Br16 -0.00046 0.00070 0.00004
Br17 -0.00060 -0.00183 0.00021
Br18 -0.00104 0.00412 0.00411
Br19 -0.00237 -0.00010 0.00083
Br20 0.00042 -0.00007 0.00089
Br21 -0.00045 -0.00026 -0.00072
Br22 0.00010 0.00054 -0.00032
Br23 -0.00005 0.00069 -0.00022
Br24 0.00047 0.00015 0.00010
Br25 0.00095 0.00037 -0.00092
Br26 0.00034 -0.00115 -0.00055
Br27 0.00023 0.00056 0.00008
Br28 -0.00113 -0.00022 -0.00034
Rb1 -0.00011 0.00014 -0.00003
Rb2 -0.00164 -0.00321 0.00131
Rb3 0.00007 -0.00045 -0.00026
Sb1 -0.00079 -0.00036 0.00013
Sb2 -0.01172 0.00524 0.01027
Sb3 -0.00124 0.00028 -0.00101
Sb4 0.00065 0.00033 0.00010
Sb5 0.00017 0.00172 0.00150

Br2 moved by 0.00433 0.01436 -0.00002
Br1 -0.00057 -0.00146 0.00120
Br2 0.00486 -0.05166 -0.04352
Br3 0.00083 -0.00063 0.00099
Br4 -0.00169 0.00155 -0.00122
Br5 0.00032 0.00119 -0.00014
Br6 0.00045 0.00045 0.00056
Br7 -0.00085 -0.00541 -0.00569
Br8 0.00042 0.00173 0.00322
Br9 -0.00001 -0.00039 0.00019
Br10 0.00052 -0.00024 -0.00037
Br11 -0.00174 0.00034 -0.00191
Br12 -0.00011 -0.00030 0.00034
Br13 -0.00238 0.00130 0.00043
Br14 -0.00143 -0.00047 -0.00098
Br15 0.00101 0.00022 0.00022
Br16 -0.00019 0.00035 0.00013
Br17 0.00173 0.00308 -0.00087
Br18 -0.00600 0.00598 0.00158
Br19 -0.00033 -0.00001 -0.00082
Br20 0.00043 0.00021 0.00003
Br21 -0.00059 -0.00017 -0.00113
Br22 0.00096 0.00046 0.00082
Br23 0.00024 0.00098 -0.00019
Br24 0.00088 -0.00058 -0.00014
Br25 0.00056 0.00054 -0.00026
Br26 0.00135 -0.00054 0.00008
Br27 0.00046 0.00041 0.00063
Br28 -0.00376 0.00152 0.00270
Rb1 -0.00010 0.00034 0.00010
Rb2 0.00349 0.00430 -0.00070
Rb3 0.00010 -0.00035 -0.00050
Sb1 -0.00130 0.00044 -0.00192
Sb2 0.00188 0.03645 0.04614
Sb3 -0.00095 0.00185 -0.00102
Sb4 0.00104 -0.00156 0.00054
Sb5 0.00049 0.00008 0.00151

Br2 moved by -0.00433 -0.01436 0.00002
Br1 0.00087 -0.00018 -0.00004
Br2 -0.00471 0.05192 0.04345
Br3 0.00080 -0.00070 0.00134
Br4 0.00077 -0.00183 0.00091
Br5 0.00055 -0.00016 0.00017
Br6 0.00015 0.00088 0.00005
Br7 0.00253 0.00646 0.00392
Br8 -0.00086 -0.00171 -0.00221
Br9 -0.00033 -0.00040 -0.00025
Br10 0.00075 -0.00085 -0.00111
Br11 0.00201 0.00102 0.00054
Br12 -0.00026 -0.00109 0.00024
Br13 0.00271 -0.00259 0.00061
Br14 -0.00111 0.00044 -0.00097
Br15 -0.00157 -0.00114 -0.00113
Br16 -0.00039 0.00009 -0.00055
Br17 -0.00128 -0.00354 0.00074
Br18 0.00613 -0.00799 -0.00105
Br19 -0.00153 0.00016 -0.00066
Br20 0.00107 -0.00034 0.00167
Br21 -0.00032 -0.00043 -0.00038
Br22 0.00039 0.00074 -0.00009
Br23 0.00008 -0.00014 -0.00021
Br24 0.00047 0.00028 -0.00009
Br25 0.00098 0.00021 -0.00129
Br26 -0.00069 -0.00152 -0.00077
Br27 0.00008 0.00051 -0.00045
Br28 0.00079 -0.00148 -0.00243
Rb1 -0.00020 0.00011 -0.00012
Rb2 -0.00242 -0.00414 0.00126
Rb3 0.00000 -0.00032 0.00008
Sb1 0.00046 0.00003 0.00221
Sb2 -0.00410 -0.03623 -0.04453
Sb3 -0.00045 -0.00066 0.00055
Sb4 -0.00031 0.00304 -0.00091
Sb5 -0.00105 0.00154 0.00148

Br2 moved by 0.00505 0.00531 0.01309
Br1 -0.00096 -0.00185 0.00165
Br2 0.01462 -0.06306 -0.10640
Br3 0.00075 -0.00075 0.00108
Br4 -0.00056 -0.00055 -0.00019
Br5 0.00043 0.00073 -0.00005
Br6 -0.00011 0.00045 0.00089
Br7 -0.00673 -0.00518 0.00310
Br8 0.00114 0.00283 0.00429
Br9 -0.00002 -0.00041 0.00041
Br10 0.00079 -0.00018 -0.00052
Br11 -0.00003 -0.00347 0.00156
Br12 -0.00007 -0.00016 0.00018
Br13 -0.00059 0.00046 -0.00071
Br14 -0.00162 -0.00043 -0.00113
Br15 0.00163 0.00099 0.00012
Br16 -0.00039 0.00094 0.00055
Br17 -0.00014 0.00092 -0.00127
Br18 -0.00732 0.00463 -0.00473
Br19 -0.00130 -0.00017 0.00024
Br20 0.00004 0.00009 0.00055
Br21 -0.00064 -0.00013 -0.00144
Br22 0.00208 0.00035 0.00247
Br23 0.00005 0.00119 -0.00021
Br24 0.00138 -0.00130 -0.00036
Br25 0.00061 0.00059 -0.00003
Br26 0.00204 -0.00012 0.00031
Br27 0.00059 0.00051 0.00089
Br28 -0.00532 0.00252 0.00448
Rb1 -0.00022 0.00053 -0.00011
Rb2 0.00048 0.00025 0.00063
Rb3 0.00015 -0.00025 -0.00076
Sb1 -0.00203 0.00014 -0.00348
Sb2 -0.00061 0.05852 0.09461
Sb3 0.00032 0.00360 -0.00180
Sb4 0.00036 -0.00176 0.00227
Sb5 0.00121 -0.00047 0.00292

Br2 moved by -0.00505 -0.00531 -0.01309
Br1 0.00125 0.00020 -0.00048
Br2 -0.01356 0.05996 0.10299
Br3 0.00088 -0.00058 0.00125
Br4 -0.00040 0.00031 -0.00015
Br5 0.00044 0.00031 0.00007
Br6 0.00073 0.00087 -0.00029
Br7 0.00834 0.00619 -0.00483
Br8 -0.00159 -0.00287 -0.00332
Br9 -0.00032 -0.00037 -0.00046
Br10 0.00049 -0.00091 -0.00096
Br11 0.00033 0.00490 -0.00294
Br12 -0.00029 -0.00122 0.00039
Br13 0.00083 -0.00168 0.00174
Br14 -0.00091 0.00042 -0.00081
Br15 -0.00216 -0.00189 -0.00101
Br16 -0.00019 -0.00051 -0.00097
Br17 0.00051 -0.00152 0.00116
Br18 0.00745 -0.00670 0.00508
Br19 -0.00057 0.00032 -0.00171
Br20 0.00148 -0.00021 0.00111
Br21 -0.00027 -0.00046 -0.00007
Br22 -0.00078 0.00084 -0.00179
Br23 0.00027 -0.00033 -0.00019
Br24 -0.00007 0.00104 0.00015
Br25 0.00093 0.00016 -0.00151
Br26 -0.00137 -0.00194 -0.00099
Br27 -0.00005 0.00042 -0.00070
Br28 0.00231 -0.00245 -0.00417
Rb1 -0.00008 -0.00008 0.00009
Rb2 0.00079 0.00019 -0.00013
Rb3 -0.00005 -0.00043 0.00033
Sb1 0.00119 0.00032 0.00372
Sb2 -0.00246 -0.05515 -0.08934
Sb3 -0.00176 -0.00240 0.00129
Sb4 0.00040 0.00316 -0.00262
Sb5 -0.00175 0.00210 0.00008

Br3 moved by 0.01500 0.00002 -0.00004
Br1 0.00108 -0.00089 0.00057
Br2 -0.00021 0.00023 0.00063
Br3 -0.03302 -0.00045 -0.00478
Br4 0.00152 -0.00127 -0.00138
Br5 0.00042 0.00081 -0.00024
Br6 0.00503 -0.00746 0.00250
Br7 0.00113 0.00000 -0.00002
Br8 -0.00042 -0.00012 0.00015
Br9 -0.00010 -0.00036 -0.00005
Br10 0.00068 -0.00056 -0.00080
Br11 -0.00048 0.00062 -0.00064
Br12 -0.00049 -0.00090 0.00003
Br13 0.00062 -0.00070 0.00096
Br14 0.00262 -0.00214 0.00854
Br15 -0.00023 -0.00049 -0.00041
Br16 0.00350 -0.00215 -0.00264
Br17 0.00072 -0.00006 -0.00009
Br18 0.00022 -0.00111 0.00031
Br19 0.00015 -0.00042 0.00051
Br20 -0.00096 0.00009 -0.00115
Br21 0.00394 0.00224 0.00229
Br22 0.00258 0.00805 -0.00063
Br23 -0.00019 0.00082 0.00015
Br24 0.00268 0.00200 -0.00755
Br25 0.00054 0.00064 -0.00044
Br26 0.00029 -0.00079 -0.00035
Br27 0.00386 0.00266 0.00212
Br28 -0.00126 0.00015 0.00025
Rb1 -0.00215 0.00011 0.00007
Rb2 0.00058 0.00022 0.00026
Rb3 0.00046 -0.00040 -0.00021
Sb1 -0.00131 0.00014 0.00051
Sb2 -0.00101 -0.00005 -0.00018
Sb3 0.00988 0.00081 -0.00006
Sb4 -0.00010 0.00012 -0.00007
Sb5 -0.00056 0.00061 0.00184

Br3 moved by -0.01500 -0.00002 0.00004
Br1 -0.00077 -0.00073 0.00059
Br2 -0.00020 0.00019 0.00080
Br3 0.03462 -0.00103 0.00725
Br4 -0.00242 0.00101 0.00099
Br5 0.00045 0.00021 0.00027
Br6 -0.00438 0.00866 -0.00191
Br7 0.00065 0.00114 -0.00175
Br8 0.00000 0.00017 0.00093
Br9 -0.00024 -0.00044 0.00001
Br10 0.00060 -0.00052 -0.00068
Br11 0.00073 0.00082 -0.00078
Br12 0.00012 -0.00049 0.00054
Br13 -0.00033 -0.00058 0.00005
Br14 -0.00515 0.00211 -0.01036
Br15 -0.00037 -0.00042 -0.00053
Br16 -0.00416 0.00267 0.00227
Br17 -0.00035 -0.00053 -0.00003
Br18 -0.00002 -0.00094 0.00012
Br19 -0.00201 0.00058 -0.00200
Br20 0.00248 -0.00023 0.00286
Br21 -0.00492 -0.00288 -0.00390
Br22 -0.00124 -0.00692 0.00134
Br23 0.00052 0.00002 -0.00055
Br24 -0.00135 -0.00231 0.00740
Br25 0.00100 0.00012 -0.00110
Br26 0.00036 -0.00127 -0.00034
Br27 -0.00325 -0.00167 -0.00191
Br28 -0.00171 -0.00009 0.00003
Rb1 0.00185 0.00035 -0.00010
Rb2 0.00073 0.00029 0.00025
Rb3 -0.00035 -0.00027 -0.00022
Sb1 0.00045 0.00037 -0.00025
Sb2 -0.00088 -0.00020 0.00038
Sb3 -0.01127 0.00047 -0.00054
Sb4 0.00083 0.00136 -0.00033
Sb5 0.00002 0.00098 0.00117

Br3 moved by 0.00433 0.01436 -0.00002
Br1 0.00092 0.00118 -0.00019
Br2 -0.00015 0.00023 0.00058
Br3 -0.00856 -0.07044 0.03528
Br4 -0.00001 -0.00136 -0.00033
Br5 0.00012 -0.00062 0.00087
Br6 -0.00487 0.00708 -0.00299
Br7 0.00152 0.00477 -0.00438
Br8 -0.00023 0.00019 0.00087
Br9 -0.00033 -0.00126 0.00108
Br10 0.00082 -0.00042 -0.00150
Br11 -0.00061 0.00380 -0.00405
Br12 -0.00018 -0.00096 0.00029
Br13 0.00035 -0.00099 0.00069
Br14 0.00017 -0.00080 0.00045
Br15 -0.00014 -0.00024 -0.00059
Br16 -0.00096 0.00104 0.00201
Br17 0.00013 -0.00042 -0.00059
Br18 -0.00013 -0.00050 -0.00008
Br19 -0.00213 0.00065 -0.00210
Br20 0.00225 -0.00003 0.00272
Br21 0.00186 -0.00007 0.00124
Br22 0.00590 0.01240 -0.00310
Br23 0.00001 0.00025 -0.00015
Br24 0.00085 0.00008 -0.00342
Br25 0.00072 0.00049 -0.00023
Br26 -0.00103 -0.00080 -0.00010
Br27 0.00299 0.00253 0.00326
Br28 -0.00043 0.00076 0.00046
Rb1 -0.00071 0.00153 -0.00041
Rb2 0.00062 0.00021 0.00059
Rb3 0.00009 0.00043 -0.00013
Sb1 -0.00042 -0.00138 -0.00357
Sb2 -0.00145 -0.00071 0.00027
Sb3 0.00271 0.03957 -0.02529
Sb4 0.00058 0.00313 0.00026
Sb5 -0.00026 0.00071 0.00229

Br3 moved by -0.00433 -0.01436 0.00002
Br1 -0.00060 -0.00279 0.00135
Br2 -0.00026 0.00019 0.00086
Br3 0.01002 0.07130 -0.03514
Br4 -0.00094 0.00113 0.00002
Br5 0.00075 0.00168 -0.00086
Br6 0.00565 -0.00591 0.00361
Br7 0.00019 -0.00358 0.00253
Br8 -0.00019 -0.00014 0.00020
Br9 -0.00001 0.00046 -0.00111
Br10 0.00046 -0.00067 0.00003
Br11 0.00087 -0.00238 0.00264
Br12 -0.00018 -0.00043 0.00028
Br13 -0.00005 -0.00029 0.00038
Br14 -0.00272 0.00083 -0.00245
Br15 -0.00045 -0.00067 -0.00035
Br16 0.00042 -0.00060 -0.00242
Br17 0.00025 -0.00018 0.00049
Br18 0.00033 -0.00156 0.00052
Br19 0.00027 -0.00051 0.00062
Br20 -0.00075 -0.00009 -0.00104
Br21 -0.00273 -0.00043 -0.00274
Br22 -0.00486 -0.01171 0.00387
Br23 0.00031 0.00061 -0.00024
Br24 0.00047 -0.00034 0.00321
Br25 0.00081 0.00028 -0.00129
Br26 0.00168 -0.00125 -0.00059
Br27 -0.00237 -0.00156 -0.00301
Br28 -0.00254 -0.00072 -0.00018
Rb1 0.00040 -0.00108 0.00040
Rb2 0.00069 0.00030 -0.00011
Rb3 0.00001 -0.00103 -0.00022
Sb1 -0.00045 0.00185 0.00380
Sb2 -0.00039 0.00052 -0.00008
Sb3 -0.00389 -0.04037 0.02700
Sb4 0.00010 -0.00175 -0.00068
Sb5 -0.00030 0.00090 0.00072

Br3 moved by 0.00505 0.00531 0.01309
Br1 0.00045 -0.00064 0.00048
Br2 -0.00038 0.00012 0.00068
Br3 -0.01585 0.00709 -0.04758
Br4 -0.00032 0.00050 0.00020
Br5 0.00054 0.00117 -0.00036
Br6 -0.00160 0.00111 -0.00093
Br7 0.00115 -0.00160 0.00111
Br8 -0.00027 0.00009 0.00032
Br9 -0.00008 0.00007 -0.00039
Br10 0.00023 -0.00042 -0.00037
Br11 0.00007 -0.00135 0.00026
Br12 -0.00008 -0.00040 0.00049
Br13 0.00036 -0.00082 0.00214
Br14 0.00688 -0.00488 0.01208
Br15 -0.00032 -0.00084 -0.00024
Br16 -0.00083 0.00088 -0.00064
Br17 0.00054 0.00000 0.00105
Br18 0.00039 -0.00138 0.00039
Br19 -0.00118 -0.00009 -0.00093
Br20 0.00124 -0.00024 0.00155
Br21 0.00418 0.00311 0.00265
Br22 0.00436 0.00737 -0.00170
Br23 -0.00039 0.00105 0.00049
Br24 -0.00262 -0.00322 0.00484
Br25 0.00068 0.00051 -0.00081
Br26 0.00017 -0.00084 -0.00038
Br27 0.00292 0.00258 0.00086
Br28 -0.00130 0.00005 0.00028
Rb1 -0.00080 0.00033 0.00090
Rb2 0.00063 0.00033 -0.00019
Rb3 0.00019 0.00061 0.00230
Sb1 -0.00054 0.00000 0.00096
Sb2 -0.00093 0.00049 -0.00016
Sb3 0.00307 -0.00919 0.02233
Sb4 -0.00008 -0.00211 -0.00160
Sb5 -0.00048 0.00057 -0.00006

Br3 moved by -0.00505 -0.00531 -0.01309
Br1 -0.00015 -0.00101 0.00069
Br2 -0.00003 0.00030 0.00076
Br3 0.01753 -0.00805 0.04943
Br4 -0.00064 -0.00075 -0.00054
Br5 0.00033 -0.00017 0.00041
Br6 0.00215 0.00030 0.00150
Br7 0.00060 0.00277 -0.00288
Br8 -0.00015 -0.00004 0.00075
Br9 -0.00026 -0.00085 0.00033
Br10 0.00104 -0.00067 -0.00109
Br11 0.00018 0.00278 -0.00168
Br12 -0.00029 -0.00099 0.00009
Br13 -0.00008 -0.00045 -0.00116
Br14 -0.00914 0.00475 -0.01364
Br15 -0.00028 -0.00007 -0.00070
Br16 0.00027 -0.00046 0.00020
Br17 -0.00017 -0.00059 -0.00116
Br18 -0.00020 -0.00067 0.00005
Br19 -0.00070 0.00026 -0.00058
Br20 0.00030 0.00011 0.00018
Br21 -0.00524 -0.00378 -0.00426
Br22 -0.00305 -0.00618 0.00244
Br23 0.00073 -0.00022 -0.00090
Br24 0.00389 0.00289 -0.00503
Br25 0.00085 0.00025 -0.00074
Br26 0.00050 -0.00122 -0.00030
Br27 -0.00235 -0.00163 -0.00072
Br28 -0.00168 0.00001 0.00001
Rb1 0.00049 0.00012 -0.00093
Rb2 0.00068 0.00018 0.00070
Rb3 -0.00010 -0.00114 -0.00254
Sb1 -0.00029 0.00049 -0.00065
Sb2 -0.00094 -0.00074 0.00035
Sb3 -0.00453 0.00985 -0.02265
Sb4 0.00081 0.00362 0.00123
Sb5 -0.00006 0.00102 0.00306

Br4 moved by 0.01500 0.00002 -0.00004
Br1 0.00001 -0.00095 0.00056
Br2 0.00012 -0.00116 0.00106
Br3 0.00276 -0.00078 0.00067
Br4 -0.07107 0.03517 0.02957
Br5 0.00230 -0.00407 -0.00102
Br6 0.00016 0.00092 -0.00044
Br7 0.00226 -0.00052 -0.00119
Br8 -0.00010 0.00000 0.00063
Br9 -0.00053 -0.00031 -0.00043
Br10 0.00048 -0.00049 -0.00069
Br11 0.00024 0.00068 -0.00073
Br12 -0.00101 0.00154 0.00282
Br13 0.00304 -0.00291 -0.00386
Br14 -0.00120 -0.00005 -0.00079
Br15 -0.00026 -0.00061 -0.00043
Br16 -0.00063 0.00009 -0.00031
Br17 0.00022 -0.00028 0.00005
Br18 0.00059 -0.00150 0.00038
Br19 -0.00151 0.00095 -0.00148
Br20 0.00170 0.00009 0.00115
Br21 0.01217 -0.00316 -0.00391
Br22 0.00084 0.00079 0.00055
Br23 0.00317 -0.00214 -0.00311
Br24 0.00072 -0.00009 -0.00014
Br25 0.00085 -0.00017 -0.00112
Br26 0.00057 -0.00143 -0.00013
Br27 -0.00150 -0.00047 -0.00082
Br28 -0.00173 0.00000 0.00000
Rb1 0.00197 -0.00082 0.00214
Rb2 0.00075 0.00028 0.00152
Rb3 0.00008 -0.00020 -0.00007
Sb1 0.00128 0.00116 0.00105
Sb2 -0.00188 0.00237 0.00040
Sb3 -0.00097 0.00070 -0.00057
Sb4 0.04626 -0.02328 -0.02274
Sb5 -0.00015 0.00065 0.00143

Br4 moved by -0.01500 -0.00002 0.00004
Br1 0.00029 -0.00071 0.00061
Br2 -0.00052 0.00158 0.00038
Br3 -0.00118 -0.00056 0.00173
Br4 0.06795 -0.03362 -0.02818
Br5 -0.00144 0.00501 0.00107
Br6 0.00045 0.00042 0.00104
Br7 -0.00061 0.00165 -0.00054
Br8 -0.00032 0.00005 0.00043
Br9 0.00019 -0.00048 0.00037
Br10 0.00080 -0.00060 -0.00078
Br11 0.00002 0.00072 -0.00066
Br12 0.00062 -0.00289 -0.00221
Br13 -0.00272 0.00167 0.00475
Br14 -0.00135 0.00002 -0.00115
Br15 -0.00033 -0.00031 -0.00051
Br16 0.00004 0.00035 -0.00010
Br17 0.00016 -0.00032 -0.00015
Br18 -0.00040 -0.00057 0.00006
Br19 -0.00036 -0.00080 -0.00001
Br20 -0.00018 -0.00022 0.00056
Br21 -0.01251 0.00252 0.00240
Br22 0.00050 0.00042 0.00017
Br23 -0.00287 0.00299 0.00272
Br24 0.00062 -0.00021 -0.00009
Br25 0.00069 0.00092 -0.00043
Br26 0.00009 -0.00063 -0.00055
Br27 0.00205 0.00136 0.00096
Br28 -0.00125 0.00005 0.00027
Rb1 -0.00224 0.00124 -0.00208
Rb2 0.00043 0.00022 -0.00112
Rb3 0.00002 -0.00047 -0.00035
Sb1 -0.00213 -0.00068 -0.00078
Sb2 0.00004 -0.00260 -0.00020
Sb3 -0.00044 0.00049 0.00008
Sb4 -0.04368 0.02301 0.02068
Sb5 -0.00041 0.00096 0.00158

Br4 moved by 0.00433 0.01436 -0.00002
Br1 0.00032 -0.00063 0.00045
Br2 -0.00070 0.00169 -0.00021
Br3 0.00031 -0.00162 0.00248
Br4 0.01221 -0.03503 -0.01398
Br5 -0.00616 0.00909 -0.00042
Br6 0.00031 0.00126 -0.00024
Br7 0.00061 0.00097 -0.00067
Br8 -0.00010 -0.00002 0.00066
Br9 0.00010 -0.00078 0.00054
Br10 0.00061 -0.00042 -0.00076
Br11 0.00018 0.00082 -0.00079
Br12 -0.00204 0.00415 0.00732
Br13 0.00283 -0.00091 -0.00501
Br14 -0.00119 -0.00009 -0.00080
Br15 -0.00029 0.00007 -0.00068
Br16 -0.00046 0.00025 -0.00008
Br17 0.00029 -0.00027 0.00005
Br18 -0.00028 -0.00063 0.00008
Br19 -0.00106 -0.00005 -0.00067
Br20 0.00088 -0.00010 0.00092
Br21 0.00422 -0.00246 -0.00105
Br22 0.00065 0.00035 0.00051
Br23 -0.00140 0.00071 0.00075
Br24 0.00027 -0.00010 0.00047
Br25 0.00079 0.00022 -0.00055
Br26 -0.00012 -0.00086 -0.00047
Br27 0.00024 0.00141 0.00157
Br28 -0.00116 0.00017 0.00017
Rb1 -0.00054 0.00081 -0.00076
Rb2 0.00154 0.00076 0.00183
Rb3 0.00030 -0.00019 -0.00057
Sb1 -0.00070 0.00049 -0.00045
Sb2 -0.00005 -0.00159 -0.00026
Sb3 -0.00072 0.00217 -0.00125
Sb4 -0.00889 0.02108 0.01030
Sb5 -0.00080 -0.00069 0.00157

Br4 moved by -0.00433 -0.01436 0.00002
Br1 -0.00002 -0.00102 0.00072
Br2 0.00027 -0.00124 0.00161
Br3 0.00133 0.00027 -0.00017
Br4 -0.01346 0.03494 0.01389
Br5 0.00718 -0.00828 0.00050
Br6 0.00029 0.00004 0.00086
Br7 0.00107 0.00013 -0.00105
Br8 -0.00033 0.00007 0.00041
Br9 -0.00043 -0.00001 -0.00060
Br10 0.00066 -0.00067 -0.00070
Br11 0.00008 0.00059 -0.00060
Br12 0.00167 -0.00563 -0.00692
Br13 -0.00255 -0.00036 0.00602
Br14 -0.00136 0.00006 -0.00115
Br15 -0.00031 -0.00098 -0.00026
Br16 -0.00013 0.00021 -0.00033
Br17 0.00008 -0.00032 -0.00015
Br18 0.00048 -0.00144 0.00037
Br19 -0.00081 0.00019 -0.00082
Br20 0.00063 -0.00004 0.00079
Br21 -0.00513 0.00186 -0.00044
Br22 0.00069 0.00085 0.00022
Br23 0.00170 0.00017 -0.00112
Br24 0.00107 -0.00020 -0.00070
Br25 0.00074 0.00055 -0.00099
Br26 0.00078 -0.00119 -0.00022
Br27 0.00031 -0.00047 -0.00136
Br28 -0.00182 -0.00013 0.00011
Rb1 0.00022 -0.00034 0.00072
Rb2 -0.00022 -0.00023 -0.00133
Rb3 -0.00020 -0.00048 0.00015
Sb1 -0.00016 -0.00003 0.00069
Sb2 -0.00177 0.00136 0.00045
Sb3 -0.00070 -0.00098 0.00077
Sb4 0.00987 -0.01953 -0.01082
Sb5 0.00026 0.00229 0.00142

Br4 moved by 0.00505 0.00531 0.01309
Br1 0.00012 -0.00077 0.00080
Br2 -0.00013 -0.00059 0.00079
Br3 0.00003 -0.00090 0.00225
Br4 0.01309 -0.02521 -0.04440
Br5 -0.00082 -0.00052 -0.00122
Br6 0.00039 0.00014 0.00117
Br7 0.00067 0.00181 -0.00099
Br8 -0.00020 0.00017 0.00075
Br9 0.00010 -0.00062 0.00062
Br10 0.00071 -0.00051 -0.00081
Br11 -0.00003 0.00066 -0.00051
Br12 -0.00280 0.00788 0.00895
Br13 -0.00484 -0.00023 0.00359
Br14 -0.00130 -0.00002 -0.00080
Br15 -0.00014 0.00022 -0.00067
Br16 -0.00052 0.00040 -0.00001
Br17 0.00016 -0.00025 -0.00011
Br18 -0.00011 -0.00082 0.00000
Br19 -0.00033 -0.00044 -0.00019
Br20 -0.00011 -0.00024 0.00050
Br21 0.00728 -0.00182 -0.00276
Br22 0.00075 0.00059 0.00057
Br23 -0.00198 0.00150 0.00049
Br24 0.00036 0.00004 0.00051
Br25 0.00061 0.00084 -0.00036
Br26 0.00037 -0.00091 -0.00036
Br27 0.00043 0.00222 0.00225
Br28 -0.00149 0.00007 0.00018
Rb1 0.00101 -0.00001 0.00112
Rb2 0.00318 0.00099 0.00409
Rb3 0.00037 -0.00047 -0.00096
Sb1 -0.00053 -0.00040 -0.00150
Sb2 -0.00121 -0.00158 0.00114
Sb3 -0.00010 0.00094 -0.00134
Sb4 -0.01236 0.01856 0.02511
Sb5 -0.00064 -0.00070 0.00212

Br4 moved by -0.00505 -0.00531 -0.01309
Br1 0.00018 -0.00088 0.00038
Br2 -0.00029 0.00101 0.00065
Br3 0.00157 -0.00045 0.00010
Br4 -0.01458 0.02549 0.04445
Br5 0.00166 0.00161 0.00126
Br6 0.00020 0.00119 -0.00056
Br7 0.00102 -0.00073 -0.00074
Br8 -0.00023 -0.00012 0.00033
Br9 -0.00044 -0.00016 -0.00067
Br10 0.00056 -0.00057 -0.00066
Br11 0.00028 0.00074 -0.00088
Br12 0.00245 -0.00958 -0.00870
Br13 0.00519 -0.00098 -0.00260
Br14 -0.00124 -0.00001 -0.00115
Br15 -0.00046 -0.00113 -0.00026
Br16 -0.00008 0.00006 -0.00040
Br17 0.00021 -0.00034 0.00001
Br18 0.00030 -0.00125 0.00045
Br19 -0.00154 0.00058 -0.00130
Br20 0.00162 0.00010 0.00120
Br21 -0.00815 0.00122 0.00124
Br22 0.00059 0.00061 0.00015
Br23 0.00228 -0.00063 -0.00087
Br24 0.00099 -0.00034 -0.00074
Br25 0.00092 -0.00007 -0.00117
Br26 0.00029 -0.00114 -0.00033
Br27 0.00010 -0.00125 -0.00201
Br28 -0.00148 -0.00002 0.00010
Rb1 -0.00122 0.00043 -0.00098
Rb2 -0.00206 -0.00049 -0.00374
Rb3 -0.00027 -0.00021 0.00054
Sb1 -0.00033 0.00085 0.00176
Sb2 -0.00061 0.00136 -0.00094
Sb3 -0.00131 0.00026 0.00086
Sb4 0.01377 -0.01744 -0.02564
Sb5 0.00010 0.00231 0.00086

Br5 moved by 0.01500 0.00002 -0.00004
Br1 0.00039 -0.00087 0.00066
Br2 -0.00014 0.00007 0.00075
Br3 0.00080 -0.00099 0.00142
Br4 0.00141 -0.00761 0.00075
Br5 -0.02579 -0.00306 0.00658
Br6 0.00402 -0.00128 -0.00245
Br7 0.00132 0.00063 -0.00102
Br8 -0.00012 0.00003 0.00076
Br9 0.00024 -0.00038 0.00000
Br10 0.00141 -0.00007 -0.00081
Br11 0.00056 0.00091 -0.00104
Br12 0.00144 -0.00281 0.00707
Br13 -0.00060 -0.00015 0.00002
Br14 -0.00153 -0.00039 -0.00112
Br15 -0.00010 -0.00005 -0.00069
Br16 -0.00056 0.00017 -0.00013
Br17 0.00064 -0.00021 0.00021
Br18 0.00022 -0.00186 -0.00032
Br19 -0.00082 0.00002 -0.00065
Br20 0.00062 0.00002 0.00062
Br21 0.00312 0.00808 -0.00235
Br22 0.00250 0.00185 0.00145
Br23 0.00259 0.00321 -0.00775
Br24 0.00046 0.00000 0.00007
Br25 0.00081 0.00036 -0.00089
Br26 -0.00108 -0.00200 0.00014
Br27 0.00005 0.00037 0.00005
Br28 -0.00083 -0.00001 0.00018
Rb1 0.00026 0.00025 -0.00013
Rb2 -0.00031 0.00018 0.00035
Rb3 0.00041 -0.00033 -0.00021
Sb1 0.00004 0.00027 -0.00010
Sb2 -0.00122 -0.00005 0.00023
Sb3 -0.00086 0.00113 -0.00045
Sb4 0.01157 0.00507 -0.00298
Sb5 -0.00091 -0.00051 0.00176

Br5 moved by -0.01500 -0.00002 0.00004
Br1 -0.00009 -0.00078 0.00051
Br2 -0.00027 0.00035 0.00070
Br3 0.00082 -0.00033 0.00090
Br4 -0.00235 0.00743 -0.00107
Br5 0.02685 0.00416 -0.00674
Br6 -0.00348 0.00264 0.00313
Br7 0.00037 0.00043 -0.00070
Br8 -0.00031 0.00002 0.00031
Br9 -0.00058 -0.00041 -0.00005
Br10 -0.00019 -0.00103 -0.00066
Br11 -0.00030 0.00048 -0.00033
Br12 -0.00182 0.00142 -0.00659
Br13 0.00089 -0.00116 0.00104
Br14 -0.00102 0.00037 -0.00082
Br15 -0.00050 -0.00087 -0.00025
Br16 -0.00004 0.00028 -0.00027
Br17 -0.00027 -0.00039 -0.00031
Br18 -0.00002 -0.00021 0.00077
Br19 -0.00105 0.00014 -0.00085
Br20 0.00091 -0.00016 0.00110
Br21 -0.00397 -0.00853 0.00086
Br22 -0.00114 -0.00063 -0.00070
Br23 -0.00223 -0.00235 0.00721
Br24 0.00089 -0.00030 -0.00031
Br25 0.00073 0.00040 -0.00065
Br26 0.00172 -0.00011 -0.00080
Br27 0.00050 0.00056 0.00013
Br28 -0.00221 0.00011 0.00007
Rb1 -0.00056 0.00019 0.00010
Rb2 0.00162 0.00032 0.00015
Rb3 -0.00031 -0.00034 -0.00022
Sb1 -0.00089 0.00021 0.00035
Sb2 -0.00060 -0.00015 -0.00006
Sb3 -0.00054 0.00003 0.00000
Sb4 -0.01094 -0.00389 0.00281
Sb5 0.00037 0.00211 0.00123

Br5 moved by 0.00433 0.01436 -0.00002
Br1 0.00037 -0.00076 0.00059
Br2 -0.00049 0.00093 0.00076
Br3 0.00110 -0.00200 0.00237
Br4 -0.00440 0.00783 -0.00345
Br5 -0.01060 -0.08983 0.05202
Br6 0.00046 -0.00084 0.00046
Br7 0.00150 0.00164 -0.00127
Br8 -0.00022 0.00006 0.00060
Br9 -0.00027 -0.00014 -0.00061
Br10 0.00137 0.00010 -0.00067
Br11 0.00049 0.00100 -0.00149
Br12 0.00076 -0.00154 0.00130
Br13 0.00025 0.00240 -0.00310
Br14 -0.00127 -0.00072 -0.00120
Br15 -0.00001 0.00041 -0.00093
Br16 -0.00064 0.00033 -0.00010
Br17 0.00126 -0.00016 0.00059
Br18 -0.00205 0.00268 0.00075
Br19 -0.00113 0.00010 -0.00086
Br20 0.00117 -0.00004 0.00094
Br21 0.00584 0.01048 -0.00468
Br22 0.00182 0.00002 0.00098
Br23 0.00007 0.00112 -0.00250
Br24 0.00065 -0.00039 -0.00010
Br25 0.00078 0.00043 -0.00078
Br26 -0.00066 0.00110 -0.00173
Br27 0.00040 0.00075 0.00017
Br28 -0.00183 0.00231 -0.00106
Rb1 0.00005 0.00230 0.00028
Rb2 0.00040 0.00024 0.00104
Rb3 0.00011 -0.00029 -0.00012
Sb1 -0.00026 -0.00090 0.00031
Sb2 -0.00040 -0.00257 0.00164
Sb3 -0.00155 0.00408 0.00047
Sb4 0.00918 0.06141 -0.04133
Sb5 -0.00226 -0.00152 0.00071

Br5 moved by -0.00433 -0.01436 0.00002
Br1 -0.00007 -0.00088 0.00057
Br2 0.00007 -0.00051 0.00067
Br3 0.00053 0.00066 -0.00003
Br4 0.00325 -0.00781 0.00309
Br5 0.01102 0.08767 -0.04901
Br6 0.00018 0.00212 0.00008
Br7 0.00019 -0.00056 -0.00046
Br8 -0.00020 -0.00001 0.00047
Br9 -0.00007 -0.00064 0.00055
Br10 -0.00012 -0.00120 -0.00079
Br11 -0.00024 0.00040 0.00009
Br12 -0.00115 0.00010 -0.00070
Br13 0.00004 -0.00371 0.00415
Br14 -0.00127 0.00069 -0.00074
Br15 -0.00058 -0.00134 0.00001
Br16 0.00006 0.00014 -0.00031
Br17 -0.00092 -0.00044 -0.00071
Br18 0.00229 -0.00483 -0.00035
Br19 -0.00073 0.00006 -0.00064
Br20 0.00036 -0.00010 0.00077
Br21 -0.00638 -0.01062 0.00313
Br22 -0.00051 0.00113 -0.00027
Br23 0.00029 -0.00032 0.00206
Br24 0.00069 0.00008 -0.00014
Br25 0.00076 0.00033 -0.00076
Br26 0.00135 -0.00325 0.00109
Br27 0.00015 0.00018 0.00002
Br28 -0.00113 -0.00234 0.00140
Rb1 -0.00036 -0.00177 -0.00024
Rb2 0.00091 0.00027 -0.00052
Rb3 -0.00001 -0.00038 -0.00030
Sb1 -0.00062 0.00135 -0.00004
Sb2 -0.00143 0.00236 -0.00147
Sb3 0.00017 -0.00282 -0.00091
Sb4 -0.00828 -0.05714 0.03796
Sb5 0.00175 0.00315 0.00228

Br5 moved by 0.00505 0.00531 0.01309
Br1 0.00014 -0.00097 0.00089
Br2 -0.00024 0.00028 0.00073
Br3 0.00069 -0.00037 0.00101
Br4 -0.00236 0.00086 -0.00199
Br5 -0.00405 0.01104 -0.04203
Br6 -0.00176 0.00218 0.00216
Br7 0.00115 0.00077 -0.00111
Br8 -0.00010 -0.00010 0.00096
Br9 0.00023 -0.00083 0.00164
Br10 0.00112 -0.00028 -0.00086
Br11 0.00000 0.00040 0.00033
Br12 0.00410 -0.00552 0.00999
Br13 -0.00028 -0.00233 0.00096
Br14 -0.00107 0.00036 -0.00061
Br15 -0.00008 0.00019 -0.00080
Br16 -0.00050 0.00018 0.00014
Br17 0.00056 -0.00017 0.00009
Br18 -0.00109 0.00146 0.00096
Br19 -0.00069 0.00007 -0.00064
Br20 0.00050 -0.00006 0.00060
Br21 0.00428 0.00634 -0.00327
Br22 0.00200 0.00239 0.00149
Br23 -0.00391 -0.00282 0.00438
Br24 0.00045 0.00016 0.00027
Br25 0.00076 0.00023 -0.00060
Br26 0.00041 -0.00244 0.00069
Br27 0.00030 0.00034 0.00041
Br28 -0.00164 -0.00070 0.00021
Rb1 0.00003 0.00016 -0.00037
Rb2 0.00029 0.00109 0.00087
Rb3 0.00021 -0.00026 -0.00109
Sb1 -0.00028 0.00137 -0.00173
Sb2 -0.00106 -0.00017 0.00101
Sb3 -0.00048 -0.00195 -0.00167
Sb4 0.00294 -0.01014 0.02421
Sb5 -0.00059 -0.00077 0.00277

Br5 moved by -0.00505 -0.00531 -0.01309
Br1 0.00016 -0.00069 0.00029
Br2 -0.00017 0.00013 0.00072
Br3 0.00094 -0.00094 0.00130
Br4 0.00144 -0.00117 0.00167
Br5 0.00489 -0.01034 0.04226
Br6 0.00234 -0.00084 -0.00155
Br7 0.00055 0.00030 -0.00062
Br8 -0.00033 0.00015 0.00011
Br9 -0.00057 0.00005 -0.00169
Br10 0.00014 -0.00082 -0.00061
Br11 0.00026 0.00099 -0.00170
Br12 -0.00464 0.00425 -0.00971
Br13 0.00057 0.00102 0.00010
Br14 -0.00147 -0.00038 -0.00134
Br15 -0.00052 -0.00111 -0.00014
Br16 -0.00009 0.00027 -0.00055
Br17 -0.00020 -0.00043 -0.00020
Br18 0.00131 -0.00358 -0.00053
Br19 -0.00118 0.00008 -0.00085
Br20 0.00101 -0.00008 0.00111
Br21 -0.00514 -0.00691 0.00174
Br22 -0.00061 -0.00115 -0.00073
Br23 0.00432 0.00369 -0.00481
Br24 0.00089 -0.00046 -0.00050
Br25 0.00078 0.00052 -0.00094
Br26 0.00026 0.00034 -0.00138
Br27 0.00024 0.00059 -0.00022
Br28 -0.00137 0.00074 0.00007
Rb1 -0.00033 0.00036 0.00042
Rb2 0.00102 -0.00059 -0.00038
Rb3 -0.00012 -0.00041 0.00067
Sb1 -0.00057 -0.00089 0.00198
Sb2 -0.00075 -0.00004 -0.00081
Sb3 -0.00091 0.00308 0.00119
Sb4 -0.00213 0.01192 -0.02456
Sb5 0.00000 0.00235 0.00019

Br6 moved by 0.01500 0.00002 -0.00004
Br1 0.00064 0.00023 0.00039
Br2 -0.00052 0.00046 0.00026
Br3 0.00548 -0.00744 -0.00002
Br4 -0.00062 -0.00007 -0.00002
Br5 0.00424 -0.00048 -0.00347
Br6 -0.07592 0.02123 0.02559
Br7 0.00020 -0.00008 -0.00032
Br8 -0.00006 -0.00006 0.00036
Br9 -0.00031 -0.00099 -0.00001
Br10 0.00108 0.00063 0.00119
Br11 0.00427 0.00154 -0.00671
Br12 -0.00079 -0.00144 0.00019
Br13 0.00030 -0.00004 0.00027
Br14 -0.00102 0.00058 -0.00017
Br15 -0.00041 -0.00021 -0.00031
Br16 -0.00034 0.00036 -0.00058
Br17 0.00026 -0.00030 -0.00002
Br18 0.00004 -0.00117 0.00020
Br19 0.01105 -0.00829 0.01450
Br20 -0.00171 0.00425 -0.00761
Br21 -0.00003 -0.00008 -0.00034
Br22 0.01333 -0.00135 -0.00179
Br23 0.00091 -0.00025 -0.00057
Br24 0.00463 -0.00296 -0.00334
Br25 0.00088 0.00067 -0.00129
Br26 0.00090 -0.00158 -0.00033
Br27 0.00039 0.00038 -0.00022
Br28 -0.00143 0.00006 0.00013
Rb1 0.00376 0.00440 0.00104
Rb2 0.00060 0.00011 0.00013
Rb3 0.00006 0.00024 0.00023
Sb1 -0.00093 0.00126 0.00127
Sb2 -0.00015 0.00025 0.00006
Sb3 0.03159 -0.01263 -0.01856
Sb4 0.00014 0.00224 -0.00177
Sb5 -0.00052 0.00053 0.00162

Br6 moved by -0.01500 -0.00002 0.00004
Br1 -0.00034 -0.00187 0.00077
Br2 0.00011 -0.00004 0.00118
Br3 -0.00391 0.00634 0.00230
Br4 -0.00034 -0.00018 -0.00030
Br5 -0.00326 0.00151 0.00333
Br6 0.07821 -0.02131 -0.02702
Br7 0.00150 0.00117 -0.00141
Br8 -0.00036 0.00011 0.00071
Br9 -0.00003 0.00020 -0.00005
Br10 0.00018 -0.00170 -0.00264
Br11 -0.00401 -0.00020 0.00543
Br12 0.00041 0.00004 0.00038
Br13 0.00000 -0.00122 0.00074
Br14 -0.00145 -0.00063 -0.00180
Br15 -0.00019 -0.00069 -0.00063
Br16 -0.00025 0.00010 0.00018
Br17 0.00012 -0.00029 -0.00007
Br18 0.00016 -0.00090 0.00024
Br19 -0.01272 0.00829 -0.01570
Br20 0.00348 -0.00443 0.00938
Br21 -0.00087 -0.00051 -0.00117
Br22 -0.01261 0.00252 0.00251
Br23 -0.00056 0.00109 0.00016
Br24 -0.00327 0.00265 0.00310
Br25 0.00066 0.00009 -0.00026
Br26 -0.00021 -0.00051 -0.00036
Br27 0.00015 0.00055 0.00040
Br28 -0.00155 -0.00001 0.00015
Rb1 -0.00383 -0.00372 -0.00103
Rb2 0.00070 0.00039 0.00037
Rb3 0.00004 -0.00091 -0.00065
Sb1 0.00007 -0.00082 -0.00099
Sb2 -0.00169 -0.00047 0.00013
Sb3 -0.03498 0.01512 0.01988
Sb4 0.00063 -0.00079 0.00139
Sb5 -0.00001 0.00105 0.00135

Br6 moved by 0.00433 0.01436 -0.00002
Br1 0.00092 0.00295 -0.00010
Br2 -0.00024 0.00005 0.00043
Br3 -0.00562 0.00623 0.00066
Br4 -0.00027 0.00044 -0.00103
Br5 -0.00035 -0.00064 0.00177
Br6 -0.00169 -0.03714 -0.01399
Br7 0.00132 0.00093 -0.00119
Br8 -0.00015 0.00017 0.00078
Br9 -0.00013 -0.00021 0.00001
Br10 0.00164 0.00053 0.00165
Br11 0.00312 0.00040 -0.00652
Br12 -0.00001 -0.00061 0.00051
Br13 0.00019 -0.00073 0.00052
Br14 -0.00366 0.00565 0.00653
Br15 -0.00026 -0.00061 -0.00049
Br16 -0.00032 0.00041 0.00007
Br17 0.00032 -0.00019 0.00024
Br18 0.00002 -0.00093 0.00005
Br19 -0.00506 -0.00109 -0.00379
Br20 0.00584 0.00326 0.00390
Br21 -0.00058 -0.00044 -0.00065
Br22 0.00629 -0.00070 0.00032
Br23 -0.00046 0.00060 0.00033
Br24 -0.00025 -0.00026 0.00041
Br25 0.00066 0.00038 -0.00058
Br26 0.00017 -0.00034 -0.00021
Br27 0.00036 0.00074 0.00017
Br28 -0.00149 -0.00008 0.00007
Rb1 0.00590 0.00605 0.00166
Rb2 0.00066 0.00018 0.00030
Rb3 0.00026 -0.00085 -0.00042
Sb1 -0.00004 -0.00098 0.00016
Sb2 -0.00127 -0.00023 0.00062
Sb3 -0.00631 0.01415 0.00735
Sb4 0.00088 0.00200 -0.00103
Sb5 -0.00039 0.00090 0.00147

Br6 moved by -0.00433 -0.01436 0.00002
Br1 -0.00067 -0.00478 0.00130
Br2 -0.00018 0.00037 0.00101
Br3 0.00712 -0.00743 0.00163
Br4 -0.00066 -0.00066 0.00066
Br5 0.00121 0.00176 -0.00176
Br6 0.00214 0.03832 0.01472
Br7 0.00038 0.00013 -0.00054
Br8 -0.00028 -0.00012 0.00029
Br9 -0.00021 -0.00058 -0.00007
Br10 -0.00038 -0.00163 -0.00317
Br11 -0.00284 0.00103 0.00515
Br12 -0.00036 -0.00078 0.00006
Br13 0.00010 -0.00055 0.00051
Br14 0.00109 -0.00558 -0.00830
Br15 -0.00034 -0.00031 -0.00045
Br16 -0.00026 0.00004 -0.00048
Br17 0.00005 -0.00041 -0.00035
Br18 0.00017 -0.00115 0.00040
Br19 0.00323 0.00126 0.00234
Br20 -0.00442 -0.00341 -0.00236
Br21 -0.00032 -0.00014 -0.00086
Br22 -0.00494 0.00192 0.00039
Br23 0.00080 0.00025 -0.00075
Br24 0.00162 -0.00006 -0.00067
Br25 0.00088 0.00038 -0.00096
Br26 0.00050 -0.00174 -0.00049
Br27 0.00017 0.00017 0.00001
Br28 -0.00149 0.00013 0.00021
Rb1 -0.00588 -0.00538 -0.00163
Rb2 0.00065 0.00031 0.00020
Rb3 -0.00016 0.00018 0.00000
Sb1 -0.00082 0.00144 0.00008
Sb2 -0.00054 0.00003 -0.00044
Sb3 0.00494 -0.01312 -0.00790
Sb4 -0.00013 -0.00061 0.00069
Sb5 -0.00016 0.00071 0.00153

Br6 moved by 0.00505 0.00531 0.01309
Br1 0.00043 0.00089 -0.00041
Br2 -0.00008 0.00038 0.00094
Br3 0.00151 -0.00336 0.00020
Br4 -0.00107 -0.00021 0.00079
Br5 -0.00140 0.00077 0.00228
Br6 0.00476 -0.02845 -0.06430
Br7 0.00076 0.00050 -0.00074
Br8 -0.00001 0.00020 0.00041
Br9 0.00014 -0.00028 -0.00033
Br10 0.00191 0.00261 0.00435
Br11 -0.00377 -0.00021 0.00305
Br12 -0.00035 -0.00084 0.00039
Br13 0.00004 -0.00051 0.00061
Br14 -0.00398 0.00844 0.00728
Br15 -0.00033 -0.00024 -0.00033
Br16 -0.00044 0.00047 -0.00053
Br17 0.00044 -0.00006 0.00065
Br18 0.00023 -0.00110 0.00033
Br19 0.00751 -0.00595 0.00388
Br20 0.00388 0.00238 0.01238
Br21 -0.00040 -0.00007 -0.00038
Br22 0.00858 -0.00002 -0.00137
Br23 -0.00021 0.00056 0.00023
Br24 -0.00123 0.00073 0.00033
Br25 0.00109 0.00047 -0.00140
Br26 0.00004 -0.00058 -0.00029
Br27 0.00051 0.00067 -0.00028
Br28 -0.00156 0.00011 0.00033
Rb1 0.00439 0.00501 0.00109
Rb2 0.00052 0.00034 0.00002
Rb3 0.00039 -0.00059 0.00016
Sb1 -0.00102 -0.00047 0.00237
Sb2 -0.00098 -0.00020 -0.00062
Sb3 -0.02213 0.01784 0.03010
Sb4 0.00129 0.00069 -0.00168
Sb5 0.00053 0.00009 0.00048

Br6 moved by -0.00505 -0.00531 -0.01309
Br1 -0.00013 -0.00257 0.00161
Br2 -0.00033 0.00004 0.00049
Br3 0.00019 0.00197 0.00211
Br4 0.00014 -0.00003 -0.00113
Br5 0.00231 0.00030 -0.00231
Br6 -0.00394 0.02976 0.06412
Br7 0.00093 0.00056 -0.00098
Br8 -0.00041 -0.00015 0.00066
Br9 -0.00047 -0.00051 0.00027
Br10 -0.00072 -0.00384 -0.00605
Br11 0.00399 0.00156 -0.00438
Br12 -0.00002 -0.00054 0.00018
Br13 0.00025 -0.00077 0.00042
Br14 0.00140 -0.00817 -0.00893
Br15 -0.00027 -0.00068 -0.00061
Br16 -0.00015 -0.00002 0.00012
Br17 -0.00007 -0.00054 -0.00077
Br18 -0.00003 -0.00098 0.00012
Br19 -0.00921 0.00597 -0.00539
Br20 -0.00204 -0.00264 -0.01008
Br21 -0.00050 -0.00052 -0.00112
Br22 -0.00731 0.00121 0.00211
Br23 0.00054 0.00029 -0.00063
Br24 0.00260 -0.00105 -0.00059
Br25 0.00045 0.00029 -0.00014
Br26 0.00063 -0.00149 -0.00040
Br27 0.00003 0.00024 0.00046
Br28 -0.00141 -0.00006 -0.00006
Rb1 -0.00457 -0.00445 -0.00115
Rb2 0.00079 0.00016 0.00048
Rb3 -0.00028 -0.00008 -0.00058
Sb1 0.00014 0.00095 -0.00211
Sb2 -0.00083 0.00001 0.00081
Sb3 0.01996 -0.01647 -0.03042
Sb4 -0.00056 0.00073 0.00134
Sb5 -0.00111 0.00152 0.00253

Br7 moved by 0.01500 0.00002 -0.00004
Br1 -0.00003 -0.00110 0.00052
Br2 0.00228 -0.00230 -0.00793
Br3 0.00102 0.00000 0.00109
Br4 0.00098 -0.00081 -0.00065
Br5 0.00090 0.00106 -0.00005
Br6 -0.00035 0.00135 0.00017
Br7 -0.07757 -0.05118 0.03353
Br8 -0.00048 -0.00020 0.00041
Br9 0.00012 -0.00045 -0.00032
Br10 0.00074 -0.00008 -0.00026
Br11 0.00047 0.00098 -0.00080
Br12 -0.00010 -0.00051 0.00033
Br13 0.00011 -0.00064 0.00072
Br14 -0.00197 -0.00015 -0.00187
Br15 0.00439 -0.00171 -0.00030
Br16 0.00139 -0.00130 -0.00151
Br17 0.00009 -0.00018 -0.00062
Br18 -0.00883 0.00085 -0.00197
Br19 -0.00116 0.00023 -0.00117
Br20 0.00120 -0.00029 0.00135
Br21 0.00183 0.00166 0.00030
Br22 0.00102 0.00117 0.00038
Br23 0.00017 0.00056 0.00007
Br24 0.00109 -0.00021 -0.00084
Br25 0.00062 0.00041 -0.00060
Br26 0.00038 -0.00156 -0.00049
Br27 0.00187 0.00089 0.00107
Br28 -0.00111 0.00084 0.00075
Rb1 -0.00023 0.00015 0.00009
Rb2 0.00147 -0.00102 -0.00155
Rb3 0.00007 -0.00020 0.00020
Sb1 -0.00109 0.00167 0.00050
Sb2 0.07221 0.05416 -0.02287
Sb3 -0.00091 -0.00221 0.00226
Sb4 -0.00091 -0.00003 -0.00157
Sb5 0.00035 0.00016 0.00165

Br7 moved by -0.01500 -0.00002 0.00004
Br1 0.00033 -0.00055 0.00066
Br2 -0.00266 0.00273 0.00926
Br3 0.00054 -0.00128 0.00118
Br4 -0.00190 0.00054 0.00031
Br5 -0.00005 -0.00003 0.00007
Br6 0.00095 -0.00003 0.00043
Br7 0.07713 0.04950 -0.03367
Br8 0.00006 0.00026 0.00067
Br9 -0.00047 -0.00034 0.00028
Br10 0.00053 -0.00100 -0.00120
Br11 -0.00021 0.00042 -0.00059
Br12 -0.00026 -0.00087 0.00025
Br13 0.00018 -0.00064 0.00032
Br14 -0.00057 0.00013 -0.00007
Br15 -0.00508 0.00083 -0.00066
Br16 -0.00201 0.00179 0.00113
Br17 0.00029 -0.00041 0.00051
Br18 0.00892 -0.00295 0.00241
Br19 -0.00070 -0.00008 -0.00032
Br20 0.00031 0.00015 0.00036
Br21 -0.00279 -0.00230 -0.00184
Br22 0.00032 0.00004 0.00034
Br23 0.00016 0.00029 -0.00047
Br24 0.00025 -0.00009 0.00060
Br25 0.00092 0.00035 -0.00095
Br26 0.00027 -0.00049 -0.00019
Br27 -0.00130 0.00004 -0.00085
Br28 -0.00187 -0.00080 -0.00047
Rb1 -0.00007 0.00030 -0.00012
Rb2 -0.00018 0.00150 0.00204
Rb3 0.00003 -0.00047 -0.00062
Sb1 0.00026 -0.00122 -0.00022
Sb2 -0.07165 -0.05160 0.02157
Sb3 -0.00046 0.00336 -0.00271
Sb4 0.00168 0.00147 0.00122
Sb5 -0.00091 0.00145 0.00135

Br7 moved by 0.00433 0.01436 -0.00002
Br1 -0.00031 -0.00132 0.00070
Br2 -0.00107 -0.00602 -0.00517
Br3 0.00032 0.00383 -0.00277
Br4 -0.00110 0.00042 0.00118
Br5 0.00067 0.00174 -0.00022
Br6 -0.00048 0.00143 0.00022
Br7 -0.07142 -0.07578 0.03393
Br8 -0.00049 -0.00032 0.00042
Br9 0.00005 -0.00054 -0.00040
Br10 0.00071 0.00001 -0.00016
Br11 0.00046 0.00096 -0.00071
Br12 -0.00015 -0.00031 0.00045
Br13 0.00005 -0.00056 0.00081
Br14 -0.00223 -0.00033 -0.00214
Br15 0.00248 -0.00026 -0.00127
Br16 0.00103 -0.00170 -0.00092
Br17 -0.00005 -0.00007 -0.00081
Br18 -0.00422 0.00848 -0.00639
Br19 -0.00122 0.00021 -0.00109
Br20 0.00121 -0.00028 0.00142
Br21 0.00218 0.00236 0.00043
Br22 0.00134 0.00147 0.00059
Br23 0.00013 0.00087 0.00016
Br24 0.00131 -0.00026 -0.00126
Br25 0.00064 0.00030 -0.00054
Br26 0.00145 -0.00017 0.00022
Br27 0.00087 0.00009 0.00064
Br28 -0.00125 0.00359 0.00222
Rb1 -0.00022 0.00009 0.00019
Rb2 0.00091 0.00064 -0.00011
Rb3 0.00012 -0.00017 0.00013
Sb1 -0.00112 0.00295 0.00037
Sb2 0.06822 0.06311 -0.02188
Sb3 -0.00036 -0.00259 0.00266
Sb4 0.00054 -0.00104 -0.00298
Sb5 0.00100 -0.00085 0.00209

Br7 moved by -0.00433 -0.01436 0.00002
Br1 0.00061 -0.00033 0.00047
Br2 0.00059 0.00637 0.00664
Br3 0.00131 -0.00522 0.00514
Br4 0.00014 -0.00066 -0.00153
Br5 0.00020 -0.00072 0.00024
Br6 0.00110 -0.00013 0.00038
Br7 0.06937 0.07414 -0.03374
Br8 0.00007 0.00037 0.00065
Br9 -0.00039 -0.00024 0.00033
Br10 0.00057 -0.00110 -0.00131
Br11 -0.00020 0.00044 -0.00068
Br12 -0.00022 -0.00108 0.00013
Br13 0.00024 -0.00072 0.00022
Br14 -0.00028 0.00031 0.00022
Br15 -0.00305 -0.00070 0.00035
Br16 -0.00161 0.00216 0.00049
Br17 0.00044 -0.00052 0.00072
Br18 0.00446 -0.01037 0.00671
Br19 -0.00064 -0.00006 -0.00039
Br20 0.00030 0.00015 0.00028
Br21 -0.00318 -0.00305 -0.00196
Br22 -0.00002 -0.00029 0.00013
Br23 0.00019 -0.00002 -0.00056
Br24 0.00001 -0.00004 0.00105
Br25 0.00090 0.00045 -0.00101
Br26 -0.00080 -0.00187 -0.00089
Br27 -0.00034 0.00081 -0.00047
Br28 -0.00169 -0.00340 -0.00184
Rb1 -0.00008 0.00036 -0.00021
Rb2 0.00040 -0.00023 0.00053
Rb3 -0.00002 -0.00051 -0.00054
Sb1 0.00027 -0.00247 -0.00007
Sb2 -0.06625 -0.06060 0.02016
Sb3 -0.00104 0.00379 -0.00314
Sb4 0.00020 0.00248 0.00263
Sb5 -0.00157 0.00249 0.00088

Br7 moved by 0.00505 0.00531 0.01309
Br1 -0.00010 -0.00108 0.00080
Br2 -0.00788 -0.00461 0.00440
Br3 0.00144 -0.00224 0.00276
Br4 -0.00066 0.00018 0.00010
Br5 0.00049 0.00077 -0.00014
Br6 0.00033 0.00067 0.00035
Br7 -0.01364 -0.01660 -0.01256
Br8 -0.00019 -0.00010 0.00055
Br9 0.00010 -0.00044 0.00037
Br10 0.00073 -0.00034 -0.00065
Br11 0.00011 0.00065 -0.00082
Br12 -0.00020 -0.00053 0.00026
Br13 0.00010 -0.00058 0.00045
Br14 -0.00141 0.00000 -0.00119
Br15 0.00193 -0.00119 -0.00047
Br16 -0.00047 -0.00025 0.00037
Br17 0.00010 -0.00027 -0.00027
Br18 -0.00383 -0.00233 -0.00058
Br19 -0.00102 0.00003 -0.00063
Br20 0.00063 0.00001 0.00078
Br21 0.00027 0.00079 -0.00101
Br22 0.00075 0.00044 0.00056
Br23 0.00022 0.00043 -0.00022
Br24 0.00069 -0.00012 -0.00012
Br25 0.00074 0.00048 -0.00047
Br26 0.00141 -0.00068 -0.00002
Br27 0.00188 0.00162 0.00122
Br28 -0.00085 0.00372 0.00170
Rb1 -0.00017 0.00023 0.00007
Rb2 0.00035 0.00123 0.00147
Rb3 0.00013 -0.00026 -0.00038
Sb1 -0.00175 0.00018 -0.00061
Sb2 0.02065 0.01944 0.00253
Sb3 -0.00120 0.00007 -0.00014
Sb4 0.00052 0.00008 -0.00023
Sb5 -0.00021 0.00063 0.00177

Br7 moved by -0.00505 -0.00531 -0.01309
Br1 0.00040 -0.00057 0.00037
Br2 0.00755 0.00506 -0.00298
Br3 0.00017 0.00088 -0.00044
Br4 -0.00029 -0.00042 -0.00044
Br5 0.00038 0.00026 0.00017
Br6 0.00026 0.00066 0.00025
Br7 0.01550 0.01793 0.01092
Br8 -0.00024 0.00015 0.00052
Br9 -0.00044 -0.00035 -0.00042
Br10 0.00054 -0.00075 -0.00083
Br11 0.00014 0.00075 -0.00057
Br12 -0.00016 -0.00086 0.00031
Br13 0.00019 -0.00071 0.00058
Br14 -0.00114 -0.00003 -0.00076
Br15 -0.00256 0.00028 -0.00045
Br16 -0.00012 0.00070 -0.00079
Br17 0.00028 -0.00033 0.00017
Br18 0.00406 0.00021 0.00108
Br19 -0.00084 0.00012 -0.00086
Br20 0.00089 -0.00015 0.00093
Br21 -0.00119 -0.00139 -0.00051
Br22 0.00059 0.00077 0.00017
Br23 0.00010 0.00041 -0.00018
Br24 0.00065 -0.00018 -0.00011
Br25 0.00080 0.00028 -0.00108
Br26 -0.00075 -0.00137 -0.00066
Br27 -0.00128 -0.00068 -0.00100
Br28 -0.00210 -0.00352 -0.00134
Rb1 -0.00013 0.00022 -0.00009
Rb2 0.00098 -0.00085 -0.00107
Rb3 -0.00003 -0.00041 -0.00004
Sb1 0.00088 0.00027 0.00088
Sb2 -0.02276 -0.01990 -0.00249
Sb3 -0.00020 0.00111 -0.00034
Sb4 0.00023 0.00139 -0.00012
Sb5 -0.00035 0.00098 0.00122

Br8 moved by 0.01500 0.00002 -0.00004
Br1 0.00204 0.00076 0.00342
Br2 -0.00077 0.00103 0.00213
Br3 0.00061 -0.00062 0.00116
Br4 -0.00036 -0.00004 -0.00023
Br5 0.00053 0.00048 0.00013
Br6 0.00044 0.00069 0.00046
Br7 0.00058 0.00032 -0.00064
Br8 -0.07325 -0.03188 -0.03149
Br9 0.00267 0.00498 0.00125
Br10 0.00012 -0.00100 0.00056
Br11 0.00057 0.00057 -0.00068
Br12 0.00046 -0.00133 0.00161
Br13 0.00212 -0.00009 0.00148
Br14 -0.00115 -0.00022 -0.00080
Br15 -0.00036 -0.00021 -0.00055
Br16 -0.00079 -0.00216 -0.00244
Br17 -0.00018 0.00019 -0.00065
Br18 -0.00028 -0.00062 0.00009
Br19 -0.00124 0.00011 -0.00108
Br20 0.00159 0.00094 0.00053
Br21 -0.00041 -0.00024 -0.00076
Br22 0.00061 0.00055 0.00027
Br23 0.00042 0.00039 -0.00024
Br24 0.00078 -0.00023 -0.00008
Br25 0.01335 0.00353 0.00230
Br26 0.00188 -0.00050 -0.00187
Br27 0.00335 0.00310 0.00285
Br28 -0.00329 0.00006 0.00070
Rb1 -0.00006 0.00011 -0.00023
Rb2 0.00280 0.00096 -0.00134
Rb3 0.00116 -0.00255 -0.00069
Sb1 0.04665 0.02315 0.02573
Sb2 -0.00021 -0.00121 -0.00149
Sb3 -0.00085 0.00042 -0.00033
Sb4 -0.00064 0.00001 -0.00039
Sb5 0.00112 0.00056 0.00133

Br8 moved by -0.01500 -0.00002 0.00004
Br1 -0.00175 -0.00237 -0.00234
Br2 0.00039 -0.00065 -0.00074
Br3 0.00102 -0.00070 0.00117
Br4 -0.00058 -0.00021 -0.00011
Br5 0.00034 0.00056 -0.00010
Br6 0.00015 0.00064 0.00014
Br7 0.00112 0.00075 -0.00108
Br8 0.07518 0.03381 0.03448
Br9 -0.00301 -0.00589 -0.00127
Br10 0.00115 -0.00009 -0.00203
Br11 -0.00033 0.00083 -0.00070
Br12 -0.00084 -0.00005 -0.00105
Br13 -0.00177 -0.00120 -0.00038
Br14 -0.00139 0.00018 -0.00115
Br15 -0.00024 -0.00070 -0.00039
Br16 0.00024 0.00264 0.00207
Br17 0.00056 -0.00079 0.00056
Br18 0.00047 -0.00145 0.00036
Br19 -0.00064 0.00006 -0.00042
Br20 -0.00006 -0.00107 0.00119
Br21 -0.00048 -0.00035 -0.00075
Br22 0.00074 0.00066 0.00045
Br23 -0.00009 0.00046 -0.00016
Br24 0.00056 -0.00007 -0.00016
Br25 -0.01241 -0.00278 -0.00385
Br26 -0.00123 -0.00156 0.00118
Br27 -0.00278 -0.00217 -0.00266
Br28 0.00031 -0.00002 -0.00042
Rb1 -0.00025 0.00034 0.00021
Rb2 -0.00154 -0.00048 0.00192
Rb3 -0.00091 0.00175 0.00025
Sb1 -0.04945 -0.02435 -0.02743
Sb2 -0.00163 0.00101 0.00169
Sb3 -0.00055 0.00077 -0.00016
Sb4 0.00138 0.00146 0.00001
Sb5 -0.00167 0.00105 0.00167

Br8 moved by 0.00433 0.01436 -0.00002
Br1 -0.00114 -0.00048 -0.00293
Br2 -0.00073 0.00230 0.00369
Br3 0.00061 -0.00045 0.00120
Br4 -0.00046 -0.00014 -0.00001
Br5 0.00046 0.00054 -0.00011
Br6 0.00026 0.00084 0.00050
Br7 0.00055 0.00019 -0.00074
Br8 -0.05203 -0.06039 -0.03315
Br9 0.00795 0.00966 0.00078
Br10 0.00052 -0.00067 -0.00043
Br11 0.00016 0.00160 -0.00137
Br12 -0.00030 0.00008 -0.00055
Br13 0.00198 -0.00136 0.00266
Br14 -0.00111 0.00015 -0.00052
Br15 -0.00037 -0.00017 -0.00079
Br16 0.00186 0.00377 0.00498
Br17 -0.00045 0.00023 -0.00101
Br18 -0.00014 -0.00076 0.00010
Br19 -0.00120 0.00012 -0.00093
Br20 0.00249 0.00288 0.00016
Br21 -0.00018 -0.00025 -0.00019
Br22 0.00063 0.00066 0.00036
Br23 0.00039 0.00007 -0.00013
Br24 0.00067 0.00006 -0.00002
Br25 0.00217 0.00013 0.00029
Br26 0.00018 -0.00076 -0.00144
Br27 0.00349 0.00211 0.00245
Br28 -0.00187 0.00004 0.00039
Rb1 -0.00029 -0.00042 -0.00034
Rb2 0.00219 0.00117 -0.00144
Rb3 -0.00296 0.00305 0.00070
Sb1 0.03694 0.03439 0.02762
Sb2 -0.00001 -0.00017 -0.00041
Sb3 -0.00093 -0.00102 -0.00020
Sb4 -0.00008 0.00230 -0.00138
Sb5 0.00076 0.00071 0.00220

Br8 moved by -0.00433 -0.01436 0.00002
Br1 0.00146 -0.00116 0.00413
Br2 0.00031 -0.00185 -0.00218
Br3 0.00102 -0.00088 0.00112
Br4 -0.00048 -0.00011 -0.00034
Br5 0.00040 0.00050 0.00012
Br6 0.00034 0.00049 0.00010
Br7 0.00114 0.00087 -0.00098
Br8 0.05364 0.06160 0.03585
Br9 -0.00860 -0.01092 -0.00077
Br10 0.00075 -0.00042 -0.00102
Br11 0.00009 -0.00019 -0.00002
Br12 -0.00009 -0.00148 0.00111
Br13 -0.00168 0.00005 -0.00160
Br14 -0.00143 -0.00016 -0.00144
Br15 -0.00023 -0.00074 -0.00014
Br16 -0.00242 -0.00341 -0.00556
Br17 0.00083 -0.00083 0.00092
Br18 0.00034 -0.00131 0.00035
Br19 -0.00065 0.00005 -0.00057
Br20 -0.00090 -0.00287 0.00151
Br21 -0.00072 -0.00034 -0.00131
Br22 0.00071 0.00055 0.00037
Br23 -0.00007 0.00077 -0.00027
Br24 0.00067 -0.00035 -0.00021
Br25 -0.00062 0.00067 -0.00180
Br26 0.00049 -0.00131 0.00075
Br27 -0.00293 -0.00117 -0.00226
Br28 -0.00112 0.00001 -0.00010
Rb1 -0.00001 0.00087 0.00033
Rb2 -0.00090 -0.00065 0.00197
Rb3 0.00314 -0.00374 -0.00114
Sb1 -0.03977 -0.03476 -0.02905
Sb2 -0.00179 -0.00004 0.00058
Sb3 -0.00046 0.00218 -0.00026
Sb4 0.00086 -0.00079 0.00103
Sb5 -0.00132 0.00088 0.00078

Br8 moved by 0.00505 0.00531 0.01309
Br1 0.00527 0.00046 0.00520
Br2 -0.00084 0.00380 0.00507
Br3 0.00035 -0.00017 0.00093
Br4 -0.00035 -0.00002 0.00001
Br5 0.00067 0.00051 0.00034
Br6 0.00017 0.00100 0.00024
Br7 0.00056 0.00029 -0.00068
Br8 -0.06385 -0.05166 -0.06750
Br9 0.00258 0.00177 -0.00014
Br10 -0.00013 -0.00124 0.00126
Br11 0.00030 0.00101 -0.00127
Br12 0.00082 -0.00224 0.00219
Br13 0.00245 -0.00054 0.00251
Br14 -0.00111 0.00013 -0.00094
Br15 -0.00043 -0.00042 -0.00045
Br16 0.00305 0.00694 0.00602
Br17 -0.00002 0.00018 -0.00037
Br18 -0.00019 -0.00069 0.00014
Br19 -0.00148 0.00052 -0.00128
Br20 0.00212 0.00045 0.00111
Br21 -0.00021 -0.00009 -0.00010
Br22 0.00055 0.00065 0.00018
Br23 0.00041 0.00034 -0.00007
Br24 0.00062 0.00006 -0.00022
Br25 0.00178 0.00141 -0.00049
Br26 0.00180 -0.00160 0.00220
Br27 0.00479 0.00334 0.00275
Br28 -0.00332 0.00020 0.00053
Rb1 -0.00045 -0.00050 0.00002
Rb2 0.00131 0.00058 -0.00036
Rb3 -0.00171 0.00183 0.00066
Sb1 0.04500 0.03404 0.04432
Sb2 0.00012 -0.00087 -0.00145
Sb3 -0.00065 -0.00074 0.00077
Sb4 -0.00120 0.00056 -0.00174
Sb5 0.00121 0.00072 0.00062

Br8 moved by -0.00505 -0.00531 -0.01309
Br1 -0.00514 -0.00201 -0.00429
Br2 0.00042 -0.00327 -0.00352
Br3 0.00128 -0.00116 0.00140
Br4 -0.00058 -0.00023 -0.00036
Br5 0.00020 0.00052 -0.00032
Br6 0.00043 0.00032 0.00037
Br7 0.00113 0.00078 -0.00104
Br8 0.06729 0.05423 0.07129
Br9 -0.00293 -0.00261 0.00016
Br10 0.00141 0.00016 -0.00275
Br11 -0.00004 0.00038 -0.00012
Br12 -0.00118 0.00084 -0.00161
Br13 -0.00207 -0.00074 -0.00140
Br14 -0.00144 -0.00015 -0.00101
Br15 -0.00017 -0.00050 -0.00048
Br16 -0.00361 -0.00680 -0.00672
Br17 0.00039 -0.00078 0.00027
Br18 0.00038 -0.00138 0.00030
Br19 -0.00037 -0.00035 -0.00022
Br20 -0.00060 -0.00060 0.00060
Br21 -0.00070 -0.00051 -0.00141
Br22 0.00079 0.00055 0.00055
Br23 -0.00009 0.00051 -0.00033
Br24 0.00073 -0.00037 -0.00001
Br25 -0.00030 -0.00061 -0.00100
Br26 -0.00116 -0.00044 -0.00294
Br27 -0.00424 -0.00241 -0.00255
Br28 0.00037 -0.00014 -0.00024
Rb1 0.00016 0.00096 -0.00004
Rb2 -0.00003 -0.00008 0.00091
Rb3 0.00182 -0.00251 -0.00106
Sb1 -0.04965 -0.03599 -0.04656
Sb2 -0.00191 0.00067 0.00165
Sb3 -0.00075 0.00192 -0.00126
Sb4 0.00194 0.00089 0.00140
Sb5 -0.00177 0.00090 0.00238

Br9 moved by 0.01500 0.00002 -0.00004
Br1 -0.00061 -0.00072 0.00052
Br2 -0.00022 0.00037 0.00083
Br3 0.00089 -0.00085 0.00132
Br4 -0.00083 0.00026 0.00012
Br5 0.00084 0.00028 0.00041
Br6 0.00016 0.00075 0.00067
Br7 0.00114 0.00067 -0.00072
Br8 0.00263 0.00787 -0.00054
Br9 -0.03476 -0.00297 -0.00018
Br10 0.00068 -0.00053 -0.00077
Br11 0.00076 0.00100 -0.00076
Br12 0.00407 0.00138 0.00347
Br13 0.00013 -0.00057 0.00036
Br14 0.00334 0.00313 0.00180
Br15 -0.00018 -0.00039 -0.00040
Br16 0.00257 0.00230 -0.00853
Br17 0.00076 0.00032 -0.00019
Br18 0.00014 -0.00105 0.00026
Br19 -0.00095 0.00015 -0.00074
Br20 0.00096 -0.00012 0.00070
Br21 -0.00070 -0.00048 -0.00096
Br22 0.00057 0.00051 0.00018
Br23 0.00294 -0.00078 -0.00230
Br24 0.00395 -0.00235 -0.00170
Br25 0.00339 -0.00785 0.00059
Br26 0.00043 -0.00118 -0.00020
Br27 0.00254 -0.00155 0.00740
Br28 -0.00163 0.00010 0.00012
Rb1 0.00017 0.00023 -0.00014
Rb2 0.00099 0.00022 0.00033
Rb3 -0.00189 -0.00033 -0.00022
Sb1 0.01071 0.00096 -0.00083
Sb2 -0.00101 -0.00026 -0.00042
Sb3 -0.00149 0.00082 -0.00084
Sb4 0.00001 0.00033 -0.00027
Sb5 -0.00049 0.00031 0.00165

Br9 moved by -0.01500 -0.00002 0.00004
Br1 0.00091 -0.00097 0.00069
Br2 -0.00020 0.00004 0.00061
Br3 0.00074 -0.00046 0.00100
Br4 -0.00011 -0.00050 -0.00046
Br5 0.00003 0.00074 -0.00036
Br6 0.00044 0.00058 -0.00007
Br7 0.00055 0.00039 -0.00100
Br8 -0.00303 -0.00771 0.00163
Br9 0.03445 0.00247 -0.00009
Br10 0.00058 -0.00056 -0.00068
Br11 -0.00050 0.00038 -0.00062
Br12 -0.00435 -0.00273 -0.00281
Br13 0.00016 -0.00070 0.00066
Br14 -0.00599 -0.00326 -0.00380
Br15 -0.00041 -0.00054 -0.00053
Br16 -0.00313 -0.00185 0.00801
Br17 -0.00034 -0.00097 0.00015
Br18 0.00005 -0.00103 0.00019
Br19 -0.00091 0.00000 -0.00075
Br20 0.00055 -0.00002 0.00101
Br21 -0.00020 -0.00011 -0.00056
Br22 0.00077 0.00070 0.00054
Br23 -0.00266 0.00164 0.00196
Br24 -0.00256 0.00198 0.00145
Br25 -0.00187 0.00873 -0.00213
Br26 0.00024 -0.00088 -0.00048
Br27 -0.00201 0.00246 -0.00731
Br28 -0.00135 -0.00005 0.00016
Rb1 -0.00047 0.00022 0.00013
Rb2 0.00032 0.00027 0.00017
Rb3 0.00199 -0.00034 -0.00019
Sb1 -0.01159 -0.00069 0.00126
Sb2 -0.00079 0.00006 0.00059
Sb3 0.00009 0.00031 0.00037
Sb4 0.00072 0.00111 -0.00007
Sb5 -0.00011 0.00129 0.00131

Br9 moved by 0.00433 0.01436 -0.00002
Br1 0.00005 0.00246 -0.00302
Br2 -0.00042 0.00033 0.00079
Br3 0.00088 -0.00158 0.00204
Br4 -0.00049 -0.00043 -0.00021
Br5 0.00056 0.00070 -0.00048
Br6 -0.00030 0.00104 0.00060
Br7 0.00088 0.00044 -0.00080
Br8 0.00595 0.01123 -0.00294
Br9 -0.01246 -0.07947 0.04066
Br10 0.00060 -0.00038 -0.00054
Br11 0.00031 0.00291 -0.00160
Br12 0.00162 -0.00099 0.00169
Br13 -0.00018 -0.00150 0.00107
Br14 0.00334 0.00308 0.00308
Br15 -0.00016 -0.00020 -0.00046
Br16 -0.00033 0.00054 -0.00314
Br17 0.00112 0.00397 -0.00196
Br18 -0.00014 -0.00087 0.00011
Br19 -0.00193 0.00042 -0.00112
Br20 0.00161 0.00006 0.00164
Br21 -0.00056 -0.00065 -0.00080
Br22 0.00055 0.00061 0.00066
Br23 0.00085 -0.00141 -0.00063
Br24 -0.00044 0.00049 0.00160
Br25 -0.00342 0.00714 -0.00372
Br26 -0.00018 -0.00100 -0.00032
Br27 0.00183 -0.00012 0.00169
Br28 -0.00125 0.00003 0.00016
Rb1 -0.00012 0.00039 -0.00006
Rb2 0.00071 0.00229 0.00075
Rb3 -0.00046 0.00089 -0.00055
Sb1 0.00329 0.04757 -0.03218
Sb2 -0.00056 -0.00044 0.00001
Sb3 -0.00055 -0.00073 -0.00426
Sb4 0.00065 0.00350 0.00075
Sb5 -0.00083 -0.00034 0.00149

Br9 moved by -0.00433 -0.01436 0.00002
Br1 0.00024 -0.00413 0.00421
Br2 0.00001 0.00010 0.00066
Br3 0.00075 0.00027 0.00026
Br4 -0.00045 0.00017 -0.00014
Br5 0.00030 0.00034 0.00047
Br6 0.00092 0.00028 -0.00001
Br7 0.00082 0.00063 -0.00093
Br8 -0.00605 -0.01071 0.00396
Br9 0.01230 0.07629 -0.03826
Br10 0.00068 -0.00071 -0.00094
Br11 -0.00007 -0.00155 0.00023
Br12 -0.00204 -0.00049 -0.00115
Br13 0.00047 0.00021 -0.00004
Br14 -0.00601 -0.00317 -0.00512
Br15 -0.00043 -0.00071 -0.00048
Br16 -0.00024 -0.00014 0.00272
Br17 -0.00079 -0.00475 0.00194
Br18 0.00033 -0.00120 0.00034
Br19 0.00007 -0.00027 -0.00037
Br20 -0.00009 -0.00019 0.00007
Br21 -0.00034 0.00005 -0.00071
Br22 0.00079 0.00060 0.00007
Br23 -0.00050 0.00224 0.00020
Br24 0.00175 -0.00078 -0.00183
Br25 0.00475 -0.00618 0.00217
Br26 0.00084 -0.00106 -0.00037
Br27 -0.00130 0.00100 -0.00148
Br28 -0.00173 0.00001 0.00012
Rb1 -0.00018 0.00001 -0.00002
Rb2 0.00059 -0.00171 -0.00018
Rb3 0.00057 -0.00155 0.00012
Sb1 -0.00429 -0.04499 0.03004
Sb2 -0.00127 0.00022 0.00018
Sb3 -0.00085 0.00189 0.00382
Sb4 0.00012 -0.00196 -0.00106
Sb5 0.00031 0.00195 0.00154

Br9 moved by 0.00505 0.00531 0.01309
Br1 -0.00015 -0.00282 0.00156
Br2 -0.00023 0.00047 0.00111
Br3 0.00082 -0.00004 0.00077
Br4 -0.00091 0.00049 0.00042
Br5 0.00061 -0.00002 0.00182
Br6 0.00006 0.00086 0.00019
Br7 0.00066 0.00028 -0.00020
Br8 0.00377 0.00626 -0.00172
Br9 -0.01303 0.00601 -0.04724
Br10 0.00061 -0.00046 -0.00078
Br11 0.00033 0.00110 -0.00084
Br12 0.00443 0.00213 0.00405
Br13 0.00019 -0.00027 0.00029
Br14 0.00264 0.00293 0.00057
Br15 -0.00026 -0.00103 -0.00020
Br16 -0.00489 -0.00309 0.00557
Br17 0.00089 -0.00132 0.00153
Br18 0.00042 -0.00127 0.00049
Br19 -0.00111 0.00027 -0.00101
Br20 0.00111 -0.00008 0.00098
Br21 -0.00045 -0.00010 -0.00053
Br22 0.00064 0.00076 0.00018
Br23 -0.00042 0.00140 0.00062
Br24 0.00069 0.00015 -0.00063
Br25 -0.00137 0.00131 -0.00259
Br26 0.00061 -0.00123 -0.00028
Br27 0.00560 -0.00421 0.01047
Br28 -0.00168 0.00009 0.00019
Rb1 -0.00017 0.00064 0.00187
Rb2 0.00069 0.00036 0.00035
Rb3 -0.00049 -0.00018 0.00080
Sb1 0.00296 -0.00906 0.02449
Sb2 -0.00076 0.00057 -0.00138
Sb3 -0.00080 0.00019 0.00028
Sb4 -0.00010 -0.00213 -0.00211
Sb5 -0.00091 0.00105 0.00093

Br9 moved by -0.00505 -0.00531 -0.01309
Br1 0.00044 0.00114 -0.00036
Br2 -0.00019 -0.00006 0.00033
Br3 0.00080 -0.00129 0.00156
Br4 -0.00003 -0.00072 -0.00075
Br5 0.00027 0.00103 -0.00175
Br6 0.00054 0.00048 0.00042
Br7 0.00103 0.00079 -0.00152
Br8 -0.00417 -0.00619 0.00278
Br9 0.01258 -0.00717 0.04756
Br10 0.00066 -0.00063 -0.00068
Br11 -0.00007 0.00031 -0.00055
Br12 -0.00465 -0.00346 -0.00337
Br13 0.00011 -0.00099 0.00072
Br14 -0.00524 -0.00300 -0.00247
Br15 -0.00034 0.00010 -0.00072
Br16 0.00439 0.00357 -0.00602
Br17 -0.00049 0.00066 -0.00157
Br18 -0.00022 -0.00080 -0.00004
Br19 -0.00075 -0.00012 -0.00048
Br20 0.00040 -0.00005 0.00073
Br21 -0.00045 -0.00050 -0.00099
Br22 0.00070 0.00045 0.00054
Br23 0.00077 -0.00055 -0.00103
Br24 0.00064 -0.00043 0.00041
Br25 0.00294 -0.00063 0.00107
Br26 0.00006 -0.00083 -0.00041
Br27 -0.00526 0.00524 -0.01061
Br28 -0.00131 -0.00004 0.00009
Rb1 -0.00012 -0.00031 -0.00204
Rb2 0.00061 0.00021 0.00024
Rb3 0.00060 -0.00049 -0.00122
Sb1 -0.00373 0.01002 -0.02440
Sb2 -0.00105 -0.00078 0.00157
Sb3 -0.00063 0.00095 -0.00080
Sb4 0.00083 0.00354 0.00175
Sb5 0.00032 0.00055 0.00203

Br10 moved by 0.01500 0.00002 -0.00004
Br1 0.00112 -0.00261 0.00300
Br2 -0.00027 0.00010 0.00095
Br3 0.00085 -0.00049 0.00062
Br4 -0.00063 -0.00011 -0.00003
Br5 0.00126 0.00106 0.00005
Br6 0.00074 0.00158 0.00124
Br7 0.00094 0.00057 -0.00081
Br8 -0.00073 0.00006 -0.00016
Br9 -0.00012 -0.00045 -0.00005
Br10 -0.05354 0.03566 0.04384
Br11 0.00024 0.00070 -0.00092
Br12 0.00089 0.00037 0.00007
Br13 0.00030 -0.00067 0.00049
Br14 -0.00148 -0.00041 -0.00137
Br15 -0.00331 -0.00645 0.00295
Br16 -0.00075 0.00096 -0.00007
Br17 -0.00822 0.00154 0.00144
Br18 0.00235 -0.00264 0.00150
Br19 -0.00153 0.00042 -0.00112
Br20 0.00174 -0.00061 0.00158
Br21 -0.00028 -0.00012 -0.00074
Br22 0.00133 -0.00027 -0.00118
Br23 0.00118 -0.00011 -0.00004
Br24 0.00110 -0.00059 -0.00127
Br25 0.00100 0.00039 -0.00101
Br26 0.00120 -0.00107 -0.00036
Br27 0.00060 0.00082 0.00022
Br28 -0.00184 -0.00011 0.00069
Rb1 -0.00008 0.00026 0.00013
Rb2 0.00075 0.00088 -0.00001
Rb3 -0.00003 -0.00054 -0.00010
Sb1 -0.00097 -0.00109 0.00109
Sb2 -0.00134 -0.00039 -0.00167
Sb3 -0.00161 0.00222 0.00224
Sb4 -0.00082 0.00045 -0.00033
Sb5 0.05996 -0.02934 -0.05085

Br10 moved by -0.01500 -0.00002 0.00004
Br1 -0.00088 0.00100 -0.00185
Br2 -0.00014 0.00031 0.00048
Br3 0.00078 -0.00084 0.00171
Br4 -0.00031 -0.00014 -0.00032
Br5 -0.00034 -0.00001 -0.00002
Br6 -0.00016 -0.00025 -0.00066
Br7 0.00074 0.00049 -0.00092
Br8 0.00030 -0.00001 0.00123
Br9 -0.00022 -0.00034 0.00000
Br10 0.05383 -0.03540 -0.04334
Br11 0.00002 0.00070 -0.00047
Br12 -0.00125 -0.00176 0.00049
Br13 -0.00001 -0.00061 0.00053
Br14 -0.00107 0.00037 -0.00058
Br15 0.00269 0.00552 -0.00387
Br16 0.00017 -0.00050 -0.00033
Br17 0.00853 -0.00210 -0.00150
Br18 -0.00219 0.00057 -0.00106
Br19 -0.00035 -0.00026 -0.00039
Br20 -0.00020 0.00046 0.00015
Br21 -0.00063 -0.00048 -0.00077
Br22 0.00000 0.00151 0.00196
Br23 -0.00088 0.00097 -0.00037
Br24 0.00024 0.00029 0.00104
Br25 0.00054 0.00037 -0.00053
Br26 -0.00051 -0.00101 -0.00031
Br27 -0.00005 0.00011 -0.00004
Br28 -0.00115 0.00016 -0.00042
Rb1 -0.00022 0.00019 -0.00016
Rb2 0.00055 -0.00037 0.00051
Rb3 0.00013 -0.00013 -0.00032
Sb1 0.00011 0.00153 -0.00082
Sb2 -0.00046 0.00021 0.00188
Sb3 0.00014 -0.00104 -0.00271
Sb4 0.00158 0.00100 -0.00003
Sb5 -0.05934 0.02947 0.05181

Br10 moved by 0.00433 0.01436 -0.00002
Br1 -0.00060 0.00411 -0.00336
Br2 -0.00011 0.00046 0.00103
Br3 0.00081 -0.00048 0.00110
Br4 -0.00046 -0.00001 -0.00016
Br5 0.00113 0.00119 -0.00006
Br6 0.00156 0.00167 0.00341
Br7 0.00132 0.00097 -0.00097
Br8 -0.00079 0.00004 -0.00027
Br9 -0.00014 -0.00024 -0.00002
Br10 0.01889 -0.03456 -0.02508
Br11 0.00008 0.00061 -0.00048
Br12 0.00113 -0.00039 -0.00046
Br13 0.00027 -0.00013 0.00026
Br14 -0.00129 0.00028 -0.00075
Br15 -0.00497 0.00454 0.00328
Br16 -0.00046 0.00050 -0.00007
Br17 -0.00008 0.00020 0.00675
Br18 0.00015 -0.00113 0.00029
Br19 -0.00028 -0.00026 -0.00036
Br20 -0.00020 0.00061 0.00018
Br21 -0.00025 -0.00010 -0.00072
Br22 0.00082 0.00125 0.00100
Br23 -0.00024 0.00092 -0.00021
Br24 0.00071 0.00010 0.00009
Br25 0.00131 0.00037 -0.00136
Br26 0.00024 -0.00101 -0.00031
Br27 0.00048 0.00059 0.00023
Br28 -0.00144 0.00016 0.00001
Rb1 -0.00019 0.00000 -0.00023
Rb2 0.00076 -0.00071 0.00071
Rb3 0.00004 -0.00046 0.00005
Sb1 -0.00081 -0.00065 -0.00001
Sb2 -0.00212 -0.00023 -0.00005
Sb3 -0.00052 -0.00028 -0.00089
Sb4 -0.00021 -0.00126 -0.00021
Sb5 -0.01455 0.02338 0.01765

Br10 moved by -0.00433 -0.01436 0.00002
Br1 0.00092 -0.00582 0.00463
Br2 -0.00030 -0.00003 0.00041
Br3 0.00082 -0.00085 0.00124
Br4 -0.00048 -0.00024 -0.00018
Br5 -0.00025 -0.00014 0.00009
Br6 -0.00094 -0.00034 -0.00274
Br7 0.00037 0.00010 -0.00076
Br8 0.00038 0.00001 0.00135
Br9 -0.00020 -0.00054 -0.00005
Br10 -0.01797 0.03342 0.02360
Br11 0.00018 0.00079 -0.00090
Br12 -0.00146 -0.00099 0.00100
Br13 0.00002 -0.00115 0.00078
Br14 -0.00125 -0.00030 -0.00119
Br15 0.00450 -0.00557 -0.00430
Br16 -0.00012 -0.00005 -0.00034
Br17 0.00052 -0.00077 -0.00685
Br18 0.00001 -0.00092 0.00015
Br19 -0.00157 0.00040 -0.00111
Br20 0.00169 -0.00072 0.00152
Br21 -0.00065 -0.00050 -0.00080
Br22 0.00053 -0.00002 -0.00024
Br23 0.00056 -0.00006 -0.00019
Br24 0.00063 -0.00039 -0.00031
Br25 0.00022 0.00039 -0.00018
Br26 0.00042 -0.00105 -0.00038
Br27 0.00006 0.00033 -0.00005
Br28 -0.00155 -0.00011 0.00027
Rb1 -0.00011 0.00044 0.00020
Rb2 0.00055 0.00120 -0.00021
Rb3 0.00006 -0.00021 -0.00046
Sb1 -0.00005 0.00112 0.00030
Sb2 0.00029 -0.00004 0.00024
Sb3 -0.00089 0.00142 0.00039
Sb4 0.00094 0.00271 -0.00015
Sb5 0.01412 -0.02156 -0.01475

Br10 moved by 0.00505 0.00531 0.01309
Br1 0.00000 -0.00401 0.00201
Br2 -0.00012 0.00060 0.00096
Br3 0.00077 -0.00124 0.00167
Br4 -0.00047 -0.00012 -0.00021
Br5 0.00081 0.00096 -0.00014
Br6 0.00260 0.00299 0.00563
Br7 0.00146 0.00111 -0.00112
Br8 0.00060 -0.00003 0.00169
Br9 -0.00019 -0.00016 -0.00014
Br10 0.03216 -0.03817 -0.06799
Br11 0.00001 0.00066 -0.00060
Br12 -0.00067 -0.00141 0.00013
Br13 0.00007 -0.00081 0.00076
Br14 -0.00125 0.00054 -0.00057
Br15 -0.00034 0.00511 -0.00172
Br16 0.00024 -0.00081 -0.00029
Br17 0.00019 0.00509 0.01653
Br18 -0.00138 0.00005 -0.00048
Br19 -0.00001 -0.00040 -0.00015
Br20 -0.00051 0.00102 0.00011
Br21 -0.00048 -0.00019 -0.00075
Br22 0.00025 0.00118 0.00152
Br23 0.00022 0.00045 -0.00018
Br24 0.00045 0.00032 0.00056
Br25 0.00012 0.00028 0.00019
Br26 0.00069 -0.00098 -0.00016
Br27 -0.00030 -0.00032 -0.00014
Br28 -0.00142 0.00004 -0.00018
Rb1 -0.00022 0.00042 -0.00048
Rb2 0.00060 -0.00018 0.00032
Rb3 0.00009 -0.00002 -0.00035
Sb1 -0.00024 0.00248 -0.00118
Sb2 -0.00179 -0.00108 0.00139
Sb3 0.00042 -0.00012 -0.00168
Sb4 0.00086 0.00027 0.00085
Sb5 -0.03324 0.02649 0.04414

Br10 moved by -0.00505 -0.00531 -0.01309
Br1 0.00028 0.00239 -0.00087
Br2 -0.00029 -0.00017 0.00049
Br3 0.00086 -0.00009 0.00066
Br4 -0.00047 -0.00013 -0.00014
Br5 0.00007 0.00008 0.00016
Br6 -0.00190 -0.00156 -0.00482
Br7 0.00024 -0.00003 -0.00061
Br8 -0.00100 0.00009 -0.00059
Br9 -0.00015 -0.00063 0.00009
Br10 -0.03255 0.03806 0.06769
Br11 0.00025 0.00074 -0.00079
Br12 0.00028 0.00001 0.00044
Br13 0.00022 -0.00048 0.00027
Br14 -0.00130 -0.00056 -0.00137
Br15 -0.00022 -0.00600 0.00076
Br16 -0.00080 0.00123 -0.00012
Br17 0.00025 -0.00590 -0.01715
Br18 0.00156 -0.00210 0.00092
Br19 -0.00183 0.00054 -0.00132
Br20 0.00200 -0.00113 0.00158
Br21 -0.00042 -0.00041 -0.00077
Br22 0.00107 0.00005 -0.00074
Br23 0.00012 0.00039 -0.00023
Br24 0.00089 -0.00062 -0.00079
Br25 0.00139 0.00049 -0.00171
Br26 -0.00002 -0.00109 -0.00053
Br27 0.00082 0.00122 0.00031
Br28 -0.00155 0.00001 0.00045
Rb1 -0.00008 0.00004 0.00046
Rb2 0.00071 0.00069 0.00018
Rb3 0.00001 -0.00064 -0.00008
Sb1 -0.00062 -0.00202 0.00143
Sb2 -0.00005 0.00081 -0.00120
Sb3 -0.00182 0.00130 0.00119
Sb4 -0.00013 0.00122 -0.00118
Sb5 0.03420 -0.02578 -0.04205

Br11 moved by 0.01500 0.00002 -0.00004
Br1 0.00047 -0.00087 0.00056
Br2 0.00173 -0.00234 0.00079
Br3 0.00021 -0.00126 0.00158
Br4 -0.00037 -0.00010 -0.00040
Br5 0.00086 0.00077 -0.00040
Br6 0.00444 0.00254 -0.00658
Br7 0.00119 0.00078 -0.00111
Br8 0.00024 -0.00008 0.00059
Br9 0.00046 -0.00038 -0.00005
Br10 0.00075 -0.00063 -0.00088
Br11 -0.03185 0.00897 -0.00721
Br12 -0.00022 -0.00064 0.00026
Br13 0.00009 -0.00084 0.00073
Br14 0.00011 0.00798 -0.00241
Br15 -0.00043 -0.00056 -0.00045
Br16 -0.00015 0.00015 -0.00016
Br17 -0.00009 -0.00035 -0.00021
Br18 0.00046 -0.00136 0.00065
Br19 0.00553 -0.00024 0.00099
Br20 0.00471 0.00163 -0.00221
Br21 -0.00042 -0.00029 -0.00066
Br22 0.00252 -0.00157 0.00613
Br23 -0.00006 0.00064 -0.00015
Br24 0.00303 -0.00689 0.00179
Br25 0.00142 0.00089 -0.00121
Br26 0.00012 -0.00098 -0.00036
Br27 0.00043 0.00045 -0.00007
Br28 -0.00128 -0.00019 -0.00008
Rb1 -0.00106 0.00007 0.00001
Rb2 0.00039 0.00018 0.00009
Rb3 0.00058 -0.00037 -0.00024
Sb1 -0.00165 0.00060 0.00046
Sb2 -0.00204 0.00143 0.00193
Sb3 0.00986 -0.00828 0.00661
Sb4 0.00060 0.00026 -0.00011
Sb5 -0.00058 0.00089 0.00180

Br11 moved by -0.01500 -0.00002 0.00004
Br1 -0.00017 -0.00078 0.00062
Br2 -0.00210 0.00272 0.00065
Br3 0.00142 -0.00010 0.00078
Br4 -0.00058 -0.00015 0.00006
Br5 0.00000 0.00026 0.00044
Br6 -0.00383 -0.00120 0.00706
Br7 0.00051 0.00029 -0.00062
Br8 -0.00066 0.00012 0.00047
Br9 -0.00080 -0.00041 0.00000
Br10 0.00052 -0.00046 -0.00059
Br11 0.03212 -0.00733 0.00578
Br12 -0.00015 -0.00076 0.00030
Br13 0.00020 -0.00042 0.00029
Br14 -0.00265 -0.00793 0.00049
Br15 -0.00016 -0.00036 -0.00048
Br16 -0.00044 0.00030 -0.00024
Br17 0.00046 -0.00025 0.00011
Br18 -0.00026 -0.00072 -0.00020
Br19 -0.00766 0.00033 -0.00250
Br20 -0.00308 -0.00179 0.00388
Br21 -0.00048 -0.00030 -0.00085
Br22 -0.00121 0.00278 -0.00551
Br23 0.00039 0.00020 -0.00025
Br24 -0.00174 0.00672 -0.00202
Br25 0.00011 -0.00015 -0.00033
Br26 0.00054 -0.00108 -0.00033
Br27 0.00012 0.00048 0.00026
Br28 -0.00170 0.00024 0.00036
Rb1 0.00075 0.00038 -0.00003
Rb2 0.00091 0.00033 0.00040
Rb3 -0.00047 -0.00029 -0.00018
Sb1 0.00079 -0.00012 -0.00019
Sb2 0.00020 -0.00160 -0.00172
Sb3 -0.01108 0.00913 -0.00682
Sb4 0.00013 0.00120 -0.00026
Sb5 0.00003 0.00072 0.00120

Br11 moved by 0.00433 0.01436 -0.00002
Br1 0.00013 -0.00039 0.00063
Br2 -0.00224 -0.00005 -0.00301
Br3 0.00053 0.00227 -0.00220
Br4 -0.00046 0.00000 -0.00032
Br5 0.00076 0.00083 -0.00060
Br6 0.00232 0.00062 -0.00276
Br7 0.00121 0.00078 -0.00117
Br8 -0.00020 0.00092 0.00057
Br9 0.00031 0.00176 -0.00058
Br10 0.00067 -0.00066 -0.00078
Br11 -0.00080 -0.08748 0.05884
Br12 0.00004 -0.00034 0.00043
Br13 0.00009 -0.00067 0.00059
Br14 0.00296 0.01337 -0.00563
Br15 -0.00034 -0.00106 -0.00029
Br16 -0.00029 0.00049 -0.00026
Br17 0.00006 -0.00023 0.00017
Br18 0.00045 -0.00107 0.00124
Br19 0.00017 -0.00158 0.00139
Br20 0.00192 0.00138 -0.00178
Br21 -0.00045 -0.00023 -0.00076
Br22 0.00236 -0.00032 0.00199
Br23 -0.00016 0.00083 -0.00013
Br24 -0.00302 0.00526 -0.00257
Br25 0.00162 0.00461 -0.00047
Br26 0.00049 -0.00104 -0.00042
Br27 0.00042 0.00090 0.00006
Br28 -0.00154 -0.00022 -0.00006
Rb1 -0.00045 0.00038 0.00069
Rb2 0.00062 -0.00044 0.00030
Rb3 0.00029 -0.00138 -0.00017
Sb1 -0.00027 -0.00290 0.00069
Sb2 -0.00139 0.00136 0.00251
Sb3 -0.00544 0.06313 -0.04712
Sb4 0.00054 -0.00060 0.00003
Sb5 -0.00088 0.00176 0.00097

Br11 moved by -0.00433 -0.01436 0.00002
Br1 0.00017 -0.00127 0.00053
Br2 0.00184 0.00053 0.00449
Br3 0.00109 -0.00364 0.00455
Br4 -0.00048 -0.00025 -0.00002
Br5 0.00011 0.00020 0.00064
Br6 -0.00173 0.00067 0.00331
Br7 0.00049 0.00029 -0.00056
Br8 -0.00021 -0.00089 0.00050
Br9 -0.00064 -0.00253 0.00052
Br10 0.00061 -0.00042 -0.00069
Br11 0.00149 0.08590 -0.05726
Br12 -0.00041 -0.00105 0.00015
Br13 0.00021 -0.00061 0.00044
Br14 -0.00522 -0.01284 0.00360
Br15 -0.00025 0.00015 -0.00064
Br16 -0.00030 -0.00004 -0.00015
Br17 0.00031 -0.00036 -0.00028
Br18 -0.00028 -0.00099 -0.00081
Br19 -0.00196 0.00175 -0.00290
Br20 -0.00044 -0.00152 0.00351
Br21 -0.00045 -0.00036 -0.00075
Br22 -0.00099 0.00148 -0.00119
Br23 0.00048 0.00001 -0.00026
Br24 0.00421 -0.00544 0.00233
Br25 -0.00013 -0.00401 -0.00107
Br26 0.00017 -0.00102 -0.00026
Br27 0.00013 0.00003 0.00012
Br28 -0.00143 0.00027 0.00034
Rb1 0.00014 0.00008 -0.00071
Rb2 0.00069 0.00096 0.00019
Rb3 -0.00018 0.00070 -0.00025
Sb1 -0.00059 0.00336 -0.00042
Sb2 -0.00039 -0.00163 -0.00232
Sb3 0.00342 -0.05943 0.04370
Sb4 0.00019 0.00207 -0.00041
Sb5 0.00031 -0.00016 0.00203

Br11 moved by 0.00505 0.00531 0.01309
Br1 0.00036 -0.00063 0.00056
Br2 0.00178 -0.00230 0.00146
Br3 0.00064 -0.00279 0.00221
Br4 -0.00047 -0.00015 -0.00006
Br5 0.00035 0.00007 0.00106
Br6 -0.00322 -0.00262 0.00483
Br7 0.00097 0.00070 -0.00113
Br8 -0.00010 -0.00028 0.00023
Br9 0.00009 -0.00041 -0.00003
Br10 0.00048 -0.00036 -0.00071
Br11 -0.01360 0.02477 -0.04776
Br12 -0.00008 -0.00068 0.00051
Br13 0.00012 -0.00068 0.00073
Br14 0.00154 0.00620 -0.00338
Br15 -0.00038 -0.00055 -0.00049
Br16 -0.00034 0.00024 -0.00034
Br17 0.00006 -0.00036 0.00002
Br18 0.00129 -0.00057 0.00344
Br19 0.00193 0.00113 -0.00151
Br20 0.00275 -0.00077 0.00166
Br21 -0.00041 -0.00041 -0.00048
Br22 0.00479 -0.00416 0.00800
Br23 -0.00006 0.00048 0.00009
Br24 -0.00151 0.00138 -0.00129
Br25 0.00178 0.00075 -0.00184
Br26 0.00012 -0.00102 -0.00040
Br27 0.00046 0.00039 -0.00029
Br28 -0.00135 -0.00012 0.00015
Rb1 -0.00038 0.00088 0.00057
Rb2 0.00045 0.00033 -0.00025
Rb3 0.00027 -0.00049 -0.00023
Sb1 -0.00161 0.00084 0.00193
Sb2 -0.00192 0.00185 0.00149
Sb3 0.00490 -0.02232 0.03191
Sb4 0.00040 0.00122 -0.00149
Sb5 -0.00008 0.00044 0.00084

Br11 moved by -0.00505 -0.00531 -0.01309
Br1 -0.00006 -0.00103 0.00060
Br2 -0.00216 0.00269 -0.00001
Br3 0.00099 0.00144 0.00014
Br4 -0.00047 -0.00010 -0.00029
Br5 0.00052 0.00097 -0.00105
Br6 0.00394 0.00398 -0.00433
Br7 0.00073 0.00037 -0.00060
Br8 -0.00033 0.00033 0.00084
Br9 -0.00044 -0.00037 -0.00003
Br10 0.00080 -0.00073 -0.00075
Br11 0.01385 -0.02423 0.04664
Br12 -0.00029 -0.00071 0.00006
Br13 0.00017 -0.00059 0.00030
Br14 -0.00405 -0.00620 0.00143
Br15 -0.00022 -0.00037 -0.00045
Br16 -0.00025 0.00022 -0.00007
Br17 0.00031 -0.00024 -0.00013
Br18 -0.00106 -0.00147 -0.00287
Br19 -0.00380 -0.00099 0.00007
Br20 -0.00126 0.00064 0.00003
Br21 -0.00050 -0.00018 -0.00104
Br22 -0.00367 0.00546 -0.00758
Br23 0.00039 0.00037 -0.00049
Br24 0.00283 -0.00168 0.00109
Br25 -0.00024 0.00003 0.00032
Br26 0.00055 -0.00105 -0.00029
Br27 0.00009 0.00054 0.00048
Br28 -0.00163 0.00017 0.00014
Rb1 0.00008 -0.00043 -0.00060
Rb2 0.00085 0.00018 0.00075
Rb3 -0.00017 -0.00019 -0.00020
Sb1 0.00078 -0.00040 -0.00170
Sb2 0.00009 -0.00201 -0.00125
Sb3 -0.00625 0.02418 -0.03250
Sb4 0.00033 0.00023 0.00115
Sb5 -0.00047 0.00117 0.00216

Br12 moved by 0.01500 0.00002 -0.00004
Br1 0.00034 -0.00077 0.00080
Br2 -0.00013 0.00027 0.00079
Br3 0.00051 -0.00057 0.00136
Br4 -0.00131 -0.00184 -0.00221
Br5 0.00205 0.00101 0.00419
Br6 -0.00030 0.00103 0.00019
Br7 0.00093 0.00055 -0.00092
Br8 0.00044 -0.00028 0.00155
Br9 0.00398 0.00025 0.00320
Br10 0.00170 0.00047 -0.00209
Br11 0.00009 0.00095 -0.00066
Br12 -0.06989 -0.02390 -0.03159
Br13 0.00481 0.00438 0.00300
Br14 -0.00163 0.00008 -0.00083
Br15 0.00084 0.00231 -0.00149
Br16 -0.00034 0.00032 -0.00020
Br17 0.00088 -0.00031 0.00037
Br18 0.00004 -0.00083 0.00020
Br19 -0.00150 0.00075 -0.00149
Br20 0.00146 0.00027 0.00088
Br21 0.00297 0.00206 0.00251
Br22 0.00056 0.00101 0.00069
Br23 0.01302 0.00218 0.00267
Br24 -0.00072 0.00041 0.00048
Br25 0.00106 0.00025 -0.00089
Br26 0.00051 -0.00128 -0.00022
Br27 0.00046 0.00053 0.00024
Br28 -0.00171 0.00002 0.00008
Rb1 -0.00021 -0.00012 -0.00015
Rb2 0.00190 -0.00194 -0.00032
Rb3 0.00278 0.00055 -0.00296
Sb1 -0.00123 -0.00021 0.00011
Sb2 -0.00166 -0.00027 0.00013
Sb3 0.00120 -0.00066 -0.00134
Sb4 0.04081 0.01783 0.02087
Sb5 -0.00270 -0.00448 0.00303

Br12 moved by -0.01500 -0.00002 0.00004
Br1 -0.00005 -0.00088 0.00037
Br2 -0.00029 0.00016 0.00065
Br3 0.00112 -0.00076 0.00096
Br4 0.00034 0.00157 0.00183
Br5 -0.00119 -0.00001 -0.00408
Br6 0.00090 0.00030 0.00041
Br7 0.00077 0.00052 -0.00080
Br8 -0.00085 0.00032 -0.00047
Br9 -0.00445 -0.00104 -0.00341
Br10 -0.00043 -0.00160 0.00065
Br11 0.00016 0.00046 -0.00073
Br12 0.06748 0.02093 0.03054
Br13 -0.00447 -0.00549 -0.00201
Br14 -0.00092 -0.00010 -0.00111
Br15 -0.00143 -0.00322 0.00055
Br16 -0.00025 0.00013 -0.00021
Br17 -0.00050 -0.00031 -0.00046
Br18 0.00015 -0.00125 0.00025
Br19 -0.00037 -0.00059 -0.00001
Br20 0.00006 -0.00040 0.00083
Br21 -0.00388 -0.00265 -0.00402
Br22 0.00078 0.00020 0.00004
Br23 -0.01214 -0.00136 -0.00304
Br24 0.00204 -0.00068 -0.00067
Br25 0.00048 0.00051 -0.00065
Br26 0.00015 -0.00078 -0.00047
Br27 0.00008 0.00038 -0.00007
Br28 -0.00127 0.00003 0.00020
Rb1 -0.00010 0.00058 0.00013
Rb2 -0.00075 0.00258 0.00085
Rb3 -0.00262 -0.00119 0.00243
Sb1 0.00035 0.00066 0.00015
Sb2 -0.00016 0.00006 0.00005
Sb3 -0.00257 0.00182 0.00084
Sb4 -0.03829 -0.01509 -0.01945
Sb5 0.00211 0.00618 -0.00007

Br12 moved by 0.00433 0.01436 -0.00002
Br1 0.00034 -0.00067 0.00051
Br2 -0.00009 0.00059 0.00113
Br3 0.00053 -0.00084 0.00170
Br4 0.00141 0.00367 0.00634
Br5 -0.00116 0.00046 -0.00332
Br6 -0.00058 0.00107 0.00026
Br7 0.00104 0.00087 -0.00090
Br8 -0.00064 0.00091 -0.00101
Br9 0.00301 -0.00101 0.00353
Br10 0.00194 -0.00025 -0.00227
Br11 0.00018 0.00111 -0.00083
Br12 -0.04219 -0.05021 -0.02512
Br13 0.01077 0.00869 0.00276
Br14 -0.00129 0.00019 -0.00069
Br15 0.00200 0.00529 -0.00263
Br16 -0.00043 0.00020 -0.00007
Br17 0.00133 -0.00084 0.00104
Br18 -0.00015 -0.00093 0.00015
Br19 -0.00180 0.00069 -0.00158
Br20 0.00173 0.00044 0.00089
Br21 0.00271 0.00097 0.00190
Br22 0.00055 0.00080 0.00069
Br23 0.00127 -0.00044 0.00057
Br24 -0.00024 0.00144 0.00166
Br25 0.00108 -0.00002 -0.00083
Br26 0.00019 -0.00120 -0.00024
Br27 0.00086 0.00055 0.00070
Br28 -0.00151 0.00007 0.00009
Rb1 -0.00045 0.00013 -0.00054
Rb2 -0.00207 0.00294 0.00107
Rb3 0.00169 0.00058 -0.00186
Sb1 -0.00086 0.00204 -0.00020
Sb2 -0.00154 -0.00139 -0.00003
Sb3 0.00081 -0.00033 -0.00153
Sb4 0.02575 0.02554 0.01714
Sb5 -0.00420 -0.00107 0.00153

Br12 moved by -0.00433 -0.01436 0.00002
Br1 -0.00004 -0.00098 0.00066
Br2 -0.00033 -0.00018 0.00030
Br3 0.00110 -0.00048 0.00062
Br4 -0.00238 -0.00385 -0.00654
Br5 0.00198 0.00059 0.00328
Br6 0.00118 0.00026 0.00034
Br7 0.00065 0.00020 -0.00082
Br8 0.00024 -0.00084 0.00209
Br9 -0.00337 0.00030 -0.00365
Br10 -0.00071 -0.00083 0.00085
Br11 0.00008 0.00029 -0.00056
Br12 0.04029 0.04801 0.02444
Br13 -0.01015 -0.00955 -0.00179
Br14 -0.00125 -0.00022 -0.00126
Br15 -0.00267 -0.00639 0.00176
Br16 -0.00015 0.00026 -0.00033
Br17 -0.00098 0.00025 -0.00117
Br18 0.00035 -0.00114 0.00030
Br19 -0.00007 -0.00054 0.00009
Br20 -0.00021 -0.00057 0.00082
Br21 -0.00363 -0.00159 -0.00343
Br22 0.00079 0.00040 0.00003
Br23 -0.00101 0.00126 -0.00098
Br24 0.00161 -0.00177 -0.00194
Br25 0.00045 0.00078 -0.00070
Br26 0.00047 -0.00086 -0.00045
Br27 -0.00032 0.00037 -0.00053
Br28 -0.00146 -0.00002 0.00019
Rb1 0.00014 0.00033 0.00053
Rb2 0.00331 -0.00241 -0.00055
Rb3 -0.00156 -0.00127 0.00140
Sb1 -0.00006 -0.00164 0.00044
Sb2 -0.00025 0.00119 0.00022
Sb3 -0.00223 0.00152 0.00106
Sb4 -0.02350 -0.02353 -0.01619
Sb5 0.00373 0.00266 0.00147

Br12 moved by 0.00505 0.00531 0.01309
Br1 0.00032 -0.00079 0.00087
Br2 -0.00012 0.00040 0.00076
Br3 0.00042 -0.00063 0.00166
Br4 0.00223 0.00687 0.00752
Br5 0.00631 -0.00034 0.00782
Br6 -0.00025 0.00113 0.00031
Br7 0.00097 0.00080 -0.00099
Br8 0.00094 -0.00082 0.00210
Br9 0.00464 -0.00002 0.00445
Br10 0.00119 -0.00080 -0.00147
Br11 0.00012 0.00104 -0.00055
Br12 -0.06021 -0.03946 -0.06745
Br13 0.00407 0.00089 0.00179
Br14 -0.00145 0.00024 -0.00072
Br15 0.00097 0.00276 -0.00163
Br16 -0.00029 0.00031 -0.00002
Br17 0.00071 -0.00010 0.00026
Br18 -0.00012 -0.00083 0.00012
Br19 -0.00135 0.00077 -0.00143
Br20 0.00119 0.00032 0.00074
Br21 0.00436 0.00219 0.00240
Br22 0.00057 0.00128 0.00090
Br23 0.00160 0.00081 -0.00023
Br24 -0.00083 0.00216 0.00229
Br25 0.00099 0.00034 -0.00072
Br26 0.00069 -0.00127 -0.00021
Br27 0.00080 0.00075 0.00085
Br28 -0.00185 -0.00006 0.00011
Rb1 -0.00053 -0.00016 -0.00088
Rb2 -0.00105 0.00211 0.00105
Rb3 -0.00018 -0.00026 0.00053
Sb1 -0.00189 0.00002 -0.00088
Sb2 -0.00149 -0.00100 0.00045
Sb3 0.00134 -0.00119 -0.00229
Sb4 0.04011 0.02750 0.03851
Sb5 -0.00293 -0.00495 0.00400

Br12 moved by -0.00505 -0.00531 -0.01309
Br1 -0.00002 -0.00086 0.00031
Br2 -0.00030 0.00002 0.00068
Br3 0.00121 -0.00069 0.00066
Br4 -0.00320 -0.00680 -0.00754
Br5 -0.00527 0.00124 -0.00747
Br6 0.00085 0.00020 0.00029
Br7 0.00072 0.00028 -0.00074
Br8 -0.00137 0.00089 -0.00102
Br9 -0.00516 -0.00078 -0.00465
Br10 0.00009 -0.00026 -0.00001
Br11 0.00014 0.00036 -0.00083
Br12 0.05648 0.03612 0.06568
Br13 -0.00374 -0.00210 -0.00084
Br14 -0.00109 -0.00026 -0.00122
Br15 -0.00155 -0.00365 0.00068
Br16 -0.00030 0.00015 -0.00037
Br17 -0.00033 -0.00052 -0.00035
Br18 0.00032 -0.00124 0.00033
Br19 -0.00052 -0.00061 -0.00007
Br20 0.00033 -0.00046 0.00097
Br21 -0.00524 -0.00278 -0.00391
Br22 0.00077 -0.00008 -0.00018
Br23 -0.00122 0.00001 -0.00021
Br24 0.00221 -0.00252 -0.00258
Br25 0.00055 0.00042 -0.00081
Br26 -0.00002 -0.00079 -0.00047
Br27 -0.00025 0.00017 -0.00067
Br28 -0.00114 0.00011 0.00017
Rb1 0.00022 0.00060 0.00085
Rb2 0.00235 -0.00159 -0.00056
Rb3 0.00034 -0.00040 -0.00102
Sb1 0.00101 0.00046 0.00110
Sb2 -0.00033 0.00079 -0.00026
Sb3 -0.00277 0.00236 0.00180
Sb4 -0.03610 -0.02429 -0.03666
Sb5 0.00235 0.00655 -0.00106

Br13 moved by 0.01500 0.00002 -0.00004
Br1 0.00079 -0.00075 0.00038
Br2 0.00390 -0.00364 -0.00011
Br3 0.00129 -0.00060 0.00119
Br4 0.00238 0.00182 -0.00777
Br5 -0.00031 0.00088 -0.00035
Br6 0.00043 0.00068 0.00011
Br7 0.00081 0.00045 -0.00086
Br8 0.00172 0.00133 0.00181
Br9 -0.00018 -0.00074 0.00017
Br10 0.00079 -0.00045 -0.00092
Br11 0.00007 0.00066 -0.00068
Br12 0.00442 0.00877 -0.00090
Br13 -0.03230 -0.00175 0.00611
Br14 -0.00139 -0.00010 -0.00096
Br15 0.00007 0.00044 -0.00076
Br16 -0.00055 0.00042 -0.00006
Br17 0.00045 -0.00023 0.00004
Br18 0.00034 -0.00137 0.00021
Br19 0.00077 0.00235 -0.00175
Br20 0.00052 -0.00082 0.00120
Br21 0.00064 -0.00288 0.00679
Br22 0.00088 0.00067 0.00053
Br23 0.00181 -0.00773 0.00084
Br24 0.00049 -0.00002 -0.00005
Br25 0.00460 -0.00150 -0.00374
Br26 0.00017 -0.00100 -0.00041
Br27 -0.00004 0.00004 -0.00020
Br28 -0.00139 0.00003 0.00016
Rb1 0.00030 0.00019 0.00000
Rb2 -0.00147 0.00052 0.00010
Rb3 0.00051 -0.00020 -0.00021
Sb1 -0.00083 0.00084 0.00002
Sb2 -0.00102 -0.00010 0.00038
Sb3 -0.00060 0.00045 -0.00027
Sb4 0.01293 0.00416 -0.00212
Sb5 -0.00104 -0.00080 0.00210

Br13 moved by -0.01500 -0.00002 0.00004
Br1 -0.00049 -0.00089 0.00078
Br2 -0.00441 0.00418 0.00154
Br3 0.00034 -0.00072 0.00112
Br4 -0.00334 -0.00208 0.00754
Br5 0.00118 0.00019 0.00034
Br6 0.00013 0.00067 0.00048
Br7 0.00088 0.00062 -0.00087
Br8 -0.00218 -0.00130 -0.00078
Br9 -0.00015 -0.00006 -0.00021
Br10 0.00048 -0.00063 -0.00055
Br11 0.00019 0.00075 -0.00070
Br12 -0.00483 -0.01030 0.00146
Br13 0.03274 0.00023 -0.00480
Br14 -0.00116 0.00008 -0.00099
Br15 -0.00067 -0.00135 -0.00018
Br16 -0.00003 0.00003 -0.00034
Br17 -0.00008 -0.00037 -0.00014
Br18 -0.00015 -0.00071 0.00023
Br19 -0.00272 -0.00211 0.00019
Br20 0.00106 0.00071 0.00051
Br21 -0.00154 0.00228 -0.00822
Br22 0.00046 0.00055 0.00020
Br23 -0.00151 0.00851 -0.00125
Br24 0.00085 -0.00028 -0.00018
Br25 -0.00301 0.00224 0.00212
Br26 0.00048 -0.00106 -0.00028
Br27 0.00058 0.00088 0.00038
Br28 -0.00159 0.00002 0.00012
Rb1 -0.00060 0.00026 -0.00001
Rb2 0.00279 -0.00002 0.00040
Rb3 -0.00041 -0.00046 -0.00021
Sb1 -0.00003 -0.00035 0.00021
Sb2 -0.00080 -0.00008 -0.00017
Sb3 -0.00079 0.00068 -0.00021
Sb4 -0.01213 -0.00249 0.00159
Sb5 0.00048 0.00240 0.00090

Br13 moved by 0.00433 0.01436 -0.00002
Br1 0.00070 -0.00070 -0.00011
Br2 -0.00258 0.00209 0.00180
Br3 0.00090 -0.00098 0.00114
Br4 -0.00186 0.00086 -0.00126
Br5 0.00070 0.00354 -0.00330
Br6 0.00092 0.00040 0.00028
Br7 0.00083 0.00060 -0.00082
Br8 0.00090 -0.00043 0.00117
Br9 -0.00011 -0.00136 0.00074
Br10 0.00065 0.00000 -0.00116
Br11 -0.00010 0.00071 -0.00067
Br12 0.00567 0.00951 -0.00334
Br13 -0.00985 -0.08177 0.04401
Br14 -0.00119 -0.00003 -0.00097
Br15 0.00012 0.00176 -0.00117
Br16 -0.00049 0.00010 -0.00022
Br17 -0.00012 -0.00026 -0.00019
Br18 -0.00045 -0.00036 0.00005
Br19 0.00030 0.00362 -0.00259
Br20 0.00005 -0.00007 0.00105
Br21 0.00192 -0.00106 0.00249
Br22 0.00076 0.00043 0.00050
Br23 -0.00319 0.00736 -0.00396
Br24 0.00043 -0.00014 0.00003
Br25 0.00201 -0.00234 -0.00058
Br26 -0.00020 -0.00108 -0.00032
Br27 0.00028 -0.00007 -0.00024
Br28 -0.00122 0.00005 0.00020
Rb1 0.00001 0.00066 -0.00041
Rb2 -0.00060 0.00138 0.00003
Rb3 0.00028 0.00201 0.00081
Sb1 -0.00138 0.00321 0.00089
Sb2 -0.00074 -0.00120 -0.00059
Sb3 -0.00082 0.00092 -0.00027
Sb4 0.00803 0.05415 -0.03608
Sb5 -0.00055 -0.00153 0.00307

Br13 moved by -0.00433 -0.01436 0.00002
Br1 -0.00039 -0.00094 0.00129
Br2 0.00214 -0.00169 -0.00037
Br3 0.00074 -0.00036 0.00120
Br4 0.00087 -0.00105 0.00096
Br5 0.00018 -0.00249 0.00331
Br6 -0.00031 0.00092 0.00032
Br7 0.00086 0.00048 -0.00090
Br8 -0.00128 0.00054 -0.00008
Br9 -0.00023 0.00059 -0.00082
Br10 0.00062 -0.00109 -0.00029
Br11 0.00035 0.00068 -0.00071
Br12 -0.00641 -0.01137 0.00393
Br13 0.01038 0.08344 -0.04575
Br14 -0.00136 -0.00001 -0.00098
Br15 -0.00072 -0.00264 0.00025
Br16 -0.00009 0.00036 -0.00018
Br17 0.00050 -0.00034 0.00008
Br18 0.00065 -0.00171 0.00040
Br19 -0.00211 -0.00335 0.00102
Br20 0.00143 -0.00005 0.00065
Br21 -0.00278 0.00051 -0.00400
Br22 0.00059 0.00076 0.00022
Br23 0.00376 -0.00678 0.00356
Br24 0.00092 -0.00017 -0.00026
Br25 -0.00053 0.00313 -0.00088
Br26 0.00086 -0.00098 -0.00036
Br27 0.00026 0.00099 0.00042
Br28 -0.00177 0.00000 0.00008
Rb1 -0.00032 -0.00019 0.00038
Rb2 0.00191 -0.00089 0.00049
Rb3 -0.00018 -0.00277 -0.00131
Sb1 0.00050 -0.00285 -0.00066
Sb2 -0.00109 0.00099 0.00078
Sb3 -0.00058 0.00030 -0.00021
Sb4 -0.00736 -0.05515 0.03850
Sb5 0.00002 0.00318 -0.00008

Br13 moved by 0.00505 0.00531 0.01309
Br1 0.00002 -0.00096 0.00149
Br2 -0.00040 0.00000 -0.00018
Br3 0.00135 -0.00074 0.00264
Br4 -0.00409 -0.00323 0.00379
Br5 -0.00007 -0.00145 0.00058
Br6 0.00034 0.00064 0.00039
Br7 0.00101 0.00075 -0.00107
Br8 0.00142 0.00184 0.00200
Br9 -0.00028 -0.00030 -0.00007
Br10 0.00067 -0.00056 -0.00060
Br11 0.00023 0.00071 -0.00055
Br12 0.00528 0.00675 -0.00142
Br13 -0.00646 0.00835 -0.04067
Br14 -0.00118 0.00003 -0.00067
Br15 0.00000 0.00054 -0.00048
Br16 -0.00040 0.00043 0.00008
Br17 0.00028 -0.00014 0.00005
Br18 0.00011 -0.00109 0.00014
Br19 0.00058 0.00024 -0.00002
Br20 0.00007 -0.00026 0.00114
Br21 0.00313 -0.00608 0.00957
Br22 0.00088 0.00060 0.00063
Br23 -0.00265 0.00215 -0.00182
Br24 0.00056 0.00004 0.00016
Br25 -0.00093 0.00189 0.00048
Br26 0.00081 -0.00106 -0.00037
Br27 0.00035 0.00059 0.00043
Br28 -0.00180 0.00004 0.00011
Rb1 0.00007 0.00010 -0.00073
Rb2 -0.00009 0.00053 0.00118
Rb3 0.00023 0.00003 -0.00004
Sb1 -0.00046 -0.00184 -0.00099
Sb2 -0.00125 -0.00046 0.00068
Sb3 -0.00080 0.00098 -0.00153
Sb4 0.00412 -0.00869 0.02383
Sb5 -0.00061 -0.00038 0.00183

Br13 moved by -0.00505 -0.00531 -0.01309
Br1 0.00028 -0.00068 -0.00033
Br2 0.00003 0.00040 0.00163
Br3 0.00027 -0.00058 -0.00032
Br4 0.00308 0.00296 -0.00410
Br5 0.00095 0.00251 -0.00059
Br6 0.00023 0.00070 0.00020
Br7 0.00069 0.00031 -0.00065
Br8 -0.00191 -0.00182 -0.00097
Br9 -0.00005 -0.00051 0.00003
Br10 0.00061 -0.00053 -0.00088
Br11 0.00003 0.00069 -0.00084
Br12 -0.00569 -0.00817 0.00201
Br13 0.00689 -0.00913 0.04161
Br14 -0.00137 -0.00006 -0.00128
Br15 -0.00059 -0.00145 -0.00045
Br16 -0.00019 0.00001 -0.00049
Br17 0.00010 -0.00046 -0.00015
Br18 0.00009 -0.00098 0.00031
Br19 -0.00252 -0.00006 -0.00155
Br20 0.00150 0.00017 0.00058
Br21 -0.00385 0.00535 -0.01078
Br22 0.00046 0.00061 0.00009
Br23 0.00295 -0.00121 0.00141
Br24 0.00078 -0.00034 -0.00039
Br25 0.00247 -0.00113 -0.00202
Br26 -0.00016 -0.00100 -0.00032
Br27 0.00020 0.00033 -0.00025
Br28 -0.00117 0.00001 0.00017
Rb1 -0.00037 0.00034 0.00071
Rb2 0.00141 -0.00003 -0.00068
Rb3 -0.00013 -0.00080 -0.00049
Sb1 -0.00039 0.00235 0.00125
Sb2 -0.00057 0.00025 -0.00050
Sb3 -0.00060 0.00017 0.00104
Sb4 -0.00350 0.00979 -0.02416
Sb5 0.00005 0.00201 0.00116

Br14 moved by 0.01500 0.00002 -0.00004
Br1 0.00030 -0.00082 0.00065
Br2 -0.00028 0.00006 0.00040
Br3 0.00468 -0.00028 0.00857
Br4 -0.00040 -0.00005 -0.00026
Br5 0.00018 0.00059 0.00031
Br6 0.00052 -0.00188 -0.00183
Br7 0.00015 -0.00027 -0.00042
Br8 -0.00009 0.00016 0.00063
Br9 0.00456 0.00315 0.00130
Br10 0.00043 -0.00050 -0.00064
Br11 0.00153 0.00454 0.00043
Br12 -0.00053 -0.00061 0.00017
Br13 0.00003 -0.00051 0.00061
Br14 -0.08129 -0.02982 -0.03900
Br15 -0.00038 -0.00096 -0.00019
Br16 -0.00018 0.00025 -0.00023
Br17 0.00514 -0.00087 0.00343
Br18 0.00053 -0.00135 0.00028
Br19 -0.00111 -0.00013 -0.00071
Br20 0.00090 -0.00098 0.00021
Br21 -0.00047 0.00027 -0.00064
Br22 0.00350 0.00306 0.00328
Br23 -0.00159 0.00095 0.00034
Br24 0.01444 0.00239 0.00233
Br25 0.00081 0.00069 -0.00053
Br26 0.00034 -0.00105 -0.00036
Br27 0.00104 0.00153 0.00003
Br28 -0.00151 -0.00009 0.00009
Rb1 0.00040 0.00000 -0.00184
Rb2 0.00056 0.00005 0.00022
Rb3 0.00337 -0.00434 0.00055
Sb1 -0.00104 0.00003 -0.00086
Sb2 -0.00040 0.00076 0.00003
Sb3 0.04382 0.02573 0.02236
Sb4 0.00189 -0.00026 -0.00090
Sb5 0.00016 0.00055 0.00218

Br14 moved by -0.01500 -0.00002 0.00004
Br1 -0.00001 -0.00084 0.00052
Br2 -0.00013 0.00036 0.00105
Br3 -0.00307 -0.00098 -0.00642
Br4 -0.00054 -0.00019 -0.00008
Br5 0.00069 0.00044 -0.00028
Br6 0.00010 0.00324 0.00246
Br7 0.00155 0.00134 -0.00131
Br8 -0.00033 -0.00010 0.00045
Br9 -0.00476 -0.00379 -0.00132
Br10 0.00083 -0.00058 -0.00082
Br11 -0.00126 -0.00322 -0.00179
Br12 0.00017 -0.00078 0.00039
Br13 0.00026 -0.00077 0.00041
Br14 0.08070 0.03150 0.03880
Br15 -0.00022 0.00003 -0.00073
Br16 -0.00040 0.00021 -0.00018
Br17 -0.00464 0.00024 -0.00339
Br18 -0.00034 -0.00072 0.00016
Br19 -0.00076 0.00028 -0.00079
Br20 0.00064 0.00081 0.00150
Br21 -0.00043 -0.00087 -0.00088
Br22 -0.00213 -0.00184 -0.00255
Br23 0.00193 -0.00014 -0.00079
Br24 -0.01372 -0.00273 -0.00255
Br25 0.00072 0.00007 -0.00101
Br26 0.00032 -0.00101 -0.00033
Br27 -0.00051 -0.00062 0.00016
Br28 -0.00147 0.00014 0.00019
Rb1 -0.00057 0.00045 0.00171
Rb2 0.00075 0.00046 0.00028
Rb3 -0.00332 0.00381 -0.00099
Sb1 0.00020 0.00044 0.00112
Sb2 -0.00141 -0.00098 0.00016
Sb3 -0.04698 -0.02643 -0.02451
Sb4 -0.00119 0.00174 0.00056
Sb5 -0.00069 0.00104 0.00081

Br14 moved by 0.00433 0.01436 -0.00002
Br1 0.00022 -0.00059 0.00043
Br2 -0.00029 -0.00027 0.00037
Br3 -0.00009 -0.00075 -0.00106
Br4 -0.00048 -0.00017 -0.00016
Br5 0.00000 -0.00006 0.00088
Br6 0.00098 0.00531 0.00626
Br7 0.00051 0.00002 -0.00055
Br8 -0.00037 0.00028 0.00070
Br9 0.00430 0.00286 0.00156
Br10 0.00020 -0.00013 -0.00012
Br11 0.00799 0.01236 -0.00085
Br12 -0.00020 -0.00050 0.00042
Br13 0.00003 -0.00059 0.00062
Br14 -0.05272 -0.06481 -0.03691
Br15 -0.00018 -0.00115 0.00002
Br16 -0.00027 0.00027 -0.00014
Br17 0.00221 0.00053 0.00140
Br18 0.00042 -0.00122 0.00013
Br19 -0.00249 0.00041 -0.00121
Br20 0.00134 0.00080 0.00192
Br21 -0.00040 -0.00003 -0.00030
Br22 0.00413 0.00236 0.00332
Br23 -0.00143 0.00189 0.00202
Br24 0.00356 -0.00092 0.00088
Br25 0.00071 0.00107 -0.00018
Br26 0.00025 -0.00105 -0.00031
Br27 0.00137 0.00261 -0.00079
Br28 -0.00150 -0.00008 0.00008
Rb1 -0.00060 0.00081 0.00035
Rb2 0.00059 -0.00006 0.00039
Rb3 -0.00196 0.00273 -0.00049
Sb1 -0.00080 -0.00073 -0.00141
Sb2 -0.00054 0.00073 0.00028
Sb3 0.03473 0.03736 0.02392
Sb4 0.00187 0.00062 -0.00143
Sb5 -0.00111 0.00008 -0.00002

Br14 moved by -0.00433 -0.01436 0.00002
Br1 0.00008 -0.00106 0.00075
Br2 -0.00012 0.00070 0.00108
Br3 0.00179 -0.00054 0.00344
Br4 -0.00046 -0.00008 -0.00018
Br5 0.00087 0.00109 -0.00086
Br6 -0.00033 -0.00409 -0.00585
Br7 0.00118 0.00105 -0.00117
Br8 -0.00006 -0.00022 0.00037
Br9 -0.00449 -0.00355 -0.00156
Br10 0.00107 -0.00096 -0.00135
Br11 -0.00802 -0.01150 -0.00045
Br12 -0.00018 -0.00090 0.00015
Br13 0.00026 -0.00069 0.00041
Br14 0.05268 0.06634 0.03675
Br15 -0.00041 0.00024 -0.00095
Br16 -0.00032 0.00018 -0.00026
Br17 -0.00185 -0.00111 -0.00152
Br18 -0.00024 -0.00084 0.00031
Br19 0.00065 -0.00026 -0.00028
Br20 0.00019 -0.00097 -0.00023
Br21 -0.00050 -0.00055 -0.00120
Br22 -0.00277 -0.00114 -0.00258
Br23 0.00172 -0.00102 -0.00238
Br24 -0.00229 0.00067 -0.00108
Br25 0.00084 -0.00033 -0.00137
Br26 0.00041 -0.00100 -0.00038
Br27 -0.00080 -0.00162 0.00091
Br28 -0.00148 0.00013 0.00019
Rb1 0.00030 -0.00035 -0.00038
Rb2 0.00071 0.00056 0.00011
Rb3 0.00193 -0.00324 0.00006
Sb1 -0.00008 0.00123 0.00164
Sb2 -0.00127 -0.00096 -0.00009
Sb3 -0.03846 -0.03755 -0.02614
Sb4 -0.00111 0.00083 0.00107
Sb5 0.00054 0.00151 0.00303

Br14 moved by 0.00505 0.00531 0.01309
Br1 0.00017 -0.00084 0.00040
Br2 -0.00037 0.00003 0.00039
Br3 0.00951 -0.00169 0.01199
Br4 -0.00030 -0.00001 -0.00012
Br5 0.00008 0.00015 0.00089
Br6 0.00134 0.00822 0.00707
Br7 -0.00021 -0.00068 -0.00022
Br8 -0.00009 0.00053 0.00044
Br9 0.00503 0.00465 0.00019
Br10 0.00008 -0.00007 -0.00008
Br11 0.00214 0.00216 -0.00086
Br12 -0.00015 -0.00038 0.00042
Br13 0.00009 -0.00059 0.00087
Br14 -0.07184 -0.05337 -0.07222
Br15 -0.00039 -0.00116 -0.00008
Br16 -0.00033 0.00042 -0.00052
Br17 0.00552 -0.00075 0.00397
Br18 0.00081 -0.00200 0.00098
Br19 -0.00236 0.00063 -0.00166
Br20 0.00225 -0.00032 0.00241
Br21 -0.00053 0.00050 -0.00038
Br22 0.00452 0.00315 0.00318
Br23 -0.00153 0.00283 0.00285
Br24 0.00200 0.00010 -0.00047
Br25 0.00076 0.00075 -0.00062
Br26 0.00029 -0.00106 -0.00036
Br27 0.00099 0.00081 0.00042
Br28 -0.00154 -0.00005 0.00018
Rb1 -0.00235 0.00105 0.00249
Rb2 0.00060 -0.00006 -0.00008
Rb3 0.00103 -0.00142 0.00019
Sb1 -0.00065 -0.00133 0.00147
Sb2 -0.00044 0.00144 -0.00027
Sb3 0.04389 0.03832 0.03841
Sb4 0.00148 -0.00026 -0.00213
Sb5 0.00048 0.00029 0.00084

Br14 moved by -0.00505 -0.00531 -0.01309
Br1 0.00012 -0.00081 0.00078
Br2 -0.00004 0.00039 0.00105
Br3 -0.00816 0.00054 -0.01010
Br4 -0.00064 -0.00023 -0.00022
Br5 0.00078 0.00088 -0.00086
Br6 -0.00067 -0.00720 -0.00677
Br7 0.00192 0.00175 -0.00151
Br8 -0.00033 -0.00046 0.00063
Br9 -0.00525 -0.00532 -0.00028
Br10 0.00118 -0.00101 -0.00139
Br11 -0.00188 -0.00078 -0.00048
Br12 -0.00022 -0.00101 0.00014
Br13 0.00020 -0.00069 0.00015
Br14 0.07265 0.05603 0.07263
Br15 -0.00020 0.00023 -0.00085
Br16 -0.00026 0.00002 0.00011
Br17 -0.00501 0.00012 -0.00397
Br18 -0.00061 -0.00009 -0.00052
Br19 0.00051 -0.00047 0.00019
Br20 -0.00076 0.00021 -0.00072
Br21 -0.00036 -0.00108 -0.00110
Br22 -0.00317 -0.00194 -0.00244
Br23 0.00181 -0.00192 -0.00318
Br24 -0.00067 -0.00037 0.00028
Br25 0.00077 0.00000 -0.00093
Br26 0.00037 -0.00100 -0.00033
Br27 -0.00048 0.00007 -0.00022
Br28 -0.00144 0.00010 0.00011
Rb1 0.00210 -0.00060 -0.00255
Rb2 0.00071 0.00056 0.00058
Rb3 -0.00092 0.00075 -0.00059
Sb1 -0.00015 0.00182 -0.00118
Sb2 -0.00139 -0.00165 0.00045
Sb3 -0.04880 -0.03986 -0.04086
Sb4 -0.00072 0.00171 0.00178
Sb5 -0.00099 0.00129 0.00218

Br15 moved by 0.01500 0.00002 -0.00004
Br1 0.00017 -0.00117 -0.00058
Br2 0.00142 0.00104 0.00188
Br3 0.00088 -0.00052 0.00106
Br4 -0.00043 -0.00012 0.00000
Br5 0.00063 0.00075 0.00009
Br6 0.00019 0.00074 0.00028
Br7 0.00557 0.00192 -0.00068
Br8 -0.00028 -0.00003 0.00043
Br9 -0.00005 -0.00029 -0.00007
Br10 -0.00235 -0.00459 0.00200
Br11 0.00000 0.00069 -0.00073
Br12 0.00094 0.00139 0.00044
Br13 0.00052 -0.00032 0.00057
Br14 -0.00135 0.00013 -0.00111
Br15 -0.02122 -0.00760 0.00057
Br16 -0.00011 0.00005 -0.00025
Br17 -0.00227 -0.00701 0.00318
Br18 0.00345 -0.00271 0.00214
Br19 -0.00100 0.00018 -0.00069
Br20 0.00084 -0.00013 0.00084
Br21 -0.00004 0.00002 -0.00051
Br22 0.00074 0.00072 0.00042
Br23 0.00031 0.00049 -0.00012
Br24 0.00097 -0.00030 -0.00033
Br25 0.00081 0.00038 -0.00078
Br26 0.00146 -0.00060 0.00068
Br27 0.00028 0.00039 0.00021
Br28 -0.00131 -0.00012 -0.00004
Rb1 -0.00017 0.00014 -0.00003
Rb2 0.00077 -0.00011 0.00011
Rb3 -0.00001 -0.00037 -0.00001
Sb1 -0.00069 0.00031 0.00045
Sb2 -0.00172 -0.00011 -0.00202
Sb3 -0.00100 0.00047 -0.00001
Sb4 -0.00130 -0.00015 -0.00135
Sb5 0.01535 0.01644 -0.00606

Br15 moved by -0.01500 -0.00002 0.00004
Br1 0.00013 -0.00048 0.00176
Br2 -0.00189 -0.00066 -0.00048
Br3 0.00074 -0.00081 0.00127
Br4 -0.00051 -0.00013 -0.00035
Br5 0.00023 0.00027 -0.00007
Br6 0.00041 0.00059 0.00032
Br7 -0.00390 -0.00101 -0.00098
Br8 -0.00015 0.00008 0.00064
Br9 -0.00029 -0.00050 0.00002
Br10 0.00366 0.00350 -0.00348
Br11 0.00026 0.00071 -0.00066
Br12 -0.00133 -0.00282 0.00013
Br13 -0.00023 -0.00098 0.00046
Br14 -0.00119 -0.00016 -0.00083
Br15 0.02097 0.00709 -0.00167
Br16 -0.00048 0.00041 -0.00015
Br17 0.00268 0.00644 -0.00332
Br18 -0.00325 0.00074 -0.00177
Br19 -0.00086 -0.00003 -0.00080
Br20 0.00068 0.00000 0.00087
Br21 -0.00086 -0.00062 -0.00101
Br22 0.00060 0.00048 0.00031
Br23 0.00001 0.00036 -0.00028
Br24 0.00036 0.00000 0.00010
Br25 0.00073 0.00038 -0.00076
Br26 -0.00079 -0.00144 -0.00134
Br27 0.00027 0.00054 -0.00002
Br28 -0.00168 0.00018 0.00033
Rb1 -0.00014 0.00032 0.00000
Rb2 0.00053 0.00062 0.00039
Rb3 0.00011 -0.00030 -0.00041
Sb1 -0.00016 0.00015 -0.00021
Sb2 -0.00021 -0.00006 0.00226
Sb3 -0.00039 0.00070 -0.00047
Sb4 0.00207 0.00164 0.00101
Sb5 -0.01614 -0.01519 0.00920

Br15 moved by 0.00433 0.01436 -0.00002
Br1 -0.00039 -0.00013 -0.00007
Br2 0.00188 0.00065 0.00192
Br3 0.00080 -0.00040 0.00063
Br4 -0.00060 0.00044 0.00044
Br5 0.00089 0.00134 0.00029
Br6 0.00050 0.00046 0.00053
Br7 0.00099 0.00155 -0.00139
Br8 0.00000 0.00022 0.00037
Br9 -0.00007 -0.00013 -0.00078
Br10 -0.00599 0.00514 0.00563
Br11 -0.00001 0.00012 -0.00053
Br12 0.00280 0.00497 0.00079
Br13 0.00111 0.00137 0.00050
Br14 -0.00178 -0.00053 -0.00137
Br15 -0.01343 -0.12518 0.03763
Br16 0.00017 -0.00018 -0.00116
Br17 -0.00832 -0.00109 -0.00632
Br18 0.00304 -0.00368 0.00266
Br19 -0.00036 -0.00013 -0.00094
Br20 -0.00003 0.00043 0.00059
Br21 -0.00001 0.00001 -0.00038
Br22 0.00099 0.00090 0.00063
Br23 0.00016 0.00085 0.00010
Br24 0.00120 -0.00071 -0.00091
Br25 0.00050 0.00060 -0.00077
Br26 0.00160 -0.00044 0.00094
Br27 -0.00002 0.00020 -0.00043
Br28 -0.00144 -0.00017 -0.00022
Rb1 -0.00015 -0.00014 0.00034
Rb2 0.00103 -0.00105 0.00014
Rb3 -0.00008 -0.00065 0.00032
Sb1 -0.00074 0.00002 0.00298
Sb2 -0.00696 0.00311 -0.00188
Sb3 -0.00143 0.00174 0.00042
Sb4 -0.00267 -0.00332 -0.00258
Sb5 0.02678 0.11381 -0.03815

Br15 moved by -0.00433 -0.01436 0.00002
Br1 0.00068 -0.00150 0.00120
Br2 -0.00235 -0.00023 -0.00050
Br3 0.00083 -0.00093 0.00170
Br4 -0.00034 -0.00069 -0.00079
Br5 -0.00002 -0.00031 -0.00027
Br6 0.00010 0.00086 0.00007
Br7 0.00069 -0.00046 -0.00034
Br8 -0.00043 -0.00017 0.00069
Br9 -0.00027 -0.00066 0.00072
Br10 0.00719 -0.00609 -0.00705
Br11 0.00027 0.00128 -0.00086
Br12 -0.00315 -0.00633 -0.00021
Br13 -0.00082 -0.00270 0.00051
Br14 -0.00078 0.00049 -0.00058
Br15 0.01234 0.11739 -0.03576
Br16 -0.00076 0.00064 0.00076
Br17 0.00860 0.00044 0.00617
Br18 -0.00288 0.00163 -0.00222
Br19 -0.00150 0.00028 -0.00054
Br20 0.00154 -0.00056 0.00111
Br21 -0.00089 -0.00061 -0.00114
Br22 0.00036 0.00031 0.00009
Br23 0.00017 0.00000 -0.00050
Br24 0.00015 0.00040 0.00067
Br25 0.00104 0.00017 -0.00078
Br26 -0.00092 -0.00162 -0.00159
Br27 0.00056 0.00073 0.00062
Br28 -0.00155 0.00021 0.00050
Rb1 -0.00016 0.00060 -0.00037
Rb2 0.00028 0.00155 0.00036
Rb3 0.00018 -0.00002 -0.00074
Sb1 -0.00012 0.00040 -0.00270
Sb2 0.00522 -0.00337 0.00205
Sb3 0.00002 -0.00055 -0.00090
Sb4 0.00338 0.00479 0.00220
Sb5 -0.02669 -0.10538 0.03841

Br15 moved by 0.00505 0.00531 0.01309
Br1 -0.00058 0.00017 0.00386
Br2 0.00185 0.00088 0.00149
Br3 0.00088 -0.00066 0.00120
Br4 -0.00047 -0.00012 -0.00004
Br5 0.00045 0.00050 0.00003
Br6 0.00048 0.00055 0.00049
Br7 0.00216 0.00046 -0.00078
Br8 -0.00022 -0.00019 0.00060
Br9 -0.00005 -0.00028 -0.00007
Br10 0.00048 0.00317 -0.00121
Br11 0.00006 0.00064 -0.00073
Br12 0.00028 0.00012 0.00039
Br13 0.00033 -0.00039 0.00083
Br14 -0.00124 0.00020 -0.00100
Br15 -0.00896 -0.01351 -0.01254
Br16 -0.00011 -0.00005 -0.00030
Br17 -0.00097 -0.00780 0.00308
Br18 0.00075 -0.00144 0.00057
Br19 -0.00037 -0.00006 -0.00029
Br20 0.00034 0.00027 0.00087
Br21 -0.00033 -0.00024 -0.00060
Br22 0.00076 0.00064 0.00046
Br23 0.00018 0.00047 -0.00018
Br24 0.00086 -0.00017 -0.00032
Br25 0.00073 0.00016 -0.00056
Br26 0.00172 -0.00024 0.00131
Br27 0.00036 0.00038 0.00000
Br28 -0.00124 0.00001 0.00025
Rb1 -0.00015 0.00017 -0.00008
Rb2 0.00069 -0.00004 0.00028
Rb3 0.00004 -0.00028 -0.00009
Sb1 -0.00078 0.00176 -0.00019
Sb2 -0.00176 0.00051 0.00027
Sb3 -0.00100 0.00053 -0.00042
Sb4 -0.00023 0.00065 -0.00078
Sb5 0.00507 0.01324 0.00422

Br15 moved by -0.00505 -0.00531 -0.01309
Br1 0.00084 -0.00177 -0.00255
Br2 -0.00235 -0.00049 -0.00008
Br3 0.00075 -0.00067 0.00113
Br4 -0.00046 -0.00013 -0.00031
Br5 0.00041 0.00052 -0.00001
Br6 0.00011 0.00078 0.00011
Br7 -0.00045 0.00061 -0.00095
Br8 -0.00021 0.00024 0.00046
Br9 -0.00029 -0.00051 0.00002
Br10 0.00080 -0.00423 -0.00031
Br11 0.00020 0.00076 -0.00066
Br12 -0.00066 -0.00155 0.00018
Br13 -0.00005 -0.00091 0.00018
Br14 -0.00131 -0.00023 -0.00094
Br15 0.00854 0.01309 0.01139
Br16 -0.00047 0.00050 -0.00010
Br17 0.00131 0.00729 -0.00321
Br18 -0.00055 -0.00063 -0.00012
Br19 -0.00151 0.00021 -0.00124
Br20 0.00119 -0.00041 0.00083
Br21 -0.00058 -0.00037 -0.00092
Br22 0.00058 0.00057 0.00026
Br23 0.00014 0.00038 -0.00022
Br24 0.00047 -0.00013 0.00009
Br25 0.00081 0.00060 -0.00098
Br26 -0.00098 -0.00178 -0.00192
Br27 0.00019 0.00055 0.00018
Br28 -0.00174 0.00004 0.00004
Rb1 -0.00015 0.00028 0.00006
Rb2 0.00062 0.00055 0.00022
Rb3 0.00006 -0.00039 -0.00033
Sb1 -0.00009 -0.00127 0.00045
Sb2 -0.00002 -0.00074 -0.00008
Sb3 -0.00039 0.00063 -0.00006
Sb4 0.00098 0.00083 0.00045
Sb5 -0.00575 -0.01223 -0.00108

Br16 moved by 0.01500 0.00002 -0.00004
Br1 0.00173 -0.00283 -0.00148
Br2 -0.00003 0.00026 0.00051
Br3 0.00469 -0.00260 -0.00019
Br4 -0.00080 -0.00019 -0.00026
Br5 0.00018 0.00023 0.00000
Br6 0.00026 0.00064 0.00016
Br7 0.00257 0.00142 -0.00211
Br8 -0.00070 0.00239 0.00356
Br9 0.00268 -0.00133 -0.00603
Br10 0.00018 -0.00058 0.00005
Br11 0.00028 0.00066 -0.00079
Br12 -0.00023 -0.00082 0.00037
Br13 -0.00011 -0.00077 0.00055
Br14 -0.00116 -0.00003 -0.00106
Br15 -0.00012 -0.00003 -0.00050
Br16 -0.07907 0.02591 0.03718
Br17 -0.00014 0.00018 -0.00042
Br18 0.00007 -0.00100 0.00022
Br19 -0.00111 0.00024 -0.00083
Br20 0.00094 -0.00012 0.00097
Br21 -0.00171 -0.00086 -0.00188
Br22 0.00078 0.00065 0.00019
Br23 0.00029 -0.00003 -0.00044
Br24 0.00142 -0.00097 -0.00022
Br25 0.00400 -0.00209 -0.00375
Br26 0.00160 0.00198 -0.00141
Br27 0.01407 -0.00263 -0.00249
Br28 -0.00284 -0.00023 0.00040
Rb1 0.00307 0.00465 -0.00076
Rb2 0.00066 0.00047 0.00038
Rb3 0.00142 0.00000 0.00248
Sb1 0.04737 -0.02374 -0.02537
Sb2 -0.00129 -0.00071 -0.00035
Sb3 -0.00149 0.00033 0.00114
Sb4 0.00191 0.00148 0.00063
Sb5 0.00063 0.00006 0.00157

Br16 moved by -0.01500 -0.00002 0.00004
Br1 -0.00144 0.00128 0.00262
Br2 -0.00037 0.00015 0.00092
Br3 -0.00297 0.00117 0.00250
Br4 -0.00014 -0.00005 -0.00007
Br5 0.00069 0.00080 0.00003
Br6 0.00034 0.00069 0.00044
Br7 -0.00082 -0.00032 0.00032
Br8 0.00031 -0.00236 -0.00251
Br9 -0.00303 0.00049 0.00612
Br10 0.00110 -0.00051 -0.00153
Br11 -0.00002 0.00074 -0.00060
Br12 -0.00014 -0.00056 0.00021
Br13 0.00041 -0.00051 0.00049
Br14 -0.00139 -0.00001 -0.00089
Br15 -0.00048 -0.00090 -0.00043
Br16 0.08080 -0.02714 -0.03961
Br17 0.00052 -0.00078 0.00033
Br18 0.00012 -0.00107 0.00022
Br19 -0.00076 -0.00009 -0.00066
Br20 0.00058 -0.00001 0.00074
Br21 0.00081 0.00030 0.00040
Br22 0.00056 0.00055 0.00054
Br23 0.00004 0.00089 0.00005
Br24 -0.00008 0.00067 -0.00003
Br25 -0.00243 0.00284 0.00219
Br26 -0.00097 -0.00404 0.00072
Br27 -0.01418 0.00357 0.00266
Br28 -0.00014 0.00027 -0.00012
Rb1 -0.00341 -0.00432 0.00076
Rb2 0.00065 0.00003 0.00012
Rb3 -0.00116 -0.00066 -0.00275
Sb1 -0.05015 0.02606 0.02748
Sb2 -0.00055 0.00048 0.00055
Sb3 0.00010 0.00083 -0.00160
Sb4 -0.00119 -0.00004 -0.00101
Sb5 -0.00118 0.00156 0.00143

Br16 moved by 0.00433 0.01436 -0.00002
Br1 -0.00473 0.00452 0.00123
Br2 -0.00061 0.00049 0.00152
Br3 -0.00037 0.00028 0.00180
Br4 -0.00069 -0.00009 0.00001
Br5 0.00030 0.00054 -0.00007
Br6 0.00041 0.00080 0.00042
Br7 -0.00015 -0.00070 -0.00055
Br8 -0.00264 0.00505 0.00818
Br9 0.00264 -0.00091 -0.00609
Br10 0.00120 -0.00049 -0.00192
Br11 0.00010 0.00097 -0.00080
Br12 -0.00011 -0.00079 0.00038
Br13 0.00026 -0.00086 0.00075
Br14 -0.00122 0.00003 -0.00080
Br15 -0.00042 -0.00069 -0.00057
Br16 0.00220 -0.04710 -0.01350
Br17 0.00006 -0.00036 -0.00024
Br18 0.00020 -0.00119 0.00032
Br19 -0.00090 0.00007 -0.00071
Br20 0.00078 -0.00006 0.00081
Br21 -0.00034 0.00067 0.00050
Br22 0.00064 0.00079 0.00050
Br23 0.00026 0.00023 -0.00017
Br24 0.00012 0.00079 -0.00048
Br25 -0.00106 0.00061 0.00018
Br26 0.00088 0.00767 -0.00265
Br27 0.00706 -0.00132 -0.00009
Br28 -0.00061 -0.00018 0.00016
Rb1 0.00364 0.00585 -0.00075
Rb2 0.00091 0.00041 -0.00008
Rb3 0.00111 0.00013 0.00173
Sb1 -0.00867 0.02108 0.01106
Sb2 0.00030 0.00126 -0.00058
Sb3 -0.00016 0.00010 -0.00124
Sb4 0.00024 0.00086 -0.00063
Sb5 -0.00064 0.00155 0.00234

Br16 moved by -0.00433 -0.01436 0.00002
Br1 0.00491 -0.00603 -0.00010
Br2 0.00020 -0.00007 -0.00008
Br3 0.00203 -0.00165 0.00055
Br4 -0.00025 -0.00016 -0.00035
Br5 0.00056 0.00049 0.00009
Br6 0.00019 0.00052 0.00018
Br7 0.00182 0.00177 -0.00115
Br8 0.00221 -0.00489 -0.00693
Br9 -0.00297 0.00013 0.00605
Br10 0.00007 -0.00060 0.00046
Br11 0.00016 0.00042 -0.00059
Br12 -0.00026 -0.00060 0.00019
Br13 0.00003 -0.00042 0.00027
Br14 -0.00133 -0.00005 -0.00115
Br15 -0.00018 -0.00023 -0.00037
Br16 -0.00237 0.04761 0.01289
Br17 0.00031 -0.00023 0.00013
Br18 0.00000 -0.00089 0.00013
Br19 -0.00096 0.00008 -0.00078
Br20 0.00074 -0.00007 0.00089
Br21 -0.00057 -0.00128 -0.00204
Br22 0.00070 0.00042 0.00023
Br23 0.00007 0.00061 -0.00024
Br24 0.00123 -0.00112 0.00027
Br25 0.00262 0.00013 -0.00174
Br26 -0.00010 -0.00934 0.00183
Br27 -0.00651 0.00226 0.00026
Br28 -0.00237 0.00023 0.00012
Rb1 -0.00419 -0.00581 0.00076
Rb2 0.00039 0.00009 0.00058
Rb3 -0.00102 -0.00082 -0.00214
Sb1 0.00758 -0.02075 -0.01067
Sb2 -0.00212 -0.00147 0.00076
Sb3 -0.00124 0.00108 0.00074
Sb4 0.00050 0.00060 0.00028
Sb5 0.00010 0.00006 0.00066

Br16 moved by 0.00505 0.00531 0.01309
Br1 -0.00031 -0.00259 0.00036
Br2 -0.00053 0.00070 0.00166
Br3 -0.00089 0.00192 0.00044
Br4 -0.00071 0.00001 0.00005
Br5 0.00039 0.00054 0.00027
Br6 0.00000 0.00106 -0.00003
Br7 -0.00026 -0.00001 0.00011
Br8 -0.00320 0.00797 0.00912
Br9 -0.00572 -0.00131 0.00514
Br10 0.00085 -0.00045 -0.00114
Br11 0.00019 0.00073 -0.00088
Br12 -0.00016 -0.00064 0.00046
Br13 0.00025 -0.00081 0.00087
Br14 -0.00125 0.00006 -0.00126
Br15 -0.00034 -0.00129 -0.00026
Br16 0.01580 -0.03355 -0.04570
Br17 0.00059 -0.00070 0.00040
Br18 0.00010 -0.00104 0.00030
Br19 -0.00116 0.00017 -0.00100
Br20 0.00120 -0.00008 0.00122
Br21 -0.00060 0.00111 0.00072
Br22 0.00071 0.00085 0.00025
Br23 0.00003 0.00078 0.00014
Br24 0.00053 -0.00032 -0.00010
Br25 -0.00154 0.00121 -0.00011
Br26 0.00078 0.00113 -0.00139
Br27 0.00893 -0.00064 -0.00203
Br28 -0.00166 -0.00004 0.00033
Rb1 0.00108 0.00189 -0.00010
Rb2 0.00094 0.00017 -0.00047
Rb3 0.00409 0.00060 0.00507
Sb1 -0.01688 0.02139 0.02715
Sb2 -0.00036 0.00012 -0.00101
Sb3 -0.00055 -0.00076 0.00177
Sb4 0.00045 0.00012 -0.00165
Sb5 -0.00076 0.00169 0.00128

Br16 moved by -0.00505 -0.00531 -0.01309
Br1 0.00065 0.00090 0.00079
Br2 0.00012 -0.00028 -0.00022
Br3 0.00254 -0.00327 0.00194
Br4 -0.00022 -0.00026 -0.00039
Br5 0.00048 0.00050 -0.00025
Br6 0.00061 0.00026 0.00063
Br7 0.00199 0.00110 -0.00184
Br8 0.00275 -0.00762 -0.00775
Br9 0.00529 0.00047 -0.00514
Br10 0.00042 -0.00064 -0.00030
Br11 0.00007 0.00067 -0.00051
Br12 -0.00020 -0.00075 0.00010
Br13 0.00004 -0.00047 0.00016
Br14 -0.00130 -0.00009 -0.00068
Br15 -0.00025 0.00040 -0.00069
Br16 -0.01590 0.03358 0.04460
Br17 -0.00022 0.00011 -0.00050
Br18 0.00009 -0.00103 0.00015
Br19 -0.00070 -0.00002 -0.00049
Br20 0.00032 -0.00005 0.00049
Br21 -0.00028 -0.00174 -0.00227
Br22 0.00063 0.00036 0.00047
Br23 0.00030 0.00006 -0.00055
Br24 0.00081 0.00002 -0.00013
Br25 0.00310 -0.00047 -0.00146
Br26 -0.00011 -0.00322 0.00069
Br27 -0.00840 0.00156 0.00224
Br28 -0.00134 0.00009 -0.00005
Rb1 -0.00140 -0.00149 0.00009
Rb2 0.00037 0.00034 0.00097
Rb3 -0.00374 -0.00127 -0.00529
Sb1 0.01529 -0.02058 -0.02672
Sb2 -0.00147 -0.00035 0.00118
Sb3 -0.00083 0.00195 -0.00228
Sb4 0.00028 0.00135 0.00129
Sb5 0.00022 -0.00011 0.00170

Br17 moved by 0.01500 0.00002 -0.00004
Br1 0.00005 -0.00097 0.00055
Br2 0.00058 0.00153 -0.00049
Br3 0.00135 -0.00088 0.00143
Br4 -0.00044 -0.00002 -0.00026
Br5 0.00089 0.00152 -0.00013
Br6 0.00038 0.00078 0.00052
Br7 0.00075 0.00031 -0.00084
Br8 -0.00058 -0.00053 0.00067
Br9 0.00037 0.00043 0.00022
Br10 -0.00780 0.00166 0.00151
Br11 -0.00014 0.00065 -0.00071
Br12 0.00050 0.00030 0.00021
Br13 0.00041 -0.00104 0.00068
Br14 0.00356 0.00063 0.00284
Br15 -0.00279 -0.00857 0.00244
Br16 -0.00062 0.00019 0.00040
Br17 -0.09073 -0.00582 -0.06656
Br18 0.00621 -0.00235 -0.00031
Br19 0.00028 -0.00191 -0.00120
Br20 0.00025 0.00083 0.00099
Br21 -0.00044 -0.00024 -0.00105
Br22 0.00071 0.00075 0.00053
Br23 0.00070 0.00069 -0.00120
Br24 0.00556 -0.00053 -0.00346
Br25 0.00103 0.00000 -0.00063
Br26 0.00044 -0.00108 -0.00035
Br27 0.00051 0.00045 0.00048
Br28 -0.00139 0.00003 0.00015
Rb1 -0.00010 0.00037 -0.00112
Rb2 0.00066 0.00023 0.00051
Rb3 0.00001 -0.00035 -0.00018
Sb1 -0.00082 0.00186 -0.00218
Sb2 -0.00194 -0.00012 0.00256
Sb3 -0.00164 0.00035 -0.00077
Sb4 -0.00100 0.00001 0.00107
Sb5 0.08524 0.01082 0.06368

Br17 moved by -0.01500 -0.00002 0.00004
Br1 0.00025 -0.00069 0.00063
Br2 -0.00099 -0.00115 0.00194
Br3 0.00027 -0.00043 0.00086
Br4 -0.00050 -0.00023 -0.00009
Br5 -0.00002 -0.00048 0.00015
Br6 0.00023 0.00054 0.00008
Br7 0.00094 0.00076 -0.00089
Br8 0.00015 0.00058 0.00040
Br9 -0.00074 -0.00125 -0.00024
Br10 0.00895 -0.00272 -0.00301
Br11 0.00040 0.00075 -0.00067
Br12 -0.00087 -0.00169 0.00036
Br13 -0.00012 -0.00024 0.00035
Br14 -0.00622 -0.00067 -0.00490
Br15 0.00216 0.00758 -0.00335
Br16 0.00003 0.00026 -0.00081
Br17 0.08839 0.00496 0.06316
Br18 -0.00616 0.00027 0.00082
Br19 -0.00213 0.00205 -0.00029
Br20 0.00124 -0.00095 0.00070
Br21 -0.00046 -0.00035 -0.00046
Br22 0.00063 0.00046 0.00021
Br23 -0.00038 0.00015 0.00082
Br24 -0.00410 0.00027 0.00313
Br25 0.00052 0.00074 -0.00091
Br26 0.00022 -0.00098 -0.00034
Br27 0.00004 0.00047 -0.00029
Br28 -0.00159 0.00002 0.00013
Rb1 -0.00021 0.00008 0.00108
Rb2 0.00064 0.00028 -0.00001
Rb3 0.00009 -0.00032 -0.00024
Sb1 -0.00003 -0.00136 0.00240
Sb2 0.00014 -0.00007 -0.00239
Sb3 0.00024 0.00083 0.00025
Sb4 0.00174 0.00144 -0.00142
Sb5 -0.08275 -0.00893 -0.05713

Br17 moved by 0.00433 0.01436 -0.00002
Br1 0.00015 -0.00079 0.00037
Br2 0.00145 0.00339 0.00000
Br3 0.00119 -0.00091 0.00155
Br4 -0.00044 -0.00008 -0.00016
Br5 0.00065 0.00091 0.00003
Br6 0.00032 0.00081 0.00058
Br7 0.00093 0.00066 -0.00094
Br8 0.00015 0.00026 0.00076
Br9 0.00061 0.00410 -0.00303
Br10 0.00000 0.00001 0.00528
Br11 0.00000 0.00076 -0.00078
Br12 0.00002 -0.00095 0.00072
Br13 0.00029 -0.00073 0.00070
Br14 -0.00041 0.00113 -0.00053
Br15 -0.00745 -0.00162 -0.00587
Br16 0.00007 0.00001 -0.00057
Br17 -0.03073 -0.02237 -0.02472
Br18 0.00312 -0.00181 0.00004
Br19 -0.00132 0.00237 0.00115
Br20 -0.00001 0.00121 0.00104
Br21 -0.00039 -0.00023 -0.00079
Br22 0.00071 0.00066 0.00041
Br23 0.00009 0.00076 0.00004
Br24 0.00289 -0.00090 -0.00133
Br25 0.00038 0.00071 -0.00043
Br26 0.00027 -0.00101 -0.00034
Br27 -0.00007 0.00034 -0.00035
Br28 -0.00135 -0.00003 0.00007
Rb1 -0.00010 0.00031 -0.00045
Rb2 0.00061 -0.00002 0.00020
Rb3 0.00002 -0.00017 -0.00023
Sb1 -0.00082 -0.00013 0.00055
Sb2 -0.00262 -0.00066 0.00193
Sb3 -0.00177 -0.00019 -0.00105
Sb4 -0.00028 0.00034 -0.00036
Sb5 0.03385 0.01387 0.02653

Br17 moved by -0.00433 -0.01436 0.00002
Br1 0.00015 -0.00086 0.00081
Br2 -0.00194 -0.00312 0.00148
Br3 0.00043 -0.00041 0.00076
Br4 -0.00050 -0.00017 -0.00018
Br5 0.00022 0.00011 -0.00001
Br6 0.00028 0.00052 0.00002
Br7 0.00077 0.00040 -0.00078
Br8 -0.00058 -0.00021 0.00031
Br9 -0.00092 -0.00473 0.00287
Br10 0.00131 -0.00116 -0.00674
Br11 0.00025 0.00064 -0.00061
Br12 -0.00037 -0.00044 -0.00014
Br13 0.00000 -0.00055 0.00033
Br14 -0.00216 -0.00120 -0.00143
Br15 0.00689 0.00068 0.00498
Br16 -0.00066 0.00044 0.00016
Br17 0.03114 0.02226 0.02464
Br18 -0.00297 -0.00024 0.00041
Br19 -0.00052 -0.00229 -0.00269
Br20 0.00153 -0.00137 0.00065
Br21 -0.00051 -0.00037 -0.00072
Br22 0.00063 0.00054 0.00031
Br23 0.00023 0.00009 -0.00043
Br24 -0.00156 0.00058 0.00110
Br25 0.00116 0.00006 -0.00111
Br26 0.00039 -0.00105 -0.00034
Br27 0.00061 0.00059 0.00053
Br28 -0.00163 0.00007 0.00021
Rb1 -0.00020 0.00015 0.00043
Rb2 0.00069 0.00053 0.00030
Rb3 0.00009 -0.00050 -0.00020
Sb1 -0.00006 0.00060 -0.00030
Sb2 0.00083 0.00045 -0.00177
Sb3 0.00041 0.00140 0.00058
Sb4 0.00101 0.00114 0.00000
Sb5 -0.03443 -0.01260 -0.02341

Br17 moved by 0.00505 0.00531 0.01309
Br1 -0.00005 -0.00058 0.00005
Br2 0.00037 0.00106 -0.00068
Br3 0.00105 -0.00128 0.00267
Br4 -0.00037 -0.00002 -0.00031
Br5 0.00085 0.00142 -0.00017
Br6 0.00035 0.00100 0.00105
Br7 0.00037 -0.00001 -0.00070
Br8 -0.00069 -0.00073 0.00082
Br9 0.00010 -0.00033 0.00125
Br10 -0.00017 0.00610 0.01625
Br11 -0.00012 0.00096 -0.00070
Br12 0.00041 0.00034 0.00022
Br13 0.00034 -0.00092 0.00075
Br14 0.00310 0.00100 0.00268
Br15 -0.00065 -0.00934 0.00291
Br16 -0.00056 0.00007 0.00040
Br17 -0.09120 -0.01526 -0.10121
Br18 0.00322 -0.00269 0.00055
Br19 -0.00028 0.00116 0.00110
Br20 -0.00050 0.00219 0.00134
Br21 -0.00052 -0.00025 -0.00110
Br22 0.00076 0.00107 0.00087
Br23 0.00032 0.00091 -0.00058
Br24 -0.00028 0.00108 0.00082
Br25 0.00114 -0.00031 -0.00044
Br26 0.00040 -0.00105 -0.00032
Br27 0.00048 0.00034 0.00059
Br28 -0.00138 0.00011 0.00014
Rb1 -0.00021 0.00024 -0.00122
Rb2 0.00069 0.00018 0.00060
Rb3 0.00002 -0.00014 -0.00011
Sb1 -0.00048 0.00250 -0.00322
Sb2 -0.00053 0.00097 0.00224
Sb3 -0.00020 -0.00249 -0.00239
Sb4 -0.00087 0.00004 0.00083
Sb5 0.08509 0.01269 0.07500

Br17 moved by -0.00505 -0.00531 -0.01309
Br1 0.00035 -0.00105 0.00112
Br2 -0.00078 -0.00063 0.00214
Br3 0.00056 -0.00002 -0.00038
Br4 -0.00057 -0.00023 -0.00004
Br5 0.00003 -0.00038 0.00019
Br6 0.00026 0.00032 -0.00045
Br7 0.00134 0.00109 -0.00103
Br8 0.00027 0.00079 0.00025
Br9 -0.00045 -0.00051 -0.00129
Br10 0.00152 -0.00701 -0.01721
Br11 0.00038 0.00044 -0.00068
Br12 -0.00077 -0.00173 0.00034
Br13 -0.00004 -0.00037 0.00028
Br14 -0.00578 -0.00104 -0.00473
Br15 0.00006 0.00833 -0.00382
Br16 -0.00003 0.00038 -0.00081
Br17 0.08671 0.01472 0.09694
Br18 -0.00299 0.00063 -0.00011
Br19 -0.00159 -0.00102 -0.00260
Br20 0.00201 -0.00243 0.00026
Br21 -0.00038 -0.00035 -0.00042
Br22 0.00059 0.00014 -0.00014
Br23 0.00002 -0.00006 0.00016
Br24 0.00157 -0.00137 -0.00103
Br25 0.00039 0.00107 -0.00109
Br26 0.00026 -0.00101 -0.00037
Br27 0.00006 0.00057 -0.00040
Br28 -0.00160 -0.00006 0.00013
Rb1 -0.00009 0.00021 0.00121
Rb2 0.00062 0.00033 -0.00010
Rb3 0.00008 -0.00053 -0.00031
Sb1 -0.00037 -0.00200 0.00346
Sb2 -0.00134 -0.00123 -0.00201
Sb3 -0.00120 0.00366 0.00189
Sb4 0.00158 0.00144 -0.00115
Sb5 -0.08069 -0.01109 -0.06820

Br18 moved by 0.01500 0.00002 -0.00004
Br1 0.00005 -0.00100 0.00086
Br2 0.00094 -0.00650 -0.00545
Br3 0.00094 -0.00094 0.00156
Br4 0.00003 -0.00067 -0.00037
Br5 0.00056 -0.00178 -0.00048
Br6 0.00024 0.00061 0.00050
Br7 -0.00807 -0.00129 -0.00123
Br8 -0.00059 -0.00011 0.00041
Br9 -0.00012 -0.00065 0.00043
Br10 0.00287 -0.00114 -0.00300
Br11 0.00049 0.00097 0.00041
Br12 -0.00023 -0.00093 0.00015
Br13 0.00039 -0.00129 0.00069
Br14 -0.00083 0.00020 -0.00041
Br15 0.00299 0.00160 -0.00184
Br16 -0.00032 0.00034 -0.00023
Br17 0.00639 0.00102 0.00051
Br18 -0.06358 0.05492 -0.03167
Br19 -0.00113 0.00006 -0.00087
Br20 0.00096 -0.00013 0.00106
Br21 -0.00082 -0.00079 -0.00113
Br22 0.00059 0.00035 0.00029
Br23 0.00055 -0.00021 -0.00073
Br24 0.00067 -0.00006 0.00019
Br25 0.00078 0.00038 -0.00063
Br26 0.00017 -0.00077 -0.00079
Br27 0.00074 0.00062 0.00096
Br28 -0.00131 0.00015 0.00126
Rb1 -0.00014 0.00052 -0.00008
Rb2 0.00108 0.00119 0.00037
Rb3 0.00002 0.00000 -0.00059
Sb1 -0.00062 0.00003 -0.00076
Sb2 0.06126 -0.04841 0.04047
Sb3 -0.00135 0.00088 -0.00200
Sb4 -0.00060 0.00391 0.00020
Sb5 -0.00298 -0.00108 0.00194

Br18 moved by -0.01500 -0.00002 0.00004
Br1 0.00025 -0.00065 0.00031
Br2 -0.00135 0.00687 0.00689
Br3 0.00069 -0.00039 0.00076
Br4 -0.00096 0.00042 0.00003
Br5 0.00032 0.00282 0.00051
Br6 0.00036 0.00073 0.00010
Br7 0.00967 0.00238 -0.00053
Br8 0.00016 0.00016 0.00066
Br9 -0.00022 -0.00013 -0.00048
Br10 -0.00165 0.00009 0.00162
Br11 -0.00023 0.00043 -0.00178
Br12 -0.00013 -0.00045 0.00042
Br13 -0.00010 0.00001 0.00034
Br14 -0.00171 -0.00023 -0.00153
Br15 -0.00368 -0.00254 0.00093
Br16 -0.00027 0.00012 -0.00018
Br17 -0.00598 -0.00161 -0.00075
Br18 0.06237 -0.05457 0.03063
Br19 -0.00074 0.00010 -0.00062
Br20 0.00056 -0.00001 0.00065
Br21 -0.00007 0.00019 -0.00039
Br22 0.00076 0.00085 0.00044
Br23 -0.00021 0.00104 0.00032
Br24 0.00068 -0.00025 -0.00044
Br25 0.00075 0.00038 -0.00091
Br26 0.00047 -0.00130 0.00013
Br27 -0.00019 0.00031 -0.00078
Br28 -0.00167 -0.00011 -0.00100
Rb1 -0.00016 -0.00006 0.00006
Rb2 0.00023 -0.00069 0.00013
Rb3 0.00008 -0.00067 0.00017
Sb1 -0.00024 0.00043 0.00101
Sb2 -0.06150 0.04577 -0.03872
Sb3 -0.00007 0.00030 0.00152
Sb4 0.00130 -0.00246 -0.00055
Sb5 0.00249 0.00271 0.00104

Br18 moved by 0.00433 0.01436 -0.00002
Br1 0.00008 -0.00079 0.00050
Br2 -0.00471 0.00671 0.00362
Br3 0.00076 -0.00019 0.00069
Br4 -0.00077 0.00026 -0.00004
Br5 -0.00034 0.00389 0.00135
Br6 0.00015 0.00079 0.00028
Br7 0.00012 0.00878 -0.00657
Br8 0.00008 0.00014 0.00066
Br9 -0.00017 -0.00030 -0.00022
Br10 -0.00024 -0.00036 0.00022
Br11 -0.00007 0.00082 0.00020
Br12 0.00000 -0.00072 0.00038
Br13 -0.00010 -0.00005 0.00032
Br14 -0.00145 -0.00005 -0.00171
Br15 -0.00100 -0.00204 0.00021
Br16 -0.00027 0.00010 -0.00017
Br17 0.00072 -0.00033 -0.00104
Br18 0.03391 -0.05999 0.02564
Br19 -0.00095 0.00005 -0.00074
Br20 0.00067 -0.00003 0.00077
Br21 -0.00026 -0.00010 -0.00063
Br22 0.00091 0.00080 0.00048
Br23 0.00052 0.00335 -0.00065
Br24 0.00093 -0.00033 -0.00068
Br25 0.00074 0.00043 -0.00076
Br26 0.00061 -0.00099 -0.00055
Br27 0.00016 0.00033 -0.00015
Br28 -0.00136 -0.00032 0.00056
Rb1 -0.00016 0.00009 0.00007
Rb2 0.00043 -0.00048 0.00005
Rb3 0.00008 -0.00048 -0.00006
Sb1 -0.00057 0.00036 0.00038
Sb2 -0.03167 0.03876 -0.02395
Sb3 -0.00062 0.00046 0.00132
Sb4 0.00056 -0.00097 0.00014
Sb5 0.00329 0.00241 0.00007

Br18 moved by -0.00433 -0.01436 0.00002
Br1 0.00022 -0.00085 0.00067
Br2 0.00442 -0.00637 -0.00217
Br3 0.00086 -0.00113 0.00163
Br4 -0.00017 -0.00050 -0.00030
Br5 0.00117 -0.00277 -0.00127
Br6 0.00045 0.00053 0.00032
Br7 0.00164 -0.00791 0.00501
Br8 -0.00050 -0.00009 0.00041
Br9 -0.00017 -0.00048 0.00016
Br10 0.00152 -0.00073 -0.00169
Br11 0.00033 0.00056 -0.00160
Br12 -0.00037 -0.00067 0.00020
Br13 0.00039 -0.00122 0.00071
Br14 -0.00110 0.00002 -0.00025
Br15 0.00037 0.00108 -0.00113
Br16 -0.00032 0.00035 -0.00024
Br17 -0.00033 -0.00027 0.00093
Br18 -0.03495 0.05843 -0.02594
Br19 -0.00091 0.00010 -0.00075
Br20 0.00084 -0.00010 0.00093
Br21 -0.00064 -0.00049 -0.00089
Br22 0.00043 0.00040 0.00025
Br23 -0.00017 -0.00237 0.00022
Br24 0.00042 0.00002 0.00044
Br25 0.00080 0.00033 -0.00078
Br26 0.00004 -0.00107 -0.00014
Br27 0.00038 0.00059 0.00033
Br28 -0.00162 0.00037 -0.00030
Rb1 -0.00014 0.00036 -0.00009
Rb2 0.00088 0.00097 0.00045
Rb3 0.00002 -0.00019 -0.00035
Sb1 -0.00029 0.00010 -0.00011
Sb2 0.03091 -0.03942 0.02472
Sb3 -0.00077 0.00074 -0.00180
Sb4 0.00017 0.00240 -0.00050
Sb5 -0.00382 -0.00074 0.00291

Br18 moved by 0.00505 0.00531 0.01309
Br1 -0.00014 -0.00108 0.00094
Br2 -0.00501 0.00329 -0.00414
Br3 0.00091 -0.00085 0.00134
Br4 -0.00032 -0.00028 -0.00038
Br5 -0.00031 0.00188 0.00106
Br6 0.00022 0.00055 0.00051
Br7 -0.00337 -0.00218 -0.00100
Br8 -0.00031 -0.00004 0.00055
Br9 -0.00013 -0.00053 0.00030
Br10 0.00194 -0.00089 -0.00192
Br11 0.00051 0.00161 0.00249
Br12 -0.00015 -0.00082 0.00022
Br13 0.00010 -0.00073 0.00047
Br14 -0.00118 -0.00007 -0.00036
Br15 0.00191 0.00114 -0.00154
Br16 -0.00029 0.00030 -0.00015
Br17 0.00129 -0.00003 0.00025
Br18 -0.02919 0.02174 -0.03358
Br19 -0.00110 0.00004 -0.00081
Br20 0.00088 -0.00008 0.00091
Br21 -0.00062 -0.00055 -0.00105
Br22 0.00077 0.00031 0.00048
Br23 0.00038 0.00029 -0.00057
Br24 0.00059 -0.00007 -0.00016
Br25 0.00082 0.00038 -0.00058
Br26 0.00150 -0.00074 -0.00044
Br27 0.00062 0.00054 0.00072
Br28 -0.00121 -0.00052 0.00436
Rb1 -0.00014 0.00043 -0.00003
Rb2 0.00074 0.00060 0.00041
Rb3 0.00005 -0.00013 -0.00055
Sb1 -0.00078 0.00024 -0.00091
Sb2 0.03552 -0.02738 0.03155
Sb3 -0.00125 0.00168 -0.00136
Sb4 -0.00029 0.00259 0.00061
Sb5 -0.00294 -0.00061 0.00236

Br18 moved by -0.00505 -0.00531 -0.01309
Br1 0.00043 -0.00057 0.00024
Br2 0.00461 -0.00287 0.00557
Br3 0.00072 -0.00047 0.00098
Br4 -0.00061 0.00003 0.00004
Br5 0.00115 -0.00082 -0.00101
Br6 0.00038 0.00079 0.00009
Br7 0.00508 0.00330 -0.00075
Br8 -0.00011 0.00009 0.00052
Br9 -0.00021 -0.00025 -0.00036
Br10 -0.00069 -0.00019 0.00048
Br11 -0.00027 -0.00026 -0.00403
Br12 -0.00021 -0.00056 0.00036
Br13 0.00019 -0.00054 0.00056
Br14 -0.00136 0.00005 -0.00162
Br15 -0.00253 -0.00208 0.00062
Br16 -0.00030 0.00016 -0.00025
Br17 -0.00096 -0.00057 -0.00037
Br18 0.02911 -0.02318 0.03415
Br19 -0.00076 0.00012 -0.00068
Br20 0.00064 -0.00005 0.00080
Br21 -0.00028 -0.00005 -0.00046
Br22 0.00057 0.00090 0.00025
Br23 -0.00006 0.00056 0.00018
Br24 0.00076 -0.00023 -0.00008
Br25 0.00072 0.00038 -0.00096
Br26 -0.00083 -0.00133 -0.00025
Br27 -0.00007 0.00038 -0.00054
Br28 -0.00175 0.00055 -0.00389
Rb1 -0.00016 0.00002 0.00002
Rb2 0.00057 -0.00010 0.00009
Rb3 0.00006 -0.00054 0.00013
Sb1 -0.00009 0.00023 0.00117
Sb2 -0.03710 0.02653 -0.03150
Sb3 -0.00014 -0.00054 0.00091
Sb4 0.00102 -0.00112 -0.00101
Sb5 0.00249 0.00223 0.00062

Br19 moved by 0.01500 0.00002 -0.00004
Br1 -0.00008 -0.00092 0.00032
Br2 0.00123 0.00039 -0.00032
Br3 0.00189 -0.00224 0.00111
Br4 -0.00104 -0.00008 0.00072
Br5 0.00055 0.00027 0.00035
Br6 0.01208 -0.00718 0.00839
Br7 0.00062 0.00031 -0.00079
Br8 -0.00050 -0.00017 0.00010
Br9 -0.00018 -0.00144 0.00020
Br10 0.00005 0.00031 0.00018
Br11 0.00680 -0.00023 0.00048
Br12 -0.00074 -0.00143 0.00032
Br13 0.00193 0.00010 0.00130
Br14 -0.00146 -0.00161 -0.00190
Br15 -0.00037 0.00016 -0.00004
Br16 -0.00047 0.00031 -0.00043
Br17 0.00139 -0.00108 0.00054
Br18 -0.00009 -0.00100 0.00009
Br19 -0.10410 0.03657 -0.06670
Br20 0.08465 -0.03003 0.05765
Br21 -0.00045 -0.00031 -0.00068
Br22 0.00361 0.00128 -0.00120
Br23 0.00053 0.00009 -0.00012
Br24 0.00160 0.00007 -0.00051
Br25 0.00225 -0.00054 -0.00212
Br26 0.00073 -0.00108 -0.00054
Br27 0.00020 0.00041 -0.00023
Br28 -0.00176 0.00012 0.00017
Rb1 0.00046 0.00005 0.00050
Rb2 0.00064 0.00021 0.00012
Rb3 -0.00011 0.00012 0.00002
Sb1 0.00000 0.00036 0.00181
Sb2 -0.00027 -0.00015 0.00000
Sb3 -0.00921 0.00650 0.00385
Sb4 -0.00011 0.00245 -0.00280
Sb5 -0.00027 -0.00058 0.00017

Br19 moved by -0.01500 -0.00002 0.00004
Br1 0.00038 -0.00072 0.00086
Br2 -0.00172 0.00003 0.00181
Br3 -0.00026 0.00091 0.00121
Br4 0.00010 -0.00016 -0.00106
Br5 0.00032 0.00076 -0.00031
Br6 -0.01165 0.00858 -0.00795
Br7 0.00108 0.00077 -0.00094
Br8 0.00010 0.00023 0.00097
Br9 -0.00015 0.00063 -0.00024
Br10 0.00122 -0.00139 -0.00165
Br11 -0.00638 0.00153 -0.00173
Br12 0.00037 0.00003 0.00025
Br13 -0.00158 -0.00138 -0.00029
Br14 -0.00110 0.00156 -0.00004
Br15 -0.00023 -0.00107 -0.00089
Br16 -0.00012 0.00014 0.00002
Br17 -0.00102 0.00048 -0.00065
Br18 0.00029 -0.00107 0.00035
Br19 0.10638 -0.03855 0.06937
Br20 -0.08726 0.03199 -0.05999
Br21 -0.00045 -0.00028 -0.00083
Br22 -0.00227 -0.00008 0.00192
Br23 -0.00021 0.00077 -0.00028
Br24 -0.00026 -0.00038 0.00028
Br25 -0.00067 0.00129 0.00055
Br26 -0.00008 -0.00099 -0.00015
Br27 0.00034 0.00051 0.00040
Br28 -0.00122 -0.00007 0.00011
Rb1 -0.00076 0.00040 -0.00053
Rb2 0.00066 0.00029 0.00038
Rb3 0.00022 -0.00078 -0.00043
Sb1 -0.00088 0.00010 -0.00155
Sb2 -0.00156 -0.00006 0.00020
Sb3 0.00782 -0.00522 -0.00446
Sb4 0.00082 -0.00098 0.00244
Sb5 -0.00027 0.00218 0.00284

Br19 moved by 0.00433 0.01436 -0.00002
Br1 0.00024 -0.00084 0.00053
Br2 0.00039 0.00013 0.00014
Br3 0.00064 -0.00040 0.00085
Br4 0.00020 -0.00048 -0.00065
Br5 0.00041 0.00049 0.00011
Br6 -0.00423 -0.00040 -0.00131
Br7 0.00093 0.00056 -0.00099
Br8 -0.00029 -0.00001 0.00085
Br9 -0.00011 -0.00037 0.00009
Br10 0.00079 -0.00073 -0.00094
Br11 0.00174 -0.00114 0.00155
Br12 0.00030 -0.00047 0.00064
Br13 0.00274 0.00236 -0.00101
Br14 -0.00152 -0.00008 -0.00073
Br15 -0.00021 -0.00051 -0.00044
Br16 -0.00018 0.00020 -0.00021
Br17 -0.00138 0.00242 0.00090
Br18 0.00002 -0.00105 0.00016
Br19 0.00452 -0.01649 0.00672
Br20 -0.00051 0.00915 -0.00073
Br21 -0.00116 -0.00049 -0.00168
Br22 0.00064 0.00127 -0.00103
Br23 -0.00058 0.00117 0.00026
Br24 0.00130 0.00175 -0.00024
Br25 0.00006 0.00174 -0.00023
Br26 0.00019 -0.00096 -0.00055
Br27 0.00029 0.00032 -0.00003
Br28 -0.00154 0.00006 0.00023
Rb1 -0.00061 -0.00050 0.00033
Rb2 0.00054 0.00037 0.00010
Rb3 0.00010 -0.00055 -0.00028
Sb1 -0.00151 0.00057 0.00005
Sb2 -0.00075 0.00002 0.00017
Sb3 -0.00009 0.00076 -0.00268
Sb4 -0.00059 0.00122 -0.00129
Sb5 -0.00076 0.00094 0.00135

Br19 moved by -0.00433 -0.01436 0.00002
Br1 0.00006 -0.00081 0.00065
Br2 -0.00080 0.00029 0.00131
Br3 0.00099 -0.00094 0.00147
Br4 -0.00114 0.00024 0.00029
Br5 0.00046 0.00056 -0.00009
Br6 0.00484 0.00171 0.00190
Br7 0.00077 0.00051 -0.00074
Br8 -0.00016 0.00005 0.00019
Br9 -0.00024 -0.00042 -0.00014
Br10 0.00048 -0.00036 -0.00052
Br11 -0.00153 0.00253 -0.00291
Br12 -0.00066 -0.00090 -0.00007
Br13 -0.00252 -0.00376 0.00215
Br14 -0.00103 0.00004 -0.00122
Br15 -0.00038 -0.00039 -0.00050
Br16 -0.00041 0.00026 -0.00020
Br17 0.00171 -0.00293 -0.00094
Br18 0.00017 -0.00102 0.00029
Br19 -0.00694 0.01691 -0.00888
Br20 0.00263 -0.00958 0.00294
Br21 0.00027 -0.00011 0.00018
Br22 0.00073 -0.00006 0.00171
Br23 0.00091 -0.00033 -0.00066
Br24 0.00010 -0.00193 -0.00001
Br25 0.00151 -0.00101 -0.00131
Br26 0.00048 -0.00110 -0.00014
Br27 0.00026 0.00061 0.00022
Br28 -0.00144 -0.00001 0.00005
Rb1 0.00031 0.00095 -0.00034
Rb2 0.00077 0.00014 0.00040
Rb3 0.00000 -0.00011 -0.00014
Sb1 0.00067 -0.00011 0.00022
Sb2 -0.00107 -0.00023 0.00001
Sb3 -0.00135 0.00045 0.00222
Sb4 0.00136 0.00019 0.00097
Sb5 0.00020 0.00066 0.00165

Br19 moved by 0.00505 0.00531 0.01309
Br1 0.00012 -0.00101 0.00029
Br2 -0.00105 0.00057 0.00163
Br3 0.00210 -0.00250 0.00107
Br4 -0.00100 0.00002 0.00056
Br5 0.00054 0.00032 0.00025
Br6 0.01453 -0.00830 0.00385
Br7 0.00045 0.00028 -0.00055
Br8 -0.00060 -0.00011 0.00017
Br9 -0.00015 -0.00095 -0.00007
Br10 0.00024 0.00002 -0.00006
Br11 0.00379 0.00132 -0.00162
Br12 -0.00079 -0.00136 0.00022
Br13 0.00070 -0.00070 0.00177
Br14 -0.00137 -0.00084 -0.00186
Br15 -0.00023 -0.00053 0.00019
Br16 -0.00037 0.00029 -0.00051
Br17 -0.00052 0.00241 0.00168
Br18 -0.00009 -0.00099 0.00013
Br19 -0.08093 0.02647 -0.06852
Br20 0.06879 -0.02200 0.05601
Br21 -0.00030 -0.00021 -0.00049
Br22 0.00261 -0.00014 0.00164
Br23 0.00066 -0.00012 -0.00018
Br24 0.00138 0.00036 -0.00060
Br25 0.00123 0.00144 -0.00174
Br26 0.00051 -0.00100 -0.00063
Br27 0.00038 0.00036 -0.00032
Br28 -0.00186 0.00012 0.00034
Rb1 0.00037 0.00031 0.00052
Rb2 0.00066 0.00024 0.00005
Rb3 0.00004 -0.00015 0.00000
Sb1 -0.00144 0.00066 0.00220
Sb2 -0.00054 -0.00058 -0.00058
Sb3 -0.00773 0.00439 0.00719
Sb4 0.00037 0.00146 -0.00196
Sb5 -0.00050 0.00044 -0.00008

Br19 moved by -0.00505 -0.00531 -0.01309
Br1 0.00018 -0.00063 0.00088
Br2 0.00064 -0.00015 -0.00020
Br3 -0.00047 0.00117 0.00125
Br4 0.00005 -0.00026 -0.00089
Br5 0.00033 0.00071 -0.00022
Br6 -0.01400 0.00966 -0.00330
Br7 0.00124 0.00079 -0.00118
Br8 0.00017 0.00016 0.00090
Br9 -0.00019 0.00018 0.00001
Br10 0.00103 -0.00111 -0.00140
Br11 -0.00349 0.00010 0.00020
Br12 0.00041 -0.00005 0.00034
Br13 -0.00037 -0.00052 -0.00074
Br14 -0.00117 0.00081 -0.00009
Br15 -0.00036 -0.00038 -0.00109
Br16 -0.00022 0.00016 0.00010
Br17 0.00086 -0.00295 -0.00177
Br18 0.00028 -0.00108 0.00032
Br19 0.08256 -0.02850 0.06894
Br20 -0.07071 0.02385 -0.05614
Br21 -0.00060 -0.00038 -0.00102
Br22 -0.00127 0.00135 -0.00095
Br23 -0.00032 0.00096 -0.00023
Br24 -0.00003 -0.00066 0.00036
Br25 0.00029 -0.00067 0.00024
Br26 0.00015 -0.00106 -0.00004
Br27 0.00017 0.00056 0.00050
Br28 -0.00111 -0.00008 -0.00008
Rb1 -0.00067 0.00015 -0.00055
Rb2 0.00065 0.00026 0.00046
Rb3 0.00007 -0.00052 -0.00042
Sb1 0.00057 -0.00020 -0.00195
Sb2 -0.00128 0.00037 0.00077
Sb3 0.00632 -0.00321 -0.00762
Sb4 0.00035 0.00000 0.00157
Sb5 -0.00005 0.00117 0.00306

Br20 moved by 0.01500 0.00002 -0.00004
Br1 0.00031 -0.00084 0.00099
Br2 0.00013 -0.00023 -0.00006
Br3 -0.00090 0.00142 0.00151
Br4 0.00045 -0.00027 -0.00144
Br5 0.00029 0.00097 -0.00040
Br6 -0.00242 0.00678 0.00209
Br7 0.00129 0.00087 -0.00132
Br8 0.00063 0.00155 0.00116
Br9 0.00004 0.00042 -0.00003
Br10 0.00160 -0.00181 -0.00202
Br11 0.00396 0.00077 0.00007
Br12 0.00050 0.00009 0.00018
Br13 -0.00012 -0.00125 0.00003
Br14 -0.00114 0.00056 0.00046
Br15 -0.00022 -0.00129 -0.00064
Br16 -0.00011 0.00019 0.00024
Br17 -0.00032 -0.00096 -0.00104
Br18 0.00030 -0.00118 0.00034
Br19 0.08704 -0.02848 0.05906
Br20 -0.10172 0.02626 -0.05193
Br21 -0.00063 -0.00033 -0.00134
Br22 0.00026 0.00112 0.00061
Br23 -0.00050 0.00123 -0.00025
Br24 -0.00055 -0.00007 0.00053
Br25 0.00073 0.00002 -0.00013
Br26 -0.00051 -0.00034 0.00035
Br27 0.00014 0.00048 0.00046
Br28 -0.00109 -0.00022 0.00013
Rb1 -0.00098 0.00190 -0.00155
Rb2 0.00080 0.00005 0.00060
Rb3 0.00020 -0.00115 -0.00055
Sb1 -0.00053 -0.00063 -0.00271
Sb2 -0.00137 0.00035 0.00076
Sb3 0.01522 -0.00732 -0.01089
Sb4 -0.00019 -0.00142 0.00333
Sb5 -0.00059 0.00273 0.00339

Br20 moved by -0.01500 -0.00002 0.00004
Br1 -0.00001 -0.00080 0.00017
Br2 -0.00055 0.00065 0.00150
Br3 0.00254 -0.00275 0.00080
Br4 -0.00142 0.00004 0.00114
Br5 0.00058 0.00004 0.00045
Br6 0.00271 -0.00546 -0.00164
Br7 0.00041 0.00020 -0.00041
Br8 -0.00103 -0.00151 -0.00008
Br9 -0.00037 -0.00122 -0.00002
Br10 -0.00033 0.00074 0.00056
Br11 -0.00385 0.00065 -0.00145
Br12 -0.00090 -0.00151 0.00038
Br13 0.00042 0.00003 0.00095
Br14 -0.00140 -0.00057 -0.00242
Br15 -0.00038 0.00039 -0.00029
Br16 -0.00047 0.00026 -0.00065
Br17 0.00068 0.00035 0.00092
Br18 -0.00010 -0.00089 0.00011
Br19 -0.08486 0.02641 -0.05629
Br20 0.09970 -0.02439 0.04950
Br21 -0.00025 -0.00026 -0.00014
Br22 0.00117 0.00009 0.00008
Br23 0.00085 -0.00041 -0.00016
Br24 0.00190 -0.00025 -0.00077
Br25 0.00081 0.00076 -0.00143
Br26 0.00118 -0.00170 -0.00101
Br27 0.00041 0.00044 -0.00029
Br28 -0.00187 0.00026 0.00014
Rb1 0.00068 -0.00141 0.00153
Rb2 0.00051 0.00045 -0.00010
Rb3 -0.00009 0.00049 0.00014
Sb1 -0.00036 0.00110 0.00301
Sb2 -0.00046 -0.00056 -0.00058
Sb3 -0.01682 0.00859 0.01051
Sb4 0.00093 0.00291 -0.00375
Sb5 0.00007 -0.00115 -0.00040

Br20 moved by 0.00433 0.01436 -0.00002
Br1 -0.00011 -0.00108 0.00065
Br2 -0.00011 0.00036 0.00056
Br3 0.00047 -0.00007 0.00102
Br4 -0.00004 -0.00025 -0.00076
Br5 0.00048 0.00065 -0.00014
Br6 0.00365 0.00457 0.00110
Br7 0.00077 0.00048 -0.00076
Br8 0.00094 0.00297 -0.00012
Br9 -0.00017 -0.00002 -0.00008
Br10 0.00041 -0.00009 -0.00006
Br11 0.00287 0.00168 -0.00226
Br12 0.00034 -0.00005 0.00040
Br13 -0.00066 -0.00061 0.00034
Br14 -0.00211 0.00131 -0.00098
Br15 -0.00033 -0.00019 -0.00033
Br16 -0.00030 0.00024 -0.00008
Br17 0.00090 0.00056 0.00148
Br18 0.00010 -0.00103 0.00024
Br19 -0.00628 0.01068 -0.00550
Br20 -0.00352 -0.03220 0.00480
Br21 -0.00069 -0.00043 -0.00107
Br22 0.00291 0.00086 -0.00031
Br23 -0.00018 0.00068 -0.00007
Br24 0.00063 -0.00030 -0.00025
Br25 0.00034 0.00019 -0.00019
Br26 0.00067 0.00217 0.00334
Br27 0.00027 0.00056 0.00031
Br28 -0.00103 -0.00009 -0.00011
Rb1 0.00177 0.00704 -0.00347
Rb2 0.00068 0.00040 0.00022
Rb3 0.00001 -0.00036 -0.00037
Sb1 0.00006 0.00048 -0.00071
Sb2 -0.00084 -0.00005 -0.00008
Sb3 -0.00229 0.00071 0.00170
Sb4 0.00065 0.00014 0.00064
Sb5 -0.00027 0.00010 0.00092

Br20 moved by -0.00433 -0.01436 0.00002
Br1 0.00040 -0.00057 0.00053
Br2 -0.00031 0.00007 0.00090
Br3 0.00116 -0.00124 0.00131
Br4 -0.00089 0.00000 0.00041
Br5 0.00039 0.00038 0.00016
Br6 -0.00319 -0.00311 -0.00056
Br7 0.00093 0.00059 -0.00096
Br8 -0.00146 -0.00308 0.00121
Br9 -0.00018 -0.00078 0.00003
Br10 0.00087 -0.00100 -0.00140
Br11 -0.00263 -0.00028 0.00089
Br12 -0.00070 -0.00133 0.00017
Br13 0.00096 -0.00066 0.00069
Br14 -0.00047 -0.00130 -0.00096
Br15 -0.00026 -0.00073 -0.00060
Br16 -0.00029 0.00021 -0.00033
Br17 -0.00052 -0.00112 -0.00152
Br18 0.00010 -0.00104 0.00021
Br19 0.00371 -0.01011 0.00343
Br20 0.00587 0.03136 -0.00218
Br21 -0.00022 -0.00017 -0.00045
Br22 -0.00155 0.00034 0.00102
Br23 0.00050 0.00017 -0.00032
Br24 0.00073 0.00000 0.00002
Br25 0.00119 0.00058 -0.00134
Br26 -0.00001 -0.00431 -0.00414
Br27 0.00028 0.00036 -0.00013
Br28 -0.00195 0.00014 0.00039
Rb1 -0.00199 -0.00624 0.00324
Rb2 0.00063 0.00011 0.00028
Rb3 0.00009 -0.00031 -0.00005
Sb1 -0.00090 -0.00004 0.00099
Sb2 -0.00098 -0.00017 0.00026
Sb3 0.00094 0.00044 -0.00226
Sb4 0.00007 0.00131 -0.00099
Sb5 -0.00029 0.00151 0.00208

Br20 moved by 0.00505 0.00531 0.01309
Br1 0.00010 -0.00092 0.00107
Br2 -0.00013 -0.00058 0.00053
Br3 -0.00144 0.00225 0.00164
Br4 0.00015 -0.00022 -0.00111
Br5 0.00021 0.00082 -0.00037
Br6 -0.00652 0.00858 0.01275
Br7 0.00135 0.00098 -0.00133
Br8 0.00014 0.00097 0.00101
Br9 -0.00025 0.00069 -0.00018
Br10 0.00139 -0.00147 -0.00143
Br11 -0.00057 -0.00051 0.00137
Br12 0.00018 -0.00026 0.00017
Br13 0.00009 -0.00066 0.00046
Br14 -0.00208 0.00174 0.00067
Br15 -0.00031 -0.00078 -0.00034
Br16 -0.00015 0.00016 0.00029
Br17 0.00049 0.00003 0.00076
Br18 0.00033 -0.00120 0.00029
Br19 0.07027 -0.02058 0.05502
Br20 -0.07029 0.01164 -0.06508
Br21 -0.00052 -0.00028 -0.00118
Br22 -0.00297 0.00040 0.00114
Br23 -0.00017 0.00090 -0.00036
Br24 -0.00028 -0.00027 0.00066
Br25 -0.00006 -0.00004 0.00082
Br26 0.00012 0.00344 0.00414
Br27 0.00018 0.00058 0.00070
Br28 -0.00055 -0.00034 -0.00011
Rb1 -0.00097 0.00020 -0.00113
Rb2 0.00077 0.00002 0.00070
Rb3 0.00011 -0.00110 -0.00054
Sb1 0.00041 -0.00075 -0.00335
Sb2 -0.00137 0.00049 0.00115
Sb3 0.01300 -0.00503 -0.01458
Sb4 -0.00005 -0.00097 0.00261
Sb5 -0.00060 0.00209 0.00312

Br20 moved by -0.00505 -0.00531 -0.01309
Br1 0.00020 -0.00071 0.00009
Br2 -0.00029 0.00099 0.00094
Br3 0.00312 -0.00363 0.00068
Br4 -0.00111 -0.00002 0.00080
Br5 0.00066 0.00022 0.00039
Br6 0.00691 -0.00728 -0.01279
Br7 0.00034 0.00009 -0.00039
Br8 -0.00055 -0.00091 0.00006
Br9 -0.00008 -0.00149 0.00013
Br10 -0.00013 0.00039 -0.00003
Br11 0.00091 0.00195 -0.00281
Br12 -0.00057 -0.00115 0.00039
Br13 0.00021 -0.00057 0.00054
Br14 -0.00042 -0.00179 -0.00262
Br15 -0.00029 -0.00013 -0.00060
Br16 -0.00043 0.00029 -0.00071
Br17 -0.00006 -0.00057 -0.00076
Br18 -0.00013 -0.00088 0.00016
Br19 -0.06868 0.01867 -0.05466
Br20 0.06853 -0.00957 0.06555
Br21 -0.00037 -0.00031 -0.00031
Br22 0.00431 0.00079 -0.00042
Br23 0.00052 -0.00007 -0.00005
Br24 0.00164 -0.00004 -0.00091
Br25 0.00159 0.00083 -0.00238
Br26 0.00053 -0.00571 -0.00501
Br27 0.00037 0.00034 -0.00054
Br28 -0.00244 0.00039 0.00039
Rb1 0.00067 0.00024 0.00110
Rb2 0.00053 0.00048 -0.00020
Rb3 0.00000 0.00045 0.00013
Sb1 -0.00130 0.00123 0.00364
Sb2 -0.00044 -0.00071 -0.00098
Sb3 -0.01458 0.00623 0.01431
Sb4 0.00078 0.00245 -0.00301
Sb5 0.00004 -0.00049 -0.00012

Br21 moved by 0.01500 0.00002 -0.00004
Br1 0.00003 -0.00073 0.00055
Br2 -0.00021 0.00007 0.00057
Br3 0.00531 0.00041 0.00448
Br4 0.01160 0.00106 0.00341
Br5 0.00397 0.00577 0.00191
Br6 0.00072 0.00041 0.00030
Br7 0.00317 0.00267 -0.00177
Br8 -0.00017 0.00029 0.00069
Br9 -0.00042 -0.00044 0.00008
Br10 0.00082 -0.00039 -0.00090
Br11 0.00016 0.00069 -0.00066
Br12 0.00325 0.00159 0.00354
Br13 0.00123 0.00150 0.00316
Br14 -0.00129 0.00005 -0.00109
Br15 0.00011 -0.00012 -0.00062
Br16 -0.00154 0.00071 -0.00013
Br17 0.00020 -0.00024 -0.00016
Br18 -0.00028 -0.00072 0.00005
Br19 -0.00093 -0.00066 -0.00028
Br20 0.00057 -0.00025 0.00092
Br21 -0.08022 -0.03358 -0.03566
Br22 0.00147 0.00045 0.00138
Br23 -0.00068 -0.00197 -0.00292
Br24 0.00071 -0.00013 -0.00018
Br25 0.00078 0.00035 -0.00091
Br26 0.00028 -0.00051 -0.00074
Br27 -0.00001 0.00047 0.00008
Br28 -0.00123 0.00005 0.00031
Rb1 0.00283 0.00121 -0.00352
Rb2 0.00164 0.00025 -0.00215
Rb3 0.00008 -0.00036 -0.00018
Sb1 0.00092 -0.00041 -0.00018
Sb2 -0.00110 -0.00021 0.00124
Sb3 -0.00166 -0.00014 -0.00004
Sb4 0.05069 0.02282 0.02758
Sb5 -0.00079 0.00004 0.00185

Br21 moved by -0.01500 -0.00002 0.00004
Br1 0.00027 -0.00093 0.00062
Br2 -0.00020 0.00035 0.00087
Br3 -0.00356 -0.00172 -0.00202
Br4 -0.01311 -0.00127 -0.00380
Br5 -0.00314 -0.00491 -0.00185
Br6 -0.00012 0.00093 0.00030
Br7 -0.00143 -0.00154 0.00003
Br8 -0.00025 -0.00025 0.00037
Br9 0.00008 -0.00035 -0.00014
Br10 0.00046 -0.00070 -0.00057
Br11 0.00010 0.00071 -0.00074
Br12 -0.00360 -0.00297 -0.00296
Br13 -0.00092 -0.00274 -0.00221
Br14 -0.00125 -0.00007 -0.00086
Br15 -0.00071 -0.00079 -0.00032
Br16 0.00097 -0.00029 -0.00032
Br17 0.00018 -0.00036 0.00006
Br18 0.00047 -0.00135 0.00039
Br19 -0.00094 0.00082 -0.00122
Br20 0.00095 0.00012 0.00079
Br21 0.08170 0.03459 0.03629
Br22 -0.00014 0.00077 -0.00066
Br23 0.00104 0.00283 0.00255
Br24 0.00063 -0.00017 -0.00006
Br25 0.00076 0.00040 -0.00063
Br26 0.00039 -0.00155 0.00006
Br27 0.00056 0.00044 0.00010
Br28 -0.00176 0.00000 -0.00003
Rb1 -0.00319 -0.00079 0.00362
Rb2 -0.00021 0.00026 0.00252
Rb3 0.00002 -0.00030 -0.00024
Sb1 -0.00181 0.00090 0.00047
Sb2 -0.00073 0.00000 -0.00104
Sb3 0.00027 0.00130 -0.00043
Sb4 -0.05204 -0.02296 -0.03010
Sb5 0.00024 0.00157 0.00116

Br21 moved by 0.00433 0.01436 -0.00002
Br1 0.00014 -0.00058 0.00044
Br2 -0.00024 0.00031 0.00081
Br3 0.00457 -0.00095 0.00520
Br4 0.00039 -0.00111 0.00081
Br5 0.00924 0.01000 0.00147
Br6 0.00063 0.00037 0.00055
Br7 0.00345 0.00333 -0.00153
Br8 -0.00015 0.00014 0.00079
Br9 -0.00042 -0.00070 0.00041
Br10 0.00086 -0.00035 -0.00078
Br11 0.00014 0.00076 -0.00084
Br12 0.00307 0.00057 0.00284
Br13 -0.00202 -0.00006 -0.00399
Br14 -0.00073 0.00009 -0.00038
Br15 0.00013 -0.00014 -0.00065
Br16 -0.00122 0.00152 0.00115
Br17 0.00024 -0.00022 -0.00007
Br18 -0.00048 -0.00061 -0.00005
Br19 -0.00095 -0.00033 -0.00043
Br20 0.00067 -0.00024 0.00095
Br21 -0.05553 -0.04952 -0.03434
Br22 0.00064 0.00163 -0.00068
Br23 0.00194 0.00335 0.00587
Br24 0.00063 -0.00022 0.00010
Br25 0.00071 0.00026 -0.00074
Br26 0.00009 -0.00026 -0.00091
Br27 0.00024 0.00046 0.00027
Br28 -0.00107 -0.00005 0.00034
Rb1 0.00176 0.00105 -0.00232
Rb2 0.00057 0.00046 0.00044
Rb3 -0.00015 -0.00020 -0.00062
Sb1 0.00048 -0.00003 -0.00043
Sb2 -0.00044 -0.00072 0.00093
Sb3 -0.00162 0.00222 -0.00132
Sb4 0.03538 0.03029 0.02522
Sb5 -0.00095 -0.00053 0.00152

Br21 moved by -0.00433 -0.01436 0.00002
Br1 0.00016 -0.00107 0.00074
Br2 -0.00018 0.00011 0.00063
Br3 -0.00289 -0.00045 -0.00278
Br4 -0.00130 0.00090 -0.00113
Br5 -0.00870 -0.00939 -0.00141
Br6 -0.00003 0.00095 0.00005
Br7 -0.00166 -0.00216 -0.00021
Br8 -0.00028 -0.00008 0.00029
Br9 0.00008 -0.00008 -0.00047
Br10 0.00041 -0.00073 -0.00068
Br11 0.00011 0.00064 -0.00055
Br12 -0.00342 -0.00194 -0.00226
Br13 0.00235 -0.00120 0.00506
Br14 -0.00181 -0.00013 -0.00155
Br15 -0.00072 -0.00077 -0.00029
Br16 0.00061 -0.00105 -0.00153
Br17 0.00013 -0.00037 -0.00003
Br18 0.00068 -0.00146 0.00050
Br19 -0.00092 0.00047 -0.00105
Br20 0.00084 0.00011 0.00076
Br21 0.05642 0.04981 0.03418
Br22 0.00068 -0.00044 0.00140
Br23 -0.00159 -0.00257 -0.00643
Br24 0.00070 -0.00009 -0.00034
Br25 0.00083 0.00050 -0.00080
Br26 0.00058 -0.00181 0.00023
Br27 0.00031 0.00046 -0.00008
Br28 -0.00191 0.00010 -0.00006
Rb1 -0.00207 -0.00056 0.00232
Rb2 0.00073 0.00005 0.00007
Rb3 0.00025 -0.00048 0.00019
Sb1 -0.00132 0.00049 0.00067
Sb2 -0.00137 0.00053 -0.00073
Sb3 0.00028 -0.00096 0.00084
Sb4 -0.03639 -0.02940 -0.02705
Sb5 0.00041 0.00213 0.00148

Br21 moved by 0.00505 0.00531 0.01309
Br1 0.00000 -0.00072 0.00075
Br2 -0.00026 -0.00012 0.00018
Br3 0.00601 0.00052 0.00546
Br4 -0.00010 0.00035 -0.00012
Br5 0.00316 0.00215 0.00033
Br6 0.00087 0.00049 0.00063
Br7 0.00325 0.00285 -0.00226
Br8 -0.00018 0.00064 0.00112
Br9 -0.00049 -0.00050 0.00045
Br10 0.00077 -0.00040 -0.00080
Br11 0.00022 0.00070 -0.00048
Br12 0.00466 0.00187 0.00340
Br13 0.00607 0.00111 0.00654
Br14 -0.00098 0.00042 -0.00063
Br15 0.00017 0.00002 -0.00061
Br16 -0.00194 0.00230 0.00162
Br17 -0.00004 -0.00021 -0.00034
Br18 -0.00052 -0.00059 -0.00018
Br19 -0.00088 -0.00110 0.00006
Br20 0.00017 -0.00030 0.00073
Br21 -0.06933 -0.04719 -0.07829
Br22 0.00208 -0.00003 0.00197
Br23 0.00315 0.00602 0.00691
Br24 0.00079 -0.00012 0.00004
Br25 0.00076 0.00050 -0.00065
Br26 0.00040 -0.00054 -0.00069
Br27 0.00016 0.00063 0.00028
Br28 -0.00133 0.00006 0.00031
Rb1 -0.00068 0.00049 0.00066
Rb2 -0.00210 0.00058 0.00401
Rb3 -0.00026 -0.00042 -0.00096
Sb1 0.00114 -0.00099 -0.00156
Sb2 -0.00125 -0.00082 0.00204
Sb3 -0.00267 -0.00050 -0.00084
Sb4 0.04960 0.03312 0.04877
Sb5 -0.00042 -0.00026 0.00213

Br21 moved by -0.00505 -0.00531 -0.01309
Br1 0.00030 -0.00093 0.00042
Br2 -0.00016 0.00053 0.00126
Br3 -0.00420 -0.00179 -0.00300
Br4 -0.00090 -0.00055 -0.00018
Br5 -0.00231 -0.00119 -0.00022
Br6 -0.00029 0.00085 -0.00003
Br7 -0.00155 -0.00177 0.00051
Br8 -0.00024 -0.00058 -0.00003
Br9 0.00016 -0.00028 -0.00050
Br10 0.00050 -0.00068 -0.00067
Br11 0.00003 0.00071 -0.00091
Br12 -0.00503 -0.00325 -0.00282
Br13 -0.00596 -0.00227 -0.00585
Br14 -0.00158 -0.00044 -0.00134
Br15 -0.00076 -0.00093 -0.00033
Br16 0.00130 -0.00179 -0.00199
Br17 0.00043 -0.00038 0.00025
Br18 0.00072 -0.00148 0.00062
Br19 -0.00100 0.00127 -0.00158
Br20 0.00137 0.00016 0.00099
Br21 0.07250 0.04891 0.07981
Br22 -0.00073 0.00122 -0.00125
Br23 -0.00279 -0.00548 -0.00765
Br24 0.00055 -0.00018 -0.00029
Br25 0.00078 0.00026 -0.00089
Br26 0.00026 -0.00153 0.00000
Br27 0.00038 0.00029 -0.00011
Br28 -0.00166 -0.00001 -0.00003
Rb1 0.00031 -0.00005 -0.00061
Rb2 0.00348 -0.00007 -0.00356
Rb3 0.00037 -0.00023 0.00055
Sb1 -0.00197 0.00147 0.00183
Sb2 -0.00056 0.00063 -0.00185
Sb3 0.00128 0.00160 0.00042
Sb4 -0.05289 -0.03386 -0.05185
Sb5 -0.00013 0.00186 0.00086

Br22 moved by 0.01500 0.00002 -0.00004
Br1 0.00096 -0.00103 0.00046
Br2 0.00035 0.00034 0.00208
Br3 0.00273 0.00446 0.00262
Br4 -0.00030 -0.00020 -0.00012
Br5 0.00223 0.00119 0.00050
Br6 0.01358 0.00262 0.00363
Br7 0.00120 0.00114 -0.00115
Br8 -0.00028 0.00001 0.00043
Br9 -0.00027 -0.00049 0.00002
Br10 0.00129 -0.00060 -0.00145
Br11 0.00199 0.00187 0.00298
Br12 -0.00030 -0.00078 0.00025
Br13 0.00036 -0.00062 0.00066
Br14 0.00153 0.00272 0.00122
Br15 -0.00023 -0.00014 -0.00052
Br16 -0.00018 0.00017 -0.00018
Br17 0.00023 -0.00027 0.00003
Br18 0.00001 -0.00075 0.00025
Br19 0.00203 -0.00086 0.00072
Br20 0.00022 0.00239 -0.00413
Br21 0.00036 -0.00055 0.00064
Br22 -0.07862 -0.03827 -0.03983
Br23 0.00034 0.00047 -0.00029
Br24 -0.00002 -0.00250 -0.00307
Br25 0.00084 0.00044 -0.00090
Br26 -0.00028 -0.00036 -0.00019
Br27 0.00036 0.00037 0.00024
Br28 0.00031 0.00207 0.00113
Rb1 0.00013 -0.00113 -0.00033
Rb2 0.00079 0.00049 0.00016
Rb3 0.00016 -0.00037 -0.00041
Sb1 -0.00060 0.00000 0.00031
Sb2 -0.00111 -0.00130 -0.00115
Sb3 0.05107 0.02942 0.03511
Sb4 -0.00077 0.00001 -0.00070
Sb5 -0.00016 0.00004 0.00100

Br22 moved by -0.01500 -0.00002 0.00004
Br1 -0.00066 -0.00063 0.00071
Br2 -0.00077 0.00008 -0.00065
Br3 -0.00112 -0.00567 -0.00032
Br4 -0.00064 -0.00005 -0.00023
Br5 -0.00141 -0.00015 -0.00054
Br6 -0.01238 -0.00128 -0.00299
Br7 0.00050 -0.00007 -0.00058
Br8 -0.00015 0.00004 0.00064
Br9 -0.00007 -0.00029 -0.00007
Br10 -0.00003 -0.00049 -0.00004
Br11 -0.00172 -0.00051 -0.00424
Br12 -0.00007 -0.00061 0.00032
Br13 -0.00007 -0.00066 0.00037
Br14 -0.00410 -0.00277 -0.00318
Br15 -0.00036 -0.00076 -0.00042
Br16 -0.00041 0.00029 -0.00023
Br17 0.00015 -0.00033 -0.00012
Br18 0.00018 -0.00132 0.00019
Br19 -0.00387 0.00100 -0.00219
Br20 0.00117 -0.00254 0.00585
Br21 -0.00125 -0.00005 -0.00215
Br22 0.07784 0.03764 0.03841
Br23 -0.00001 0.00038 -0.00011
Br24 0.00133 0.00218 0.00281
Br25 0.00070 0.00032 -0.00064
Br26 0.00096 -0.00170 -0.00050
Br27 0.00019 0.00056 -0.00006
Br28 -0.00332 -0.00211 -0.00087
Rb1 -0.00055 0.00168 0.00032
Rb2 0.00052 0.00001 0.00034
Rb3 -0.00006 -0.00029 -0.00002
Sb1 -0.00026 0.00045 -0.00004
Sb2 -0.00072 0.00109 0.00135
Sb3 -0.05064 -0.02643 -0.03345
Sb4 0.00150 0.00144 0.00036
Sb5 -0.00038 0.00154 0.00199

Br22 moved by 0.00433 0.01436 -0.00002
Br1 -0.00015 -0.00015 0.00020
Br2 0.00002 0.00009 0.00089
Br3 0.00868 0.01099 0.00220
Br4 -0.00024 -0.00045 -0.00010
Br5 0.00214 -0.00018 0.00199
Br6 0.00222 0.00046 0.00158
Br7 0.00149 0.00144 -0.00163
Br8 -0.00028 0.00009 0.00055
Br9 -0.00029 -0.00039 0.00017
Br10 -0.00002 0.00033 -0.00035
Br11 -0.00145 0.00075 -0.00402
Br12 0.00017 -0.00063 0.00083
Br13 0.00027 -0.00081 0.00060
Br14 0.00188 0.00181 0.00111
Br15 -0.00016 -0.00011 -0.00059
Br16 -0.00021 0.00037 -0.00001
Br17 0.00034 -0.00027 0.00042
Br18 -0.00017 -0.00068 -0.00011
Br19 0.00055 0.00027 -0.00157
Br20 0.00111 0.00075 -0.00102
Br21 -0.00036 0.00072 -0.00141
Br22 -0.05935 -0.06437 -0.04190
Br23 0.00013 0.00044 -0.00006
Br24 0.00231 0.00317 0.00509
Br25 0.00076 0.00039 -0.00049
Br26 0.00093 -0.00021 -0.00029
Br27 0.00043 0.00046 0.00066
Br28 0.00051 0.00245 0.00126
Rb1 -0.00254 0.00317 0.00081
Rb2 0.00073 0.00042 0.00025
Rb3 -0.00005 -0.00079 -0.00072
Sb1 -0.00074 -0.00117 -0.00024
Sb2 -0.00170 -0.00093 0.00057
Sb3 0.04342 0.04065 0.03627
Sb4 -0.00027 0.00213 -0.00145
Sb5 -0.00009 -0.00018 0.00052

Br22 moved by -0.00433 -0.01436 0.00002
Br1 0.00047 -0.00151 0.00097
Br2 -0.00043 0.00033 0.00055
Br3 -0.00674 -0.01173 0.00003
Br4 -0.00070 0.00021 -0.00023
Br5 -0.00128 0.00126 -0.00200
Br6 -0.00157 0.00083 -0.00101
Br7 0.00022 -0.00035 -0.00010
Br8 -0.00014 -0.00004 0.00052
Br9 -0.00005 -0.00040 -0.00023
Br10 0.00129 -0.00142 -0.00111
Br11 0.00167 0.00062 0.00262
Br12 -0.00054 -0.00075 -0.00027
Br13 0.00003 -0.00046 0.00043
Br14 -0.00444 -0.00186 -0.00308
Br15 -0.00044 -0.00081 -0.00034
Br16 -0.00037 0.00007 -0.00039
Br17 0.00003 -0.00032 -0.00051
Br18 0.00037 -0.00139 0.00056
Br19 -0.00244 -0.00012 0.00011
Br20 0.00039 -0.00089 0.00275
Br21 -0.00051 -0.00130 -0.00009
Br22 0.05844 0.06397 0.04058
Br23 0.00020 0.00042 -0.00033
Br24 -0.00102 -0.00336 -0.00513
Br25 0.00078 0.00038 -0.00105
Br26 -0.00031 -0.00188 -0.00039
Br27 0.00010 0.00046 -0.00048
Br28 -0.00355 -0.00247 -0.00101
Rb1 0.00216 -0.00268 -0.00082
Rb2 0.00058 0.00008 0.00024
Rb3 0.00015 0.00011 0.00029
Sb1 -0.00012 0.00163 0.00050
Sb2 -0.00013 0.00070 -0.00040
Sb3 -0.04259 -0.03840 -0.03470
Sb4 0.00094 -0.00072 0.00107
Sb5 -0.00045 0.00180 0.00246

Br22 moved by 0.00505 0.00531 0.01309
Br1 0.00054 -0.00054 0.00008
Br2 0.00060 0.00044 0.00290
Br3 0.00325 0.00182 0.00131
Br4 -0.00018 -0.00018 -0.00002
Br5 0.00239 0.00069 0.00147
Br6 0.00215 0.00156 0.00028
Br7 0.00118 0.00121 -0.00111
Br8 -0.00033 0.00006 0.00036
Br9 -0.00040 -0.00009 -0.00019
Br10 -0.00082 0.00073 0.00050
Br11 0.00517 0.00086 0.00492
Br12 0.00021 -0.00047 0.00082
Br13 0.00039 -0.00062 0.00076
Br14 0.00309 0.00322 0.00134
Br15 -0.00019 -0.00003 -0.00053
Br16 -0.00039 0.00044 -0.00025
Br17 0.00039 -0.00028 0.00058
Br18 -0.00009 -0.00072 0.00020
Br19 -0.00105 -0.00092 0.00146
Br20 0.00101 0.00014 -0.00004
Br21 0.00066 -0.00119 0.00108
Br22 -0.07560 -0.06077 -0.07740
Br23 0.00018 0.00057 -0.00011
Br24 0.00263 0.00692 0.00687
Br25 0.00080 0.00056 -0.00090
Br26 -0.00008 -0.00017 -0.00009
Br27 0.00048 0.00059 0.00016
Br28 0.00062 0.00277 0.00146
Rb1 -0.00177 0.00216 0.00079
Rb2 0.00086 0.00057 0.00002
Rb3 -0.00017 -0.00094 -0.00023
Sb1 -0.00054 -0.00105 0.00113
Sb2 -0.00110 -0.00161 -0.00177
Sb3 0.05725 0.04421 0.05589
Sb4 -0.00133 0.00026 -0.00166
Sb5 0.00018 -0.00019 -0.00008

Br22 moved by -0.00505 -0.00531 -0.01309
Br1 -0.00025 -0.00110 0.00109
Br2 -0.00101 -0.00002 -0.00146
Br3 -0.00161 -0.00306 0.00094
Br4 -0.00076 -0.00007 -0.00032
Br5 -0.00159 0.00034 -0.00151
Br6 -0.00147 -0.00026 0.00027
Br7 0.00051 -0.00014 -0.00062
Br8 -0.00009 -0.00001 0.00071
Br9 0.00005 -0.00069 0.00013
Br10 0.00210 -0.00184 -0.00199
Br11 -0.00474 0.00042 -0.00602
Br12 -0.00057 -0.00091 -0.00025
Br13 -0.00009 -0.00067 0.00027
Br14 -0.00564 -0.00326 -0.00331
Br15 -0.00041 -0.00089 -0.00040
Br16 -0.00020 0.00001 -0.00016
Br17 -0.00003 -0.00032 -0.00069
Br18 0.00029 -0.00136 0.00025
Br19 -0.00080 0.00105 -0.00292
Br20 0.00050 -0.00025 0.00172
Br21 -0.00157 0.00062 -0.00260
Br22 0.07259 0.05891 0.07488
Br23 0.00015 0.00028 -0.00028
Br24 -0.00134 -0.00692 -0.00680
Br25 0.00074 0.00020 -0.00064
Br26 0.00074 -0.00192 -0.00059
Br27 0.00007 0.00033 0.00002
Br28 -0.00365 -0.00282 -0.00120
Rb1 0.00145 -0.00169 -0.00083
Rb2 0.00044 -0.00007 0.00048
Rb3 0.00027 0.00026 -0.00019
Sb1 -0.00032 0.00151 -0.00087
Sb2 -0.00072 0.00141 0.00196
Sb3 -0.05438 -0.04008 -0.05342
Sb4 0.00205 0.00120 0.00128
Sb5 -0.00071 0.00181 0.00306

Br23 moved by 0.01500 0.00002 -0.00004
Br1 0.00025 -0.00078 0.00042
Br2 0.00001 0.00023 0.00051
Br3 0.00045 -0.00071 0.00068
Br4 0.00257 -0.00266 -0.00276
Br5 0.00284 -0.00035 -0.00524
Br6 0.00103 -0.00022 -0.00006
Br7 0.00085 0.00051 -0.00078
Br8 0.00004 0.00019 0.00065
Br9 0.00266 -0.00052 -0.00179
Br10 0.00168 -0.00128 -0.00077
Br11 -0.00010 0.00043 -0.00076
Br12 0.01211 -0.00327 -0.00190
Br13 0.00181 -0.00470 -0.00167
Br14 -0.00304 -0.00111 -0.00174
Br15 -0.00015 -0.00051 -0.00048
Br16 -0.00016 0.00029 -0.00044
Br17 0.00075 -0.00055 0.00001
Br18 0.00047 -0.00078 0.00022
Br19 -0.00056 -0.00081 0.00003
Br20 0.00009 -0.00021 0.00078
Br21 -0.00129 0.00178 0.00209
Br22 0.00085 0.00051 0.00035
Br23 -0.06889 0.03440 0.03146
Br24 0.00037 -0.00030 -0.00024
Br25 0.00136 0.00026 -0.00142
Br26 0.00026 -0.00060 -0.00055
Br27 0.00030 0.00040 0.00012
Br28 -0.00129 -0.00005 0.00026
Rb1 -0.00009 0.00061 0.00005
Rb2 0.00104 0.00166 0.00067
Rb3 0.00217 -0.00122 0.00181
Sb1 -0.00097 0.00028 0.00046
Sb2 -0.00137 0.00060 -0.00005
Sb3 0.00063 0.00213 0.00102
Sb4 0.04462 -0.02389 -0.02290
Sb5 -0.00132 0.00026 0.00197

Br23 moved by -0.01500 -0.00002 0.00004
Br1 0.00004 -0.00088 0.00075
Br2 -0.00042 0.00020 0.00094
Br3 0.00117 -0.00061 0.00165
Br4 -0.00348 0.00241 0.00241
Br5 -0.00200 0.00134 0.00541
Br6 -0.00043 0.00155 0.00066
Br7 0.00085 0.00057 -0.00095
Br8 -0.00046 -0.00014 0.00042
Br9 -0.00294 -0.00024 0.00163
Br10 -0.00038 0.00017 -0.00068
Br11 0.00035 0.00097 -0.00063
Br12 -0.01304 0.00193 0.00246
Br13 -0.00149 0.00351 0.00267
Br14 0.00049 0.00112 -0.00016
Br15 -0.00045 -0.00042 -0.00045
Br16 -0.00041 0.00016 0.00003
Br17 -0.00034 -0.00007 -0.00011
Br18 -0.00028 -0.00128 0.00022
Br19 -0.00131 0.00097 -0.00152
Br20 0.00143 0.00008 0.00093
Br21 0.00041 -0.00241 -0.00364
Br22 0.00049 0.00070 0.00038
Br23 0.07132 -0.03547 -0.03357
Br24 0.00097 0.00000 0.00001
Br25 0.00017 0.00049 -0.00012
Br26 0.00040 -0.00146 -0.00013
Br27 0.00024 0.00052 0.00006
Br28 -0.00169 0.00010 0.00002
Rb1 -0.00022 -0.00016 -0.00007
Rb2 0.00037 -0.00106 -0.00016
Rb3 -0.00210 0.00058 -0.00231
Sb1 0.00012 0.00017 -0.00019
Sb2 -0.00042 -0.00082 0.00024
Sb3 -0.00204 -0.00097 -0.00151
Sb4 -0.04569 0.02707 0.02433
Sb5 0.00075 0.00137 0.00102

Br23 moved by 0.00433 0.01436 -0.00002
Br1 0.00022 -0.00077 0.00050
Br2 -0.00039 0.00085 0.00133
Br3 0.00110 -0.00097 0.00169
Br4 -0.00204 0.00014 0.00078
Br5 0.00379 0.00019 -0.00608
Br6 -0.00013 0.00078 0.00044
Br7 0.00097 0.00093 -0.00104
Br8 -0.00017 -0.00026 0.00063
Br9 -0.00052 -0.00189 0.00160
Br10 0.00042 -0.00011 -0.00077
Br11 0.00027 0.00097 -0.00087
Br12 0.00515 -0.00280 -0.00002
Br13 -0.00725 0.00772 0.00088
Br14 -0.00126 0.00095 0.00066
Br15 -0.00019 -0.00007 -0.00061
Br16 -0.00070 0.00019 0.00031
Br17 0.00061 -0.00012 0.00030
Br18 -0.00040 0.00201 -0.00090
Br19 -0.00115 0.00067 -0.00133
Br20 0.00135 -0.00009 0.00105
Br21 -0.00298 0.00400 0.00586
Br22 0.00077 0.00057 0.00050
Br23 0.01344 -0.04413 -0.01679
Br24 0.00047 -0.00011 0.00003
Br25 0.00073 0.00050 -0.00100
Br26 0.00012 -0.00102 -0.00031
Br27 0.00032 0.00031 0.00024
Br28 -0.00138 0.00007 0.00018
Rb1 0.00006 0.00031 -0.00032
Rb2 0.00355 0.00460 0.00121
Rb3 -0.00037 0.00033 -0.00113
Sb1 -0.00056 0.00223 -0.00075
Sb2 0.00007 -0.00118 -0.00003
Sb3 -0.00084 0.00079 -0.00084
Sb4 -0.01219 0.02480 0.01338
Sb5 -0.00088 -0.00040 0.00122

Br23 moved by -0.00433 -0.01436 0.00002
Br1 0.00008 -0.00088 0.00068
Br2 -0.00002 -0.00043 0.00011
Br3 0.00053 -0.00035 0.00064
Br4 0.00112 -0.00041 -0.00114
Br5 -0.00291 0.00085 0.00611
Br6 0.00073 0.00055 0.00015
Br7 0.00072 0.00013 -0.00068
Br8 -0.00025 0.00032 0.00044
Br9 0.00016 0.00113 -0.00163
Br10 0.00086 -0.00098 -0.00069
Br11 -0.00002 0.00043 -0.00051
Br12 -0.00549 0.00143 0.00057
Br13 0.00736 -0.00875 0.00008
Br14 -0.00129 -0.00100 -0.00264
Br15 -0.00040 -0.00085 -0.00032
Br16 0.00011 0.00026 -0.00072
Br17 -0.00023 -0.00049 -0.00040
Br18 0.00060 -0.00422 0.00139
Br19 -0.00071 -0.00052 -0.00015
Br20 0.00017 -0.00004 0.00066
Br21 0.00208 -0.00451 -0.00720
Br22 0.00057 0.00064 0.00022
Br23 -0.01290 0.04470 0.01604
Br24 0.00088 -0.00019 -0.00027
Br25 0.00081 0.00027 -0.00055
Br26 0.00054 -0.00104 -0.00038
Br27 0.00022 0.00061 -0.00006
Br28 -0.00160 -0.00003 0.00010
Rb1 -0.00036 0.00014 0.00030
Rb2 -0.00203 -0.00391 -0.00067
Rb3 0.00049 -0.00101 0.00072
Sb1 -0.00028 -0.00178 0.00100
Sb2 -0.00191 0.00097 0.00020
Sb3 -0.00055 0.00039 0.00037
Sb4 0.01262 -0.02343 -0.01354
Sb5 0.00032 0.00200 0.00177

Br23 moved by 0.00505 0.00531 0.01309
Br1 0.00007 -0.00081 0.00073
Br2 -0.00021 0.00045 0.00087
Br3 0.00115 -0.00084 0.00184
Br4 -0.00289 0.00101 0.00058
Br5 -0.00432 0.00007 0.00371
Br6 0.00000 0.00109 0.00058
Br7 0.00113 0.00093 -0.00113
Br8 -0.00018 0.00004 0.00071
Br9 -0.00149 -0.00079 0.00163
Br10 0.00093 -0.00060 -0.00076
Br11 0.00018 0.00078 -0.00052
Br12 0.00715 -0.00212 -0.00128
Br13 -0.00123 -0.00228 -0.00032
Br14 -0.00117 0.00192 0.00149
Br15 -0.00016 -0.00007 -0.00064
Br16 -0.00063 0.00033 0.00032
Br17 -0.00040 0.00019 -0.00012
Br18 -0.00045 -0.00009 -0.00029
Br19 -0.00086 0.00048 -0.00095
Br20 0.00078 0.00001 0.00072
Br21 -0.00397 0.00825 0.00812
Br22 0.00067 0.00071 0.00047
Br23 0.01754 -0.03182 -0.04318
Br24 0.00042 0.00003 0.00014
Br25 0.00038 0.00025 -0.00038
Br26 0.00040 -0.00140 -0.00015
Br27 0.00023 0.00044 0.00035
Br28 -0.00164 0.00014 0.00007
Rb1 0.00017 0.00006 -0.00075
Rb2 0.00248 0.00343 0.00135
Rb3 0.00100 -0.00075 0.00077
Sb1 0.00030 0.00061 -0.00107
Sb2 -0.00063 -0.00095 0.00052
Sb3 -0.00062 0.00014 -0.00168
Sb4 -0.01415 0.02126 0.02590
Sb5 0.00001 -0.00012 0.00233

Br23 moved by -0.00505 -0.00531 -0.01309
Br1 0.00023 -0.00084 0.00044
Br2 -0.00021 -0.00003 0.00057
Br3 0.00049 -0.00049 0.00049
Br4 0.00197 -0.00127 -0.00095
Br5 0.00512 0.00092 -0.00365
Br6 0.00061 0.00023 0.00001
Br7 0.00057 0.00014 -0.00060
Br8 -0.00025 0.00002 0.00036
Br9 0.00118 0.00003 -0.00171
Br10 0.00034 -0.00048 -0.00070
Br11 0.00008 0.00062 -0.00087
Br12 -0.00755 0.00073 0.00186
Br13 0.00156 0.00095 0.00132
Br14 -0.00136 -0.00201 -0.00350
Br15 -0.00044 -0.00084 -0.00030
Br16 0.00004 0.00013 -0.00073
Br17 0.00081 -0.00079 0.00004
Br18 0.00066 -0.00198 0.00074
Br19 -0.00101 -0.00034 -0.00054
Br20 0.00073 -0.00015 0.00099
Br21 0.00305 -0.00853 -0.00930
Br22 0.00067 0.00049 0.00026
Br23 -0.01648 0.03203 0.04252
Br24 0.00093 -0.00034 -0.00037
Br25 0.00117 0.00051 -0.00117
Br26 0.00026 -0.00066 -0.00054
Br27 0.00031 0.00048 -0.00016
Br28 -0.00134 -0.00009 0.00021
Rb1 -0.00047 0.00040 0.00073
Rb2 -0.00110 -0.00284 -0.00087
Rb3 -0.00099 0.00013 -0.00134
Sb1 -0.00114 -0.00018 0.00133
Sb2 -0.00119 0.00075 -0.00033
Sb3 -0.00079 0.00104 0.00120
Sb4 0.01412 -0.01943 -0.02606
Sb5 -0.00057 0.00171 0.00064

Br24 moved by 0.01500 0.00002 -0.00004
Br1 0.00024 -0.00092 0.00062
Br2 0.00000 0.00037 0.00141
Br3 0.00285 -0.00105 -0.00326
Br4 -0.00042 -0.00056 -0.00038
Br5 0.00022 0.00056 -0.00018
Br6 0.00424 -0.00150 -0.00254
Br7 0.00127 0.00110 -0.00123
Br8 -0.00010 -0.00001 0.00044
Br9 0.00305 -0.00246 -0.00040
Br10 0.00107 -0.00063 -0.00112
Br11 0.00251 -0.00384 -0.00226
Br12 -0.00157 -0.00127 -0.00072
Br13 -0.00004 -0.00084 0.00054
Br14 0.01311 -0.00119 -0.00441
Br15 0.00001 0.00001 -0.00055
Br16 0.00046 -0.00058 -0.00033
Br17 0.00495 0.00055 -0.00326
Br18 0.00009 -0.00077 0.00002
Br19 0.00000 0.00043 -0.00044
Br20 -0.00047 0.00025 0.00010
Br21 -0.00041 -0.00035 -0.00062
Br22 -0.00001 0.00254 0.00211
Br23 -0.00014 0.00030 -0.00032
Br24 -0.08146 0.03141 0.03863
Br25 0.00096 -0.00006 -0.00088
Br26 0.00035 -0.00100 -0.00037
Br27 0.00046 0.00041 0.00017
Br28 -0.00157 -0.00020 0.00016
Rb1 0.00121 0.00023 0.00272
Rb2 0.00058 0.00053 0.00027
Rb3 0.00229 0.00178 -0.00084
Sb1 -0.00122 0.00097 0.00054
Sb2 -0.00137 -0.00091 -0.00001
Sb3 0.04841 -0.02443 -0.02783
Sb4 0.00202 0.00131 0.00069
Sb5 -0.00156 -0.00014 0.00351

Br24 moved by -0.01500 -0.00002 0.00004
Br1 0.00006 -0.00073 0.00055
Br2 -0.00041 0.00006 0.00003
Br3 -0.00121 -0.00023 0.00548
Br4 -0.00052 0.00031 0.00003
Br5 0.00065 0.00047 0.00020
Br6 -0.00366 0.00284 0.00314
Br7 0.00043 -0.00002 -0.00050
Br8 -0.00032 0.00006 0.00062
Br9 -0.00347 0.00180 0.00033
Br10 0.00021 -0.00046 -0.00035
Br11 -0.00223 0.00512 0.00090
Br12 0.00120 -0.00016 0.00125
Br13 0.00033 -0.00044 0.00049
Br14 -0.01503 0.00120 0.00243
Br15 -0.00060 -0.00092 -0.00039
Br16 -0.00104 0.00103 -0.00007
Br17 -0.00472 -0.00118 0.00329
Br18 0.00010 -0.00130 0.00043
Br19 -0.00187 -0.00027 -0.00106
Br20 0.00199 -0.00039 0.00162
Br21 -0.00049 -0.00025 -0.00090
Br22 0.00132 -0.00131 -0.00136
Br23 0.00046 0.00055 -0.00008
Br24 0.08056 -0.03015 -0.03674
Br25 0.00058 0.00083 -0.00066
Br26 0.00030 -0.00106 -0.00032
Br27 0.00008 0.00052 0.00001
Br28 -0.00140 0.00025 0.00012
Rb1 -0.00165 0.00023 -0.00289
Rb2 0.00073 -0.00002 0.00023
Rb3 -0.00215 -0.00237 0.00040
Sb1 0.00034 -0.00052 -0.00026
Sb2 -0.00044 0.00069 0.00020
Sb3 -0.04782 0.02392 0.02539
Sb4 -0.00127 0.00017 -0.00104
Sb5 0.00098 0.00174 -0.00053

Br24 moved by 0.00433 0.01436 -0.00002
Br1 0.00023 -0.00056 0.00039
Br2 -0.00044 -0.00009 -0.00011
Br3 0.00345 -0.00120 -0.00409
Br4 -0.00040 -0.00021 -0.00006
Br5 0.00052 0.00025 0.00035
Br6 -0.00126 0.00076 0.00122
Br7 0.00091 0.00060 -0.00088
Br8 -0.00026 0.00024 0.00068
Br9 -0.00131 0.00026 0.00047
Br10 0.00034 -0.00020 -0.00032
Br11 -0.00565 0.00667 0.00009
Br12 -0.00006 0.00061 0.00180
Br13 0.00022 -0.00072 0.00069
Br14 0.00525 -0.00190 -0.00202
Br15 -0.00035 -0.00084 -0.00025
Br16 -0.00087 0.00120 -0.00062
Br17 0.00121 -0.00068 0.00072
Br18 0.00019 -0.00116 0.00030
Br19 -0.00047 0.00189 -0.00089
Br20 0.00049 -0.00015 0.00055
Br21 -0.00042 -0.00038 -0.00066
Br22 -0.00174 0.00505 0.00763
Br23 -0.00007 0.00048 -0.00001
Br24 0.00654 -0.03283 -0.01220
Br25 0.00088 0.00058 -0.00061
Br26 0.00019 -0.00095 -0.00030
Br27 0.00026 0.00055 0.00017
Br28 -0.00130 0.00010 0.00014
Rb1 0.00075 0.00068 0.00169
Rb2 0.00068 0.00007 0.00035
Rb3 0.00159 0.00170 -0.00071
Sb1 0.00017 -0.00074 -0.00051
Sb2 -0.00099 0.00044 0.00028
Sb3 -0.00737 0.01869 0.00840
Sb4 0.00009 0.00088 -0.00088
Sb5 -0.00104 0.00092 -0.00080

Br24 moved by -0.00433 -0.01436 0.00002
Br1 0.00007 -0.00109 0.00078
Br2 0.00003 0.00051 0.00155
Br3 -0.00183 -0.00013 0.00639
Br4 -0.00054 -0.00003 -0.00028
Br5 0.00035 0.00078 -0.00033
Br6 0.00182 0.00059 -0.00060
Br7 0.00078 0.00046 -0.00084
Br8 -0.00017 -0.00019 0.00039
Br9 0.00095 -0.00102 -0.00054
Br10 0.00093 -0.00089 -0.00115
Br11 0.00602 -0.00538 -0.00145
Br12 -0.00031 -0.00197 -0.00119
Br13 0.00008 -0.00056 0.00034
Br14 -0.00777 0.00186 0.00008
Br15 -0.00024 -0.00008 -0.00068
Br16 0.00027 -0.00071 0.00019
Br17 -0.00082 0.00008 -0.00087
Br18 0.00001 -0.00091 0.00015
Br19 -0.00144 -0.00185 -0.00058
Br20 0.00103 0.00002 0.00117
Br21 -0.00048 -0.00021 -0.00085
Br22 0.00309 -0.00394 -0.00706
Br23 0.00039 0.00037 -0.00039
Br24 -0.00553 0.03232 0.01216
Br25 0.00066 0.00018 -0.00093
Br26 0.00046 -0.00111 -0.00039
Br27 0.00029 0.00038 0.00001
Br28 -0.00168 -0.00005 0.00014
Rb1 -0.00104 -0.00020 -0.00171
Rb2 0.00063 0.00043 0.00015
Rb3 -0.00135 -0.00215 0.00026
Sb1 -0.00103 0.00119 0.00078
Sb2 -0.00083 -0.00065 -0.00009
Sb3 0.00607 -0.01733 -0.00891
Sb4 0.00063 0.00058 0.00050
Sb5 0.00051 0.00071 0.00380

Br24 moved by 0.00505 0.00531 0.01309
Br1 0.00033 -0.00082 0.00030
Br2 -0.00043 0.00016 0.00036
Br3 -0.00422 -0.00198 0.00608
Br4 -0.00045 0.00028 0.00024
Br5 0.00059 0.00040 0.00043
Br6 -0.00219 0.00155 0.00100
Br7 0.00034 -0.00018 -0.00037
Br8 -0.00017 0.00017 0.00042
Br9 -0.00122 0.00133 -0.00073
Br10 -0.00039 0.00005 0.00021
Br11 0.00016 -0.00082 -0.00149
Br12 0.00004 0.00118 0.00227
Br13 0.00019 -0.00060 0.00079
Br14 0.00649 -0.00073 -0.00346
Br15 -0.00044 -0.00117 -0.00027
Br16 -0.00041 0.00007 -0.00021
Br17 -0.00122 -0.00049 0.00163
Br18 0.00041 -0.00162 0.00030
Br19 -0.00089 0.00085 -0.00108
Br20 0.00095 -0.00032 0.00125
Br21 -0.00048 -0.00012 -0.00059
Br22 -0.00291 0.00801 0.00895
Br23 -0.00010 0.00059 0.00007
Br24 0.01682 -0.02596 -0.04551
Br25 0.00069 0.00069 -0.00092
Br26 0.00015 -0.00087 -0.00026
Br27 0.00030 0.00064 -0.00030
Br28 -0.00122 0.00022 0.00026
Rb1 0.00368 0.00079 0.00530
Rb2 0.00068 0.00005 -0.00007
Rb3 0.00034 -0.00021 0.00020
Sb1 -0.00053 -0.00090 0.00215
Sb2 -0.00048 0.00098 -0.00049
Sb3 -0.01477 0.01806 0.02573
Sb4 -0.00016 -0.00008 -0.00194
Sb5 0.00050 0.00079 -0.00029

Br24 moved by -0.00505 -0.00531 -0.01309
Br1 -0.00004 -0.00083 0.00088
Br2 0.00002 0.00025 0.00106
Br3 0.00592 0.00070 -0.00380
Br4 -0.00049 -0.00053 -0.00058
Br5 0.00029 0.00064 -0.00040
Br6 0.00276 -0.00020 -0.00037
Br7 0.00135 0.00124 -0.00135
Br8 -0.00025 -0.00012 0.00065
Br9 0.00087 -0.00212 0.00064
Br10 0.00164 -0.00113 -0.00166
Br11 0.00005 0.00228 0.00012
Br12 -0.00042 -0.00251 -0.00165
Br13 0.00010 -0.00068 0.00024
Br14 -0.00905 0.00070 0.00149
Br15 -0.00017 0.00023 -0.00066
Br16 -0.00017 0.00038 -0.00020
Br17 0.00155 -0.00013 -0.00171
Br18 -0.00021 -0.00047 0.00015
Br19 -0.00098 -0.00070 -0.00041
Br20 0.00058 0.00019 0.00046
Br21 -0.00042 -0.00047 -0.00092
Br22 0.00430 -0.00709 -0.00852
Br23 0.00042 0.00027 -0.00047
Br24 -0.01590 0.02606 0.04598
Br25 0.00085 0.00008 -0.00062
Br26 0.00051 -0.00119 -0.00043
Br27 0.00024 0.00028 0.00048
Br28 -0.00176 -0.00017 0.00002
Rb1 -0.00423 -0.00032 -0.00555
Rb2 0.00063 0.00045 0.00057
Rb3 -0.00023 -0.00044 -0.00062
Sb1 -0.00035 0.00136 -0.00187
Sb2 -0.00133 -0.00116 0.00068
Sb3 0.01408 -0.01720 -0.02642
Sb4 0.00089 0.00153 0.00156
Sb5 -0.00104 0.00083 0.00325

Br25 moved by 0.01500 0.00002 -0.00004
Br1 0.00305 -0.00222 -0.00275
Br2 -0.00039 0.00004 0.00067
Br3 0.00059 -0.00065 0.00115
Br4 -0.00039 -0.00012 -0.00038
Br5 0.00047 0.00052 -0.00001
Br6 0.00040 0.00052 0.00068
Br7 0.00070 0.00044 -0.00081
Br8 0.01296 -0.00241 -0.00226
Br9 0.00245 -0.00551 -0.00143
Br10 0.00086 -0.00004 -0.00176
Br11 0.00079 0.00141 -0.00006
Br12 0.00011 -0.00045 0.00032
Br13 0.00391 -0.00048 -0.00290
Br14 -0.00123 -0.00010 -0.00096
Br15 -0.00026 -0.00075 -0.00041
Br16 0.00291 -0.00267 -0.00293
Br17 0.00045 -0.00079 0.00047
Br18 0.00011 -0.00107 0.00029
Br19 0.00050 -0.00110 -0.00030
Br20 0.00072 -0.00049 0.00011
Br21 -0.00044 -0.00036 -0.00075
Br22 0.00075 0.00057 0.00039
Br23 0.00076 0.00021 -0.00080
Br24 0.00086 -0.00009 -0.00031
Br25 -0.08201 0.03330 0.03457
Br26 -0.00103 -0.00104 -0.00026
Br27 -0.00003 0.00319 0.00279
Br28 -0.00032 -0.00010 0.00079
Rb1 -0.00002 0.00023 0.00024
Rb2 0.00306 -0.00070 0.00313
Rb3 0.00165 0.00241 0.00028
Sb1 0.05103 -0.02506 -0.02760
Sb2 -0.00053 0.00000 -0.00035
Sb3 -0.00115 0.00154 -0.00067
Sb4 -0.00002 0.00065 0.00017
Sb5 -0.00126 0.00116 0.00164

Br25 moved by -0.01500 -0.00002 0.00004
Br1 -0.00274 0.00061 0.00381
Br2 -0.00002 0.00037 0.00076
Br3 0.00104 -0.00068 0.00118
Br4 -0.00055 -0.00012 0.00004
Br5 0.00040 0.00052 0.00003
Br6 0.00018 0.00081 -0.00009
Br7 0.00100 0.00062 -0.00092
Br8 -0.01278 0.00245 0.00333
Br9 -0.00278 0.00458 0.00143
Br10 0.00041 -0.00104 0.00028
Br11 -0.00053 -0.00003 -0.00129
Br12 -0.00047 -0.00094 0.00025
Br13 -0.00370 -0.00082 0.00407
Br14 -0.00132 0.00006 -0.00098
Br15 -0.00034 -0.00017 -0.00052
Br16 -0.00352 0.00313 0.00253
Br17 -0.00007 0.00018 -0.00057
Br18 0.00008 -0.00100 0.00016
Br19 -0.00243 0.00130 -0.00122
Br20 0.00081 0.00037 0.00163
Br21 -0.00045 -0.00023 -0.00076
Br22 0.00060 0.00063 0.00034
Br23 -0.00043 0.00065 0.00040
Br24 0.00048 -0.00022 0.00007
Br25 0.08121 -0.03058 -0.03425
Br26 0.00169 -0.00102 -0.00043
Br27 0.00054 -0.00225 -0.00259
Br28 -0.00266 0.00015 -0.00053
Rb1 -0.00028 0.00022 -0.00026
Rb2 -0.00172 0.00117 -0.00254
Rb3 -0.00172 -0.00323 -0.00072
Sb1 -0.04980 0.02377 0.02585
Sb2 -0.00129 -0.00020 0.00055
Sb3 -0.00026 -0.00034 0.00015
Sb4 0.00073 0.00081 -0.00054
Sb5 0.00070 0.00046 0.00136

Br25 moved by 0.00433 0.01436 -0.00002
Br1 0.00413 -0.00087 -0.00485
Br2 -0.00025 0.00032 0.00088
Br3 0.00100 -0.00063 0.00119
Br4 -0.00096 -0.00013 0.00048
Br5 0.00042 0.00057 -0.00017
Br6 0.00061 0.00054 0.00043
Br7 0.00084 0.00043 -0.00072
Br8 0.00652 -0.00186 0.00016
Br9 -0.00727 0.00711 0.00005
Br10 0.00071 -0.00042 -0.00114
Br11 0.00083 0.00515 -0.00200
Br12 -0.00022 -0.00099 0.00044
Br13 -0.00052 -0.00282 0.00273
Br14 -0.00096 0.00058 -0.00092
Br15 -0.00029 -0.00033 -0.00078
Br16 -0.00173 0.00036 0.00047
Br17 -0.00009 0.00000 -0.00069
Br18 0.00010 -0.00100 0.00022
Br19 -0.00140 0.00138 0.00023
Br20 0.00040 -0.00028 0.00033
Br21 -0.00047 -0.00043 -0.00057
Br22 0.00075 0.00058 0.00055
Br23 0.00022 0.00050 -0.00052
Br24 0.00030 0.00020 0.00019
Br25 0.00773 -0.04132 -0.01737
Br26 -0.00166 -0.00110 -0.00063
Br27 -0.00205 0.00552 0.00738
Br28 -0.00037 -0.00002 0.00023
Rb1 0.00004 -0.00017 -0.00029
Rb2 0.00031 0.00064 -0.00044
Rb3 0.00425 0.00480 0.00093
Sb1 -0.01044 0.02022 0.01282
Sb2 -0.00092 0.00004 -0.00024
Sb3 -0.00031 -0.00047 0.00061
Sb4 0.00064 0.00307 -0.00143
Sb5 0.00013 0.00080 0.00244

Br25 moved by -0.00433 -0.01436 0.00002
Br1 -0.00386 -0.00078 0.00600
Br2 -0.00016 0.00010 0.00057
Br3 0.00063 -0.00070 0.00114
Br4 0.00003 -0.00012 -0.00081
Br5 0.00045 0.00046 0.00019
Br6 -0.00001 0.00079 0.00017
Br7 0.00086 0.00065 -0.00101
Br8 -0.00694 0.00190 0.00093
Br9 0.00711 -0.00808 -0.00005
Br10 0.00056 -0.00068 -0.00031
Br11 -0.00053 -0.00358 0.00060
Br12 -0.00015 -0.00040 0.00013
Br13 0.00084 0.00147 -0.00172
Br14 -0.00157 -0.00059 -0.00103
Br15 -0.00031 -0.00059 -0.00015
Br16 0.00112 0.00012 -0.00085
Br17 0.00047 -0.00059 0.00060
Br18 0.00010 -0.00108 0.00022
Br19 -0.00049 -0.00121 -0.00170
Br20 0.00113 0.00015 0.00137
Br21 -0.00043 -0.00017 -0.00094
Br22 0.00059 0.00062 0.00018
Br23 0.00010 0.00033 0.00014
Br24 0.00104 -0.00049 -0.00043
Br25 -0.00622 0.04225 0.01604
Br26 0.00233 -0.00097 -0.00006
Br27 0.00259 -0.00471 -0.00739
Br28 -0.00261 0.00006 0.00006
Rb1 -0.00035 0.00063 0.00027
Rb2 0.00098 -0.00013 0.00092
Rb3 -0.00441 -0.00566 -0.00139
Sb1 0.00971 -0.01962 -0.01263
Sb2 -0.00090 -0.00025 0.00043
Sb3 -0.00109 0.00166 -0.00107
Sb4 0.00007 -0.00158 0.00106
Sb5 -0.00067 0.00080 0.00055

Br25 moved by 0.00505 0.00531 0.01309
Br1 -0.00580 -0.00098 0.00378
Br2 -0.00013 0.00065 0.00128
Br3 0.00111 -0.00025 0.00087
Br4 -0.00093 0.00016 0.00043
Br5 0.00033 0.00056 0.00014
Br6 -0.00002 0.00090 -0.00015
Br7 0.00096 0.00064 -0.00062
Br8 0.00794 -0.00108 -0.00110
Br9 -0.00106 -0.00175 -0.00139
Br10 0.00051 -0.00086 0.00011
Br11 0.00014 0.00288 -0.00214
Br12 -0.00024 -0.00078 0.00045
Br13 -0.00180 -0.00050 0.00242
Br14 -0.00094 0.00067 -0.00107
Br15 -0.00029 -0.00047 -0.00037
Br16 -0.00268 0.00127 0.00043
Br17 0.00027 -0.00003 -0.00001
Br18 0.00022 -0.00105 0.00040
Br19 -0.00194 0.00111 -0.00119
Br20 0.00119 0.00012 0.00174
Br21 -0.00058 -0.00030 -0.00055
Br22 0.00060 0.00088 0.00023
Br23 -0.00024 0.00037 0.00017
Br24 0.00048 0.00017 -0.00023
Br25 0.01414 -0.03174 -0.04397
Br26 0.00255 -0.00131 0.00012
Br27 -0.00316 0.00943 0.00937
Br28 -0.00221 0.00007 0.00114
Rb1 0.00016 -0.00038 0.00018
Rb2 0.00229 -0.00043 0.00260
Rb3 0.00281 0.00347 0.00091
Sb1 -0.01396 0.01852 0.02627
Sb2 -0.00107 -0.00056 -0.00143
Sb3 -0.00017 -0.00085 0.00140
Sb4 0.00142 0.00075 -0.00107
Sb5 0.00009 0.00069 0.00084

Br25 moved by -0.00505 -0.00531 -0.01309
Br1 0.00615 -0.00062 -0.00265
Br2 -0.00028 -0.00022 0.00017
Br3 0.00051 -0.00108 0.00146
Br4 0.00000 -0.00041 -0.00076
Br5 0.00053 0.00047 -0.00012
Br6 0.00060 0.00044 0.00074
Br7 0.00073 0.00043 -0.00111
Br8 -0.00833 0.00114 0.00215
Br9 0.00066 0.00105 0.00134
Br10 0.00076 -0.00024 -0.00156
Br11 0.00011 -0.00145 0.00072
Br12 -0.00013 -0.00062 0.00012
Br13 0.00206 -0.00080 -0.00136
Br14 -0.00160 -0.00068 -0.00088
Br15 -0.00031 -0.00044 -0.00057
Br16 0.00207 -0.00080 -0.00081
Br17 0.00011 -0.00056 -0.00010
Br18 -0.00002 -0.00102 0.00005
Br19 0.00006 -0.00099 -0.00034
Br20 0.00034 -0.00023 0.00000
Br21 -0.00032 -0.00030 -0.00097
Br22 0.00074 0.00033 0.00050
Br23 0.00056 0.00048 -0.00057
Br24 0.00086 -0.00046 0.00000
Br25 -0.01331 0.03307 0.04275
Br26 -0.00189 -0.00075 -0.00081
Br27 0.00374 -0.00883 -0.00950
Br28 -0.00080 -0.00001 -0.00090
Rb1 -0.00047 0.00083 -0.00021
Rb2 -0.00087 0.00088 -0.00189
Rb3 -0.00280 -0.00424 -0.00130
Sb1 0.01385 -0.01835 -0.02618
Sb2 -0.00075 0.00034 0.00160
Sb3 -0.00121 0.00200 -0.00187
Sb4 -0.00069 0.00074 0.00071
Sb5 -0.00063 0.00091 0.00215

Br26 moved by 0.01500 0.00002 -0.00004
Br1 -0.00469 -0.01415 0.01363
Br2 -0.00023 0.00124 0.00219
Br3 0.00079 -0.00204 0.00155
Br4 -0.00023 -0.00067 0.00001
Br5 -0.00095 -0.00013 0.00090
Br6 0.00085 0.00033 -0.00011
Br7 0.00089 0.00169 -0.00011
Br8 0.00135 -0.00058 0.00185
Br9 -0.00007 -0.00094 0.00047
Br10 0.00148 -0.00089 -0.00053
Br11 -0.00008 0.00093 -0.00095
Br12 -0.00001 -0.00089 0.00070
Br13 -0.00001 -0.00114 0.00133
Br14 -0.00127 -0.00010 -0.00099
Br15 0.00082 0.00050 0.00023
Br16 0.00102 0.00039 -0.00027
Br17 0.00030 -0.00039 0.00003
Br18 -0.00006 -0.00069 0.00148
Br19 -0.00053 -0.00020 -0.00058
Br20 -0.00009 0.00052 0.00068
Br21 -0.00050 -0.00053 -0.00056
Br22 0.00006 0.00141 -0.00020
Br23 0.00010 0.00023 -0.00002
Br24 0.00069 -0.00029 -0.00026
Br25 -0.00058 -0.00127 0.00294
Br26 -0.14040 -0.00309 -0.00736
Br27 -0.00112 -0.00262 0.00047
Br28 0.14337 0.00243 0.00622
Rb1 -0.00021 0.00095 0.00004
Rb2 0.00049 -0.00001 -0.00047
Rb3 0.00016 -0.00073 0.00032
Sb1 -0.00322 0.01998 -0.01635
Sb2 0.00286 -0.00412 -0.00539
Sb3 -0.00003 0.00100 0.00053
Sb4 0.00081 0.00313 -0.00243
Sb5 -0.00177 0.00075 0.00100

Br26 moved by -0.01500 -0.00002 0.00004
Br1 0.00491 0.01283 -0.01277
Br2 -0.00020 -0.00090 -0.00086
Br3 0.00085 0.00076 0.00076
Br4 -0.00071 0.00042 -0.00035
Br5 0.00184 0.00112 -0.00084
Br6 -0.00026 0.00101 0.00071
Br7 0.00078 -0.00063 -0.00160
Br8 -0.00177 0.00067 -0.00083
Br9 -0.00026 0.00018 -0.00055
Br10 -0.00023 -0.00019 -0.00096
Br11 0.00034 0.00046 -0.00043
Br12 -0.00036 -0.00049 -0.00014
Br13 0.00030 -0.00013 -0.00031
Br14 -0.00128 0.00007 -0.00096
Br15 -0.00143 -0.00144 -0.00119
Br16 -0.00157 0.00012 -0.00018
Br17 0.00008 -0.00020 -0.00013
Br18 0.00023 -0.00137 -0.00103
Br19 -0.00134 0.00035 -0.00091
Br20 0.00161 -0.00069 0.00100
Br21 -0.00040 -0.00006 -0.00096
Br22 0.00130 -0.00026 0.00094
Br23 0.00023 0.00062 -0.00038
Br24 0.00064 0.00000 0.00004
Br25 0.00212 0.00208 -0.00454
Br26 0.12947 0.00086 0.00674
Br27 0.00168 0.00358 -0.00031
Br28 -0.13468 -0.00227 -0.00605
Rb1 -0.00010 -0.00051 -0.00006
Rb2 0.00082 0.00052 0.00098
Rb3 -0.00006 0.00005 -0.00074
Sb1 0.00236 -0.02001 0.01703
Sb2 -0.00465 0.00408 0.00584
Sb3 -0.00142 0.00016 -0.00102
Sb4 -0.00008 -0.00167 0.00206
Sb5 0.00122 0.00087 0.00200

Br26 moved by 0.00433 0.01436 -0.00002
Br1 -0.00620 0.00032 0.00393
Br2 -0.00010 0.00098 0.00193
Br3 0.00104 -0.00092 0.00134
Br4 -0.00079 0.00001 0.00004
Br5 -0.00088 0.00283 -0.00194
Br6 -0.00006 0.00143 0.00053
Br7 0.00036 0.00185 -0.00049
Br8 0.00075 -0.00003 0.00004
Br9 -0.00028 -0.00048 -0.00009
Br10 0.00086 -0.00062 -0.00060
Br11 0.00012 0.00074 -0.00077
Br12 -0.00038 -0.00085 0.00027
Br13 0.00013 -0.00085 0.00074
Br14 -0.00129 -0.00006 -0.00100
Br15 0.00042 0.00029 0.00022
Br16 0.00288 0.00772 -0.00198
Br17 0.00018 -0.00029 -0.00005
Br18 0.00031 -0.00097 0.00083
Br19 -0.00086 0.00009 -0.00069
Br20 0.00118 0.00319 0.00441
Br21 0.00005 0.00027 -0.00060
Br22 0.00112 0.00147 0.00064
Br23 0.00057 0.00025 -0.00068
Br24 0.00071 -0.00012 -0.00003
Br25 0.00037 -0.00016 0.00003
Br26 -0.04027 -0.03064 -0.00186
Br27 -0.00043 0.00070 -0.00023
Br28 0.04022 0.00624 0.00252
Rb1 -0.00004 0.00028 -0.00005
Rb2 0.00054 0.00004 0.00022
Rb3 0.00004 -0.00060 0.00013
Sb1 0.00100 0.00683 -0.00494
Sb2 -0.00068 -0.00167 -0.00245
Sb3 -0.00133 0.00085 -0.00034
Sb4 0.00131 0.00124 -0.00037
Sb5 -0.00056 0.00066 0.00133

Br26 moved by -0.00433 -0.01436 0.00002
Br1 0.00635 -0.00220 -0.00270
Br2 -0.00032 -0.00055 -0.00049
Br3 0.00059 -0.00042 0.00100
Br4 -0.00017 -0.00024 -0.00038
Br5 0.00175 -0.00171 0.00189
Br6 0.00065 -0.00008 0.00006
Br7 0.00136 -0.00083 -0.00127
Br8 -0.00117 0.00009 0.00103
Br9 -0.00005 -0.00030 0.00001
Br10 0.00042 -0.00047 -0.00085
Br11 0.00014 0.00066 -0.00063
Br12 0.00000 -0.00055 0.00029
Br13 0.00016 -0.00044 0.00030
Br14 -0.00126 0.00003 -0.00096
Br15 -0.00103 -0.00122 -0.00118
Br16 -0.00359 -0.00763 0.00167
Br17 0.00021 -0.00031 -0.00005
Br18 -0.00012 -0.00110 -0.00038
Br19 -0.00101 0.00007 -0.00081
Br20 0.00036 -0.00324 -0.00255
Br21 -0.00092 -0.00084 -0.00091
Br22 0.00020 -0.00028 0.00006
Br23 -0.00022 0.00059 0.00025
Br24 0.00064 -0.00018 -0.00021
Br25 0.00117 0.00092 -0.00156
Br26 0.04119 0.02960 0.00094
Br27 0.00098 0.00021 0.00041
Br28 -0.04310 -0.00678 -0.00219
Rb1 -0.00027 0.00018 0.00003
Rb2 0.00077 0.00045 0.00029
Rb3 0.00006 -0.00007 -0.00054
Sb1 -0.00196 -0.00636 0.00524
Sb2 -0.00114 0.00146 0.00265
Sb3 -0.00008 0.00035 -0.00010
Sb4 -0.00057 0.00023 0.00001
Sb5 0.00000 0.00095 0.00163

Br26 moved by 0.00505 0.00531 0.01309
Br1 0.00306 -0.00327 0.00772
Br2 0.00001 0.00108 0.00197
Br3 0.00089 -0.00086 0.00119
Br4 -0.00034 -0.00037 -0.00008
Br5 0.00005 -0.00020 0.00096
Br6 0.00031 0.00099 0.00029
Br7 0.00055 0.00182 -0.00041
Br8 -0.00084 -0.00075 0.00403
Br9 -0.00007 -0.00057 0.00010
Br10 0.00089 -0.00062 -0.00046
Br11 0.00006 0.00070 -0.00080
Br12 -0.00010 -0.00074 0.00044
Br13 0.00005 -0.00080 0.00076
Br14 -0.00129 -0.00002 -0.00101
Br15 0.00108 0.00090 0.00084
Br16 0.00028 0.00133 -0.00085
Br17 0.00020 -0.00032 0.00000
Br18 -0.00025 -0.00100 0.00080
Br19 -0.00099 -0.00012 -0.00086
Br20 0.00132 0.00461 0.00524
Br21 -0.00063 -0.00056 -0.00070
Br22 0.00084 0.00111 0.00053
Br23 0.00011 0.00041 -0.00010
Br24 0.00067 -0.00012 -0.00004
Br25 0.00039 -0.00049 0.00094
Br26 -0.05210 -0.01198 -0.02395
Br27 -0.00016 -0.00004 -0.00010
Br28 0.05112 0.00303 0.00868
Rb1 -0.00011 0.00040 0.00008
Rb2 0.00053 0.00013 -0.00008
Rb3 0.00009 -0.00039 -0.00011
Sb1 -0.00215 0.00559 -0.00331
Sb2 -0.00172 -0.00144 -0.00162
Sb3 -0.00111 0.00071 -0.00015
Sb4 0.00048 0.00148 -0.00123
Sb5 -0.00112 0.00035 0.00131

Br26 moved by -0.00505 -0.00531 -0.01309
Br1 -0.00298 0.00157 -0.00649
Br2 -0.00042 -0.00065 -0.00052
Br3 0.00074 -0.00047 0.00114
Br4 -0.00059 0.00012 -0.00027
Br5 0.00083 0.00123 -0.00092
Br6 0.00029 0.00034 0.00030
Br7 0.00116 -0.00080 -0.00134
Br8 0.00037 0.00078 -0.00288
Br9 -0.00027 -0.00022 -0.00015
Br10 0.00038 -0.00047 -0.00102
Br11 0.00019 0.00070 -0.00059
Br12 -0.00027 -0.00065 0.00013
Br13 0.00024 -0.00048 0.00027
Br14 -0.00126 -0.00001 -0.00094
Br15 -0.00174 -0.00188 -0.00183
Br16 -0.00085 -0.00087 0.00046
Br17 0.00017 -0.00028 -0.00010
Br18 0.00047 -0.00108 -0.00040
Br19 -0.00089 0.00027 -0.00064
Br20 0.00021 -0.00452 -0.00334
Br21 -0.00027 -0.00004 -0.00082
Br22 0.00050 0.00008 0.00019
Br23 0.00021 0.00044 -0.00030
Br24 0.00068 -0.00018 -0.00019
Br25 0.00115 0.00125 -0.00248
Br26 0.05253 0.01005 0.02367
Br27 0.00070 0.00095 0.00029
Br28 -0.05358 -0.00318 -0.00895
Rb1 -0.00019 0.00006 -0.00010
Rb2 0.00078 0.00037 0.00058
Rb3 0.00001 -0.00028 -0.00031
Sb1 0.00127 -0.00511 0.00349
Sb2 -0.00012 0.00124 0.00180
Sb3 -0.00029 0.00047 -0.00032
Sb4 0.00025 -0.00003 0.00088
Sb5 0.00057 0.00129 0.00168

Br27 moved by 0.01500 0.00002 -0.00004
Br1 0.00279 0.00296 0.00228
Br2 -0.00016 0.00040 0.00099
Br3 0.00432 0.00100 0.00211
Br4 -0.00225 0.00039 0.00052
Br5 0.00021 0.00072 0.00005
Br6 0.00042 0.00073 0.00051
Br7 0.00241 0.00069 0.00024
Br8 0.00284 0.00245 0.00353
Br9 0.00210 0.00054 0.00495
Br10 0.00096 -0.00042 -0.00155
Br11 0.00028 0.00080 -0.00058
Br12 0.00000 -0.00013 0.00059
Br13 -0.00016 -0.00054 0.00068
Br14 -0.00050 0.00089 -0.00080
Br15 -0.00029 -0.00076 -0.00025
Br16 0.01416 0.00305 0.00314
Br17 0.00042 -0.00073 0.00027
Br18 0.00056 -0.00129 0.00055
Br19 -0.00100 0.00011 -0.00061
Br20 0.00062 -0.00003 0.00078
Br21 -0.00074 -0.00024 -0.00079
Br22 0.00075 0.00074 0.00050
Br23 0.00019 0.00047 -0.00027
Br24 0.00086 -0.00023 -0.00012
Br25 0.00046 -0.00198 -0.00369
Br26 -0.00107 -0.00134 -0.00017
Br27 -0.07600 -0.02965 -0.03466
Br28 0.00031 -0.00114 0.00053
Rb1 0.00222 -0.00201 0.00062
Rb2 0.00066 -0.00004 0.00013
Rb3 0.00065 -0.00065 -0.00209
Sb1 0.04592 0.02288 0.02588
Sb2 -0.00151 0.00051 -0.00207
Sb3 -0.00130 0.00083 -0.00160
Sb4 0.00208 -0.00021 -0.00108
Sb5 -0.00123 0.00124 0.00150

Br27 moved by -0.01500 -0.00002 0.00004
Br1 -0.00248 -0.00449 -0.00113
Br2 -0.00025 0.00003 0.00045
Br3 -0.00278 -0.00244 0.00020
Br4 0.00129 -0.00060 -0.00081
Br5 0.00066 0.00032 -0.00003
Br6 0.00018 0.00060 0.00010
Br7 -0.00076 0.00039 -0.00203
Br8 -0.00329 -0.00240 -0.00247
Br9 -0.00243 -0.00137 -0.00489
Br10 0.00032 -0.00066 0.00007
Br11 -0.00003 0.00060 -0.00081
Br12 -0.00038 -0.00125 -0.00001
Br13 0.00045 -0.00074 0.00036
Br14 -0.00204 -0.00091 -0.00116
Br15 -0.00030 -0.00016 -0.00068
Br16 -0.01410 -0.00261 -0.00353
Br17 -0.00005 0.00013 -0.00037
Br18 -0.00036 -0.00078 -0.00010
Br19 -0.00087 0.00004 -0.00088
Br20 0.00090 -0.00010 0.00093
Br21 -0.00016 -0.00035 -0.00072
Br22 0.00058 0.00046 0.00022
Br23 0.00013 0.00038 -0.00012
Br24 0.00048 -0.00008 -0.00011
Br25 0.00105 0.00272 0.00212
Br26 0.00174 -0.00072 -0.00052
Br27 0.07437 0.02903 0.03286
Br28 -0.00331 0.00122 -0.00026
Rb1 -0.00248 0.00238 -0.00062
Rb2 0.00064 0.00054 0.00037
Rb3 -0.00067 -0.00002 0.00179
Sb1 -0.04496 -0.02077 -0.02381
Sb2 -0.00034 -0.00074 0.00227
Sb3 -0.00011 0.00034 0.00112
Sb4 -0.00132 0.00165 0.00070
Sb5 0.00068 0.00038 0.00150

Br27 moved by 0.00433 0.01436 -0.00002
Br1 0.00983 0.00788 0.00188
Br2 -0.00029 0.00025 0.00090
Br3 0.00386 0.00122 0.00235
Br4 -0.00184 0.00121 0.00175
Br5 0.00028 0.00088 -0.00020
Br6 0.00025 0.00100 0.00050
Br7 0.00171 0.00011 0.00075
Br8 0.00319 0.00160 0.00322
Br9 -0.00148 -0.00011 -0.00308
Br10 0.00107 -0.00048 -0.00196
Br11 0.00016 0.00117 -0.00091
Br12 -0.00006 -0.00047 0.00063
Br13 -0.00034 -0.00102 0.00103
Br14 -0.00004 0.00202 -0.00161
Br15 -0.00037 -0.00079 -0.00037
Br16 0.00084 0.00012 0.00105
Br17 0.00025 -0.00055 -0.00003
Br18 0.00039 -0.00129 0.00042
Br19 -0.00100 -0.00005 -0.00074
Br20 0.00073 0.00004 0.00092
Br21 -0.00052 -0.00028 -0.00058
Br22 0.00061 0.00067 0.00057
Br23 0.00012 0.00031 -0.00017
Br24 0.00067 -0.00007 0.00006
Br25 0.00328 0.00409 0.00572
Br26 -0.00309 0.00003 -0.00015
Br27 -0.05054 -0.05656 -0.03445
Br28 -0.00039 0.00072 -0.00036
Rb1 -0.00062 0.00075 -0.00008
Rb2 0.00040 0.00030 -0.00018
Rb3 -0.00031 -0.00001 0.00024
Sb1 0.03466 0.03352 0.02568
Sb2 -0.00065 0.00192 -0.00182
Sb3 -0.00138 -0.00010 -0.00205
Sb4 0.00173 0.00057 -0.00113
Sb5 -0.00110 0.00140 0.00223

Br27 moved by -0.00433 -0.01436 0.00002
Br1 -0.00919 -0.00908 -0.00077
Br2 -0.00012 0.00018 0.00055
Br3 -0.00233 -0.00261 -0.00006
Br4 0.00093 -0.00148 -0.00213
Br5 0.00059 0.00015 0.00023
Br6 0.00034 0.00034 0.00010
Br7 -0.00002 0.00098 -0.00249
Br8 -0.00363 -0.00156 -0.00216
Br9 0.00109 -0.00070 0.00299
Br10 0.00021 -0.00061 0.00047
Br11 0.00010 0.00023 -0.00048
Br12 -0.00031 -0.00093 -0.00007
Br13 0.00063 -0.00026 0.00000
Br14 -0.00254 -0.00211 -0.00028
Br15 -0.00023 -0.00013 -0.00056
Br16 -0.00139 0.00028 -0.00148
Br17 0.00013 -0.00005 -0.00007
Br18 -0.00017 -0.00080 0.00004
Br19 -0.00086 0.00020 -0.00075
Br20 0.00078 -0.00017 0.00079
Br21 -0.00038 -0.00031 -0.00093
Br22 0.00074 0.00054 0.00015
Br23 0.00021 0.00054 -0.00023
Br24 0.00067 -0.00023 -0.00030
Br25 -0.00178 -0.00322 -0.00707
Br26 0.00366 -0.00207 -0.00053
Br27 0.04899 0.05633 0.03308
Br28 -0.00256 -0.00066 0.00063
Rb1 0.00038 -0.00039 0.00006
Rb2 0.00091 0.00020 0.00068
Rb3 0.00041 -0.00066 -0.00065
Sb1 -0.03358 -0.03216 -0.02387
Sb2 -0.00120 -0.00214 0.00196
Sb3 0.00001 0.00123 0.00163
Sb4 -0.00102 0.00089 0.00077
Sb5 0.00054 0.00022 0.00078

Br27 moved by 0.00505 0.00531 0.01309
Br1 0.00268 -0.00004 0.00120
Br2 -0.00022 0.00076 0.00144
Br3 0.00449 0.00273 0.00101
Br4 -0.00214 0.00203 0.00247
Br5 0.00029 0.00077 0.00024
Br6 0.00004 0.00096 0.00010
Br7 0.00234 0.00066 0.00065
Br8 0.00416 0.00259 0.00336
Br9 0.00643 -0.00061 0.00842
Br10 0.00098 -0.00040 -0.00168
Br11 0.00003 0.00092 -0.00109
Br12 0.00004 0.00003 0.00097
Br13 -0.00035 -0.00098 0.00127
Br14 -0.00068 0.00022 -0.00053
Br15 -0.00023 -0.00116 -0.00031
Br16 0.00113 0.00135 -0.00047
Br17 0.00060 -0.00099 0.00060
Br18 0.00106 -0.00162 0.00088
Br19 -0.00125 0.00001 -0.00101
Br20 0.00105 0.00009 0.00132
Br21 -0.00055 -0.00012 -0.00057
Br22 0.00079 0.00114 0.00030
Br23 0.00018 0.00052 -0.00001
Br24 0.00079 -0.00009 -0.00049
Br25 0.00398 0.00738 0.00717
Br26 -0.00090 -0.00111 -0.00040
Br27 -0.06684 -0.05033 -0.06857
Br28 -0.00051 -0.00005 0.00025
Rb1 0.00092 -0.00112 0.00072
Rb2 0.00030 -0.00007 -0.00068
Rb3 -0.00239 0.00024 0.00290
Sb1 0.04615 0.03478 0.04409
Sb2 -0.00194 0.00071 -0.00310
Sb3 -0.00055 -0.00076 0.00097
Sb4 0.00174 -0.00024 -0.00258
Sb5 -0.00162 0.00181 0.00116

Br27 moved by -0.00505 -0.00531 -0.01309
Br1 -0.00238 -0.00158 -0.00008
Br2 -0.00019 -0.00034 0.00000
Br3 -0.00294 -0.00414 0.00135
Br4 0.00125 -0.00234 -0.00287
Br5 0.00058 0.00025 -0.00021
Br6 0.00056 0.00038 0.00050
Br7 -0.00072 0.00041 -0.00244
Br8 -0.00459 -0.00254 -0.00230
Br9 -0.00656 -0.00030 -0.00813
Br10 0.00029 -0.00068 0.00021
Br11 0.00023 0.00049 -0.00030
Br12 -0.00041 -0.00143 -0.00042
Br13 0.00064 -0.00030 -0.00024
Br14 -0.00184 -0.00021 -0.00142
Br15 -0.00037 0.00025 -0.00063
Br16 -0.00170 -0.00093 0.00001
Br17 -0.00022 0.00039 -0.00069
Br18 -0.00088 -0.00044 -0.00044
Br19 -0.00062 0.00014 -0.00049
Br20 0.00048 -0.00022 0.00040
Br21 -0.00035 -0.00048 -0.00094
Br22 0.00054 0.00006 0.00043
Br23 0.00015 0.00033 -0.00039
Br24 0.00056 -0.00021 0.00025
Br25 -0.00248 -0.00631 -0.00840
Br26 0.00156 -0.00096 -0.00029
Br27 0.06380 0.04884 0.06604
Br28 -0.00246 0.00009 0.00003
Rb1 -0.00122 0.00156 -0.00076
Rb2 0.00100 0.00057 0.00118
Rb3 0.00242 -0.00091 -0.00328
Sb1 -0.04342 -0.03192 -0.04155
Sb2 0.00015 -0.00093 0.00332
Sb3 -0.00089 0.00191 -0.00148
Sb4 -0.00104 0.00171 0.00221
Sb5 0.00107 -0.00021 0.00183

Br28 moved by 0.01500 0.00002 -0.00004
Br1 0.02008 0.00778 -0.00854
Br2 -0.00057 -0.00209 -0.00263
Br3 0.00104 0.00038 0.00087
Br4 -0.00070 0.00029 -0.00026
Br5 0.00112 -0.00005 -0.00018
Br6 0.00036 0.00064 0.00020
Br7 0.00122 0.00066 -0.00033
Br8 -0.00201 0.00019 -0.00095
Br9 -0.00031 -0.00009 -0.00031
Br10 0.00030 -0.00038 -0.00060
Br11 0.00034 0.00058 -0.00057
Br12 -0.00040 -0.00065 -0.00005
Br13 0.00024 -0.00038 0.00001
Br14 -0.00129 -0.00002 -0.00102
Br15 -0.00012 -0.00046 -0.00025
Br16 -0.00163 0.00155 -0.00041
Br17 0.00029 -0.00018 -0.00001
Br18 0.00026 -0.00095 0.00043
Br19 -0.00120 0.00011 -0.00108
Br20 0.00115 0.00029 0.00163
Br21 -0.00019 0.00006 -0.00081
Br22 0.00249 0.00218 0.00147
Br23 0.00036 0.00048 -0.00046
Br24 0.00059 0.00008 0.00014
Br25 0.00193 0.00120 -0.00235
Br26 0.13377 0.00060 0.00520
Br27 0.00209 0.00103 0.00027
Br28 -0.16050 -0.00315 -0.00427
Rb1 -0.00015 -0.00021 -0.00006
Rb2 0.00086 0.00054 0.00070
Rb3 -0.00007 -0.00019 -0.00043
Sb1 0.00132 -0.01215 0.01051
Sb2 0.00000 0.00158 0.00217
Sb3 -0.00146 0.00068 -0.00042
Sb4 0.00020 -0.00062 0.00132
Sb5 0.00060 0.00069 0.00105

Br28 moved by -0.01500 -0.00002 0.00004
Br1 -0.02002 -0.00942 0.00976
Br2 0.00015 0.00247 0.00402
Br3 0.00059 -0.00169 0.00145
Br4 -0.00023 -0.00055 -0.00009
Br5 -0.00026 0.00108 0.00021
Br6 0.00024 0.00068 0.00040
Br7 0.00046 0.00043 -0.00137
Br8 0.00161 -0.00012 0.00201
Br9 -0.00002 -0.00069 0.00025
Br10 0.00099 -0.00071 -0.00089
Br11 -0.00008 0.00082 -0.00082
Br12 0.00004 -0.00073 0.00063
Br13 0.00005 -0.00090 0.00102
Br14 -0.00125 -0.00001 -0.00093
Br15 -0.00049 -0.00046 -0.00068
Br16 0.00107 -0.00110 -0.00001
Br17 0.00009 -0.00042 -0.00009
Br18 -0.00009 -0.00111 0.00004
Br19 -0.00066 0.00004 -0.00041
Br20 0.00036 -0.00044 0.00006
Br21 -0.00071 -0.00066 -0.00070
Br22 -0.00114 -0.00097 -0.00074
Br23 -0.00003 0.00037 0.00007
Br24 0.00075 -0.00037 -0.00036
Br25 -0.00039 -0.00043 0.00083
Br26 -0.14425 -0.00278 -0.00612
Br27 -0.00153 -0.00016 -0.00008
Br28 0.16885 0.00334 0.00463
Rb1 -0.00015 0.00067 0.00004
Rb2 0.00045 -0.00004 -0.00020
Rb3 0.00018 -0.00049 0.00001
Sb1 -0.00223 0.01258 -0.01022
Sb2 -0.00175 -0.00175 -0.00192
Sb3 0.00004 0.00049 -0.00006
Sb4 0.00053 0.00210 -0.00171
Sb5 -0.00116 0.00093 0.00197

Br28 moved by 0.00433 0.01436 -0.00002
Br1 0.00787 -0.00111 -0.00157
Br2 -0.00007 0.00099 0.00183
Br3 0.00100 0.00035 0.00077
Br4 -0.00057 0.00016 -0.00019
Br5 0.00057 0.00272 -0.00179
Br6 0.00035 0.00054 0.00040
Br7 0.00173 0.00375 0.00156
Br8 -0.00070 0.00007 0.00028
Br9 -0.00014 -0.00032 -0.00007
Br10 0.00040 -0.00032 -0.00070
Br11 -0.00002 0.00048 -0.00067
Br12 -0.00026 -0.00064 0.00007
Br13 0.00018 -0.00054 0.00037
Br14 -0.00139 -0.00009 -0.00100
Br15 -0.00039 -0.00060 -0.00031
Br16 -0.00092 0.00049 -0.00019
Br17 0.00022 -0.00031 0.00007
Br18 0.00028 -0.00140 -0.00019
Br19 -0.00092 0.00009 -0.00077
Br20 0.00064 0.00000 0.00080
Br21 -0.00035 -0.00027 -0.00071
Br22 0.00324 0.00295 0.00224
Br23 0.00015 0.00051 -0.00016
Br24 0.00043 0.00005 0.00020
Br25 0.00099 0.00061 -0.00114
Br26 0.04251 0.00554 0.00145
Br27 -0.00034 0.00167 0.00008
Br28 -0.05200 -0.01563 -0.00508
Rb1 -0.00032 0.00017 0.00000
Rb2 0.00066 0.00005 0.00023
Rb3 0.00001 -0.00039 -0.00019
Sb1 -0.00137 -0.00272 0.00243
Sb2 -0.00121 0.00108 0.00029
Sb3 -0.00006 0.00145 -0.00035
Sb4 -0.00029 -0.00033 0.00060
Sb5 0.00011 0.00094 0.00141

Br28 moved by -0.00433 -0.01436 0.00002
Br1 -0.00752 -0.00055 0.00275
Br2 -0.00033 -0.00055 -0.00036
Br3 0.00064 -0.00165 0.00155
Br4 -0.00038 -0.00039 -0.00015
Br5 0.00030 -0.00164 0.00176
Br6 0.00025 0.00078 0.00020
Br7 -0.00007 -0.00284 -0.00342
Br8 0.00027 -0.00002 0.00079
Br9 -0.00020 -0.00047 0.00000
Br10 0.00087 -0.00077 -0.00077
Br11 0.00027 0.00091 -0.00072
Br12 -0.00011 -0.00075 0.00049
Br13 0.00012 -0.00074 0.00066
Br14 -0.00116 0.00006 -0.00095
Br15 -0.00021 -0.00031 -0.00063
Br16 0.00034 -0.00002 -0.00022
Br17 0.00015 -0.00028 -0.00017
Br18 -0.00007 -0.00068 0.00066
Br19 -0.00094 0.00006 -0.00072
Br20 0.00087 -0.00013 0.00092
Br21 -0.00055 -0.00032 -0.00080
Br22 -0.00182 -0.00167 -0.00147
Br23 0.00018 0.00034 -0.00025
Br24 0.00091 -0.00035 -0.00043
Br25 0.00055 0.00015 -0.00041
Br26 -0.04207 -0.00710 -0.00217
Br27 0.00088 -0.00074 0.00009
Br28 0.04911 0.01512 0.00551
Rb1 0.00001 0.00028 -0.00002
Rb2 0.00065 0.00045 0.00027
Rb3 0.00009 -0.00028 -0.00022
Sb1 0.00054 0.00321 -0.00214
Sb2 -0.00063 -0.00132 -0.00018
Sb3 -0.00129 -0.00024 -0.00010
Sb4 0.00101 0.00177 -0.00095
Sb5 -0.00066 0.00067 0.00159

Br28 moved by 0.00505 0.00531 0.01309
Br1 0.00204 0.00049 -0.00334
Br2 0.00017 0.00219 0.00364
Br3 0.00103 0.00022 0.00094
Br4 -0.00068 0.00014 -0.00014
Br5 0.00069 0.00005 -0.00017
Br6 0.00033 0.00056 0.00053
Br7 0.00179 0.00340 0.00076
Br8 -0.00032 0.00016 0.00026
Br9 -0.00021 -0.00027 -0.00005
Br10 0.00096 -0.00069 -0.00108
Br11 -0.00007 0.00047 -0.00053
Br12 -0.00031 -0.00069 0.00013
Br13 0.00019 -0.00049 0.00029
Br14 -0.00136 -0.00008 -0.00093
Br15 -0.00045 -0.00079 -0.00008
Br16 -0.00061 0.00057 -0.00012
Br17 0.00023 -0.00035 0.00004
Br18 0.00119 -0.00106 0.00372
Br19 -0.00097 0.00017 -0.00065
Br20 0.00080 -0.00018 0.00087
Br21 -0.00020 -0.00007 -0.00070
Br22 0.00292 0.00262 0.00200
Br23 0.00031 0.00048 -0.00036
Br24 0.00058 -0.00003 0.00017
Br25 0.00171 0.00055 -0.00041
Br26 0.05303 0.00232 0.00842
Br27 0.00081 0.00049 0.00033
Br28 -0.06173 -0.01010 -0.01641
Rb1 -0.00022 0.00015 -0.00002
Rb2 0.00059 -0.00010 0.00028
Rb3 0.00006 0.00006 -0.00063
Sb1 0.00007 -0.00291 0.00210
Sb2 -0.00148 -0.00005 0.00039
Sb3 -0.00068 0.00119 -0.00112
Sb4 0.00026 -0.00012 0.00048
Sb5 -0.00050 0.00174 0.00139

Br28 moved by -0.00505 -0.00531 -0.01309
Br1 -0.00171 -0.00213 0.00455
Br2 -0.00057 -0.00177 -0.00219
Br3 0.00060 -0.00153 0.00138
Br4 -0.00026 -0.00038 -0.00021
Br5 0.00018 0.00098 0.00020
Br6 0.00027 0.00077 0.00007
Br7 -0.00011 -0.00247 -0.00258
Br8 -0.00011 -0.00010 0.00081
Br9 -0.00013 -0.00051 -0.00001
Br10 0.00032 -0.00040 -0.00039
Br11 0.00032 0.00093 -0.00086
Br12 -0.00006 -0.00069 0.00044
Br13 0.00010 -0.00079 0.00074
Br14 -0.00119 0.00005 -0.00102
Br15 -0.00015 -0.00013 -0.00085
Br16 0.00002 -0.00012 -0.00028
Br17 0.00014 -0.00025 -0.00013
Br18 -0.00101 -0.00103 -0.00347
Br19 -0.00090 -0.00001 -0.00082
Br20 0.00071 0.00006 0.00086
Br21 -0.00070 -0.00053 -0.00082
Br22 -0.00153 -0.00136 -0.00125
Br23 0.00002 0.00037 -0.00004
Br24 0.00076 -0.00027 -0.00041
Br25 -0.00014 0.00020 -0.00109
Br26 -0.05296 -0.00420 -0.00859
Br27 -0.00026 0.00044 -0.00015
Br28 0.05929 0.01009 0.01647
Rb1 -0.00009 0.00030 0.00000
Rb2 0.00072 0.00060 0.00022
Rb3 0.00004 -0.00073 0.00021
Sb1 -0.00093 0.00336 -0.00184
Sb2 -0.00038 -0.00024 -0.00034
Sb3 -0.00071 0.00000 0.00065
Sb4 0.00047 0.00158 -0.00085
Sb5 -0.00005 -0.00012 0.00161

Rb1 moved by 0.01500 0.00002 -0.00004
Br1 0.00066 -0.00091 0.00062
Br2 -0.00025 0.00027 0.00063
Br3 -0.00119 -0.00064 0.00119
Br4 0.00162 -0.00114 0.00067
Br5 0.00084 0.00061 0.00002
Br6 0.00399 0.00557 0.00192
Br7 0.00077 0.00049 -0.00084
Br8 -0.00012 -0.00015 0.00022
Br9 0.00015 -0.00046 -0.00017
Br10 0.00070 -0.00060 -0.00081
Br11 -0.00078 0.00067 -0.00060
Br12 -0.00024 -0.00098 0.00000
Br13 0.00060 -0.00060 0.00058
Br14 -0.00085 -0.00063 -0.00341
Br15 -0.00032 -0.00045 -0.00046
Br16 0.00296 0.00340 -0.00131
Br17 0.00025 -0.00026 -0.00016
Br18 0.00011 -0.00105 0.00024
Br19 -0.00033 -0.00059 -0.00012
Br20 -0.00006 0.00217 -0.00067
Br21 0.00258 0.00081 -0.00298
Br22 0.00106 -0.00201 -0.00058
Br23 0.00023 0.00063 0.00006
Br24 0.00217 0.00035 0.00372
Br25 0.00090 0.00054 -0.00053
Br26 0.00028 -0.00089 -0.00033
Br27 0.00260 -0.00072 0.00090
Br28 -0.00149 -0.00015 0.00013
Rb1 -0.01971 -0.00540 0.00024
Rb2 0.00092 0.00027 0.00019
Rb3 0.00064 -0.00027 -0.00017
Sb1 -0.00425 0.00025 0.00032
Sb2 -0.00079 -0.00017 0.00010
Sb3 0.01013 0.00057 0.00008
Sb4 -0.00329 0.00070 -0.00039
Sb5 -0.00052 0.00081 0.00169

Rb1 moved by -0.01500 -0.00002 0.00004
Br1 -0.00037 -0.00075 0.00056
Br2 -0.00016 0.00015 0.00081
Br3 0.00282 -0.00068 0.00114
Br4 -0.00258 0.00091 -0.00108
Br5 0.00003 0.00043 0.00000
Br6 -0.00361 -0.00446 -0.00135
Br7 0.00092 0.00058 -0.00089
Br8 -0.00031 0.00020 0.00085
Br9 -0.00049 -0.00033 0.00010
Br10 0.00057 -0.00048 -0.00065
Br11 0.00103 0.00074 -0.00079
Br12 -0.00013 -0.00040 0.00057
Br13 -0.00031 -0.00068 0.00045
Br14 -0.00182 0.00061 0.00158
Br15 -0.00028 -0.00046 -0.00047
Br16 -0.00353 -0.00284 0.00090
Br17 0.00013 -0.00033 0.00006
Br18 0.00009 -0.00103 0.00021
Br19 -0.00155 0.00075 -0.00138
Br20 0.00160 -0.00229 0.00238
Br21 -0.00345 -0.00139 0.00136
Br22 0.00039 0.00311 0.00129
Br23 0.00010 0.00022 -0.00046
Br24 -0.00069 -0.00066 -0.00380
Br25 0.00064 0.00022 -0.00101
Br26 0.00039 -0.00117 -0.00036
Br27 -0.00209 0.00173 -0.00072
Br28 -0.00149 0.00020 0.00014
Rb1 0.01947 0.00603 -0.00036
Rb2 0.00039 0.00023 0.00031
Rb3 -0.00054 -0.00039 -0.00024
Sb1 0.00339 0.00019 -0.00006
Sb2 -0.00102 -0.00003 0.00009
Sb3 -0.01152 0.00055 -0.00051
Sb4 0.00402 0.00074 0.00006
Sb5 -0.00003 0.00080 0.00130

Rb1 moved by 0.00433 0.01436 -0.00002
Br1 0.00009 -0.00153 0.00069
Br2 -0.00014 0.00032 0.00096
Br3 0.00012 0.00068 0.00079
Br4 -0.00085 0.00045 -0.00013
Br5 0.00058 0.00254 -0.00095
Br6 0.00513 0.00654 0.00260
Br7 0.00075 0.00041 -0.00078
Br8 -0.00029 -0.00064 -0.00006
Br9 -0.00007 -0.00021 0.00040
Br10 0.00069 -0.00079 -0.00046
Br11 -0.00028 0.00088 0.00003
Br12 -0.00053 -0.00078 -0.00008
Br13 0.00024 -0.00020 0.00024
Br14 -0.00134 0.00045 -0.00098
Br15 -0.00039 -0.00080 -0.00035
Br16 0.00505 0.00587 -0.00218
Br17 0.00034 -0.00025 -0.00013
Br18 0.00038 -0.00126 0.00043
Br19 -0.00092 -0.00078 -0.00014
Br20 0.00205 0.00657 -0.00262
Br21 0.00137 0.00053 -0.00167
Br22 -0.00055 0.00318 0.00137
Br23 0.00055 0.00046 -0.00044
Br24 0.00108 0.00043 0.00139
Br25 0.00081 0.00002 -0.00121
Br26 0.00101 -0.00115 -0.00036
Br27 -0.00118 0.00135 -0.00082
Br28 -0.00191 0.00004 0.00019
Rb1 -0.01116 -0.02441 0.00152
Rb2 0.00072 0.00040 0.00051
Rb3 0.00028 -0.00050 0.00038
Sb1 -0.00197 0.00693 0.00320
Sb2 -0.00108 0.00025 -0.00071
Sb3 0.00245 -0.00420 -0.00336
Sb4 -0.00072 -0.00210 0.00132
Sb5 -0.00032 0.00129 0.00142

Rb1 moved by -0.00433 -0.01436 0.00002
Br1 0.00021 -0.00013 0.00048
Br2 -0.00028 0.00010 0.00048
Br3 0.00151 -0.00201 0.00154
Br4 -0.00008 -0.00071 -0.00021
Br5 0.00029 -0.00156 0.00093
Br6 -0.00483 -0.00545 -0.00203
Br7 0.00094 0.00066 -0.00095
Br8 -0.00013 0.00069 0.00113
Br9 -0.00027 -0.00054 -0.00041
Br10 0.00058 -0.00030 -0.00100
Br11 0.00054 0.00052 -0.00142
Br12 0.00017 -0.00061 0.00065
Br13 0.00005 -0.00108 0.00079
Br14 -0.00120 -0.00048 -0.00099
Br15 -0.00021 -0.00012 -0.00058
Br16 -0.00539 -0.00500 0.00173
Br17 0.00003 -0.00035 0.00003
Br18 -0.00018 -0.00082 0.00002
Br19 -0.00094 0.00095 -0.00135
Br20 -0.00061 -0.00704 0.00451
Br21 -0.00228 -0.00114 0.00015
Br22 0.00194 -0.00200 -0.00065
Br23 -0.00023 0.00039 0.00004
Br24 0.00026 -0.00074 -0.00163
Br25 0.00073 0.00073 -0.00034
Br26 -0.00035 -0.00091 -0.00033
Br27 0.00167 -0.00034 0.00100
Br28 -0.00107 0.00001 0.00009
Rb1 0.01103 0.02489 -0.00168
Rb2 0.00059 0.00010 -0.00001
Rb3 -0.00017 -0.00017 -0.00079
Sb1 0.00108 -0.00640 -0.00292
Sb2 -0.00074 -0.00046 0.00089
Sb3 -0.00389 0.00541 0.00291
Sb4 0.00145 0.00359 -0.00166
Sb5 -0.00023 0.00032 0.00157

Rb1 moved by 0.00505 0.00531 0.01309
Br1 0.00025 -0.00107 0.00064
Br2 -0.00018 0.00036 0.00065
Br3 0.00018 -0.00055 0.00208
Br4 0.00167 -0.00135 0.00080
Br5 0.00048 0.00153 -0.00083
Br6 0.00385 0.00521 0.00182
Br7 0.00089 0.00063 -0.00084
Br8 -0.00041 -0.00051 0.00045
Br9 -0.00017 -0.00027 0.00215
Br10 0.00080 -0.00088 -0.00108
Br11 -0.00021 0.00139 -0.00008
Br12 -0.00045 -0.00124 -0.00055
Br13 0.00029 -0.00083 -0.00015
Br14 -0.00275 0.00081 0.00125
Br15 -0.00035 -0.00025 -0.00062
Br16 0.00173 0.00249 -0.00083
Br17 -0.00071 -0.00038 -0.00091
Br18 0.00014 -0.00103 0.00026
Br19 -0.00034 -0.00023 -0.00008
Br20 -0.00028 0.00032 -0.00034
Br21 -0.00217 -0.00091 0.00069
Br22 0.00000 0.00181 0.00111
Br23 0.00037 0.00019 -0.00087
Br24 0.00373 0.00100 0.00557
Br25 0.00104 -0.00004 -0.00063
Br26 0.00061 -0.00109 -0.00026
Br27 0.00084 0.00026 0.00057
Br28 -0.00169 0.00001 0.00016
Rb1 -0.00858 -0.00886 -0.01400
Rb2 0.00071 0.00034 0.00108
Rb3 0.00029 0.00010 0.00012
Sb1 -0.00187 0.00446 -0.00113
Sb2 -0.00111 -0.00047 0.00007
Sb3 0.00343 -0.00404 -0.00601
Sb4 -0.00080 0.00189 0.00683
Sb5 0.00076 0.00122 0.00295

Rb1 moved by -0.00505 -0.00531 -0.01309
Br1 0.00005 -0.00058 0.00054
Br2 -0.00024 0.00006 0.00080
Br3 0.00145 -0.00077 0.00025
Br4 -0.00271 0.00115 -0.00131
Br5 0.00039 -0.00057 0.00078
Br6 -0.00338 -0.00399 -0.00119
Br7 0.00081 0.00044 -0.00088
Br8 -0.00002 0.00056 0.00063
Br9 -0.00017 -0.00041 -0.00207
Br10 0.00048 -0.00021 -0.00039
Br11 0.00047 0.00001 -0.00131
Br12 0.00008 -0.00015 0.00113
Br13 0.00000 -0.00045 0.00118
Br14 0.00017 -0.00084 -0.00319
Br15 -0.00025 -0.00066 -0.00032
Br16 -0.00230 -0.00198 0.00041
Br17 0.00108 -0.00021 0.00080
Br18 0.00005 -0.00104 0.00018
Br19 -0.00153 0.00038 -0.00141
Br20 0.00180 -0.00042 0.00204
Br21 0.00132 0.00032 -0.00227
Br22 0.00133 -0.00058 -0.00037
Br23 -0.00005 0.00066 0.00047
Br24 -0.00216 -0.00130 -0.00558
Br25 0.00051 0.00079 -0.00091
Br26 0.00004 -0.00097 -0.00043
Br27 -0.00027 0.00065 -0.00037
Br28 -0.00129 0.00004 0.00012
Rb1 0.00820 0.00924 0.01401
Rb2 0.00059 0.00016 -0.00058
Rb3 -0.00019 -0.00077 -0.00054
Sb1 0.00101 -0.00398 0.00134
Sb2 -0.00071 0.00026 0.00011
Sb3 -0.00482 0.00520 0.00551
Sb4 0.00156 -0.00042 -0.00725
Sb5 -0.00130 0.00039 0.00006

Rb2 moved by 0.01500 0.00002 -0.00004
Br1 0.00065 -0.00078 0.00057
Br2 0.00209 0.00267 -0.00132
Br3 0.00074 -0.00068 0.00117
Br4 -0.00025 0.00075 0.00246
Br5 -0.00053 0.00054 -0.00004
Br6 0.00025 0.00068 0.00016
Br7 0.00168 0.00055 -0.00155
Br8 0.00198 0.00100 0.00005
Br9 0.00016 -0.00043 -0.00009
Br10 0.00074 -0.00046 -0.00087
Br11 -0.00013 0.00074 -0.00084
Br12 0.00122 -0.00397 -0.00088
Br13 -0.00199 -0.00130 0.00074
Br14 -0.00137 -0.00005 -0.00098
Br15 -0.00018 -0.00010 -0.00062
Br16 -0.00029 0.00050 0.00001
Br17 0.00020 -0.00034 0.00000
Br18 0.00052 -0.00140 0.00030
Br19 -0.00094 -0.00004 -0.00069
Br20 0.00090 -0.00008 0.00094
Br21 0.00041 -0.00067 -0.00410
Br22 0.00081 0.00064 0.00053
Br23 0.00044 0.00318 0.00058
Br24 0.00060 -0.00010 -0.00008
Br25 0.00315 -0.00068 0.00051
Br26 0.00016 -0.00110 -0.00039
Br27 0.00028 0.00019 -0.00021
Br28 -0.00128 -0.00003 0.00001
Rb1 0.00011 0.00022 -0.00004
Rb2 -0.01535 -0.00253 0.00185
Rb3 0.00066 -0.00027 -0.00008
Sb1 -0.00391 0.00023 0.00013
Sb2 -0.00214 0.00127 0.00229
Sb3 -0.00053 0.00051 -0.00026
Sb4 0.01179 0.00131 -0.00106
Sb5 -0.00065 0.00004 0.00179

Rb2 moved by -0.01500 -0.00002 0.00004
Br1 -0.00035 -0.00087 0.00061
Br2 -0.00246 -0.00214 0.00275
Br3 0.00089 -0.00065 0.00115
Br4 -0.00057 -0.00099 -0.00269
Br5 0.00140 0.00050 0.00006
Br6 0.00035 0.00065 0.00044
Br7 0.00003 0.00052 -0.00018
Br8 -0.00237 -0.00093 0.00096
Br9 -0.00050 -0.00035 0.00004
Br10 0.00054 -0.00063 -0.00060
Br11 0.00039 0.00066 -0.00055
Br12 -0.00143 0.00244 0.00143
Br13 0.00227 0.00003 0.00028
Br14 -0.00118 0.00002 -0.00097
Br15 -0.00042 -0.00081 -0.00032
Br16 -0.00030 -0.00004 -0.00042
Br17 0.00018 -0.00025 -0.00010
Br18 -0.00033 -0.00067 0.00015
Br19 -0.00092 0.00019 -0.00080
Br20 0.00061 -0.00005 0.00077
Br21 -0.00143 0.00006 0.00274
Br22 0.00053 0.00056 0.00019
Br23 -0.00023 -0.00245 -0.00099
Br24 0.00074 -0.00020 -0.00016
Br25 -0.00162 0.00145 -0.00212
Br26 0.00050 -0.00096 -0.00030
Br27 0.00026 0.00073 0.00039
Br28 -0.00170 0.00008 0.00027
Rb1 -0.00042 0.00024 0.00002
Rb2 0.01657 0.00322 -0.00148
Rb3 -0.00056 -0.00040 -0.00035
Sb1 0.00305 0.00023 0.00015
Sb2 0.00031 -0.00149 -0.00211
Sb3 -0.00087 0.00066 -0.00021
Sb4 -0.01106 0.00009 0.00075
Sb5 0.00009 0.00156 0.00121

Rb2 moved by 0.00433 0.01436 -0.00002
Br1 0.00038 -0.00065 0.00039
Br2 0.00382 0.00431 -0.00244
Br3 0.00076 -0.00071 0.00128
Br4 -0.00039 0.00061 0.00117
Br5 0.00009 0.00053 0.00094
Br6 0.00015 0.00064 0.00042
Br7 -0.00012 0.00138 0.00025
Br8 0.00111 0.00100 0.00021
Br9 -0.00010 0.00157 -0.00079
Br10 0.00126 -0.00165 -0.00102
Br11 -0.00002 0.00003 -0.00035
Br12 -0.00193 0.00170 0.00146
Br13 -0.00021 0.00022 0.00036
Br14 -0.00149 -0.00028 -0.00114
Br15 -0.00061 -0.00155 -0.00022
Br16 -0.00008 0.00040 -0.00035
Br17 0.00017 -0.00057 0.00000
Br18 0.00112 -0.00214 0.00068
Br19 -0.00097 0.00017 -0.00078
Br20 0.00061 0.00013 0.00061
Br21 -0.00019 -0.00020 -0.00147
Br22 0.00094 0.00071 0.00063
Br23 0.00146 0.00500 0.00138
Br24 0.00091 -0.00040 -0.00032
Br25 0.00057 0.00072 -0.00102
Br26 0.00003 -0.00118 -0.00034
Br27 0.00000 0.00052 -0.00029
Br28 -0.00115 -0.00027 -0.00028
Rb1 -0.00006 0.00037 0.00001
Rb2 -0.00673 -0.01309 -0.00063
Rb3 0.00025 -0.00052 0.00044
Sb1 -0.00135 -0.00257 0.00172
Sb2 -0.00069 0.00436 0.00255
Sb3 -0.00074 0.00164 -0.00079
Sb4 0.00429 -0.00324 -0.00405
Sb5 -0.00106 0.00302 0.00177

Rb2 moved by -0.00433 -0.01436 0.00002
Br1 -0.00007 -0.00100 0.00078
Br2 -0.00400 -0.00355 0.00381
Br3 0.00087 -0.00062 0.00105
Br4 -0.00054 -0.00087 -0.00151
Br5 0.00078 0.00050 -0.00092
Br6 0.00044 0.00069 0.00018
Br7 0.00181 -0.00023 -0.00191
Br8 -0.00153 -0.00096 0.00084
Br9 -0.00023 -0.00241 0.00069
Br10 0.00000 0.00057 -0.00045
Br11 0.00027 0.00136 -0.00104
Br12 0.00162 -0.00310 -0.00090
Br13 0.00050 -0.00151 0.00066
Br14 -0.00105 0.00024 -0.00081
Br15 0.00001 0.00064 -0.00072
Br16 -0.00051 0.00005 -0.00005
Br17 0.00021 -0.00002 -0.00010
Br18 -0.00092 0.00006 -0.00024
Br19 -0.00090 -0.00002 -0.00071
Br20 0.00091 -0.00026 0.00110
Br21 -0.00071 -0.00040 -0.00005
Br22 0.00040 0.00049 0.00009
Br23 -0.00133 -0.00435 -0.00181
Br24 0.00043 0.00010 0.00009
Br25 0.00099 0.00002 -0.00051
Br26 0.00062 -0.00088 -0.00035
Br27 0.00055 0.00040 0.00048
Br28 -0.00182 0.00032 0.00055
Rb1 -0.00025 0.00008 -0.00004
Rb2 0.00796 0.01339 0.00118
Rb3 -0.00015 -0.00015 -0.00086
Sb1 0.00048 0.00307 -0.00144
Sb2 -0.00113 -0.00453 -0.00234
Sb3 -0.00066 -0.00046 0.00030
Sb4 -0.00359 0.00474 0.00371
Sb5 0.00052 -0.00141 0.00122

Rb2 moved by 0.00505 0.00531 0.01309
Br1 0.00063 -0.00082 0.00010
Br2 0.00085 0.00161 0.00009
Br3 0.00078 -0.00036 0.00062
Br4 0.00084 0.00145 0.00402
Br5 0.00017 0.00121 0.00066
Br6 0.00013 0.00074 0.00009
Br7 -0.00090 0.00108 0.00124
Br8 -0.00064 -0.00052 0.00067
Br9 0.00000 0.00070 -0.00049
Br10 0.00066 -0.00045 -0.00091
Br11 -0.00012 0.00056 -0.00109
Br12 -0.00105 0.00036 0.00110
Br13 -0.00060 -0.00065 0.00156
Br14 -0.00140 0.00002 -0.00141
Br15 -0.00051 -0.00085 -0.00031
Br16 -0.00010 0.00002 -0.00084
Br17 0.00041 -0.00052 0.00029
Br18 0.00068 -0.00174 0.00062
Br19 -0.00107 -0.00002 -0.00086
Br20 0.00104 -0.00012 0.00116
Br21 -0.00220 0.00044 0.00246
Br22 0.00072 0.00068 0.00029
Br23 0.00109 0.00351 0.00124
Br24 0.00076 -0.00015 -0.00054
Br25 0.00367 -0.00108 0.00117
Br26 -0.00045 -0.00094 -0.00050
Br27 0.00007 0.00006 -0.00086
Br28 -0.00093 -0.00024 -0.00011
Rb1 -0.00010 0.00053 0.00074
Rb2 -0.00431 -0.00661 -0.01233
Rb3 0.00032 0.00018 0.00010
Sb1 -0.00195 0.00117 0.00686
Sb2 0.00070 0.00321 0.00000
Sb3 -0.00041 -0.00006 0.00135
Sb4 0.00392 -0.00386 -0.00720
Sb5 -0.00071 0.00146 0.00103

Rb2 moved by -0.00505 -0.00531 -0.01309
Br1 -0.00034 -0.00084 0.00108
Br2 -0.00125 -0.00116 0.00136
Br3 0.00085 -0.00096 0.00170
Br4 -0.00161 -0.00169 -0.00421
Br5 0.00070 -0.00017 -0.00063
Br6 0.00047 0.00059 0.00051
Br7 0.00257 0.00011 -0.00285
Br8 0.00023 0.00057 0.00036
Br9 -0.00034 -0.00156 0.00035
Br10 0.00061 -0.00064 -0.00055
Br11 0.00038 0.00085 -0.00030
Br12 0.00067 -0.00173 -0.00051
Br13 0.00089 -0.00064 -0.00053
Br14 -0.00115 -0.00005 -0.00054
Br15 -0.00009 -0.00007 -0.00063
Br16 -0.00049 0.00044 0.00043
Br17 -0.00004 -0.00007 -0.00039
Br18 -0.00048 -0.00034 -0.00016
Br19 -0.00080 0.00017 -0.00063
Br20 0.00048 -0.00002 0.00055
Br21 0.00124 -0.00104 -0.00396
Br22 0.00062 0.00053 0.00043
Br23 -0.00083 -0.00274 -0.00164
Br24 0.00058 -0.00015 0.00031
Br25 -0.00225 0.00189 -0.00293
Br26 0.00111 -0.00112 -0.00018
Br27 0.00048 0.00086 0.00105
Br28 -0.00205 0.00029 0.00039
Rb1 -0.00020 -0.00008 -0.00076
Rb2 0.00564 0.00703 0.01295
Rb3 -0.00022 -0.00085 -0.00052
Sb1 0.00111 -0.00069 -0.00666
Sb2 -0.00250 -0.00340 0.00016
Sb3 -0.00099 0.00122 -0.00182
Sb4 -0.00316 0.00531 0.00681
Sb5 0.00016 0.00015 0.00197

Rb3 moved by 0.01500 0.00002 -0.00004
Br1 -0.00087 -0.00080 0.00054
Br2 -0.00023 0.00027 0.00082
Br3 0.00122 -0.00074 0.00121
Br4 -0.00044 0.00013 0.00008
Br5 0.00079 0.00047 0.00008
Br6 0.00031 0.00088 0.00059
Br7 0.00087 0.00060 -0.00080
Br8 0.00075 -0.00340 -0.00046
Br9 -0.00211 -0.00035 0.00008
Br10 0.00056 -0.00053 -0.00066
Br11 0.00065 0.00079 -0.00068
Br12 0.00250 0.00019 -0.00137
Br13 0.00061 -0.00054 0.00050
Br14 0.00209 -0.00311 0.00008
Br15 -0.00036 -0.00058 -0.00041
Br16 0.00093 0.00095 0.00340
Br17 0.00015 -0.00032 -0.00006
Br18 0.00007 -0.00100 0.00022
Br19 -0.00110 0.00018 -0.00074
Br20 0.00090 -0.00015 0.00090
Br21 -0.00042 -0.00052 -0.00104
Br22 0.00078 0.00047 0.00012
Br23 0.00231 -0.00067 0.00058
Br24 0.00288 0.00069 -0.00100
Br25 0.00253 0.00448 0.00018
Br26 0.00044 -0.00108 -0.00032
Br27 0.00099 -0.00012 -0.00275
Br28 -0.00161 0.00002 0.00020
Rb1 0.00044 0.00028 0.00001
Rb2 0.00126 0.00027 0.00032
Rb3 -0.01930 0.00087 0.00000
Sb1 0.01090 0.00023 0.00005
Sb2 -0.00084 -0.00024 -0.00023
Sb3 -0.00455 0.00046 -0.00043
Sb4 -0.00314 0.00072 -0.00029
Sb5 0.00005 0.00119 0.00129

Rb3 moved by -0.01500 -0.00002 0.00004
Br1 0.00117 -0.00085 0.00063
Br2 -0.00018 0.00015 0.00062
Br3 0.00041 -0.00058 0.00114
Br4 -0.00050 -0.00038 -0.00043
Br5 0.00007 0.00056 -0.00006
Br6 0.00029 0.00045 0.00001
Br7 0.00083 0.00047 -0.00092
Br8 -0.00132 0.00360 0.00154
Br9 0.00177 -0.00044 -0.00013
Br10 0.00072 -0.00056 -0.00080
Br11 -0.00040 0.00062 -0.00071
Br12 -0.00290 -0.00159 0.00203
Br13 -0.00032 -0.00075 0.00053
Br14 -0.00460 0.00296 -0.00202
Br15 -0.00024 -0.00034 -0.00053
Br16 -0.00166 -0.00050 -0.00396
Br17 0.00023 -0.00027 -0.00005
Br18 0.00012 -0.00107 0.00023
Br19 -0.00077 -0.00003 -0.00075
Br20 0.00062 0.00002 0.00081
Br21 -0.00048 -0.00008 -0.00047
Br22 0.00056 0.00074 0.00060
Br23 -0.00196 0.00151 -0.00092
Br24 -0.00156 -0.00105 0.00077
Br25 -0.00084 -0.00356 -0.00170
Br26 0.00023 -0.00099 -0.00036
Br27 -0.00033 0.00104 0.00281
Br28 -0.00137 0.00003 0.00008
Rb1 -0.00075 0.00017 -0.00004
Rb2 0.00005 0.00023 0.00019
Rb3 0.01942 -0.00171 -0.00029
Sb1 -0.01176 0.00029 0.00016
Sb2 -0.00098 0.00003 0.00041
Sb3 0.00315 0.00074 -0.00005
Sb4 0.00388 0.00074 -0.00009
Sb5 -0.00059 0.00042 0.00170

Rb3 moved by 0.00433 0.01436 -0.00002
Br1 -0.00010 -0.00041 0.00101
Br2 -0.00010 0.00018 0.00083
Br3 0.00087 0.00003 0.00182
Br4 -0.00033 0.00006 -0.00034
Br5 0.00054 0.00055 0.00010
Br6 0.00085 0.00004 0.00017
Br7 0.00098 0.00069 -0.00086
Br8 -0.00201 0.00305 0.00179
Br9 -0.00073 0.00084 -0.00032
Br10 0.00042 -0.00061 -0.00027
Br11 0.00024 -0.00030 -0.00043
Br12 0.00143 0.00024 -0.00071
Br13 0.00040 0.00177 -0.00001
Br14 -0.00416 0.00319 -0.00203
Br15 -0.00035 -0.00080 -0.00026
Br16 0.00040 0.00082 0.00160
Br17 0.00016 -0.00014 0.00010
Br18 0.00041 -0.00127 0.00042
Br19 -0.00055 -0.00025 -0.00056
Br20 0.00001 0.00012 0.00023
Br21 -0.00047 -0.00021 -0.00099
Br22 0.00066 0.00013 -0.00017
Br23 -0.00010 0.00105 -0.00051
Br24 0.00323 0.00131 -0.00153
Br25 0.00408 0.00606 0.00091
Br26 -0.00001 -0.00120 -0.00019
Br27 0.00016 0.00071 -0.00013
Br28 -0.00138 -0.00007 0.00058
Rb1 0.00007 0.00007 0.00052
Rb2 0.00089 0.00005 0.00089
Rb3 -0.00439 -0.01672 -0.00225
Sb1 0.00285 -0.00464 -0.00348
Sb2 -0.00120 -0.00007 -0.00052
Sb3 -0.00215 0.00681 0.00275
Sb4 -0.00062 -0.00222 0.00138
Sb5 -0.00003 0.00113 0.00047

Rb3 moved by -0.00433 -0.01436 0.00002
Br1 0.00040 -0.00124 0.00016
Br2 -0.00031 0.00024 0.00062
Br3 0.00076 -0.00142 0.00044
Br4 -0.00060 -0.00031 -0.00001
Br5 0.00033 0.00049 -0.00007
Br6 -0.00026 0.00129 0.00044
Br7 0.00071 0.00038 -0.00086
Br8 0.00152 -0.00297 -0.00072
Br9 0.00039 -0.00162 0.00027
Br10 0.00085 -0.00048 -0.00120
Br11 0.00001 0.00170 -0.00096
Br12 -0.00180 -0.00161 0.00130
Br13 -0.00011 -0.00299 0.00110
Br14 0.00173 -0.00337 0.00009
Br15 -0.00025 -0.00011 -0.00068
Br16 -0.00099 -0.00035 -0.00201
Br17 0.00021 -0.00046 -0.00020
Br18 -0.00022 -0.00081 0.00003
Br19 -0.00132 0.00039 -0.00093
Br20 0.00150 -0.00025 0.00147
Br21 -0.00043 -0.00038 -0.00052
Br22 0.00067 0.00108 0.00090
Br23 0.00041 -0.00018 0.00011
Br24 -0.00202 -0.00183 0.00133
Br25 -0.00229 -0.00510 -0.00242
Br26 0.00067 -0.00086 -0.00050
Br27 0.00038 0.00022 0.00033
Br28 -0.00160 0.00012 -0.00029
Rb1 -0.00038 0.00039 -0.00055
Rb2 0.00042 0.00045 -0.00039
Rb3 0.00428 0.01625 0.00178
Sb1 -0.00368 0.00507 0.00372
Sb2 -0.00061 -0.00015 0.00071
Sb3 0.00078 -0.00569 -0.00326
Sb4 0.00135 0.00366 -0.00176
Sb5 -0.00052 0.00048 0.00253

Rb3 moved by 0.00505 0.00531 0.01309
Br1 -0.00030 -0.00029 0.00125
Br2 -0.00013 -0.00007 0.00034
Br3 0.00094 -0.00043 0.00374
Br4 -0.00029 -0.00036 -0.00083
Br5 0.00056 0.00060 -0.00085
Br6 0.00089 0.00018 0.00066
Br7 0.00126 0.00080 -0.00124
Br8 -0.00103 0.00128 0.00139
Br9 -0.00083 -0.00023 0.00102
Br10 0.00063 -0.00036 -0.00080
Br11 0.00027 0.00040 -0.00062
Br12 -0.00133 -0.00093 0.00155
Br13 0.00035 0.00129 0.00019
Br14 -0.00092 0.00006 -0.00082
Br15 -0.00016 -0.00018 -0.00050
Br16 0.00244 0.00169 0.00508
Br17 0.00020 -0.00027 0.00010
Br18 -0.00012 -0.00088 -0.00001
Br19 -0.00063 -0.00014 -0.00049
Br20 0.00021 -0.00007 0.00044
Br21 -0.00042 -0.00070 -0.00152
Br22 0.00053 -0.00001 0.00032
Br23 0.00241 -0.00101 0.00086
Br24 0.00161 0.00034 -0.00012
Br25 0.00282 0.00433 0.00061
Br26 0.00070 -0.00094 -0.00043
Br27 -0.00128 0.00134 0.00274
Br28 -0.00167 0.00006 -0.00006
Rb1 0.00010 0.00070 0.00030
Rb2 0.00100 0.00074 0.00054
Rb3 -0.00588 -0.00799 -0.01442
Sb1 0.00339 -0.00458 -0.00627
Sb2 -0.00129 -0.00041 0.00112
Sb3 -0.00232 0.00484 -0.00152
Sb4 -0.00113 0.00128 0.00684
Sb5 -0.00054 -0.00007 0.00138

Rb3 moved by -0.00505 -0.00531 -0.01309
Br1 0.00059 -0.00137 -0.00008
Br2 -0.00028 0.00049 0.00111
Br3 0.00069 -0.00102 -0.00158
Br4 -0.00065 0.00012 0.00048
Br5 0.00031 0.00043 0.00087
Br6 -0.00030 0.00115 -0.00007
Br7 0.00043 0.00027 -0.00048
Br8 0.00062 -0.00126 -0.00034
Br9 0.00049 -0.00056 -0.00108
Br10 0.00064 -0.00073 -0.00067
Br11 -0.00001 0.00100 -0.00077
Br12 0.00093 -0.00047 -0.00092
Br13 -0.00005 -0.00246 0.00094
Br14 -0.00165 -0.00006 -0.00114
Br15 -0.00044 -0.00074 -0.00044
Br16 -0.00326 -0.00124 -0.00568
Br17 0.00018 -0.00033 -0.00020
Br18 0.00032 -0.00119 0.00046
Br19 -0.00123 0.00029 -0.00100
Br20 0.00130 -0.00006 0.00127
Br21 -0.00047 0.00010 0.00001
Br22 0.00082 0.00122 0.00040
Br23 -0.00199 0.00181 -0.00110
Br24 -0.00028 -0.00066 -0.00012
Br25 -0.00119 -0.00349 -0.00217
Br26 -0.00003 -0.00112 -0.00026
Br27 0.00187 -0.00041 -0.00256
Br28 -0.00131 -0.00001 0.00034
Rb1 -0.00041 -0.00025 -0.00032
Rb2 0.00031 -0.00024 -0.00004
Rb3 0.00607 0.00736 0.01399
Sb1 -0.00427 0.00506 0.00656
Sb2 -0.00052 0.00020 -0.00094
Sb3 0.00094 -0.00369 0.00109
Sb4 0.00183 0.00017 -0.00715
Sb5 -0.00001 0.00167 0.00162

Sb1 moved by 0.01500 0.00002 -0.00004
Br1 0.01429 -0.00314 0.00219
Br2 0.00018 -0.00084 -0.00086
Br3 -0.00006 -0.00039 0.00124
Br4 0.00123 -0.00091 -0.00060
Br5 0.00090 0.00056 -0.00001
Br6 -0.00021 0.00123 -0.00040
Br7 0.00017 0.00001 -0.00190
Br8 0.04883 0.02642 0.02666
Br9 0.01099 0.00052 -0.00105
Br10 0.00010 -0.00078 -0.00021
Br11 -0.00110 0.00121 -0.00180
Br12 -0.00099 -0.00087 -0.00101
Br13 -0.00025 -0.00151 0.00098
Br14 -0.00188 -0.00019 -0.00095
Br15 -0.00056 -0.00071 -0.00066
Br16 0.04945 -0.02388 -0.02901
Br17 -0.00019 -0.00059 0.00018
Br18 -0.00009 -0.00112 -0.00006
Br19 -0.00049 -0.00120 -0.00156
Br20 0.00068 0.00046 0.00166
Br21 0.00092 0.00024 0.00030
Br22 0.00050 0.00033 0.00041
Br23 -0.00037 0.00045 0.00082
Br24 -0.00012 0.00072 -0.00027
Br25 0.05010 -0.02454 -0.02485
Br26 -0.00244 0.00135 -0.00220
Br27 0.04476 0.02164 0.02398
Br28 0.00029 -0.00151 0.00066
Rb1 -0.00397 -0.00023 0.00001
Rb2 -0.00283 0.00032 -0.00021
Rb3 0.01138 -0.00035 -0.00017
Sb1 -0.21694 0.00406 0.00245
Sb2 -0.00086 0.00071 0.00484
Sb3 0.00120 -0.00053 0.00085
Sb4 -0.00229 0.00197 -0.00071
Sb5 -0.00031 0.00106 0.00126

Sb1 moved by -0.01500 -0.00002 0.00004
Br1 -0.01397 0.00114 -0.00070
Br2 -0.00059 0.00123 0.00227
Br3 0.00169 -0.00096 0.00110
Br4 -0.00218 0.00068 0.00029
Br5 -0.00003 0.00047 0.00004
Br6 0.00080 0.00011 0.00100
Br7 0.00152 0.00106 0.00017
Br8 -0.04726 -0.02475 -0.02372
Br9 -0.01132 -0.00097 0.00069
Br10 0.00118 -0.00031 -0.00127
Br11 0.00135 0.00016 0.00043
Br12 0.00060 -0.00052 0.00156
Br13 0.00055 0.00021 0.00006
Br14 -0.00065 0.00019 -0.00099
Br15 -0.00003 -0.00021 -0.00028
Br16 -0.04805 0.02260 0.02682
Br17 0.00058 -0.00002 -0.00026
Br18 0.00029 -0.00095 0.00051
Br19 -0.00136 0.00134 0.00006
Br20 0.00083 -0.00059 0.00005
Br21 -0.00181 -0.00082 -0.00179
Br22 0.00084 0.00087 0.00032
Br23 0.00071 0.00040 -0.00124
Br24 0.00145 -0.00101 0.00004
Br25 -0.05073 0.02701 0.02521
Br26 0.00302 -0.00342 0.00152
Br27 -0.04612 -0.02227 -0.02555
Br28 -0.00319 0.00156 -0.00037
Rb1 0.00367 0.00067 -0.00002
Rb2 0.00414 0.00016 0.00072
Rb3 -0.01128 -0.00035 -0.00023
Sb1 0.21615 -0.00353 -0.00250
Sb2 -0.00095 -0.00091 -0.00464
Sb3 -0.00260 0.00170 -0.00137
Sb4 0.00302 -0.00051 0.00033
Sb5 -0.00026 0.00056 0.00173

Sb1 moved by 0.00433 0.01436 -0.00002
Br1 -0.00418 0.04919 -0.03455
Br2 0.00047 -0.00006 -0.00006
Br3 0.00045 -0.00217 0.00161
Br4 0.00089 -0.00035 -0.00131
Br5 0.00060 -0.00061 0.00170
Br6 0.00115 -0.00068 -0.00046
Br7 0.00203 0.00268 -0.00267
Br8 0.03733 0.03559 0.02693
Br9 0.00374 0.04478 -0.02854
Br10 -0.00077 -0.00111 0.00255
Br11 0.00014 -0.00240 0.00084
Br12 -0.00087 0.00121 -0.00099
Br13 0.00059 0.00196 -0.00303
Br14 -0.00162 -0.00097 -0.00224
Br15 -0.00029 -0.00075 0.00121
Br16 -0.00994 0.02167 0.01251
Br17 0.00163 -0.00123 0.00223
Br18 -0.00015 -0.00087 0.00015
Br19 -0.00069 0.00001 -0.00068
Br20 -0.00009 0.00059 0.00012
Br21 -0.00069 -0.00021 -0.00153
Br22 0.00040 -0.00082 -0.00041
Br23 0.00007 0.00241 -0.00031
Br24 0.00114 -0.00107 -0.00119
Br25 -0.00800 0.01981 0.01029
Br26 0.01867 0.00050 -0.00276
Br27 0.03332 0.03285 0.02417
Br28 -0.01281 0.00018 0.00118
Rb1 -0.00122 0.00673 0.00190
Rb2 -0.00035 -0.00254 0.00228
Rb3 0.00328 -0.00517 -0.00351
Sb1 -0.05908 -0.20264 -0.00651
Sb2 -0.00276 -0.00396 0.00212
Sb3 -0.00082 0.00986 0.00186
Sb4 -0.00078 -0.00333 0.00154
Sb5 -0.00081 0.00092 -0.00444

Sb1 moved by -0.00433 -0.01436 0.00002
Br1 0.00430 -0.04873 0.03347
Br2 -0.00088 0.00047 0.00150
Br3 0.00117 0.00082 0.00074
Br4 -0.00184 0.00012 0.00099
Br5 0.00026 0.00162 -0.00166
Br6 -0.00055 0.00201 0.00105
Br7 -0.00034 -0.00160 0.00095
Br8 -0.03586 -0.03462 -0.02428
Br9 -0.00399 -0.04774 0.03080
Br10 0.00204 0.00003 -0.00406
Br11 0.00013 0.00377 -0.00222
Br12 0.00043 -0.00262 0.00150
Br13 -0.00030 -0.00325 0.00404
Br14 -0.00087 0.00098 0.00032
Br15 -0.00031 -0.00018 -0.00212
Br16 0.00948 -0.02111 -0.01298
Br17 -0.00125 0.00060 -0.00231
Br18 0.00035 -0.00120 0.00030
Br19 -0.00118 0.00014 -0.00082
Br20 0.00161 -0.00072 0.00160
Br21 -0.00021 -0.00038 0.00002
Br22 0.00093 0.00201 0.00113
Br23 0.00029 -0.00158 -0.00013
Br24 0.00017 0.00079 0.00097
Br25 0.00954 -0.01924 -0.01183
Br26 -0.01804 -0.00254 0.00203
Br27 -0.03467 -0.03290 -0.02553
Br28 0.00987 -0.00015 -0.00089
Rb1 0.00093 -0.00634 -0.00195
Rb2 0.00164 0.00305 -0.00177
Rb3 -0.00319 0.00451 0.00309
Sb1 0.05821 0.20338 0.00684
Sb2 0.00094 0.00374 -0.00194
Sb3 -0.00060 -0.00867 -0.00241
Sb4 0.00153 0.00482 -0.00189
Sb5 0.00023 0.00070 0.00743

Sb1 moved by 0.00505 0.00531 0.01309
Br1 0.00792 -0.01512 0.02438
Br2 0.00014 -0.00203 -0.00278
Br3 0.00082 -0.00460 0.00343
Br4 0.00122 -0.00114 -0.00232
Br5 0.00040 0.00033 -0.00124
Br6 0.00149 0.00004 0.00182
Br7 0.00144 0.00131 -0.00268
Br8 0.04957 0.03902 0.04593
Br9 0.00301 -0.01137 0.02503
Br10 0.00082 -0.00119 -0.00087
Br11 0.00014 0.00009 0.00115
Br12 -0.00064 -0.00031 -0.00136
Br13 0.00013 0.00085 -0.00207
Br14 -0.00239 -0.00153 0.00068
Br15 -0.00008 0.00187 -0.00134
Br16 -0.01537 0.01952 0.02700
Br17 -0.00138 0.00028 -0.00212
Br18 -0.00081 -0.00054 -0.00079
Br19 0.00073 -0.00077 0.00081
Br20 -0.00208 0.00027 -0.00176
Br21 -0.00051 -0.00056 -0.00221
Br22 0.00068 -0.00037 0.00119
Br23 0.00029 0.00028 -0.00095
Br24 0.00102 -0.00098 0.00160
Br25 -0.01442 0.02044 0.02530
Br26 -0.00815 -0.00017 0.00068
Br27 0.04331 0.03258 0.04173
Br28 0.00382 -0.00091 -0.00062
Rb1 -0.00126 0.00526 -0.00171
Rb2 -0.00052 0.00068 0.00710
Rb3 0.00380 -0.00540 -0.00649
Sb1 -0.07053 -0.08080 -0.19009
Sb2 -0.00164 -0.00025 0.00931
Sb3 -0.00103 0.00573 -0.00807
Sb4 -0.00066 0.00112 0.00814
Sb5 0.00072 -0.00162 0.00419

Sb1 moved by -0.00505 -0.00531 -0.01309
Br1 -0.00753 0.01381 -0.02325
Br2 -0.00055 0.00242 0.00420
Br3 0.00081 0.00330 -0.00109
Br4 -0.00217 0.00092 0.00200
Br5 0.00046 0.00070 0.00127
Br6 -0.00089 0.00129 -0.00123
Br7 0.00025 -0.00024 0.00095
Br8 -0.04621 -0.03649 -0.04229
Br9 -0.00342 0.01028 -0.02500
Br10 0.00046 0.00012 -0.00063
Br11 0.00012 0.00129 -0.00253
Br12 0.00024 -0.00108 0.00189
Br13 0.00016 -0.00214 0.00310
Br14 -0.00012 0.00154 -0.00262
Br15 -0.00052 -0.00281 0.00041
Br16 0.01537 -0.01936 -0.02756
Br17 0.00176 -0.00089 0.00204
Br18 0.00101 -0.00153 0.00125
Br19 -0.00259 0.00090 -0.00231
Br20 0.00359 -0.00041 0.00347
Br21 -0.00039 -0.00003 0.00071
Br22 0.00065 0.00157 -0.00046
Br23 0.00005 0.00057 0.00054
Br24 0.00031 0.00069 -0.00184
Br25 0.01539 -0.01945 -0.02670
Br26 0.00870 -0.00190 -0.00134
Br27 -0.04631 -0.03402 -0.04393
Br28 -0.00672 0.00096 0.00091
Rb1 0.00098 -0.00484 0.00169
Rb2 0.00180 -0.00018 -0.00654
Rb3 -0.00369 0.00472 0.00608
Sb1 0.06942 0.08124 0.19004
Sb2 -0.00019 0.00004 -0.00911
Sb3 -0.00039 -0.00457 0.00758
Sb4 0.00143 0.00034 -0.00851
Sb5 -0.00130 0.00326 -0.00119

Sb2 moved by 0.01500 0.00002 -0.00004
Br1 -0.00053 -0.00040 0.00089
Br2 0.01062 0.00006 -0.00236
Br3 0.00075 -0.00118 0.00139
Br4 -0.00143 0.00107 -0.00063
Br5 0.00012 0.00114 -0.00030
Br6 0.00108 0.00004 0.00016
Br7 0.07143 0.04771 -0.02272
Br8 0.00049 0.00075 0.00113
Br9 -0.00028 0.00001 0.00003
Br10 0.00020 -0.00169 -0.00112
Br11 -0.00098 0.00050 -0.00132
Br12 -0.00094 -0.00115 0.00009
Br13 0.00004 -0.00042 0.00008
Br14 -0.00076 0.00022 -0.00071
Br15 -0.00104 -0.00670 0.00133
Br16 -0.00066 0.00160 0.00001
Br17 -0.00085 -0.00181 0.00144
Br18 0.06061 -0.05081 0.03784
Br19 -0.00028 0.00005 -0.00056
Br20 0.00030 0.00014 0.00041
Br21 -0.00064 0.00025 -0.00131
Br22 0.00047 -0.00017 0.00053
Br23 -0.00031 0.00160 -0.00018
Br24 0.00020 -0.00009 0.00054
Br25 0.00115 0.00025 -0.00104
Br26 0.00410 -0.00191 -0.00234
Br27 -0.00031 0.00093 -0.00107
Br28 -0.00064 -0.00052 -0.00055
Rb1 -0.00004 0.00001 -0.00020
Rb2 -0.00057 0.00086 0.00232
Rb3 0.00012 -0.00066 -0.00055
Sb1 -0.00039 -0.00173 0.00006
Sb2 -0.15106 0.00288 -0.01061
Sb3 -0.00032 0.00292 -0.00176
Sb4 0.00321 -0.00161 0.00198
Sb5 0.00713 0.00786 -0.00088

Sb2 moved by -0.01500 -0.00002 0.00004
Br1 0.00080 -0.00125 0.00027
Br2 -0.01115 0.00056 0.00413
Br3 0.00087 -0.00011 0.00090
Br4 0.00049 -0.00130 0.00029
Br5 0.00075 -0.00011 0.00032
Br6 -0.00046 0.00128 0.00043
Br7 -0.07243 -0.04958 0.02249
Br8 -0.00094 -0.00069 -0.00007
Br9 -0.00007 -0.00080 -0.00007
Br10 0.00108 0.00056 -0.00037
Br11 0.00127 0.00089 -0.00004
Br12 0.00056 -0.00026 0.00048
Br13 0.00025 -0.00086 0.00095
Br14 -0.00177 -0.00024 -0.00123
Br15 0.00044 0.00555 -0.00221
Br16 0.00008 -0.00115 -0.00044
Br17 0.00123 0.00117 -0.00149
Br18 -0.06215 0.05120 -0.03909
Br19 -0.00158 0.00010 -0.00093
Br20 0.00121 -0.00028 0.00130
Br21 -0.00026 -0.00083 -0.00022
Br22 0.00086 0.00136 0.00019
Br23 0.00064 -0.00075 -0.00023
Br24 0.00113 -0.00020 -0.00076
Br25 0.00039 0.00051 -0.00050
Br26 -0.00343 -0.00014 0.00167
Br27 0.00086 0.00000 0.00123
Br28 -0.00238 0.00062 0.00092
Rb1 -0.00027 0.00044 0.00018
Rb2 0.00189 -0.00035 -0.00182
Rb3 -0.00002 -0.00001 0.00013
Sb1 -0.00045 0.00219 0.00023
Sb2 0.15373 -0.00289 0.01062
Sb3 -0.00108 -0.00176 0.00128
Sb4 -0.00245 0.00307 -0.00232
Sb5 -0.00761 -0.00594 0.00377

Sb2 moved by 0.00433 0.01436 -0.00002
Br1 0.00194 0.00087 -0.00019
Br2 -0.00205 0.03778 0.04786
Br3 0.00087 -0.00143 0.00212
Br4 0.00161 -0.00196 -0.00194
Br5 0.00039 -0.00178 0.00083
Br6 0.00087 0.00025 0.00010
Br7 0.07017 0.05977 -0.02331
Br8 -0.00108 0.00048 0.00017
Br9 -0.00035 -0.00056 0.00091
Br10 0.00019 -0.00087 -0.00175
Br11 0.00127 0.00170 0.00026
Br12 -0.00056 -0.00207 -0.00019
Br13 0.00010 -0.00167 0.00045
Br14 -0.00028 0.00065 0.00024
Br15 -0.00053 0.00104 -0.00058
Br16 -0.00096 0.00216 -0.00030
Br17 -0.00016 -0.00129 0.00181
Br18 -0.02800 0.03717 -0.02248
Br19 -0.00079 0.00020 -0.00125
Br20 0.00106 -0.00008 0.00125
Br21 -0.00061 -0.00074 -0.00143
Br22 -0.00054 -0.00009 -0.00062
Br23 0.00071 -0.00052 -0.00087
Br24 -0.00023 0.00064 0.00124
Br25 0.00097 0.00046 -0.00143
Br26 -0.00251 -0.00167 -0.00073
Br27 0.00070 0.00245 -0.00031
Br28 0.00037 0.00058 -0.00089
Rb1 -0.00019 0.00054 -0.00059
Rb2 0.00162 0.00446 0.00231
Rb3 -0.00006 -0.00035 -0.00063
Sb1 0.00036 -0.00442 0.00131
Sb2 -0.03960 -0.14196 -0.00194
Sb3 -0.00081 0.00173 -0.00317
Sb4 -0.00136 0.00737 0.00252
Sb5 -0.00255 0.00115 0.00121

Sb2 moved by -0.00433 -0.01436 0.00002
Br1 -0.00162 -0.00250 0.00135
Br2 0.00191 -0.03790 -0.04797
Br3 0.00075 0.00015 0.00017
Br4 -0.00259 0.00174 0.00162
Br5 0.00047 0.00281 -0.00081
Br6 -0.00026 0.00107 0.00048
Br7 -0.07240 -0.06149 0.02341
Br8 0.00063 -0.00043 0.00089
Br9 0.00001 -0.00023 -0.00095
Br10 0.00102 -0.00020 0.00031
Br11 -0.00098 -0.00030 -0.00162
Br12 0.00019 0.00068 0.00076
Br13 0.00018 0.00039 0.00059
Br14 -0.00225 -0.00067 -0.00218
Br15 -0.00005 -0.00192 -0.00036
Br16 0.00039 -0.00171 -0.00014
Br17 0.00048 0.00067 -0.00190
Br18 0.02708 -0.03875 0.02231
Br19 -0.00108 -0.00005 -0.00024
Br20 0.00045 -0.00006 0.00047
Br21 -0.00030 0.00014 -0.00009
Br22 0.00186 0.00129 0.00132
Br23 -0.00038 0.00136 0.00047
Br24 0.00156 -0.00093 -0.00146
Br25 0.00056 0.00030 -0.00012
Br26 0.00316 -0.00040 0.00002
Br27 -0.00016 -0.00152 0.00051
Br28 -0.00332 -0.00053 0.00114
Rb1 -0.00012 -0.00009 0.00057
Rb2 -0.00031 -0.00398 -0.00184
Rb3 0.00016 -0.00032 0.00021
Sb1 -0.00122 0.00487 -0.00102
Sb2 0.04248 0.14461 0.00251
Sb3 -0.00058 -0.00057 0.00272
Sb4 0.00213 -0.00593 -0.00292
Sb5 0.00214 0.00040 0.00177

Sb2 moved by 0.00505 0.00531 0.01309
Br1 0.00279 0.00161 -0.00176
Br2 -0.00675 0.05648 0.09262
Br3 0.00057 -0.00084 0.00132
Br4 0.00035 -0.00094 0.00016
Br5 0.00047 0.00118 0.00055
Br6 0.00066 0.00086 -0.00071
Br7 0.02447 0.02086 0.00076
Br8 -0.00177 0.00033 -0.00046
Br9 -0.00071 -0.00031 -0.00100
Br10 -0.00119 -0.00059 0.00058
Br11 0.00190 0.00272 -0.00041
Br12 -0.00046 -0.00142 0.00046
Br13 0.00034 -0.00166 0.00116
Br14 -0.00084 0.00047 -0.00088
Br15 -0.00244 -0.00255 0.00131
Br16 -0.00103 0.00077 -0.00093
Br17 0.00199 0.00004 0.00183
Br18 0.03855 -0.03101 0.03220
Br19 -0.00082 0.00021 -0.00157
Br20 0.00135 -0.00035 0.00187
Br21 0.00044 0.00012 0.00024
Br22 -0.00093 0.00093 -0.00173
Br23 0.00013 0.00028 0.00006
Br24 0.00014 0.00035 -0.00010
Br25 0.00053 0.00020 -0.00237
Br26 -0.00481 -0.00233 -0.00042
Br27 -0.00162 0.00015 -0.00236
Br28 0.00120 -0.00022 -0.00061
Rb1 -0.00013 -0.00044 0.00000
Rb2 0.00264 0.00359 0.00002
Rb3 -0.00025 -0.00090 0.00090
Sb1 0.00407 -0.00136 0.00795
Sb2 -0.06119 -0.05029 -0.12517
Sb3 0.00012 -0.00155 0.00282
Sb4 0.00020 0.00275 -0.00244
Sb5 0.00202 0.00284 -0.00387

Sb2 moved by -0.00505 -0.00531 -0.01309
Br1 -0.00243 -0.00320 0.00289
Br2 0.00749 -0.05973 -0.09652
Br3 0.00105 -0.00049 0.00100
Br4 -0.00129 0.00069 -0.00052
Br5 0.00039 -0.00017 -0.00052
Br6 -0.00005 0.00046 0.00130
Br7 -0.02260 -0.01969 -0.00236
Br8 0.00132 -0.00027 0.00153
Br9 0.00036 -0.00048 0.00094
Br10 0.00241 -0.00049 -0.00200
Br11 -0.00160 -0.00138 -0.00092
Br12 0.00009 0.00004 0.00011
Br13 -0.00006 0.00040 -0.00014
Br14 -0.00169 -0.00050 -0.00106
Br15 0.00180 0.00164 -0.00222
Br16 0.00043 -0.00030 0.00050
Br17 -0.00162 -0.00063 -0.00196
Br18 -0.03882 0.02968 -0.03177
Br19 -0.00105 -0.00007 0.00008
Br20 0.00016 0.00022 -0.00017
Br21 -0.00136 -0.00071 -0.00177
Br22 0.00224 0.00025 0.00242
Br23 0.00019 0.00057 -0.00046
Br24 0.00120 -0.00065 -0.00013
Br25 0.00099 0.00057 0.00082
Br26 0.00536 0.00025 -0.00027
Br27 0.00213 0.00079 0.00249
Br28 -0.00413 0.00028 0.00087
Rb1 -0.00017 0.00089 -0.00003
Rb2 -0.00134 -0.00310 0.00050
Rb3 0.00035 0.00022 -0.00130
Sb1 -0.00485 0.00174 -0.00760
Sb2 0.05856 0.05292 0.13064
Sb3 -0.00151 0.00281 -0.00329
Sb4 0.00055 -0.00130 0.00211
Sb5 -0.00250 -0.00127 0.00681

Sb3 moved by 0.01500 0.00002 -0.00004
Br1 -0.00115 -0.00074 0.00040
Br2 0.00034 -0.00020 0.00188
Br3 0.01140 -0.00043 0.00134
Br4 -0.00074 -0.00005 0.00061
Br5 0.00028 -0.00032 0.00066
Br6 0.03456 -0.01595 -0.03119
Br7 0.00062 0.00095 -0.00151
Br8 -0.00036 -0.00018 0.00073
Br9 -0.00095 0.00002 0.00001
Br10 -0.00025 -0.00007 0.00072
Br11 0.01051 -0.00663 0.00438
Br12 0.00171 0.00032 0.00149
Br13 0.00024 -0.00079 0.00043
Br14 0.04502 0.02540 0.02536
Br15 -0.00060 -0.00112 -0.00043
Br16 -0.00108 0.00102 -0.00007
Br17 -0.00076 -0.00115 0.00123
Br18 -0.00054 -0.00077 -0.00027
Br19 -0.00944 0.00331 -0.00681
Br20 0.01684 -0.00658 0.01310
Br21 -0.00141 -0.00099 -0.00235
Br22 0.05057 0.02931 0.03154
Br23 0.00150 -0.00014 -0.00041
Br24 0.04773 -0.02091 -0.02560
Br25 0.00032 0.00092 -0.00023
Br26 0.00102 -0.00189 -0.00073
Br27 -0.00032 -0.00009 0.00072
Br28 -0.00223 0.00090 0.00010
Rb1 0.01067 0.00030 0.00051
Rb2 0.00082 0.00017 0.00055
Rb3 -0.00380 -0.00070 -0.00044
Sb1 0.00146 -0.00045 -0.00064
Sb2 -0.00053 -0.00033 0.00095
Sb3 -0.21174 -0.00621 -0.01397
Sb4 -0.00208 0.00183 0.00002
Sb5 0.00236 0.00226 -0.00209

Sb3 moved by -0.01500 -0.00002 0.00004
Br1 0.00144 -0.00089 0.00077
Br2 -0.00075 0.00063 -0.00044
Br3 -0.00975 -0.00122 0.00128
Br4 -0.00021 -0.00019 -0.00094
Br5 0.00059 0.00137 -0.00065
Br6 -0.03195 0.01597 0.02998
Br7 0.00109 0.00013 -0.00022
Br8 -0.00006 0.00023 0.00034
Br9 0.00062 -0.00079 -0.00008
Br10 0.00150 -0.00099 -0.00216
Br11 -0.01041 0.00848 -0.00618
Br12 -0.00207 -0.00173 -0.00095
Br13 0.00005 -0.00049 0.00060
Br14 -0.04579 -0.02370 -0.02570
Br15 0.00001 0.00021 -0.00051
Br16 0.00051 -0.00059 -0.00034
Br17 0.00111 0.00056 -0.00133
Br18 0.00073 -0.00130 0.00071
Br19 0.00764 -0.00316 0.00535
Br20 -0.01533 0.00645 -0.01145
Br21 0.00053 0.00040 0.00086
Br22 -0.05112 -0.02985 -0.03282
Br23 -0.00117 0.00097 -0.00003
Br24 -0.04850 0.02224 0.02728
Br25 0.00121 -0.00016 -0.00131
Br26 -0.00037 -0.00017 0.00005
Br27 0.00085 0.00099 -0.00055
Br28 -0.00073 -0.00084 0.00018
Rb1 -0.01098 0.00018 -0.00056
Rb2 0.00048 0.00034 -0.00005
Rb3 0.00390 0.00004 0.00000
Sb1 -0.00232 0.00091 0.00094
Sb2 -0.00130 0.00011 -0.00077
Sb3 0.21063 0.00688 0.01397
Sb4 0.00280 -0.00039 -0.00037
Sb5 -0.00288 -0.00067 0.00506

Sb3 moved by 0.00433 0.01436 -0.00002
Br1 -0.00024 -0.00332 0.00210
Br2 0.00025 0.00126 0.00375
Br3 0.00381 0.04039 -0.02655
Br4 -0.00047 0.00146 -0.00022
Br5 0.00090 0.00356 -0.00407
Br6 -0.00338 0.01378 0.00830
Br7 -0.00188 -0.00172 0.00037
Br8 -0.00041 -0.00158 -0.00017
Br9 -0.00015 -0.00165 0.00003
Br10 0.00193 -0.00173 -0.00116
Br11 -0.00512 0.06105 -0.04587
Br12 -0.00083 -0.00097 -0.00063
Br13 0.00007 -0.00032 0.00082
Br14 0.03795 0.03772 0.02832
Br15 -0.00050 0.00053 -0.00094
Br16 -0.00074 0.00003 -0.00140
Br17 -0.00033 -0.00127 -0.00268
Br18 0.00019 -0.00118 0.00127
Br19 0.00226 -0.00054 0.00014
Br20 -0.00227 0.00050 0.00015
Br21 -0.00138 0.00132 -0.00279
Br22 0.04100 0.04004 0.03177
Br23 0.00204 0.00001 -0.00124
Br24 -0.00854 0.01853 0.01036
Br25 0.00153 -0.00079 -0.00198
Br26 0.00093 -0.00115 -0.00053
Br27 0.00031 -0.00045 -0.00100
Br28 -0.00162 0.00109 0.00041
Rb1 0.00298 -0.00457 -0.00298
Rb2 0.00063 0.00130 -0.00078
Rb3 -0.00120 0.00589 0.00192
Sb1 -0.00095 0.00962 0.00212
Sb2 0.00143 0.00030 -0.00310
Sb3 -0.06786 -0.21533 -0.00216
Sb4 -0.00115 -0.00314 0.00253
Sb5 0.00082 0.00133 0.00589

Sb3 moved by -0.00433 -0.01436 0.00002
Br1 0.00053 0.00170 -0.00094
Br2 -0.00066 -0.00084 -0.00233
Br3 -0.00237 -0.03968 0.02680
Br4 -0.00051 -0.00167 -0.00009
Br5 -0.00003 -0.00253 0.00412
Br6 0.00390 -0.01229 -0.00757
Br7 0.00359 0.00281 -0.00211
Br8 0.00000 0.00164 0.00125
Br9 -0.00018 0.00088 -0.00009
Br10 -0.00068 0.00065 -0.00030
Br11 0.00595 -0.06216 0.04732
Br12 0.00045 -0.00043 0.00119
Br13 0.00023 -0.00092 0.00018
Br14 -0.03820 -0.03631 -0.02852
Br15 -0.00010 -0.00145 0.00001
Br16 0.00020 0.00039 0.00097
Br17 0.00068 0.00067 0.00255
Br18 -0.00001 -0.00088 -0.00085
Br19 -0.00404 0.00065 -0.00158
Br20 0.00369 -0.00058 0.00148
Br21 0.00057 -0.00188 0.00136
Br22 -0.04181 -0.03997 -0.03298
Br23 -0.00169 0.00082 0.00080
Br24 0.00987 -0.01899 -0.01061
Br25 -0.00001 0.00157 0.00045
Br26 -0.00026 -0.00092 -0.00016
Br27 0.00018 0.00133 0.00115
Br28 -0.00137 -0.00105 -0.00014
Rb1 -0.00327 0.00502 0.00295
Rb2 0.00068 -0.00080 0.00127
Rb3 0.00129 -0.00649 -0.00231
Sb1 0.00011 -0.00916 -0.00179
Sb2 -0.00326 -0.00052 0.00330
Sb3 0.06601 0.21655 0.00102
Sb4 0.00185 0.00454 -0.00291
Sb5 -0.00134 0.00029 -0.00289

Sb3 moved by 0.00505 0.00531 0.01309
Br1 -0.00057 -0.00094 0.00210
Br2 0.00075 -0.00041 0.00068
Br3 0.00475 -0.00954 0.02338
Br4 -0.00081 -0.00037 -0.00066
Br5 0.00037 0.00213 -0.00298
Br6 -0.00983 0.01376 0.02799
Br7 0.00196 0.00180 -0.00211
Br8 -0.00039 -0.00056 0.00134
Br9 -0.00086 -0.00430 0.00217
Br10 0.00306 -0.00210 -0.00232
Br11 0.00651 -0.02175 0.03080
Br12 -0.00094 -0.00146 -0.00109
Br13 0.00011 -0.00058 -0.00066
Br14 0.04551 0.03732 0.04146
Br15 -0.00024 0.00029 -0.00111
Br16 0.00056 -0.00093 0.00146
Br17 -0.00068 -0.00146 -0.00245
Br18 -0.00156 0.00087 -0.00082
Br19 0.00197 -0.00273 0.00553
Br20 -0.00606 0.00326 -0.00929
Br21 -0.00084 -0.00090 -0.00215
Br22 0.05561 0.04411 0.05187
Br23 0.00227 -0.00075 -0.00214
Br24 -0.01511 0.01686 0.02677
Br25 0.00059 0.00095 0.00033
Br26 0.00139 -0.00159 -0.00056
Br27 -0.00104 -0.00133 0.00206
Br28 -0.00186 0.00055 -0.00056
Rb1 0.00374 -0.00447 -0.00566
Rb2 0.00067 0.00013 0.00174
Rb3 -0.00148 0.00467 -0.00185
Sb1 0.00076 0.00520 -0.00819
Sb2 -0.00127 -0.00231 0.00360
Sb3 -0.08643 -0.07837 -0.19461
Sb4 0.00003 0.00219 0.00752
Sb5 -0.00061 0.00273 0.00840

Sb3 moved by -0.00505 -0.00531 -0.01309
Br1 0.00086 -0.00069 -0.00094
Br2 -0.00116 0.00084 0.00077
Br3 -0.00307 0.00850 -0.02112
Br4 -0.00013 0.00012 0.00033
Br5 0.00051 -0.00110 0.00301
Br6 0.01093 -0.01260 -0.02753
Br7 -0.00024 -0.00070 0.00037
Br8 -0.00003 0.00062 -0.00027
Br9 0.00052 0.00350 -0.00224
Br10 -0.00182 0.00104 0.00087
Br11 -0.00633 0.02256 -0.03207
Br12 0.00057 0.00006 0.00165
Br13 0.00018 -0.00069 0.00168
Br14 -0.04462 -0.03473 -0.04129
Br15 -0.00035 -0.00121 0.00018
Br16 -0.00113 0.00136 -0.00187
Br17 0.00102 0.00087 0.00234
Br18 0.00174 -0.00292 0.00124
Br19 -0.00373 0.00287 -0.00700
Br20 0.00750 -0.00336 0.01095
Br21 -0.00002 0.00032 0.00068
Br22 -0.05849 -0.04588 -0.05417
Br23 -0.00193 0.00158 0.00170
Br24 0.01586 -0.01690 -0.02682
Br25 0.00094 -0.00018 -0.00187
Br26 -0.00074 -0.00048 -0.00013
Br27 0.00154 0.00222 -0.00188
Br28 -0.00110 -0.00050 0.00084
Rb1 -0.00406 0.00494 0.00562
Rb2 0.00064 0.00038 -0.00124
Rb3 0.00156 -0.00531 0.00143
Sb1 -0.00160 -0.00473 0.00847
Sb2 -0.00055 0.00206 -0.00341
Sb3 0.08596 0.08003 0.19503
Sb4 0.00066 -0.00074 -0.00789
Sb5 0.00009 -0.00114 -0.00542

Sb4 moved by 0.01500 0.00002 -0.00004
Br1 0.00016 -0.00097 0.00063
Br2 -0.00049 0.00098 0.00048
Br3 0.00035 -0.00028 0.00069
Br4 0.04355 -0.02270 -0.02228
Br5 0.01174 0.00662 -0.00408
Br6 0.00007 0.00127 0.00120
Br7 -0.00045 0.00110 -0.00044
Br8 -0.00121 -0.00015 -0.00079
Br9 -0.00053 0.00000 -0.00058
Br10 -0.00057 -0.00077 0.00039
Br11 0.00036 0.00080 -0.00078
Br12 0.03843 0.01249 0.02212
Br13 0.01264 0.00361 -0.00169
Br14 0.00027 0.00110 -0.00073
Br15 -0.00197 -0.00311 0.00056
Br16 0.00126 -0.00039 -0.00047
Br17 -0.00119 -0.00056 -0.00082
Br18 -0.00085 -0.00054 -0.00036
Br19 -0.00139 -0.00080 -0.00020
Br20 0.00020 0.00041 0.00040
Br21 0.05201 0.02250 0.03010
Br22 -0.00047 0.00032 -0.00103
Br23 0.04625 -0.02703 -0.02396
Br24 0.00231 -0.00092 -0.00102
Br25 0.00039 0.00079 0.00043
Br26 0.00078 -0.00019 -0.00072
Br27 0.00197 0.00138 0.00065
Br28 -0.00166 -0.00061 0.00034
Rb1 -0.00381 0.00018 0.00005
Rb2 0.01209 0.00094 -0.00037
Rb3 -0.00346 -0.00031 -0.00059
Sb1 -0.00308 -0.00019 0.00010
Sb2 0.00192 -0.00277 -0.00009
Sb3 -0.00313 -0.00026 0.00066
Sb4 -0.20660 -0.00064 0.00320
Sb5 0.00413 0.00870 -0.00099

Sb4 moved by -0.01500 -0.00002 0.00004
Br1 0.00014 -0.00067 0.00055
Br2 0.00008 -0.00058 0.00096
Br3 0.00128 -0.00106 0.00166
Br4 -0.04639 0.02411 0.02357
Br5 -0.01076 -0.00519 0.00378
Br6 0.00054 0.00006 -0.00062
Br7 0.00213 -0.00004 -0.00129
Br8 0.00081 0.00021 0.00188
Br9 0.00019 -0.00077 0.00051
Br10 0.00183 -0.00030 -0.00185
Br11 -0.00010 0.00059 -0.00060
Br12 -0.04068 -0.01516 -0.02325
Br13 -0.01242 -0.00526 0.00303
Br14 -0.00281 -0.00110 -0.00119
Br15 0.00138 0.00219 -0.00150
Br16 -0.00184 0.00082 0.00004
Br17 0.00157 -0.00004 0.00072
Br18 0.00105 -0.00152 0.00080
Br19 -0.00049 0.00095 -0.00130
Br20 0.00134 -0.00054 0.00131
Br21 -0.05073 -0.02153 -0.02955
Br22 0.00180 0.00089 0.00174
Br23 -0.04407 0.02621 0.02187
Br24 -0.00097 0.00063 0.00081
Br25 0.00113 -0.00004 -0.00195
Br26 -0.00012 -0.00188 0.00004
Br27 -0.00143 -0.00048 -0.00049
Br28 -0.00133 0.00066 -0.00006
Rb1 0.00350 0.00026 -0.00006
Rb2 -0.01077 -0.00041 0.00085
Rb3 0.00356 -0.00035 0.00016
Sb1 0.00222 0.00065 0.00017
Sb2 -0.00373 0.00257 0.00029
Sb3 0.00174 0.00143 -0.00115
Sb4 0.20705 0.00176 -0.00383
Sb5 -0.00468 -0.00707 0.00395

Sb4 moved by 0.00433 0.01436 -0.00002
Br1 -0.00070 -0.00172 0.00166
Br2 0.00010 -0.00199 -0.00122
Br3 0.00007 0.00206 -0.00295
Br4 -0.00968 0.02007 0.01058
Br5 0.00770 0.05879 -0.03692
Br6 0.00170 0.00170 -0.00040
Br7 -0.00024 -0.00084 -0.00056
Br8 -0.00117 0.00174 -0.00045
Br9 -0.00066 0.00257 -0.00429
Br10 0.00003 -0.00251 -0.00006
Br11 -0.00025 -0.00048 0.00049
Br12 0.02629 0.02279 0.02051
Br13 0.00686 0.05559 -0.03460
Br14 -0.00178 0.00049 -0.00168
Br15 -0.00162 -0.00503 0.00160
Br16 0.00088 -0.00004 -0.00120
Br17 -0.00089 -0.00057 -0.00069
Br18 0.00287 -0.00349 0.00196
Br19 0.00057 -0.00015 -0.00044
Br20 -0.00148 0.00012 -0.00038
Br21 0.03713 0.02963 0.02735
Br22 -0.00037 0.00215 -0.00096
Br23 -0.01106 0.02426 0.01208
Br24 0.00168 -0.00039 -0.00146
Br25 0.00055 0.00286 -0.00131
Br26 0.00275 -0.00099 -0.00044
Br27 -0.00013 0.00083 -0.00052
Br28 -0.00284 -0.00082 0.00003
Rb1 -0.00122 -0.00261 0.00242
Rb2 0.00454 -0.00373 -0.00348
Rb3 -0.00096 -0.00328 0.00147
Sb1 0.00000 -0.00435 0.00187
Sb2 -0.00234 0.00644 0.00018
Sb3 -0.00032 -0.00380 0.00291
Sb4 -0.06035 -0.20728 0.00850
Sb5 0.00432 0.01199 0.00042

Sb4 moved by -0.00433 -0.01436 0.00002
Br1 0.00100 0.00009 -0.00050
Br2 -0.00049 0.00239 0.00265
Br3 0.00156 -0.00340 0.00526
Br4 0.00860 -0.02039 -0.01085
Br5 -0.00703 -0.06059 0.03984
Br6 -0.00106 -0.00038 0.00095
Br7 0.00193 0.00192 -0.00117
Br8 0.00080 -0.00167 0.00157
Br9 0.00032 -0.00334 0.00425
Br10 0.00125 0.00143 -0.00141
Br11 0.00051 0.00186 -0.00187
Br12 -0.02804 -0.02476 -0.02109
Br13 -0.00643 -0.05436 0.03299
Br14 -0.00076 -0.00051 -0.00025
Br15 0.00103 0.00409 -0.00253
Br16 -0.00146 0.00048 0.00078
Br17 0.00128 -0.00003 0.00061
Br18 -0.00270 0.00144 -0.00152
Br19 -0.00245 0.00032 -0.00107
Br20 0.00301 -0.00024 0.00208
Br21 -0.03634 -0.02956 -0.02744
Br22 0.00166 -0.00095 0.00165
Br23 0.01157 -0.02331 -0.01259
Br24 -0.00034 0.00009 0.00123
Br25 0.00093 -0.00208 -0.00017
Br26 -0.00211 -0.00110 -0.00024
Br27 0.00067 0.00009 0.00069
Br28 -0.00014 0.00086 0.00024
Rb1 0.00091 0.00308 -0.00244
Rb2 -0.00321 0.00422 0.00399
Rb3 0.00107 0.00259 -0.00190
Sb1 -0.00087 0.00476 -0.00163
Sb2 0.00053 -0.00666 0.00005
Sb3 -0.00107 0.00501 -0.00336
Sb4 0.06079 0.20897 -0.00933
Sb5 -0.00491 -0.01036 0.00253

Sb4 moved by 0.00505 0.00531 0.01309
Br1 0.00035 -0.00087 -0.00068
Br2 -0.00041 0.00032 0.00219
Br3 0.00054 0.00082 -0.00208
Br4 -0.01265 0.01746 0.02505
Br5 0.00333 -0.01152 0.02457
Br6 -0.00062 0.00082 -0.00058
Br7 -0.00108 -0.00205 0.00066
Br8 -0.00097 -0.00043 -0.00121
Br9 -0.00053 0.00164 -0.00398
Br10 0.00001 -0.00131 0.00083
Br11 0.00010 0.00047 -0.00170
Br12 0.03502 0.02027 0.03881
Br13 0.00405 -0.01273 0.02571
Br14 -0.00175 -0.00052 -0.00250
Br15 -0.00220 -0.00463 0.00107
Br16 0.00122 -0.00066 -0.00213
Br17 0.00057 -0.00095 0.00030
Br18 0.00124 -0.00164 0.00133
Br19 -0.00277 -0.00056 -0.00125
Br20 0.00290 -0.00007 0.00198
Br21 0.05225 0.03315 0.05166
Br22 -0.00045 0.00010 -0.00134
Br23 -0.01387 0.02144 0.02543
Br24 0.00217 -0.00126 -0.00251
Br25 0.00092 0.00016 -0.00121
Br26 -0.00063 -0.00040 -0.00093
Br27 -0.00027 0.00017 -0.00185
Br28 -0.00070 -0.00012 0.00018
Rb1 -0.00158 0.00059 0.00747
Rb2 0.00391 -0.00436 -0.00664
Rb3 -0.00119 0.00005 0.00673
Sb1 -0.00134 0.00016 0.00858
Sb2 0.00108 0.00361 -0.00370
Sb3 -0.00091 0.00120 0.00778
Sb4 -0.06760 -0.06961 -0.19210
Sb5 0.00185 0.01126 -0.00395

Sb4 moved by -0.00505 -0.00531 -0.01309
Br1 -0.00005 -0.00077 0.00185
Br2 -0.00001 0.00010 -0.00075
Br3 0.00109 -0.00216 0.00441
Br4 0.01119 -0.01745 -0.02526
Br5 -0.00254 0.01243 -0.02466
Br6 0.00122 0.00051 0.00116
Br7 0.00275 0.00309 -0.00238
Br8 0.00058 0.00049 0.00231
Br9 0.00019 -0.00242 0.00392
Br10 0.00126 0.00023 -0.00230
Br11 0.00015 0.00093 0.00031
Br12 -0.03867 -0.02353 -0.04058
Br13 -0.00367 0.01163 -0.02463
Br14 -0.00079 0.00050 0.00057
Br15 0.00161 0.00370 -0.00200
Br16 -0.00179 0.00108 0.00170
Br17 -0.00018 0.00035 -0.00040
Br18 -0.00104 -0.00043 -0.00089
Br19 0.00090 0.00070 -0.00024
Br20 -0.00138 -0.00005 -0.00028
Br21 -0.04914 -0.03146 -0.05035
Br22 0.00176 0.00111 0.00203
Br23 0.01482 -0.02091 -0.02601
Br24 -0.00084 0.00098 0.00230
Br25 0.00061 0.00060 -0.00031
Br26 0.00129 -0.00167 0.00025
Br27 0.00081 0.00074 0.00202
Br28 -0.00228 0.00017 0.00010
Rb1 0.00125 -0.00014 -0.00743
Rb2 -0.00261 0.00488 0.00713
Rb3 0.00131 -0.00072 -0.00722
Sb1 0.00043 0.00030 -0.00832
Sb2 -0.00289 -0.00382 0.00389
Sb3 -0.00045 -0.00003 -0.00826
Sb4 0.06753 0.07063 0.19139
Sb5 -0.00241 -0.00963 0.00692

Sb5 moved by 0.01500 0.00002 -0.00004
Br1 0.00009 0.00015 -0.00169
Br2 -0.00066 0.00117 0.00222
Br3 0.00052 -0.00055 0.00099
Br4 -0.00034 -0.00072 -0.00041
Br5 -0.00021 -0.00141 0.00069
Br6 0.00004 0.00062 0.00135
Br7 0.00149 0.00170 -0.00150
Br8 0.00120 0.00070 0.00145
Br9 -0.00036 -0.00095 -0.00042
Br10 0.05955 -0.03283 -0.04802
Br11 -0.00018 0.00017 -0.00014
Br12 -0.00258 -0.00415 -0.00041
Br13 -0.00062 -0.00072 0.00046
Br14 -0.00085 -0.00101 0.00010
Br15 0.01552 0.02306 -0.00988
Br16 0.00061 -0.00044 -0.00084
Br17 0.08249 0.00992 0.05626
Br18 -0.00271 0.00358 -0.00374
Br19 -0.00093 -0.00043 -0.00079
Br20 0.00042 0.00005 0.00056
Br21 -0.00097 -0.00086 -0.00049
Br22 0.00079 0.00076 0.00078
Br23 -0.00086 0.00010 0.00065
Br24 -0.00060 -0.00057 0.00146
Br25 -0.00022 0.00110 -0.00026
Br26 -0.00118 -0.00087 -0.00081
Br27 -0.00069 -0.00011 -0.00086
Br28 -0.00060 0.00016 -0.00052
Rb1 -0.00039 0.00026 0.00124
Rb2 0.00028 -0.00047 0.00018
Rb3 0.00037 -0.00017 -0.00071
Sb1 -0.00045 -0.00028 0.00148
Sb2 0.00657 -0.00491 0.00180
Sb3 0.00192 0.00091 -0.00182
Sb4 0.00477 0.00428 -0.00086
Sb5 -0.16123 0.00277 0.00247

Sb5 moved by -0.01500 -0.00002 0.00004
Br1 0.00021 -0.00177 0.00282
Br2 0.00024 -0.00071 -0.00074
Br3 0.00111 -0.00077 0.00133
Br4 -0.00060 0.00047 0.00007
Br5 0.00107 0.00240 -0.00066
Br6 0.00055 0.00071 -0.00076
Br7 0.00024 -0.00059 -0.00024
Br8 -0.00160 -0.00063 -0.00036
Br9 0.00002 0.00013 0.00039
Br10 -0.05977 0.03327 0.04877
Br11 0.00044 0.00122 -0.00124
Br12 0.00225 0.00269 0.00103
Br13 0.00091 -0.00057 0.00057
Br14 -0.00170 0.00096 -0.00205
Br15 -0.01594 -0.02375 0.00885
Br16 -0.00119 0.00089 0.00043
Br17 -0.08549 -0.01086 -0.05997
Br18 0.00280 -0.00550 0.00406
Br19 -0.00094 0.00058 -0.00069
Br20 0.00109 -0.00018 0.00114
Br21 0.00007 0.00025 -0.00101
Br22 0.00056 0.00046 -0.00004
Br23 0.00121 0.00073 -0.00106
Br24 0.00193 0.00027 -0.00164
Br25 0.00174 -0.00033 -0.00127
Br26 0.00181 -0.00119 0.00010
Br27 0.00122 0.00103 0.00103
Br28 -0.00236 -0.00011 0.00079
Rb1 0.00009 0.00020 -0.00127
Rb2 0.00102 0.00096 0.00032
Rb3 -0.00027 -0.00050 0.00028
Sb1 -0.00041 0.00076 -0.00125
Sb2 -0.00823 0.00443 -0.00149
Sb3 -0.00333 0.00027 0.00131
Sb4 -0.00406 -0.00274 0.00045
Sb5 0.16533 -0.00245 0.00201

Sb5 moved by 0.00433 0.01436 -0.00002
Br1 0.00090 -0.00201 0.00329
Br2 -0.00122 0.00001 0.00027
Br3 0.00055 -0.00067 0.00094
Br4 -0.00059 -0.00175 -0.00126
Br5 -0.00102 -0.00200 -0.00024
Br6 -0.00002 0.00081 -0.00015
Br7 0.00040 -0.00062 -0.00039
Br8 -0.00003 0.00021 0.00081
Br9 -0.00070 -0.00156 0.00073
Br10 -0.01030 0.02079 0.01231
Br11 0.00012 0.00148 -0.00134
Br12 -0.00607 -0.00200 -0.00418
Br13 -0.00163 -0.00255 0.00054
Br14 -0.00139 -0.00096 -0.00086
Br15 0.01875 0.10782 -0.03617
Br16 -0.00074 0.00099 0.00048
Br17 0.03373 0.01322 0.02177
Br18 -0.00253 0.00238 -0.00260
Br19 -0.00224 0.00046 -0.00086
Br20 0.00251 -0.00129 0.00198
Br21 -0.00134 -0.00157 -0.00112
Br22 -0.00001 -0.00012 -0.00002
Br23 -0.00068 -0.00071 -0.00033
Br24 -0.00060 0.00011 0.00051
Br25 0.00081 0.00049 -0.00082
Br26 -0.00016 -0.00111 -0.00092
Br27 0.00040 0.00076 0.00058
Br28 -0.00135 0.00023 0.00094
Rb1 -0.00022 0.00072 0.00062
Rb2 -0.00019 0.00249 0.00024
Rb3 0.00052 -0.00007 -0.00155
Sb1 -0.00021 0.00012 -0.00227
Sb2 0.00783 -0.00302 0.00092
Sb3 0.00146 0.00079 0.00086
Sb4 0.00930 0.01071 0.00464
Sb5 -0.04407 -0.14256 0.00267

Sb5 moved by -0.00433 -0.01436 0.00002
Br1 -0.00062 0.00040 -0.00218
Br2 0.00081 0.00040 0.00117
Br3 0.00108 -0.00065 0.00136
Br4 -0.00036 0.00148 0.00089
Br5 0.00185 0.00300 0.00024
Br6 0.00063 0.00050 0.00075
Br7 0.00127 0.00168 -0.00133
Br8 -0.00037 -0.00015 0.00029
Br9 0.00035 0.00076 -0.00077
Br10 0.01141 -0.02203 -0.01361
Br11 0.00014 -0.00008 -0.00005
Br12 0.00556 0.00064 0.00464
Br13 0.00188 0.00127 0.00048
Br14 -0.00117 0.00090 -0.00109
Br15 -0.02019 -0.11575 0.03802
Br16 0.00017 -0.00055 -0.00090
Br17 -0.03353 -0.01354 -0.02204
Br18 0.00271 -0.00448 0.00307
Br19 0.00040 -0.00032 -0.00061
Br20 -0.00101 0.00117 -0.00028
Br21 0.00043 0.00097 -0.00040
Br22 0.00136 0.00133 0.00076
Br23 0.00098 0.00155 -0.00006
Br24 0.00193 -0.00041 -0.00073
Br25 0.00071 0.00028 -0.00070
Br26 0.00082 -0.00095 0.00022
Br27 0.00013 0.00015 -0.00040
Br28 -0.00163 -0.00019 -0.00067
Rb1 -0.00009 -0.00026 -0.00062
Rb2 0.00148 -0.00197 0.00026
Rb3 -0.00040 -0.00060 0.00110
Sb1 -0.00066 0.00034 0.00251
Sb2 -0.00966 0.00290 -0.00075
Sb3 -0.00287 0.00041 -0.00131
Sb4 -0.00835 -0.00912 -0.00486
Sb5 0.04479 0.15093 -0.00239

Sb5 moved by 0.00505 0.00531 0.01309
Br1 0.00052 -0.00031 0.00290
Br2 -0.00068 0.00037 0.00230
Br3 0.00094 -0.00002 -0.00088
Br4 -0.00054 -0.00077 -0.00001
Br5 -0.00001 -0.00164 0.00162
Br6 0.00024 0.00064 -0.00067
Br7 0.00095 0.00088 -0.00082
Br8 0.00003 0.00094 -0.00026
Br9 -0.00026 -0.00105 -0.00040
Br10 -0.03512 0.02850 0.04229
Br11 0.00032 0.00031 -0.00134
Br12 -0.00152 -0.00237 0.00068
Br13 -0.00016 -0.00009 0.00013
Br14 -0.00062 -0.00216 -0.00095
Br15 0.00393 0.01352 0.00218
Br16 -0.00018 0.00110 -0.00064
Br17 0.08241 0.01395 0.06801
Br18 -0.00109 -0.00014 -0.00043
Br19 -0.00258 0.00033 -0.00199
Br20 0.00298 -0.00152 0.00260
Br21 -0.00060 -0.00098 -0.00028
Br22 0.00001 -0.00039 -0.00077
Br23 0.00004 -0.00045 0.00078
Br24 0.00166 -0.00277 -0.00092
Br25 0.00067 0.00141 -0.00170
Br26 -0.00065 -0.00103 -0.00068
Br27 0.00009 0.00110 -0.00055
Br28 -0.00164 0.00018 0.00032
Rb1 -0.00006 0.00030 0.00193
Rb2 0.00051 0.00108 -0.00040
Rb3 0.00012 -0.00108 -0.00051
Sb1 -0.00054 -0.00528 0.00448
Sb2 0.00200 -0.00192 -0.00390
Sb3 -0.00241 0.00567 0.00590
Sb4 0.00246 0.00492 -0.00308
Sb5 -0.05122 -0.05125 -0.11495

Sb5 moved by -0.00505 -0.00531 -0.01309
Br1 -0.00023 -0.00129 -0.00178
Br2 0.00027 0.00006 -0.00088
Br3 0.00069 -0.00131 0.00320
Br4 -0.00039 0.00051 -0.00034
Br5 0.00088 0.00265 -0.00155
Br6 0.00037 0.00067 0.00127
Br7 0.00073 0.00018 -0.00091
Br8 -0.00043 -0.00088 0.00134
Br9 -0.00008 0.00020 0.00039
Br10 0.03487 -0.02877 -0.04285
Br11 -0.00006 0.00110 -0.00005
Br12 0.00117 0.00094 -0.00007
Br13 0.00045 -0.00120 0.00091
Br14 -0.00193 0.00212 -0.00100
Br15 -0.00454 -0.01399 -0.00319
Br16 -0.00039 -0.00066 0.00022
Br17 -0.08699 -0.01458 -0.07187
Br18 0.00131 -0.00194 0.00087
Br19 0.00073 -0.00016 0.00053
Br20 -0.00149 0.00140 -0.00090
Br21 -0.00031 0.00036 -0.00124
Br22 0.00133 0.00160 0.00151
Br23 0.00030 0.00128 -0.00118
Br24 -0.00035 0.00249 0.00068
Br25 0.00085 -0.00065 0.00018
Br26 0.00128 -0.00103 -0.00002
Br27 0.00044 -0.00019 0.00073
Br28 -0.00134 -0.00012 -0.00004
Rb1 -0.00025 0.00016 -0.00196
Rb2 0.00080 -0.00058 0.00090
Rb3 -0.00002 0.00042 0.00008
Sb1 -0.00032 0.00575 -0.00425
Sb2 -0.00378 0.00172 0.00412
Sb3 0.00101 -0.00452 -0.00641
Sb4 -0.00175 -0.00339 0.00267
Sb5 0.05717 0.05163 0.12088
```

### The stretched cell

Its vectors, as rows in Å, are:

```
 9.0483   0.0006  -0.0138
 3.6839  12.2919  -0.0228
 4.3539   4.5580  11.2662
```

It returned this stress in GPa, positive in tension:

```
 0.1329   0.0004  -0.0006
 0.0004   0.1320  -0.0005
-0.0006  -0.0005   0.1317
```

So its pressure is -0.1324 GPa from the relaxed cell's 0.0003, at a volume +1.20% from it. The largest force left on an atom is 1.8 meV/Å. Its displaced cells returned these forces in eV/Å, with the shifts in Å:

```
at rest
Br1 0.00004 -0.00077 0.00056
Br2 -0.00018 0.00015 0.00071
Br3 0.00079 -0.00062 0.00107
Br4 -0.00050 -0.00008 -0.00015
Br5 0.00042 0.00042 0.00005
Br6 0.00035 0.00066 0.00028
Br7 0.00078 0.00053 -0.00086
Br8 -0.00019 0.00005 0.00052
Br9 -0.00018 -0.00046 0.00004
Br10 0.00056 -0.00051 -0.00076
Br11 0.00016 0.00064 -0.00064
Br12 -0.00021 -0.00068 0.00027
Br13 0.00015 -0.00057 0.00045
Br14 -0.00119 0.00000 -0.00096
Br15 -0.00027 -0.00060 -0.00039
Br16 -0.00024 0.00022 -0.00024
Br17 0.00017 -0.00033 -0.00014
Br18 0.00009 -0.00096 0.00018
Br19 -0.00097 0.00008 -0.00072
Br20 0.00082 -0.00010 0.00083
Br21 -0.00038 -0.00029 -0.00072
Br22 0.00067 0.00055 0.00036
Br23 0.00022 0.00037 -0.00018
Br24 0.00061 -0.00016 -0.00009
Br25 0.00069 0.00039 -0.00077
Br26 0.00026 -0.00093 -0.00046
Br27 0.00021 0.00047 0.00008
Br28 -0.00133 0.00002 0.00025
Rb1 -0.00017 0.00023 -0.00002
Rb2 0.00063 0.00025 0.00027
Rb3 0.00006 -0.00031 -0.00022
Sb1 -0.00045 0.00025 0.00011
Sb2 -0.00088 -0.00015 0.00017
Sb3 -0.00070 0.00058 -0.00025
Sb4 0.00037 0.00073 -0.00018
Sb5 -0.00022 0.00092 0.00154

Br1 moved by 0.01500 0.00000 -0.00002
Br1 -0.03990 0.00493 -0.00287
Br2 -0.00029 -0.00060 -0.00026
Br3 0.00167 -0.00007 0.00084
Br4 -0.00064 0.00015 -0.00022
Br5 0.00066 0.00059 -0.00014
Br6 0.00079 0.00112 0.00014
Br7 0.00056 0.00007 -0.00089
Br8 0.00162 -0.00182 0.00658
Br9 -0.00095 -0.00023 -0.00016
Br10 0.00158 -0.00148 -0.00111
Br11 0.00047 0.00053 -0.00046
Br12 -0.00002 -0.00053 0.00032
Br13 0.00074 -0.00020 -0.00007
Br14 -0.00104 0.00004 -0.00099
Br15 -0.00027 -0.00112 -0.00079
Br16 0.00132 -0.00545 0.00084
Br17 0.00005 -0.00031 -0.00037
Br18 -0.00003 -0.00100 -0.00011
Br19 -0.00119 0.00023 -0.00073
Br20 0.00097 -0.00041 0.00082
Br21 -0.00049 -0.00025 -0.00086
Br22 0.00136 0.00023 0.00074
Br23 0.00032 0.00041 -0.00034
Br24 0.00071 -0.00011 0.00006
Br25 0.00359 0.00361 -0.00985
Br26 -0.00420 -0.00627 0.00691
Br27 0.00291 0.00952 -0.00180
Br28 0.01895 0.00232 -0.00637
Rb1 0.00035 -0.00002 -0.00001
Rb2 0.00113 0.00033 0.00062
Rb3 -0.00095 -0.00030 -0.00032
Sb1 0.01364 -0.00797 0.00661
Sb2 -0.00146 0.00195 0.00258
Sb3 -0.00199 0.00048 -0.00058
Sb4 0.00038 -0.00017 0.00043
Sb5 -0.00033 0.00182 0.00181

Br1 moved by -0.01500 0.00000 0.00002
Br1 0.03892 -0.00629 0.00398
Br2 -0.00007 0.00088 0.00164
Br3 -0.00008 -0.00113 0.00129
Br4 -0.00036 -0.00030 -0.00009
Br5 0.00019 0.00025 0.00024
Br6 -0.00009 0.00021 0.00042
Br7 0.00100 0.00098 -0.00083
Br8 -0.00198 0.00194 -0.00548
Br9 0.00060 -0.00065 0.00020
Br10 -0.00043 0.00048 -0.00050
Br11 -0.00015 0.00075 -0.00081
Br12 -0.00040 -0.00082 0.00021
Br13 -0.00043 -0.00092 0.00095
Br14 -0.00135 -0.00004 -0.00093
Br15 -0.00027 -0.00009 0.00002
Br16 -0.00178 0.00584 -0.00136
Br17 0.00028 -0.00037 0.00008
Br18 0.00021 -0.00092 0.00045
Br19 -0.00075 -0.00008 -0.00072
Br20 0.00067 0.00021 0.00083
Br21 -0.00027 -0.00032 -0.00060
Br22 -0.00002 0.00089 -0.00001
Br23 0.00012 0.00033 -0.00003
Br24 0.00050 -0.00021 -0.00023
Br25 -0.00224 -0.00281 0.00845
Br26 0.00521 0.00424 -0.00776
Br27 -0.00249 -0.00870 0.00195
Br28 -0.02088 -0.00226 0.00678
Rb1 -0.00068 0.00047 -0.00002
Rb2 0.00013 0.00016 -0.00007
Rb3 0.00108 -0.00032 -0.00012
Sb1 -0.01468 0.00845 -0.00642
Sb2 -0.00028 -0.00218 -0.00216
Sb3 0.00058 0.00064 0.00009
Sb4 0.00036 0.00160 -0.00078
Sb5 -0.00015 0.00008 0.00133

Br1 moved by 0.00431 0.01437 -0.00003
Br1 -0.00578 -0.07456 0.04503
Br2 -0.00030 -0.00068 -0.00040
Br3 0.00093 0.00150 0.00042
Br4 -0.00066 0.00021 -0.00016
Br5 0.00046 0.00057 -0.00018
Br6 0.00120 0.00372 0.00028
Br7 0.00046 -0.00003 -0.00086
Br8 0.00176 -0.00058 0.00288
Br9 -0.00026 0.00283 -0.00355
Br10 -0.00067 0.00410 -0.00548
Br11 0.00021 0.00108 -0.00058
Br12 -0.00010 -0.00049 0.00024
Br13 0.00036 -0.00036 0.00008
Br14 -0.00114 0.00026 -0.00108
Br15 -0.00052 -0.00005 0.00009
Br16 -0.00188 0.00471 -0.00350
Br17 -0.00003 -0.00026 -0.00001
Br18 -0.00009 -0.00092 -0.00015
Br19 -0.00116 0.00016 -0.00090
Br20 0.00085 -0.00045 0.00081
Br21 -0.00031 -0.00006 -0.00077
Br22 0.00085 0.00101 0.00056
Br23 0.00029 0.00042 -0.00025
Br24 0.00053 0.00017 -0.00012
Br25 0.00022 0.00163 -0.00323
Br26 -0.01408 0.00283 0.00196
Br27 0.00450 0.01019 -0.00391
Br28 0.01270 -0.00218 -0.00227
Rb1 -0.00010 -0.00054 0.00002
Rb2 0.00081 0.00043 0.00033
Rb3 -0.00019 0.00008 0.00019
Sb1 0.00199 0.04580 -0.03145
Sb2 -0.00067 0.00202 0.00263
Sb3 -0.00103 -0.00200 0.00052
Sb4 0.00024 -0.00041 0.00036
Sb5 0.00059 -0.00015 0.00246

Br1 moved by -0.00431 -0.01437 0.00003
Br1 0.00593 0.07514 -0.04620
Br2 -0.00005 0.00099 0.00182
Br3 0.00064 -0.00278 0.00174
Br4 -0.00035 -0.00037 -0.00015
Br5 0.00037 0.00026 0.00029
Br6 -0.00046 -0.00227 0.00028
Br7 0.00112 0.00111 -0.00086
Br8 -0.00211 0.00072 -0.00184
Br9 -0.00009 -0.00373 0.00362
Br10 0.00176 -0.00502 0.00378
Br11 0.00011 0.00021 -0.00070
Br12 -0.00033 -0.00086 0.00029
Br13 -0.00006 -0.00078 0.00082
Br14 -0.00125 -0.00026 -0.00084
Br15 -0.00004 -0.00116 -0.00084
Br16 0.00155 -0.00444 0.00303
Br17 0.00037 -0.00041 -0.00025
Br18 0.00028 -0.00100 0.00050
Br19 -0.00079 0.00000 -0.00055
Br20 0.00079 0.00025 0.00085
Br21 -0.00045 -0.00051 -0.00068
Br22 0.00047 0.00010 0.00017
Br23 0.00015 0.00031 -0.00012
Br24 0.00068 -0.00050 -0.00005
Br25 0.00110 -0.00081 0.00178
Br26 0.01453 -0.00446 -0.00290
Br27 -0.00438 -0.00972 0.00413
Br28 -0.01529 0.00212 0.00279
Rb1 -0.00023 0.00102 -0.00005
Rb2 0.00045 0.00006 0.00021
Rb3 0.00032 -0.00069 -0.00064
Sb1 -0.00275 -0.04728 0.03402
Sb2 -0.00111 -0.00233 -0.00230
Sb3 -0.00036 0.00318 -0.00101
Sb4 0.00050 0.00187 -0.00072
Sb5 -0.00102 0.00205 0.00061

Br1 moved by 0.00506 0.00530 0.01309
Br1 -0.01432 0.01564 -0.04100
Br2 -0.00028 0.00026 0.00093
Br3 0.00105 -0.00045 0.00097
Br4 -0.00061 -0.00004 0.00010
Br5 0.00053 0.00047 0.00022
Br6 0.00061 0.00125 -0.00041
Br7 0.00055 0.00035 -0.00068
Br8 0.00365 -0.00470 0.00857
Br9 -0.00048 -0.00245 0.00097
Br10 0.00218 -0.00277 -0.00057
Br11 0.00023 0.00079 -0.00064
Br12 0.00005 -0.00071 0.00054
Br13 0.00025 -0.00099 0.00136
Br14 -0.00108 -0.00007 -0.00116
Br15 -0.00116 -0.00093 0.00282
Br16 -0.00221 0.00163 -0.00124
Br17 0.00005 -0.00048 -0.00053
Br18 0.00020 -0.00107 0.00029
Br19 -0.00132 0.00016 -0.00101
Br20 0.00123 -0.00037 0.00119
Br21 -0.00040 -0.00032 -0.00053
Br22 0.00077 0.00035 0.00022
Br23 0.00015 0.00035 -0.00003
Br24 0.00064 -0.00022 -0.00028
Br25 -0.00174 -0.00234 0.00212
Br26 0.00563 -0.00117 0.00491
Br27 0.00386 0.00686 -0.00210
Br28 0.00023 0.00017 -0.00322
Rb1 0.00001 0.00000 0.00000
Rb2 0.00080 0.00018 -0.00008
Rb3 -0.00031 0.00026 0.00040
Sb1 0.00461 -0.01556 0.02544
Sb2 -0.00069 0.00025 -0.00051
Sb3 -0.00131 0.00105 0.00089
Sb4 0.00034 0.00110 -0.00151
Sb5 -0.00169 0.00352 0.00356

Br1 moved by -0.00506 -0.00530 -0.01309
Br1 0.01440 -0.01661 0.04219
Br2 -0.00008 0.00004 0.00049
Br3 0.00053 -0.00080 0.00117
Br4 -0.00039 -0.00012 -0.00040
Br5 0.00030 0.00037 -0.00012
Br6 0.00008 0.00003 0.00094
Br7 0.00101 0.00071 -0.00103
Br8 -0.00385 0.00470 -0.00725
Br9 0.00013 0.00156 -0.00092
Br10 -0.00106 0.00178 -0.00104
Br11 0.00009 0.00051 -0.00062
Br12 -0.00047 -0.00064 0.00000
Br13 0.00006 -0.00015 -0.00047
Br14 -0.00131 0.00006 -0.00076
Br15 0.00065 -0.00029 -0.00372
Br16 0.00174 -0.00117 0.00073
Br17 0.00028 -0.00019 0.00024
Br18 -0.00002 -0.00085 0.00006
Br19 -0.00063 0.00000 -0.00045
Br20 0.00043 0.00016 0.00048
Br21 -0.00036 -0.00025 -0.00091
Br22 0.00056 0.00076 0.00051
Br23 0.00029 0.00039 -0.00034
Br24 0.00057 -0.00011 0.00010
Br25 0.00304 0.00312 -0.00360
Br26 -0.00505 -0.00067 -0.00592
Br27 -0.00349 -0.00599 0.00228
Br28 -0.00288 -0.00016 0.00373
Rb1 -0.00034 0.00046 -0.00003
Rb2 0.00046 0.00031 0.00061
Rb3 0.00043 -0.00087 -0.00084
Sb1 -0.00564 0.01564 -0.02526
Sb2 -0.00106 -0.00054 0.00084
Sb3 -0.00011 0.00012 -0.00137
Sb4 0.00040 0.00035 0.00114
Sb5 0.00126 -0.00167 -0.00049

Br2 moved by 0.01500 0.00000 -0.00002
Br1 -0.00007 -0.00086 0.00052
Br2 -0.02538 0.01253 0.02165
Br3 0.00078 -0.00057 0.00087
Br4 -0.00020 -0.00059 0.00000
Br5 0.00048 0.00013 0.00011
Br6 0.00007 0.00071 0.00049
Br7 0.00289 -0.00117 -0.00970
Br8 -0.00068 -0.00033 0.00018
Br9 -0.00019 -0.00065 0.00010
Br10 0.00050 -0.00040 -0.00067
Br11 0.00171 -0.00166 0.00148
Br12 -0.00015 -0.00059 0.00030
Br13 0.00365 -0.00375 0.00023
Br14 -0.00127 -0.00006 -0.00108
Br15 0.00115 0.00093 0.00054
Br16 -0.00009 -0.00021 -0.00047
Br17 0.00093 0.00109 -0.00035
Br18 0.00112 -0.00601 -0.00380
Br19 0.00040 0.00021 -0.00224
Br20 0.00113 -0.00010 0.00080
Br21 -0.00037 -0.00031 -0.00076
Br22 0.00116 0.00061 0.00096
Br23 0.00043 0.00013 -0.00016
Br24 0.00079 -0.00043 -0.00028
Br25 0.00051 0.00040 -0.00064
Br26 0.00025 -0.00081 -0.00026
Br27 0.00025 0.00038 0.00009
Br28 -0.00167 0.00026 0.00070
Rb1 -0.00021 0.00030 0.00000
Rb2 0.00270 0.00334 -0.00072
Rb3 0.00004 -0.00020 -0.00018
Sb1 -0.00010 0.00079 0.00012
Sb2 0.01023 -0.00515 -0.00932
Sb3 -0.00023 0.00085 0.00043
Sb4 0.00010 0.00110 -0.00046
Sb5 -0.00067 0.00007 0.00152

Br2 moved by -0.01500 0.00000 0.00002
Br1 0.00015 -0.00067 0.00059
Br2 0.02472 -0.01194 -0.01989
Br3 0.00079 -0.00068 0.00128
Br4 -0.00081 0.00043 -0.00031
Br5 0.00036 0.00071 0.00000
Br6 0.00063 0.00060 0.00006
Br7 -0.00133 0.00225 0.00813
Br8 0.00025 0.00044 0.00087
Br9 -0.00017 -0.00027 -0.00003
Br10 0.00062 -0.00062 -0.00085
Br11 -0.00143 0.00299 -0.00281
Br12 -0.00028 -0.00076 0.00024
Br13 -0.00325 0.00251 0.00066
Br14 -0.00112 0.00006 -0.00084
Br15 -0.00162 -0.00209 -0.00128
Br16 -0.00040 0.00064 -0.00003
Br17 -0.00059 -0.00175 0.00008
Br18 -0.00090 0.00415 0.00420
Br19 -0.00228 -0.00006 0.00073
Br20 0.00051 -0.00010 0.00086
Br21 -0.00039 -0.00026 -0.00069
Br22 0.00016 0.00050 -0.00024
Br23 0.00002 0.00061 -0.00020
Br24 0.00042 0.00011 0.00011
Br25 0.00086 0.00039 -0.00090
Br26 0.00026 -0.00106 -0.00067
Br27 0.00017 0.00056 0.00006
Br28 -0.00095 -0.00024 -0.00022
Rb1 -0.00013 0.00015 -0.00003
Rb2 -0.00145 -0.00294 0.00127
Rb3 0.00008 -0.00042 -0.00027
Sb1 -0.00076 -0.00029 0.00014
Sb2 -0.01186 0.00461 0.00926
Sb3 -0.00117 0.00030 -0.00094
Sb4 0.00065 0.00035 0.00009
Sb5 0.00023 0.00177 0.00156

Br2 moved by 0.00431 0.01437 -0.00003
Br1 -0.00070 -0.00141 0.00119
Br2 0.00453 -0.05071 -0.04371
Br3 0.00081 -0.00061 0.00091
Br4 -0.00163 0.00138 -0.00099
Br5 0.00032 0.00107 -0.00015
Br6 0.00051 0.00044 0.00052
Br7 -0.00113 -0.00564 -0.00559
Br8 0.00041 0.00163 0.00296
Br9 -0.00003 -0.00044 0.00026
Br10 0.00048 -0.00022 -0.00041
Br11 -0.00150 0.00031 -0.00167
Br12 -0.00015 -0.00028 0.00032
Br13 -0.00196 0.00120 0.00029
Br14 -0.00134 -0.00044 -0.00096
Br15 0.00085 -0.00003 0.00018
Br16 -0.00015 0.00034 0.00008
Br17 0.00157 0.00274 -0.00088
Br18 -0.00595 0.00598 0.00152
Br19 -0.00043 -0.00003 -0.00073
Br20 0.00047 0.00018 0.00005
Br21 -0.00051 -0.00015 -0.00111
Br22 0.00094 0.00041 0.00079
Br23 0.00028 0.00090 -0.00018
Br24 0.00080 -0.00056 -0.00010
Br25 0.00045 0.00058 -0.00023
Br26 0.00130 -0.00045 -0.00005
Br27 0.00038 0.00044 0.00057
Br28 -0.00355 0.00150 0.00275
Rb1 -0.00012 0.00034 0.00009
Rb2 0.00319 0.00402 -0.00063
Rb3 0.00011 -0.00034 -0.00051
Sb1 -0.00126 0.00042 -0.00197
Sb2 0.00239 0.03685 0.04627
Sb3 -0.00094 0.00183 -0.00101
Sb4 0.00103 -0.00152 0.00059
Sb5 0.00053 0.00026 0.00154

Br2 moved by -0.00431 -0.01437 0.00003
Br1 0.00078 -0.00012 -0.00007
Br2 -0.00433 0.05084 0.04361
Br3 0.00077 -0.00064 0.00124
Br4 0.00064 -0.00156 0.00071
Br5 0.00051 -0.00025 0.00025
Br6 0.00019 0.00088 0.00004
Br7 0.00268 0.00669 0.00384
Br8 -0.00081 -0.00155 -0.00197
Br9 -0.00032 -0.00049 -0.00018
Br10 0.00065 -0.00080 -0.00111
Br11 0.00182 0.00093 0.00041
Br12 -0.00028 -0.00108 0.00022
Br13 0.00230 -0.00235 0.00061
Br14 -0.00104 0.00043 -0.00095
Br15 -0.00137 -0.00118 -0.00094
Br16 -0.00033 0.00009 -0.00058
Br17 -0.00117 -0.00328 0.00058
Br18 0.00607 -0.00784 -0.00109
Br19 -0.00150 0.00018 -0.00070
Br20 0.00116 -0.00038 0.00160
Br21 -0.00025 -0.00042 -0.00034
Br22 0.00039 0.00069 -0.00006
Br23 0.00016 -0.00017 -0.00018
Br24 0.00041 0.00023 -0.00007
Br25 0.00092 0.00021 -0.00131
Br26 -0.00078 -0.00142 -0.00087
Br27 0.00005 0.00051 -0.00041
Br28 0.00090 -0.00147 -0.00225
Rb1 -0.00021 0.00012 -0.00013
Rb2 -0.00215 -0.00385 0.00123
Rb3 0.00001 -0.00027 0.00007
Sb1 0.00037 0.00008 0.00222
Sb2 -0.00454 -0.03671 -0.04450
Sb3 -0.00045 -0.00066 0.00052
Sb4 -0.00028 0.00299 -0.00097
Sb5 -0.00097 0.00160 0.00153

Br2 moved by 0.00506 0.00530 0.01309
Br1 -0.00110 -0.00179 0.00163
Br2 0.01440 -0.06291 -0.10556
Br3 0.00074 -0.00073 0.00103
Br4 -0.00064 -0.00033 -0.00026
Br5 0.00042 0.00066 -0.00008
Br6 0.00001 0.00043 0.00082
Br7 -0.00679 -0.00535 0.00321
Br8 0.00113 0.00261 0.00395
Br9 -0.00004 -0.00044 0.00047
Br10 0.00075 -0.00017 -0.00057
Br11 -0.00019 -0.00311 0.00134
Br12 -0.00012 -0.00015 0.00017
Br13 -0.00041 0.00050 -0.00071
Br14 -0.00151 -0.00041 -0.00108
Br15 0.00138 0.00065 0.00005
Br16 -0.00033 0.00089 0.00049
Br17 -0.00020 0.00079 -0.00132
Br18 -0.00734 0.00466 -0.00481
Br19 -0.00130 -0.00019 0.00029
Br20 0.00011 0.00012 0.00044
Br21 -0.00056 -0.00012 -0.00141
Br22 0.00196 0.00029 0.00228
Br23 0.00010 0.00110 -0.00021
Br24 0.00125 -0.00121 -0.00028
Br25 0.00048 0.00063 0.00001
Br26 0.00199 -0.00003 0.00016
Br27 0.00050 0.00054 0.00081
Br28 -0.00503 0.00247 0.00445
Rb1 -0.00022 0.00052 -0.00010
Rb2 0.00033 0.00002 0.00074
Rb3 0.00016 -0.00025 -0.00075
Sb1 -0.00199 0.00009 -0.00353
Sb2 0.00025 0.05865 0.09502
Sb3 0.00017 0.00353 -0.00185
Sb4 0.00040 -0.00172 0.00225
Sb5 0.00122 -0.00023 0.00293

Br2 moved by -0.00506 -0.00530 -0.01309
Br1 0.00116 0.00026 -0.00051
Br2 -0.01332 0.05969 0.10210
Br3 0.00084 -0.00051 0.00112
Br4 -0.00039 0.00019 -0.00004
Br5 0.00040 0.00018 0.00017
Br6 0.00071 0.00088 -0.00027
Br7 0.00827 0.00635 -0.00492
Br8 -0.00153 -0.00258 -0.00299
Br9 -0.00032 -0.00047 -0.00039
Br10 0.00038 -0.00085 -0.00095
Br11 0.00055 0.00442 -0.00261
Br12 -0.00031 -0.00119 0.00037
Br13 0.00067 -0.00159 0.00160
Br14 -0.00086 0.00042 -0.00082
Br15 -0.00187 -0.00184 -0.00080
Br16 -0.00015 -0.00047 -0.00100
Br17 0.00053 -0.00146 0.00104
Br18 0.00747 -0.00657 0.00506
Br19 -0.00064 0.00035 -0.00172
Br20 0.00152 -0.00031 0.00118
Br21 -0.00020 -0.00045 -0.00004
Br22 -0.00066 0.00080 -0.00159
Br23 0.00034 -0.00035 -0.00016
Br24 -0.00007 0.00092 0.00013
Br25 0.00089 0.00015 -0.00154
Br26 -0.00145 -0.00184 -0.00108
Br27 -0.00008 0.00041 -0.00065
Br28 0.00235 -0.00241 -0.00391
Rb1 -0.00011 -0.00006 0.00008
Rb2 0.00090 0.00041 -0.00020
Rb3 -0.00003 -0.00037 0.00031
Sb1 0.00110 0.00040 0.00374
Sb2 -0.00321 -0.05536 -0.08959
Sb3 -0.00160 -0.00236 0.00134
Sb4 0.00037 0.00312 -0.00260
Sb5 -0.00165 0.00210 0.00016

Br3 moved by 0.01500 0.00000 -0.00002
Br1 0.00091 -0.00086 0.00056
Br2 -0.00018 0.00017 0.00064
Br3 -0.03129 -0.00023 -0.00407
Br4 0.00120 -0.00111 -0.00113
Br5 0.00041 0.00066 -0.00015
Br6 0.00491 -0.00735 0.00241
Br7 0.00105 0.00002 -0.00007
Br8 -0.00038 -0.00011 0.00014
Br9 -0.00010 -0.00041 -0.00001
Br10 0.00061 -0.00053 -0.00081
Br11 -0.00048 0.00057 -0.00059
Br12 -0.00050 -0.00087 0.00003
Br13 0.00056 -0.00061 0.00080
Br14 0.00257 -0.00216 0.00840
Br15 -0.00021 -0.00062 -0.00034
Br16 0.00325 -0.00187 -0.00256
Br17 0.00066 -0.00012 -0.00018
Br18 0.00020 -0.00104 0.00027
Br19 0.00011 -0.00040 0.00048
Br20 -0.00087 0.00010 -0.00113
Br21 0.00318 0.00185 0.00167
Br22 0.00259 0.00810 -0.00066
Br23 -0.00009 0.00071 0.00011
Br24 0.00267 0.00200 -0.00754
Br25 0.00047 0.00064 -0.00045
Br26 0.00020 -0.00070 -0.00045
Br27 0.00340 0.00229 0.00194
Br28 -0.00112 0.00013 0.00036
Rb1 -0.00218 0.00012 0.00006
Rb2 0.00056 0.00022 0.00027
Rb3 0.00049 -0.00036 -0.00020
Sb1 -0.00134 0.00019 0.00051
Sb2 -0.00093 -0.00008 -0.00011
Sb3 0.01019 0.00073 0.00006
Sb4 -0.00003 0.00019 -0.00013
Sb5 -0.00050 0.00075 0.00187

Br3 moved by -0.01500 0.00000 0.00002
Br1 -0.00084 -0.00064 0.00055
Br2 -0.00017 0.00013 0.00077
Br3 0.03284 -0.00115 0.00633
Br4 -0.00217 0.00094 0.00079
Br5 0.00042 0.00016 0.00026
Br6 -0.00417 0.00854 -0.00186
Br7 0.00060 0.00111 -0.00169
Br8 0.00001 0.00021 0.00092
Br9 -0.00026 -0.00052 0.00010
Br10 0.00052 -0.00048 -0.00071
Br11 0.00079 0.00076 -0.00071
Br12 0.00007 -0.00048 0.00050
Br13 -0.00026 -0.00052 0.00008
Br14 -0.00494 0.00216 -0.01018
Br15 -0.00033 -0.00057 -0.00045
Br16 -0.00380 0.00237 0.00211
Br17 -0.00034 -0.00055 -0.00011
Br18 -0.00002 -0.00085 0.00007
Br19 -0.00205 0.00056 -0.00193
Br20 0.00251 -0.00030 0.00279
Br21 -0.00401 -0.00246 -0.00320
Br22 -0.00126 -0.00708 0.00137
Br23 0.00054 0.00002 -0.00048
Br24 -0.00147 -0.00234 0.00745
Br25 0.00090 0.00014 -0.00107
Br26 0.00032 -0.00116 -0.00047
Br27 -0.00292 -0.00129 -0.00176
Br28 -0.00152 -0.00008 0.00015
Rb1 0.00185 0.00035 -0.00010
Rb2 0.00070 0.00028 0.00028
Rb3 -0.00037 -0.00025 -0.00026
Sb1 0.00044 0.00035 -0.00029
Sb2 -0.00089 -0.00025 0.00046
Sb3 -0.01157 0.00053 -0.00067
Sb4 0.00078 0.00128 -0.00026
Sb5 0.00008 0.00109 0.00123

Br3 moved by 0.00431 0.01437 -0.00003
Br1 0.00080 0.00121 -0.00025
Br2 -0.00012 0.00016 0.00054
Br3 -0.00798 -0.06905 0.03527
Br4 -0.00010 -0.00125 -0.00027
Br5 0.00014 -0.00072 0.00092
Br6 -0.00478 0.00701 -0.00291
Br7 0.00151 0.00433 -0.00397
Br8 -0.00020 0.00023 0.00087
Br9 -0.00034 -0.00136 0.00118
Br10 0.00072 -0.00040 -0.00145
Br11 -0.00055 0.00375 -0.00400
Br12 -0.00022 -0.00094 0.00028
Br13 0.00033 -0.00088 0.00055
Br14 0.00014 -0.00084 0.00039
Br15 -0.00012 -0.00036 -0.00052
Br16 -0.00080 0.00097 0.00186
Br17 0.00010 -0.00044 -0.00066
Br18 -0.00015 -0.00043 -0.00013
Br19 -0.00216 0.00066 -0.00210
Br20 0.00229 -0.00011 0.00269
Br21 0.00138 -0.00023 0.00082
Br22 0.00601 0.01248 -0.00308
Br23 0.00008 0.00019 -0.00012
Br24 0.00089 0.00002 -0.00348
Br25 0.00062 0.00054 -0.00022
Br26 -0.00105 -0.00072 -0.00023
Br27 0.00246 0.00219 0.00303
Br28 -0.00031 0.00069 0.00055
Rb1 -0.00074 0.00157 -0.00043
Rb2 0.00060 0.00022 0.00061
Rb3 0.00012 0.00031 -0.00038
Sb1 -0.00044 -0.00142 -0.00352
Sb2 -0.00143 -0.00080 0.00043
Sb3 0.00288 0.03946 -0.02480
Sb4 0.00057 0.00317 0.00023
Sb5 -0.00017 0.00079 0.00230

Br3 moved by -0.00431 -0.01437 0.00003
Br1 -0.00071 -0.00270 0.00136
Br2 -0.00023 0.00014 0.00087
Br3 0.00942 0.07004 -0.03531
Br4 -0.00091 0.00110 -0.00001
Br5 0.00069 0.00157 -0.00083
Br6 0.00566 -0.00584 0.00349
Br7 0.00007 -0.00315 0.00214
Br8 -0.00017 -0.00012 0.00018
Br9 -0.00002 0.00042 -0.00108
Br10 0.00041 -0.00062 -0.00007
Br11 0.00087 -0.00244 0.00271
Br12 -0.00021 -0.00041 0.00026
Br13 -0.00003 -0.00025 0.00037
Br14 -0.00254 0.00089 -0.00236
Br15 -0.00042 -0.00084 -0.00027
Br16 0.00037 -0.00054 -0.00236
Br17 0.00023 -0.00023 0.00038
Br18 0.00034 -0.00148 0.00047
Br19 0.00023 -0.00051 0.00066
Br20 -0.00066 -0.00008 -0.00105
Br21 -0.00210 -0.00025 -0.00226
Br22 -0.00498 -0.01189 0.00385
Br23 0.00037 0.00055 -0.00023
Br24 0.00030 -0.00030 0.00333
Br25 0.00074 0.00025 -0.00130
Br26 0.00157 -0.00115 -0.00070
Br27 -0.00197 -0.00120 -0.00280
Br28 -0.00233 -0.00066 -0.00004
Rb1 0.00040 -0.00112 0.00041
Rb2 0.00066 0.00028 -0.00009
Rb3 0.00001 -0.00087 0.00000
Sb1 -0.00048 0.00193 0.00372
Sb2 -0.00034 0.00051 -0.00009
Sb3 -0.00406 -0.04030 0.02650
Sb4 0.00012 -0.00180 -0.00065
Sb5 -0.00027 0.00106 0.00079

Br3 moved by 0.00506 0.00530 0.01309
Br1 0.00032 -0.00061 0.00046
Br2 -0.00034 0.00007 0.00069
Br3 -0.01446 0.00750 -0.04593
Br4 -0.00037 0.00056 0.00018
Br5 0.00051 0.00100 -0.00026
Br6 -0.00155 0.00113 -0.00099
Br7 0.00102 -0.00137 0.00091
Br8 -0.00024 0.00010 0.00030
Br9 -0.00008 0.00002 -0.00036
Br10 0.00018 -0.00039 -0.00038
Br11 0.00008 -0.00140 0.00027
Br12 -0.00008 -0.00038 0.00050
Br13 0.00032 -0.00074 0.00193
Br14 0.00676 -0.00488 0.01182
Br15 -0.00029 -0.00097 -0.00017
Br16 -0.00074 0.00084 -0.00063
Br17 0.00052 -0.00007 0.00091
Br18 0.00038 -0.00131 0.00034
Br19 -0.00122 -0.00001 -0.00095
Br20 0.00133 -0.00029 0.00153
Br21 0.00329 0.00265 0.00196
Br22 0.00435 0.00742 -0.00177
Br23 -0.00029 0.00094 0.00045
Br24 -0.00279 -0.00325 0.00482
Br25 0.00061 0.00052 -0.00080
Br26 0.00009 -0.00078 -0.00048
Br27 0.00255 0.00229 0.00080
Br28 -0.00115 0.00004 0.00037
Rb1 -0.00084 0.00033 0.00091
Rb2 0.00062 0.00032 -0.00020
Rb3 0.00022 0.00040 0.00204
Sb1 -0.00061 0.00005 0.00099
Sb2 -0.00086 0.00047 -0.00011
Sb3 0.00322 -0.00900 0.02245
Sb4 -0.00004 -0.00192 -0.00162
Sb5 -0.00043 0.00074 0.00001

Br3 moved by -0.00506 -0.00530 -0.01309
Br1 -0.00025 -0.00092 0.00066
Br2 -0.00001 0.00024 0.00072
Br3 0.01606 -0.00837 0.04759
Br4 -0.00066 -0.00072 -0.00048
Br5 0.00032 -0.00020 0.00039
Br6 0.00219 0.00027 0.00152
Br7 0.00060 0.00253 -0.00267
Br8 -0.00014 0.00000 0.00075
Br9 -0.00027 -0.00094 0.00043
Br10 0.00095 -0.00063 -0.00113
Br11 0.00024 0.00271 -0.00158
Br12 -0.00034 -0.00098 0.00004
Br13 -0.00003 -0.00038 -0.00107
Br14 -0.00887 0.00477 -0.01336
Br15 -0.00025 -0.00022 -0.00061
Br16 0.00027 -0.00043 0.00011
Br17 -0.00019 -0.00059 -0.00119
Br18 -0.00020 -0.00059 0.00000
Br19 -0.00074 0.00018 -0.00051
Br20 0.00033 0.00009 0.00015
Br21 -0.00418 -0.00329 -0.00349
Br22 -0.00305 -0.00633 0.00252
Br23 0.00074 -0.00022 -0.00083
Br24 0.00392 0.00289 -0.00495
Br25 0.00076 0.00026 -0.00074
Br26 0.00044 -0.00109 -0.00044
Br27 -0.00210 -0.00132 -0.00068
Br28 -0.00150 0.00001 0.00014
Rb1 0.00051 0.00013 -0.00094
Rb2 0.00065 0.00018 0.00075
Rb3 -0.00010 -0.00089 -0.00231
Sb1 -0.00027 0.00048 -0.00072
Sb2 -0.00094 -0.00080 0.00045
Sb3 -0.00468 0.00965 -0.02280
Sb4 0.00078 0.00342 0.00124
Sb5 0.00001 0.00110 0.00307

Br4 moved by 0.01500 0.00000 -0.00002
Br1 -0.00011 -0.00089 0.00054
Br2 0.00013 -0.00112 0.00097
Br3 0.00245 -0.00071 0.00065
Br4 -0.07063 0.03479 0.02974
Br5 0.00226 -0.00430 -0.00093
Br6 0.00022 0.00091 -0.00044
Br7 0.00208 -0.00042 -0.00118
Br8 -0.00008 0.00003 0.00062
Br9 -0.00051 -0.00037 -0.00034
Br10 0.00042 -0.00047 -0.00072
Br11 0.00026 0.00063 -0.00066
Br12 -0.00112 0.00153 0.00275
Br13 0.00300 -0.00268 -0.00404
Br14 -0.00112 -0.00003 -0.00080
Br15 -0.00023 -0.00075 -0.00035
Br16 -0.00056 0.00011 -0.00035
Br17 0.00020 -0.00032 -0.00004
Br18 0.00058 -0.00142 0.00034
Br19 -0.00156 0.00085 -0.00141
Br20 0.00174 0.00006 0.00111
Br21 0.01255 -0.00302 -0.00369
Br22 0.00084 0.00075 0.00055
Br23 0.00321 -0.00218 -0.00309
Br24 0.00065 -0.00011 -0.00011
Br25 0.00077 -0.00012 -0.00109
Br26 0.00054 -0.00128 -0.00030
Br27 -0.00139 -0.00036 -0.00073
Br28 -0.00156 -0.00004 0.00014
Rb1 0.00180 -0.00075 0.00183
Rb2 0.00051 0.00027 0.00133
Rb3 0.00009 -0.00016 -0.00007
Sb1 0.00115 0.00114 0.00102
Sb2 -0.00180 0.00226 0.00046
Sb3 -0.00098 0.00061 -0.00053
Sb4 0.04632 -0.02326 -0.02267
Sb5 -0.00010 0.00080 0.00147

Br4 moved by -0.01500 0.00000 0.00002
Br1 0.00018 -0.00065 0.00059
Br2 -0.00048 0.00143 0.00046
Br3 -0.00092 -0.00055 0.00156
Br4 0.06742 -0.03315 -0.02831
Br5 -0.00145 0.00504 0.00106
Br6 0.00049 0.00041 0.00099
Br7 -0.00054 0.00154 -0.00054
Br8 -0.00030 0.00007 0.00043
Br9 0.00016 -0.00055 0.00042
Br10 0.00071 -0.00055 -0.00080
Br11 0.00005 0.00066 -0.00061
Br12 0.00066 -0.00284 -0.00218
Br13 -0.00267 0.00159 0.00480
Br14 -0.00126 0.00002 -0.00111
Br15 -0.00030 -0.00045 -0.00043
Br16 0.00007 0.00032 -0.00015
Br17 0.00014 -0.00035 -0.00023
Br18 -0.00040 -0.00050 0.00001
Br19 -0.00038 -0.00070 -0.00004
Br20 -0.00010 -0.00025 0.00055
Br21 -0.01274 0.00240 0.00225
Br22 0.00049 0.00036 0.00018
Br23 -0.00279 0.00292 0.00273
Br24 0.00055 -0.00022 -0.00006
Br25 0.00060 0.00091 -0.00045
Br26 -0.00001 -0.00059 -0.00063
Br27 0.00182 0.00127 0.00086
Br28 -0.00110 0.00007 0.00037
Rb1 -0.00210 0.00119 -0.00179
Rb2 0.00063 0.00023 -0.00088
Rb3 0.00003 -0.00046 -0.00038
Sb1 -0.00204 -0.00062 -0.00078
Sb2 0.00003 -0.00257 -0.00011
Sb3 -0.00042 0.00056 0.00002
Sb4 -0.04372 0.02298 0.02060
Sb5 -0.00034 0.00105 0.00162

Br4 moved by 0.00431 0.01437 -0.00003
Br1 0.00021 -0.00057 0.00043
Br2 -0.00059 0.00142 0.00002
Br3 0.00030 -0.00153 0.00237
Br4 0.01198 -0.03464 -0.01391
Br5 -0.00618 0.00894 -0.00039
Br6 0.00036 0.00116 -0.00020
Br7 0.00061 0.00094 -0.00068
Br8 -0.00008 0.00000 0.00065
Br9 0.00006 -0.00084 0.00059
Br10 0.00053 -0.00040 -0.00077
Br11 0.00020 0.00075 -0.00073
Br12 -0.00204 0.00417 0.00732
Br13 0.00282 -0.00091 -0.00508
Br14 -0.00111 -0.00007 -0.00078
Br15 -0.00026 -0.00009 -0.00060
Br16 -0.00039 0.00024 -0.00012
Br17 0.00027 -0.00031 -0.00004
Br18 -0.00029 -0.00056 0.00002
Br19 -0.00108 -0.00004 -0.00065
Br20 0.00093 -0.00014 0.00088
Br21 0.00434 -0.00245 -0.00104
Br22 0.00063 0.00030 0.00050
Br23 -0.00136 0.00063 0.00077
Br24 0.00021 -0.00012 0.00047
Br25 0.00071 0.00024 -0.00057
Br26 -0.00020 -0.00080 -0.00055
Br27 0.00023 0.00122 0.00127
Br28 -0.00101 0.00018 0.00027
Rb1 -0.00054 0.00084 -0.00073
Rb2 0.00144 0.00078 0.00178
Rb3 0.00032 -0.00015 -0.00059
Sb1 -0.00072 0.00048 -0.00046
Sb2 -0.00005 -0.00161 -0.00014
Sb3 -0.00069 0.00212 -0.00123
Sb4 -0.00888 0.02133 0.01031
Sb5 -0.00072 -0.00052 0.00162

Br4 moved by -0.00431 -0.01437 0.00003
Br1 -0.00014 -0.00096 0.00070
Br2 0.00022 -0.00109 0.00137
Br3 0.00129 0.00027 -0.00024
Br4 -0.01331 0.03464 0.01386
Br5 0.00717 -0.00833 0.00055
Br6 0.00034 0.00012 0.00077
Br7 0.00095 0.00016 -0.00103
Br8 -0.00030 0.00010 0.00040
Br9 -0.00042 -0.00008 -0.00051
Br10 0.00059 -0.00062 -0.00074
Br11 0.00012 0.00054 -0.00054
Br12 0.00162 -0.00561 -0.00696
Br13 -0.00254 -0.00021 0.00595
Br14 -0.00128 0.00007 -0.00113
Br15 -0.00029 -0.00110 -0.00019
Br16 -0.00010 0.00020 -0.00038
Br17 0.00006 -0.00036 -0.00023
Br18 0.00047 -0.00136 0.00033
Br19 -0.00086 0.00019 -0.00079
Br20 0.00071 -0.00007 0.00078
Br21 -0.00510 0.00187 -0.00039
Br22 0.00070 0.00080 0.00022
Br23 0.00178 0.00013 -0.00112
Br24 0.00100 -0.00021 -0.00064
Br25 0.00066 0.00055 -0.00095
Br26 0.00073 -0.00106 -0.00037
Br27 0.00020 -0.00026 -0.00108
Br28 -0.00165 -0.00015 0.00024
Rb1 0.00020 -0.00036 0.00069
Rb2 -0.00017 -0.00026 -0.00124
Rb3 -0.00020 -0.00047 0.00014
Sb1 -0.00019 0.00001 0.00068
Sb2 -0.00170 0.00129 0.00048
Sb3 -0.00073 -0.00095 0.00074
Sb4 0.00988 -0.01979 -0.01083
Sb5 0.00029 0.00236 0.00147

Br4 moved by 0.00506 0.00530 0.01309
Br1 0.00001 -0.00071 0.00077
Br2 -0.00012 -0.00050 0.00068
Br3 0.00015 -0.00084 0.00206
Br4 0.01319 -0.02505 -0.04326
Br5 -0.00077 -0.00069 -0.00123
Br6 0.00043 0.00016 0.00112
Br7 0.00066 0.00177 -0.00100
Br8 -0.00017 0.00020 0.00074
Br9 0.00007 -0.00068 0.00066
Br10 0.00064 -0.00048 -0.00083
Br11 0.00001 0.00060 -0.00045
Br12 -0.00280 0.00786 0.00891
Br13 -0.00493 -0.00028 0.00373
Br14 -0.00123 0.00000 -0.00078
Br15 -0.00011 0.00006 -0.00059
Br16 -0.00045 0.00040 -0.00003
Br17 0.00015 -0.00029 -0.00020
Br18 -0.00012 -0.00074 -0.00005
Br19 -0.00037 -0.00038 -0.00020
Br20 -0.00003 -0.00025 0.00049
Br21 0.00737 -0.00177 -0.00277
Br22 0.00074 0.00055 0.00057
Br23 -0.00193 0.00142 0.00048
Br24 0.00029 0.00003 0.00051
Br25 0.00053 0.00083 -0.00038
Br26 0.00030 -0.00084 -0.00048
Br27 0.00042 0.00190 0.00188
Br28 -0.00134 0.00007 0.00030
Rb1 0.00070 0.00010 0.00066
Rb2 0.00290 0.00099 0.00390
Rb3 0.00038 -0.00045 -0.00098
Sb1 -0.00056 -0.00040 -0.00153
Sb2 -0.00116 -0.00157 0.00122
Sb3 -0.00009 0.00089 -0.00133
Sb4 -0.01221 0.01859 0.02529
Sb5 -0.00058 -0.00052 0.00214

Br4 moved by -0.00506 -0.00530 -0.01309
Br1 0.00006 -0.00082 0.00035
Br2 -0.00023 0.00080 0.00073
Br3 0.00141 -0.00041 0.00010
Br4 -0.01475 0.02542 0.04338
Br5 0.00156 0.00158 0.00135
Br6 0.00026 0.00114 -0.00055
Br7 0.00091 -0.00070 -0.00072
Br8 -0.00021 -0.00009 0.00031
Br9 -0.00042 -0.00024 -0.00059
Br10 0.00048 -0.00053 -0.00068
Br11 0.00030 0.00068 -0.00082
Br12 0.00239 -0.00953 -0.00869
Br13 0.00530 -0.00079 -0.00288
Br14 -0.00116 0.00000 -0.00114
Br15 -0.00043 -0.00125 -0.00019
Br16 -0.00004 0.00004 -0.00046
Br17 0.00018 -0.00038 -0.00007
Br18 0.00030 -0.00117 0.00039
Br19 -0.00157 0.00052 -0.00124
Br20 0.00167 0.00005 0.00117
Br21 -0.00810 0.00119 0.00131
Br22 0.00059 0.00055 0.00016
Br23 0.00235 -0.00067 -0.00082
Br24 0.00092 -0.00036 -0.00068
Br25 0.00083 -0.00004 -0.00115
Br26 0.00022 -0.00103 -0.00045
Br27 0.00000 -0.00092 -0.00167
Br28 -0.00131 -0.00004 0.00021
Rb1 -0.00096 0.00032 -0.00055
Rb2 -0.00181 -0.00049 -0.00350
Rb3 -0.00027 -0.00017 0.00054
Sb1 -0.00034 0.00089 0.00175
Sb2 -0.00059 0.00126 -0.00086
Sb3 -0.00131 0.00029 0.00083
Sb4 0.01363 -0.01747 -0.02582
Sb5 0.00015 0.00237 0.00093

Br5 moved by 0.01500 0.00000 -0.00002
Br1 0.00028 -0.00079 0.00061
Br2 -0.00012 0.00004 0.00075
Br3 0.00078 -0.00090 0.00129
Br4 0.00135 -0.00756 0.00085
Br5 -0.02503 -0.00291 0.00596
Br6 0.00357 -0.00107 -0.00206
Br7 0.00123 0.00065 -0.00102
Br8 -0.00009 0.00006 0.00074
Br9 0.00020 -0.00044 0.00005
Br10 0.00124 -0.00006 -0.00082
Br11 0.00054 0.00082 -0.00094
Br12 0.00141 -0.00282 0.00708
Br13 -0.00061 -0.00014 0.00001
Br14 -0.00144 -0.00035 -0.00111
Br15 -0.00009 -0.00024 -0.00058
Br16 -0.00048 0.00019 -0.00018
Br17 0.00055 -0.00026 0.00008
Br18 0.00019 -0.00160 -0.00025
Br19 -0.00087 0.00003 -0.00065
Br20 0.00071 -0.00002 0.00063
Br21 0.00311 0.00803 -0.00231
Br22 0.00225 0.00166 0.00125
Br23 0.00265 0.00310 -0.00778
Br24 0.00040 -0.00003 0.00009
Br25 0.00073 0.00037 -0.00089
Br26 -0.00100 -0.00196 0.00008
Br27 0.00000 0.00039 0.00004
Br28 -0.00076 0.00011 0.00025
Rb1 0.00024 0.00026 -0.00012
Rb2 -0.00034 0.00018 0.00037
Rb3 0.00043 -0.00031 -0.00020
Sb1 -0.00004 0.00024 -0.00005
Sb2 -0.00115 -0.00012 0.00028
Sb3 -0.00079 0.00108 -0.00043
Sb4 0.01177 0.00467 -0.00271
Sb5 -0.00084 -0.00031 0.00169

Br5 moved by -0.01500 0.00000 0.00002
Br1 -0.00020 -0.00075 0.00051
Br2 -0.00024 0.00027 0.00068
Br3 0.00080 -0.00033 0.00084
Br4 -0.00236 0.00748 -0.00113
Br5 0.02602 0.00382 -0.00603
Br6 -0.00293 0.00241 0.00269
Br7 0.00034 0.00042 -0.00069
Br8 -0.00029 0.00004 0.00031
Br9 -0.00056 -0.00048 0.00003
Br10 -0.00016 -0.00097 -0.00069
Br11 -0.00022 0.00046 -0.00032
Br12 -0.00185 0.00147 -0.00663
Br13 0.00091 -0.00103 0.00091
Br14 -0.00094 0.00035 -0.00081
Br15 -0.00045 -0.00096 -0.00020
Br16 -0.00001 0.00024 -0.00030
Br17 -0.00022 -0.00041 -0.00036
Br18 -0.00001 -0.00033 0.00060
Br19 -0.00107 0.00012 -0.00080
Br20 0.00094 -0.00019 0.00104
Br21 -0.00382 -0.00846 0.00088
Br22 -0.00089 -0.00054 -0.00050
Br23 -0.00217 -0.00236 0.00728
Br24 0.00081 -0.00030 -0.00026
Br25 0.00064 0.00042 -0.00064
Br26 0.00152 0.00006 -0.00098
Br27 0.00042 0.00055 0.00012
Br28 -0.00195 -0.00002 0.00023
Rb1 -0.00058 0.00019 0.00009
Rb2 0.00160 0.00032 0.00017
Rb3 -0.00031 -0.00030 -0.00024
Sb1 -0.00086 0.00027 0.00027
Sb2 -0.00060 -0.00017 0.00004
Sb3 -0.00060 0.00006 -0.00004
Sb4 -0.01112 -0.00350 0.00254
Sb5 0.00041 0.00216 0.00139

Br5 moved by 0.00431 0.01437 -0.00003
Br1 0.00026 -0.00066 0.00052
Br2 -0.00043 0.00086 0.00079
Br3 0.00103 -0.00193 0.00220
Br4 -0.00455 0.00786 -0.00342
Br5 -0.01027 -0.08800 0.05166
Br6 0.00049 -0.00072 0.00039
Br7 0.00143 0.00167 -0.00129
Br8 -0.00019 0.00009 0.00056
Br9 -0.00025 -0.00021 -0.00053
Br10 0.00124 0.00013 -0.00065
Br11 0.00049 0.00093 -0.00142
Br12 0.00068 -0.00164 0.00132
Br13 0.00022 0.00241 -0.00315
Br14 -0.00122 -0.00068 -0.00120
Br15 -0.00001 0.00022 -0.00081
Br16 -0.00056 0.00036 -0.00017
Br17 0.00113 -0.00021 0.00044
Br18 -0.00185 0.00231 0.00043
Br19 -0.00117 0.00012 -0.00086
Br20 0.00123 -0.00007 0.00092
Br21 0.00600 0.01053 -0.00455
Br22 0.00166 -0.00005 0.00086
Br23 0.00019 0.00096 -0.00257
Br24 0.00060 -0.00042 -0.00009
Br25 0.00070 0.00045 -0.00080
Br26 -0.00075 0.00051 -0.00139
Br27 0.00034 0.00074 0.00014
Br28 -0.00160 0.00207 -0.00075
Rb1 0.00003 0.00229 0.00024
Rb2 0.00036 0.00024 0.00107
Rb3 0.00013 -0.00026 -0.00010
Sb1 -0.00031 -0.00090 0.00039
Sb2 -0.00036 -0.00262 0.00160
Sb3 -0.00148 0.00400 0.00052
Sb4 0.00885 0.06092 -0.04092
Sb5 -0.00208 -0.00131 0.00062

Br5 moved by -0.00431 -0.01437 0.00003
Br1 -0.00019 -0.00086 0.00059
Br2 0.00008 -0.00056 0.00063
Br3 0.00055 0.00068 -0.00005
Br4 0.00334 -0.00777 0.00310
Br5 0.01069 0.08565 -0.04859
Br6 0.00025 0.00199 0.00010
Br7 0.00014 -0.00060 -0.00043
Br8 -0.00018 0.00001 0.00049
Br9 -0.00010 -0.00070 0.00061
Br10 -0.00014 -0.00115 -0.00087
Br11 -0.00017 0.00036 0.00013
Br12 -0.00113 0.00023 -0.00075
Br13 0.00008 -0.00357 0.00406
Br14 -0.00117 0.00068 -0.00071
Br15 -0.00053 -0.00143 0.00003
Br16 0.00007 0.00008 -0.00033
Br17 -0.00082 -0.00046 -0.00073
Br18 0.00207 -0.00430 -0.00011
Br19 -0.00078 0.00004 -0.00060
Br20 0.00042 -0.00014 0.00074
Br21 -0.00640 -0.01065 0.00307
Br22 -0.00036 0.00110 -0.00015
Br23 0.00029 -0.00028 0.00218
Br24 0.00061 0.00008 -0.00009
Br25 0.00067 0.00034 -0.00074
Br26 0.00131 -0.00244 0.00049
Br27 0.00009 0.00020 0.00003
Br28 -0.00104 -0.00211 0.00131
Rb1 -0.00036 -0.00175 -0.00021
Rb2 0.00089 0.00026 -0.00051
Rb3 -0.00001 -0.00036 -0.00034
Sb1 -0.00060 0.00139 -0.00015
Sb2 -0.00140 0.00232 -0.00128
Sb3 0.00011 -0.00277 -0.00098
Sb4 -0.00796 -0.05669 0.03758
Sb5 0.00169 0.00318 0.00246

Br5 moved by 0.00506 0.00530 0.01309
Br1 0.00001 -0.00091 0.00087
Br2 -0.00021 0.00019 0.00069
Br3 0.00069 -0.00031 0.00093
Br4 -0.00239 0.00086 -0.00200
Br5 -0.00423 0.01150 -0.04119
Br6 -0.00140 0.00204 0.00190
Br7 0.00106 0.00075 -0.00109
Br8 -0.00006 -0.00006 0.00094
Br9 0.00016 -0.00091 0.00162
Br10 0.00100 -0.00026 -0.00089
Br11 0.00005 0.00036 0.00034
Br12 0.00416 -0.00550 0.01001
Br13 -0.00027 -0.00230 0.00093
Br14 -0.00101 0.00036 -0.00060
Br15 -0.00008 -0.00001 -0.00068
Br16 -0.00044 0.00019 0.00011
Br17 0.00045 -0.00022 -0.00005
Br18 -0.00087 0.00105 0.00071
Br19 -0.00074 0.00007 -0.00061
Br20 0.00057 -0.00008 0.00053
Br21 0.00421 0.00625 -0.00332
Br22 0.00178 0.00219 0.00131
Br23 -0.00388 -0.00291 0.00449
Br24 0.00038 0.00015 0.00030
Br25 0.00067 0.00025 -0.00059
Br26 0.00045 -0.00213 0.00044
Br27 0.00024 0.00036 0.00040
Br28 -0.00152 -0.00060 0.00033
Rb1 0.00001 0.00010 -0.00042
Rb2 0.00027 0.00110 0.00088
Rb3 0.00022 -0.00024 -0.00110
Sb1 -0.00032 0.00133 -0.00173
Sb2 -0.00103 -0.00018 0.00100
Sb3 -0.00048 -0.00183 -0.00164
Sb4 0.00309 -0.01006 0.02454
Sb5 -0.00057 -0.00060 0.00265

Br5 moved by -0.00506 -0.00530 -0.01309
Br1 0.00006 -0.00064 0.00027
Br2 -0.00014 0.00011 0.00074
Br3 0.00088 -0.00092 0.00120
Br4 0.00140 -0.00108 0.00171
Br5 0.00503 -0.01103 0.04152
Br6 0.00208 -0.00072 -0.00134
Br7 0.00051 0.00031 -0.00062
Br8 -0.00032 0.00017 0.00010
Br9 -0.00052 -0.00001 -0.00154
Br10 0.00012 -0.00076 -0.00062
Br11 0.00027 0.00092 -0.00159
Br12 -0.00477 0.00426 -0.00977
Br13 0.00057 0.00114 0.00000
Br14 -0.00138 -0.00036 -0.00131
Br15 -0.00047 -0.00118 -0.00010
Br16 -0.00005 0.00024 -0.00059
Br17 -0.00012 -0.00046 -0.00023
Br18 0.00107 -0.00301 -0.00038
Br19 -0.00120 0.00009 -0.00083
Br20 0.00107 -0.00012 0.00112
Br21 -0.00493 -0.00680 0.00185
Br22 -0.00041 -0.00105 -0.00056
Br23 0.00441 0.00366 -0.00488
Br24 0.00083 -0.00047 -0.00046
Br25 0.00070 0.00053 -0.00094
Br26 0.00009 0.00023 -0.00137
Br27 0.00018 0.00058 -0.00024
Br28 -0.00116 0.00062 0.00018
Rb1 -0.00034 0.00042 0.00046
Rb2 0.00099 -0.00060 -0.00035
Rb3 -0.00010 -0.00038 0.00066
Sb1 -0.00058 -0.00082 0.00195
Sb2 -0.00071 -0.00012 -0.00066
Sb3 -0.00090 0.00294 0.00115
Sb4 -0.00226 0.01186 -0.02491
Sb5 0.00009 0.00243 0.00040

Br6 moved by 0.01500 0.00000 -0.00002
Br1 0.00047 -0.00003 0.00039
Br2 -0.00045 0.00040 0.00032
Br3 0.00530 -0.00731 -0.00009
Br4 -0.00065 -0.00003 -0.00001
Br5 0.00371 -0.00043 -0.00293
Br6 -0.07337 0.02119 0.02532
Br7 0.00016 -0.00006 -0.00034
Br8 -0.00006 -0.00005 0.00034
Br9 -0.00031 -0.00104 0.00005
Br10 0.00091 0.00044 0.00077
Br11 0.00413 0.00143 -0.00671
Br12 -0.00079 -0.00138 0.00016
Br13 0.00028 -0.00007 0.00025
Br14 -0.00106 0.00059 -0.00017
Br15 -0.00036 -0.00037 -0.00026
Br16 -0.00027 0.00033 -0.00061
Br17 0.00023 -0.00034 -0.00015
Br18 0.00003 -0.00108 0.00015
Br19 0.01089 -0.00828 0.01400
Br20 -0.00213 0.00443 -0.00774
Br21 0.00008 -0.00005 -0.00029
Br22 0.01352 -0.00140 -0.00170
Br23 0.00094 -0.00028 -0.00054
Br24 0.00456 -0.00299 -0.00329
Br25 0.00080 0.00061 -0.00127
Br26 0.00068 -0.00124 -0.00040
Br27 0.00032 0.00038 -0.00020
Br28 -0.00128 0.00006 0.00025
Rb1 0.00336 0.00402 0.00093
Rb2 0.00059 0.00012 0.00015
Rb3 0.00007 0.00030 0.00023
Sb1 -0.00093 0.00133 0.00119
Sb2 -0.00012 0.00018 0.00009
Sb3 0.03114 -0.01224 -0.01795
Sb4 0.00011 0.00215 -0.00166
Sb5 -0.00049 0.00072 0.00173

Br6 moved by -0.01500 0.00000 0.00002
Br1 -0.00040 -0.00150 0.00072
Br2 0.00011 -0.00010 0.00110
Br3 -0.00377 0.00629 0.00219
Br4 -0.00038 -0.00013 -0.00026
Br5 -0.00279 0.00127 0.00289
Br6 0.07582 -0.02129 -0.02676
Br7 0.00142 0.00114 -0.00139
Br8 -0.00031 0.00016 0.00071
Br9 -0.00004 0.00012 0.00002
Br10 0.00021 -0.00143 -0.00226
Br11 -0.00380 -0.00021 0.00554
Br12 0.00035 0.00002 0.00037
Br13 0.00002 -0.00104 0.00063
Br14 -0.00125 -0.00062 -0.00177
Br15 -0.00018 -0.00082 -0.00053
Br16 -0.00021 0.00011 0.00012
Br17 0.00011 -0.00033 -0.00011
Br18 0.00015 -0.00083 0.00020
Br19 -0.01265 0.00828 -0.01517
Br20 0.00399 -0.00467 0.00945
Br21 -0.00083 -0.00052 -0.00115
Br22 -0.01280 0.00247 0.00242
Br23 -0.00048 0.00100 0.00016
Br24 -0.00333 0.00266 0.00312
Br25 0.00057 0.00018 -0.00027
Br26 -0.00012 -0.00065 -0.00053
Br27 0.00010 0.00056 0.00036
Br28 -0.00138 -0.00003 0.00026
Rb1 -0.00346 -0.00335 -0.00093
Rb2 0.00067 0.00038 0.00038
Rb3 0.00005 -0.00091 -0.00067
Sb1 0.00002 -0.00085 -0.00095
Sb2 -0.00164 -0.00048 0.00025
Sb3 -0.03451 0.01470 0.01923
Sb4 0.00067 -0.00070 0.00128
Sb5 0.00009 0.00110 0.00133

Br6 moved by 0.00431 0.01437 -0.00003
Br1 0.00058 0.00224 -0.00013
Br2 -0.00021 -0.00001 0.00042
Br3 -0.00558 0.00620 0.00062
Br4 -0.00031 0.00040 -0.00094
Br5 -0.00031 -0.00064 0.00170
Br6 -0.00086 -0.03571 -0.01334
Br7 0.00124 0.00092 -0.00117
Br8 -0.00014 0.00021 0.00076
Br9 -0.00014 -0.00026 0.00008
Br10 0.00138 0.00053 0.00138
Br11 0.00317 0.00031 -0.00645
Br12 -0.00004 -0.00059 0.00049
Br13 0.00020 -0.00063 0.00043
Br14 -0.00359 0.00558 0.00654
Br15 -0.00023 -0.00075 -0.00041
Br16 -0.00027 0.00041 0.00003
Br17 0.00030 -0.00024 0.00016
Br18 0.00002 -0.00086 0.00001
Br19 -0.00516 -0.00091 -0.00383
Br20 0.00582 0.00308 0.00385
Br21 -0.00052 -0.00044 -0.00065
Br22 0.00622 -0.00079 0.00034
Br23 -0.00038 0.00054 0.00033
Br24 -0.00035 -0.00027 0.00046
Br25 0.00057 0.00042 -0.00057
Br26 0.00021 -0.00051 -0.00039
Br27 0.00029 0.00073 0.00018
Br28 -0.00131 -0.00008 0.00019
Rb1 0.00541 0.00564 0.00155
Rb2 0.00064 0.00018 0.00032
Rb3 0.00027 -0.00084 -0.00043
Sb1 -0.00011 -0.00097 0.00006
Sb2 -0.00123 -0.00028 0.00069
Sb3 -0.00613 0.01443 0.00722
Sb4 0.00085 0.00194 -0.00097
Sb5 -0.00031 0.00103 0.00149

Br6 moved by -0.00431 -0.01437 0.00003
Br1 -0.00054 -0.00392 0.00128
Br2 -0.00015 0.00032 0.00100
Br3 0.00703 -0.00731 0.00149
Br4 -0.00070 -0.00053 0.00061
Br5 0.00114 0.00155 -0.00161
Br6 0.00143 0.03686 0.01400
Br7 0.00033 0.00015 -0.00054
Br8 -0.00024 -0.00010 0.00029
Br9 -0.00022 -0.00066 0.00000
Br10 -0.00027 -0.00156 -0.00294
Br11 -0.00283 0.00100 0.00518
Br12 -0.00040 -0.00076 0.00004
Br13 0.00010 -0.00050 0.00046
Br14 0.00118 -0.00549 -0.00828
Br15 -0.00031 -0.00045 -0.00038
Br16 -0.00021 0.00002 -0.00052
Br17 0.00003 -0.00043 -0.00044
Br18 0.00016 -0.00106 0.00034
Br19 0.00325 0.00108 0.00243
Br20 -0.00427 -0.00330 -0.00236
Br21 -0.00023 -0.00012 -0.00080
Br22 -0.00488 0.00191 0.00038
Br23 0.00083 0.00020 -0.00071
Br24 0.00159 -0.00008 -0.00066
Br25 0.00080 0.00037 -0.00096
Br26 0.00033 -0.00137 -0.00054
Br27 0.00012 0.00020 -0.00002
Br28 -0.00134 0.00012 0.00032
Rb1 -0.00544 -0.00498 -0.00153
Rb2 0.00063 0.00031 0.00022
Rb3 -0.00015 0.00022 -0.00001
Sb1 -0.00079 0.00146 0.00015
Sb2 -0.00052 -0.00001 -0.00035
Sb3 0.00476 -0.01342 -0.00777
Sb4 -0.00008 -0.00054 0.00063
Sb5 -0.00013 0.00083 0.00160

Br6 moved by 0.00506 0.00530 0.01309
Br1 0.00022 0.00056 -0.00037
Br2 -0.00007 0.00031 0.00092
Br3 0.00142 -0.00322 0.00007
Br4 -0.00108 -0.00014 0.00077
Br5 -0.00115 0.00059 0.00209
Br6 0.00543 -0.02719 -0.06201
Br7 0.00070 0.00050 -0.00075
Br8 -0.00001 0.00022 0.00038
Br9 0.00011 -0.00033 -0.00025
Br10 0.00146 0.00236 0.00374
Br11 -0.00383 -0.00034 0.00313
Br12 -0.00036 -0.00081 0.00038
Br13 0.00004 -0.00048 0.00057
Br14 -0.00391 0.00846 0.00733
Br15 -0.00030 -0.00038 -0.00027
Br16 -0.00038 0.00045 -0.00056
Br17 0.00043 -0.00012 0.00055
Br18 0.00023 -0.00102 0.00027
Br19 0.00726 -0.00585 0.00355
Br20 0.00334 0.00245 0.01182
Br21 -0.00032 -0.00007 -0.00035
Br22 0.00854 -0.00012 -0.00137
Br23 -0.00014 0.00049 0.00023
Br24 -0.00129 0.00070 0.00035
Br25 0.00101 0.00045 -0.00137
Br26 0.00009 -0.00066 -0.00043
Br27 0.00045 0.00066 -0.00026
Br28 -0.00139 0.00008 0.00042
Rb1 0.00407 0.00472 0.00107
Rb2 0.00050 0.00034 0.00003
Rb3 0.00040 -0.00057 0.00014
Sb1 -0.00103 -0.00042 0.00226
Sb2 -0.00096 -0.00023 -0.00051
Sb3 -0.02131 0.01766 0.02963
Sb4 0.00128 0.00073 -0.00170
Sb5 0.00056 0.00024 0.00051

Br6 moved by -0.00506 -0.00530 -0.01309
Br1 -0.00015 -0.00212 0.00152
Br2 -0.00029 -0.00001 0.00050
Br3 0.00023 0.00191 0.00206
Br4 0.00008 -0.00001 -0.00107
Br5 0.00202 0.00028 -0.00203
Br6 -0.00449 0.02846 0.06180
Br7 0.00086 0.00057 -0.00096
Br8 -0.00037 -0.00011 0.00067
Br9 -0.00047 -0.00058 0.00032
Br10 -0.00039 -0.00350 -0.00546
Br11 0.00411 0.00157 -0.00435
Br12 -0.00007 -0.00055 0.00015
Br13 0.00026 -0.00065 0.00033
Br14 0.00149 -0.00817 -0.00894
Br15 -0.00024 -0.00083 -0.00052
Br16 -0.00010 -0.00002 0.00006
Br17 -0.00010 -0.00055 -0.00084
Br18 -0.00004 -0.00090 0.00008
Br19 -0.00904 0.00588 -0.00501
Br20 -0.00141 -0.00278 -0.00959
Br21 -0.00043 -0.00049 -0.00109
Br22 -0.00728 0.00122 0.00211
Br23 0.00059 0.00025 -0.00060
Br24 0.00253 -0.00105 -0.00055
Br25 0.00036 0.00034 -0.00016
Br26 0.00045 -0.00122 -0.00050
Br27 -0.00002 0.00027 0.00042
Br28 -0.00126 -0.00005 0.00009
Rb1 -0.00428 -0.00416 -0.00114
Rb2 0.00076 0.00016 0.00051
Rb3 -0.00027 -0.00004 -0.00057
Sb1 0.00012 0.00093 -0.00204
Sb2 -0.00079 -0.00005 0.00085
Sb3 0.01917 -0.01631 -0.02996
Sb4 -0.00054 0.00068 0.00135
Sb5 -0.00102 0.00162 0.00259

Br7 moved by 0.01500 0.00000 -0.00002
Br1 -0.00018 -0.00105 0.00050
Br2 0.00195 -0.00247 -0.00773
Br3 0.00098 0.00009 0.00092
Br4 0.00081 -0.00065 -0.00057
Br5 0.00086 0.00096 -0.00002
Br6 -0.00028 0.00132 0.00016
Br7 -0.07459 -0.05070 0.03410
Br8 -0.00045 -0.00017 0.00039
Br9 0.00008 -0.00052 -0.00024
Br10 0.00069 -0.00006 -0.00028
Br11 0.00046 0.00094 -0.00078
Br12 -0.00014 -0.00050 0.00031
Br13 0.00012 -0.00058 0.00066
Br14 -0.00187 -0.00013 -0.00182
Br15 0.00370 -0.00166 -0.00026
Br16 0.00117 -0.00117 -0.00132
Br17 0.00011 -0.00019 -0.00071
Br18 -0.00900 0.00086 -0.00190
Br19 -0.00120 0.00023 -0.00113
Br20 0.00125 -0.00032 0.00131
Br21 0.00169 0.00142 0.00031
Br22 0.00101 0.00111 0.00038
Br23 0.00022 0.00050 0.00008
Br24 0.00103 -0.00022 -0.00079
Br25 0.00054 0.00042 -0.00061
Br26 0.00035 -0.00147 -0.00061
Br27 0.00155 0.00081 0.00084
Br28 -0.00099 0.00082 0.00083
Rb1 -0.00024 0.00015 0.00010
Rb2 0.00146 -0.00095 -0.00148
Rb3 0.00008 -0.00018 0.00019
Sb1 -0.00103 0.00164 0.00053
Sb2 0.07123 0.05362 -0.02365
Sb3 -0.00087 -0.00219 0.00222
Sb4 -0.00086 -0.00008 -0.00156
Sb5 0.00035 0.00036 0.00164

Br7 moved by -0.01500 0.00000 0.00002
Br1 0.00026 -0.00049 0.00063
Br2 -0.00228 0.00279 0.00904
Br3 0.00054 -0.00129 0.00117
Br4 -0.00181 0.00048 0.00027
Br5 -0.00004 -0.00013 0.00013
Br6 0.00098 -0.00001 0.00040
Br7 0.07416 0.04910 -0.03422
Br8 0.00008 0.00028 0.00067
Br9 -0.00044 -0.00040 0.00032
Br10 0.00044 -0.00096 -0.00123
Br11 -0.00015 0.00035 -0.00050
Br12 -0.00029 -0.00085 0.00022
Br13 0.00018 -0.00056 0.00024
Br14 -0.00052 0.00013 -0.00009
Br15 -0.00433 0.00050 -0.00055
Br16 -0.00169 0.00163 0.00085
Br17 0.00023 -0.00047 0.00043
Br18 0.00908 -0.00280 0.00224
Br19 -0.00074 -0.00008 -0.00031
Br20 0.00038 0.00012 0.00035
Br21 -0.00249 -0.00203 -0.00179
Br22 0.00032 0.00000 0.00035
Br23 0.00023 0.00023 -0.00045
Br24 0.00018 -0.00011 0.00062
Br25 0.00083 0.00037 -0.00092
Br26 0.00016 -0.00038 -0.00030
Br27 -0.00110 0.00013 -0.00065
Br28 -0.00166 -0.00079 -0.00033
Rb1 -0.00009 0.00031 -0.00012
Rb2 -0.00022 0.00143 0.00201
Rb3 0.00004 -0.00044 -0.00063
Sb1 0.00015 -0.00115 -0.00029
Sb2 -0.07075 -0.05123 0.02249
Sb3 -0.00050 0.00332 -0.00269
Sb4 0.00164 0.00151 0.00120
Sb5 -0.00080 0.00149 0.00145

Br7 moved by 0.00431 0.01437 -0.00003
Br1 -0.00046 -0.00129 0.00069
Br2 -0.00123 -0.00631 -0.00518
Br3 0.00032 0.00344 -0.00246
Br4 -0.00107 0.00043 0.00117
Br5 0.00065 0.00167 -0.00021
Br6 -0.00040 0.00140 0.00020
Br7 -0.07023 -0.07481 0.03511
Br8 -0.00047 -0.00029 0.00040
Br9 0.00003 -0.00059 -0.00033
Br10 0.00065 0.00004 -0.00017
Br11 0.00046 0.00093 -0.00070
Br12 -0.00017 -0.00029 0.00045
Br13 0.00006 -0.00049 0.00077
Br14 -0.00212 -0.00029 -0.00208
Br15 0.00232 -0.00039 -0.00110
Br16 0.00097 -0.00157 -0.00090
Br17 -0.00003 -0.00008 -0.00090
Br18 -0.00443 0.00835 -0.00627
Br19 -0.00125 0.00022 -0.00107
Br20 0.00127 -0.00033 0.00138
Br21 0.00199 0.00203 0.00049
Br22 0.00131 0.00140 0.00056
Br23 0.00018 0.00078 0.00019
Br24 0.00124 -0.00026 -0.00118
Br25 0.00055 0.00032 -0.00056
Br26 0.00144 -0.00012 0.00006
Br27 0.00071 0.00009 0.00053
Br28 -0.00120 0.00340 0.00220
Rb1 -0.00024 0.00008 0.00020
Rb2 0.00095 0.00036 -0.00041
Rb3 0.00013 -0.00015 0.00013
Sb1 -0.00107 0.00292 0.00042
Sb2 0.06801 0.06371 -0.02310
Sb3 -0.00036 -0.00253 0.00262
Sb4 0.00049 -0.00110 -0.00300
Sb5 0.00099 -0.00065 0.00206

Br7 moved by -0.00431 -0.01437 0.00003
Br1 0.00053 -0.00024 0.00043
Br2 0.00081 0.00655 0.00663
Br3 0.00125 -0.00474 0.00465
Br4 0.00004 -0.00058 -0.00147
Br5 0.00018 -0.00084 0.00032
Br6 0.00112 -0.00010 0.00035
Br7 0.06811 0.07313 -0.03483
Br8 0.00009 0.00040 0.00065
Br9 -0.00038 -0.00032 0.00039
Br10 0.00048 -0.00106 -0.00135
Br11 -0.00014 0.00035 -0.00057
Br12 -0.00026 -0.00106 0.00009
Br13 0.00025 -0.00064 0.00012
Br14 -0.00024 0.00030 0.00019
Br15 -0.00284 -0.00084 0.00034
Br16 -0.00145 0.00202 0.00038
Br17 0.00038 -0.00059 0.00063
Br18 0.00466 -0.01009 0.00650
Br19 -0.00068 -0.00007 -0.00036
Br20 0.00036 0.00014 0.00026
Br21 -0.00283 -0.00268 -0.00196
Br22 0.00000 -0.00031 0.00015
Br23 0.00026 -0.00005 -0.00056
Br24 -0.00005 -0.00006 0.00104
Br25 0.00082 0.00047 -0.00098
Br26 -0.00092 -0.00173 -0.00097
Br27 -0.00030 0.00083 -0.00038
Br28 -0.00141 -0.00323 -0.00160
Rb1 -0.00010 0.00037 -0.00023
Rb2 0.00032 0.00005 0.00088
Rb3 0.00000 -0.00047 -0.00056
Sb1 0.00018 -0.00241 -0.00015
Sb2 -0.06603 -0.06127 0.02145
Sb3 -0.00103 0.00370 -0.00312
Sb4 0.00027 0.00254 0.00265
Sb5 -0.00144 0.00254 0.00100

Br7 moved by 0.00506 0.00530 0.01309
Br1 -0.00022 -0.00102 0.00077
Br2 -0.00780 -0.00477 0.00445
Br3 0.00137 -0.00197 0.00246
Br4 -0.00069 0.00022 0.00011
Br5 0.00046 0.00065 -0.00010
Br6 0.00038 0.00067 0.00033
Br7 -0.01202 -0.01524 -0.01206
Br8 -0.00016 -0.00007 0.00054
Br9 0.00007 -0.00050 0.00041
Br10 0.00067 -0.00033 -0.00068
Br11 0.00015 0.00058 -0.00074
Br12 -0.00024 -0.00053 0.00024
Br13 0.00011 -0.00051 0.00038
Br14 -0.00132 0.00001 -0.00115
Br15 0.00160 -0.00122 -0.00038
Br16 -0.00030 -0.00022 0.00021
Br17 0.00009 -0.00029 -0.00037
Br18 -0.00380 -0.00227 -0.00054
Br19 -0.00105 0.00003 -0.00061
Br20 0.00070 -0.00002 0.00075
Br21 0.00024 0.00068 -0.00097
Br22 0.00075 0.00040 0.00054
Br23 0.00028 0.00038 -0.00021
Br24 0.00062 -0.00014 -0.00009
Br25 0.00065 0.00050 -0.00047
Br26 0.00135 -0.00058 -0.00017
Br27 0.00157 0.00151 0.00101
Br28 -0.00082 0.00347 0.00165
Rb1 -0.00019 0.00024 0.00006
Rb2 0.00040 0.00088 0.00120
Rb3 0.00014 -0.00023 -0.00039
Sb1 -0.00167 0.00022 -0.00061
Sb2 0.01948 0.01846 0.00296
Sb3 -0.00115 0.00009 -0.00012
Sb4 0.00054 0.00010 -0.00020
Sb5 -0.00018 0.00080 0.00180

Br7 moved by -0.00506 -0.00530 -0.01309
Br1 0.00030 -0.00052 0.00035
Br2 0.00753 0.00510 -0.00306
Br3 0.00019 0.00069 -0.00031
Br4 -0.00033 -0.00038 -0.00041
Br5 0.00037 0.00018 0.00021
Br6 0.00031 0.00065 0.00023
Br7 0.01378 0.01658 0.01040
Br8 -0.00022 0.00017 0.00050
Br9 -0.00042 -0.00042 -0.00033
Br10 0.00046 -0.00070 -0.00084
Br11 0.00017 0.00070 -0.00054
Br12 -0.00019 -0.00083 0.00029
Br13 0.00019 -0.00063 0.00051
Br14 -0.00107 -0.00001 -0.00076
Br15 -0.00218 0.00003 -0.00040
Br16 -0.00020 0.00065 -0.00070
Br17 0.00025 -0.00038 0.00010
Br18 0.00402 0.00031 0.00094
Br19 -0.00089 0.00012 -0.00084
Br20 0.00094 -0.00017 0.00090
Br21 -0.00101 -0.00126 -0.00049
Br22 0.00059 0.00070 0.00019
Br23 0.00016 0.00035 -0.00016
Br24 0.00059 -0.00019 -0.00008
Br25 0.00073 0.00029 -0.00107
Br26 -0.00082 -0.00127 -0.00075
Br27 -0.00109 -0.00055 -0.00081
Br28 -0.00181 -0.00330 -0.00108
Rb1 -0.00015 0.00022 -0.00009
Rb2 0.00088 -0.00049 -0.00074
Rb3 -0.00001 -0.00038 -0.00005
Sb1 0.00076 0.00027 0.00085
Sb2 -0.02155 -0.01904 -0.00273
Sb3 -0.00023 0.00107 -0.00037
Sb4 0.00022 0.00136 -0.00016
Sb5 -0.00027 0.00106 0.00129

Br8 moved by 0.01500 0.00000 -0.00002
Br1 0.00183 0.00073 0.00350
Br2 -0.00063 0.00091 0.00206
Br3 0.00059 -0.00058 0.00107
Br4 -0.00040 0.00001 -0.00020
Br5 0.00052 0.00038 0.00017
Br6 0.00047 0.00068 0.00043
Br7 0.00052 0.00033 -0.00064
Br8 -0.07261 -0.03153 -0.03163
Br9 0.00266 0.00497 0.00127
Br10 0.00010 -0.00092 0.00047
Br11 0.00050 0.00066 -0.00063
Br12 0.00045 -0.00122 0.00154
Br13 0.00201 -0.00005 0.00139
Br14 -0.00107 -0.00019 -0.00079
Br15 -0.00033 -0.00036 -0.00047
Br16 -0.00079 -0.00220 -0.00249
Br17 -0.00019 0.00012 -0.00070
Br18 -0.00027 -0.00055 0.00006
Br19 -0.00126 0.00021 -0.00101
Br20 0.00159 0.00058 0.00060
Br21 -0.00034 -0.00023 -0.00072
Br22 0.00061 0.00050 0.00028
Br23 0.00047 0.00032 -0.00022
Br24 0.00071 -0.00025 -0.00005
Br25 0.01334 0.00334 0.00219
Br26 0.00178 -0.00044 -0.00184
Br27 0.00326 0.00308 0.00284
Br28 -0.00304 0.00004 0.00078
Rb1 -0.00006 0.00012 -0.00023
Rb2 0.00276 0.00094 -0.00127
Rb3 0.00085 -0.00220 -0.00065
Sb1 0.04657 0.02289 0.02568
Sb2 -0.00023 -0.00123 -0.00141
Sb3 -0.00087 0.00042 -0.00032
Sb4 -0.00060 0.00005 -0.00041
Sb5 0.00109 0.00068 0.00136

Br8 moved by -0.01500 0.00000 0.00002
Br1 -0.00176 -0.00223 -0.00247
Br2 0.00030 -0.00064 -0.00069
Br3 0.00098 -0.00066 0.00107
Br4 -0.00061 -0.00016 -0.00010
Br5 0.00031 0.00045 -0.00007
Br6 0.00022 0.00064 0.00013
Br7 0.00105 0.00074 -0.00108
Br8 0.07458 0.03349 0.03459
Br9 -0.00302 -0.00601 -0.00116
Br10 0.00102 -0.00010 -0.00199
Br11 -0.00019 0.00063 -0.00063
Br12 -0.00089 -0.00013 -0.00101
Br13 -0.00166 -0.00109 -0.00042
Br14 -0.00131 0.00018 -0.00113
Br15 -0.00022 -0.00084 -0.00032
Br16 0.00034 0.00267 0.00204
Br17 0.00053 -0.00080 0.00043
Br18 0.00047 -0.00138 0.00030
Br19 -0.00068 -0.00003 -0.00045
Br20 0.00006 -0.00078 0.00107
Br21 -0.00041 -0.00033 -0.00072
Br22 0.00073 0.00060 0.00045
Br23 -0.00003 0.00042 -0.00014
Br24 0.00050 -0.00008 -0.00012
Br25 -0.01257 -0.00256 -0.00374
Br26 -0.00127 -0.00143 0.00092
Br27 -0.00281 -0.00213 -0.00267
Br28 0.00038 -0.00001 -0.00027
Rb1 -0.00027 0.00034 0.00021
Rb2 -0.00154 -0.00046 0.00189
Rb3 -0.00059 0.00147 0.00019
Sb1 -0.04941 -0.02405 -0.02742
Sb2 -0.00155 0.00095 0.00175
Sb3 -0.00052 0.00075 -0.00018
Sb4 0.00136 0.00141 0.00003
Sb5 -0.00152 0.00117 0.00172

Br8 moved by 0.00431 0.01437 -0.00003
Br1 -0.00125 -0.00046 -0.00299
Br2 -0.00068 0.00209 0.00343
Br3 0.00058 -0.00039 0.00110
Br4 -0.00049 -0.00010 0.00002
Br5 0.00045 0.00045 -0.00006
Br6 0.00029 0.00085 0.00047
Br7 0.00049 0.00019 -0.00073
Br8 -0.05144 -0.05896 -0.03292
Br9 0.00801 0.00965 0.00080
Br10 0.00047 -0.00063 -0.00049
Br11 0.00028 0.00139 -0.00124
Br12 -0.00030 -0.00001 -0.00046
Br13 0.00189 -0.00132 0.00258
Br14 -0.00103 0.00015 -0.00051
Br15 -0.00034 -0.00032 -0.00070
Br16 0.00186 0.00382 0.00507
Br17 -0.00045 0.00016 -0.00105
Br18 -0.00015 -0.00069 0.00005
Br19 -0.00127 0.00018 -0.00089
Br20 0.00232 0.00234 0.00024
Br21 -0.00010 -0.00026 -0.00017
Br22 0.00063 0.00062 0.00037
Br23 0.00045 0.00001 -0.00011
Br24 0.00060 0.00002 0.00001
Br25 0.00202 0.00000 0.00022
Br26 0.00008 -0.00069 -0.00140
Br27 0.00340 0.00206 0.00242
Br28 -0.00168 0.00003 0.00049
Rb1 -0.00031 -0.00042 -0.00035
Rb2 0.00215 0.00117 -0.00138
Rb3 -0.00274 0.00290 0.00065
Sb1 0.03648 0.03427 0.02735
Sb2 -0.00001 -0.00025 -0.00038
Sb3 -0.00092 -0.00099 -0.00028
Sb4 -0.00006 0.00230 -0.00139
Sb5 0.00077 0.00082 0.00223

Br8 moved by -0.00431 -0.01437 0.00003
Br1 0.00135 -0.00107 0.00414
Br2 0.00032 -0.00176 -0.00195
Br3 0.00100 -0.00085 0.00104
Br4 -0.00052 -0.00006 -0.00032
Br5 0.00037 0.00039 0.00016
Br6 0.00041 0.00047 0.00009
Br7 0.00108 0.00087 -0.00099
Br8 0.05307 0.06022 0.03560
Br9 -0.00868 -0.01104 -0.00066
Br10 0.00066 -0.00039 -0.00101
Br11 0.00004 -0.00009 -0.00004
Br12 -0.00015 -0.00136 0.00099
Br13 -0.00158 0.00015 -0.00166
Br14 -0.00135 -0.00014 -0.00141
Br15 -0.00020 -0.00088 -0.00008
Br16 -0.00232 -0.00348 -0.00573
Br17 0.00080 -0.00084 0.00079
Br18 0.00034 -0.00123 0.00030
Br19 -0.00066 -0.00001 -0.00056
Br20 -0.00062 -0.00242 0.00138
Br21 -0.00065 -0.00031 -0.00127
Br22 0.00070 0.00049 0.00036
Br23 -0.00001 0.00072 -0.00026
Br24 0.00060 -0.00034 -0.00018
Br25 -0.00064 0.00083 -0.00172
Br26 0.00046 -0.00118 0.00047
Br27 -0.00296 -0.00110 -0.00225
Br28 -0.00099 0.00001 0.00002
Rb1 -0.00002 0.00088 0.00033
Rb2 -0.00090 -0.00065 0.00195
Rb3 0.00293 -0.00355 -0.00110
Sb1 -0.03933 -0.03458 -0.02880
Sb2 -0.00173 -0.00005 0.00070
Sb3 -0.00047 0.00214 -0.00020
Sb4 0.00086 -0.00080 0.00103
Sb5 -0.00121 0.00101 0.00084

Br8 moved by 0.00506 0.00530 0.01309
Br1 0.00517 0.00032 0.00544
Br2 -0.00077 0.00343 0.00471
Br3 0.00033 -0.00011 0.00082
Br4 -0.00039 0.00002 0.00004
Br5 0.00064 0.00040 0.00039
Br6 0.00019 0.00099 0.00019
Br7 0.00049 0.00028 -0.00066
Br8 -0.06356 -0.05084 -0.06688
Br9 0.00256 0.00172 -0.00016
Br10 -0.00014 -0.00113 0.00117
Br11 0.00034 0.00094 -0.00114
Br12 0.00080 -0.00204 0.00208
Br13 0.00229 -0.00048 0.00237
Br14 -0.00104 0.00013 -0.00093
Br15 -0.00039 -0.00054 -0.00037
Br16 0.00304 0.00700 0.00606
Br17 -0.00003 0.00012 -0.00043
Br18 -0.00020 -0.00061 0.00010
Br19 -0.00147 0.00065 -0.00121
Br20 0.00212 0.00014 0.00120
Br21 -0.00012 -0.00009 -0.00010
Br22 0.00055 0.00062 0.00019
Br23 0.00046 0.00028 -0.00006
Br24 0.00055 0.00004 -0.00019
Br25 0.00180 0.00131 -0.00059
Br26 0.00183 -0.00138 0.00169
Br27 0.00472 0.00331 0.00271
Br28 -0.00317 0.00017 0.00065
Rb1 -0.00047 -0.00050 0.00000
Rb2 0.00133 0.00059 -0.00037
Rb3 -0.00164 0.00180 0.00066
Sb1 0.04470 0.03378 0.04438
Sb2 0.00012 -0.00096 -0.00145
Sb3 -0.00066 -0.00073 0.00071
Sb4 -0.00116 0.00056 -0.00172
Sb5 0.00118 0.00080 0.00068

Br8 moved by -0.00506 -0.00530 -0.01309
Br1 -0.00526 -0.00175 -0.00459
Br2 0.00040 -0.00303 -0.00320
Br3 0.00126 -0.00114 0.00133
Br4 -0.00062 -0.00018 -0.00035
Br5 0.00019 0.00044 -0.00029
Br6 0.00051 0.00032 0.00036
Br7 0.00107 0.00079 -0.00106
Br8 0.06705 0.05346 0.07066
Br9 -0.00292 -0.00270 0.00031
Br10 0.00128 0.00012 -0.00271
Br11 -0.00002 0.00034 -0.00013
Br12 -0.00122 0.00067 -0.00154
Br13 -0.00191 -0.00065 -0.00141
Br14 -0.00135 -0.00013 -0.00098
Br15 -0.00015 -0.00066 -0.00041
Br16 -0.00349 -0.00688 -0.00685
Br17 0.00036 -0.00079 0.00016
Br18 0.00038 -0.00131 0.00025
Br19 -0.00046 -0.00048 -0.00024
Br20 -0.00048 -0.00036 0.00046
Br21 -0.00064 -0.00048 -0.00135
Br22 0.00078 0.00049 0.00054
Br23 -0.00002 0.00046 -0.00031
Br24 0.00066 -0.00036 0.00002
Br25 -0.00048 -0.00049 -0.00088
Br26 -0.00131 -0.00047 -0.00266
Br27 -0.00429 -0.00236 -0.00254
Br28 0.00054 -0.00013 -0.00014
Rb1 0.00015 0.00096 -0.00003
Rb2 -0.00010 -0.00009 0.00096
Rb3 0.00178 -0.00243 -0.00109
Sb1 -0.04939 -0.03569 -0.04666
Sb2 -0.00185 0.00068 0.00179
Sb3 -0.00074 0.00189 -0.00121
Sb4 0.00191 0.00089 0.00137
Sb5 -0.00162 0.00105 0.00242

Br9 moved by 0.01500 0.00000 -0.00002
Br1 -0.00074 -0.00064 0.00046
Br2 -0.00018 0.00030 0.00082
Br3 0.00087 -0.00081 0.00122
Br4 -0.00084 0.00027 0.00012
Br5 0.00080 0.00022 0.00038
Br6 0.00021 0.00074 0.00063
Br7 0.00105 0.00067 -0.00073
Br8 0.00266 0.00796 -0.00060
Br9 -0.03329 -0.00313 0.00034
Br10 0.00061 -0.00049 -0.00080
Br11 0.00075 0.00092 -0.00067
Br12 0.00346 0.00117 0.00295
Br13 0.00014 -0.00050 0.00030
Br14 0.00291 0.00270 0.00158
Br15 -0.00016 -0.00054 -0.00033
Br16 0.00267 0.00227 -0.00859
Br17 0.00074 0.00025 -0.00027
Br18 0.00012 -0.00096 0.00020
Br19 -0.00102 0.00018 -0.00070
Br20 0.00102 -0.00018 0.00071
Br21 -0.00062 -0.00046 -0.00092
Br22 0.00058 0.00046 0.00020
Br23 0.00272 -0.00077 -0.00202
Br24 0.00353 -0.00203 -0.00155
Br25 0.00321 -0.00777 0.00058
Br26 0.00036 -0.00107 -0.00033
Br27 0.00243 -0.00154 0.00741
Br28 -0.00146 0.00008 0.00024
Rb1 0.00018 0.00025 -0.00012
Rb2 0.00098 0.00023 0.00034
Rb3 -0.00188 -0.00030 -0.00024
Sb1 0.01098 0.00111 -0.00091
Sb2 -0.00096 -0.00031 -0.00030
Sb3 -0.00147 0.00083 -0.00083
Sb4 0.00005 0.00039 -0.00025
Sb5 -0.00039 0.00048 0.00168

Br9 moved by -0.01500 0.00000 0.00002
Br1 0.00081 -0.00093 0.00069
Br2 -0.00017 0.00000 0.00061
Br3 0.00071 -0.00042 0.00091
Br4 -0.00017 -0.00042 -0.00042
Br5 0.00004 0.00061 -0.00026
Br6 0.00049 0.00058 -0.00007
Br7 0.00052 0.00040 -0.00098
Br8 -0.00301 -0.00775 0.00166
Br9 0.03296 0.00247 -0.00044
Br10 0.00052 -0.00052 -0.00071
Br11 -0.00044 0.00035 -0.00059
Br12 -0.00381 -0.00249 -0.00233
Br13 0.00015 -0.00063 0.00058
Br14 -0.00539 -0.00279 -0.00354
Br15 -0.00037 -0.00067 -0.00045
Br16 -0.00313 -0.00184 0.00798
Br17 -0.00036 -0.00097 0.00006
Br18 0.00006 -0.00096 0.00015
Br19 -0.00092 -0.00003 -0.00075
Br20 0.00062 -0.00002 0.00095
Br21 -0.00013 -0.00011 -0.00053
Br22 0.00075 0.00065 0.00053
Br23 -0.00232 0.00152 0.00171
Br24 -0.00227 0.00165 0.00136
Br25 -0.00186 0.00867 -0.00211
Br26 0.00017 -0.00080 -0.00059
Br27 -0.00202 0.00247 -0.00734
Br28 -0.00120 -0.00005 0.00027
Rb1 -0.00051 0.00021 0.00010
Rb2 0.00028 0.00026 0.00019
Rb3 0.00201 -0.00033 -0.00020
Sb1 -0.01191 -0.00080 0.00130
Sb2 -0.00077 0.00003 0.00062
Sb3 0.00008 0.00029 0.00034
Sb4 0.00070 0.00104 -0.00009
Sb5 -0.00009 0.00137 0.00136

Br9 moved by 0.00431 0.01437 -0.00003
Br1 0.00001 0.00248 -0.00305
Br2 -0.00036 0.00028 0.00080
Br3 0.00086 -0.00158 0.00198
Br4 -0.00051 -0.00039 -0.00019
Br5 0.00054 0.00060 -0.00047
Br6 -0.00024 0.00104 0.00058
Br7 0.00080 0.00045 -0.00080
Br8 0.00604 0.01131 -0.00297
Br9 -0.01224 -0.07772 0.04064
Br10 0.00055 -0.00035 -0.00062
Br11 0.00032 0.00278 -0.00153
Br12 0.00130 -0.00102 0.00143
Br13 -0.00013 -0.00148 0.00106
Br14 0.00289 0.00271 0.00282
Br15 -0.00014 -0.00032 -0.00041
Br16 -0.00023 0.00045 -0.00320
Br17 0.00099 0.00337 -0.00179
Br18 -0.00015 -0.00078 0.00005
Br19 -0.00184 0.00041 -0.00114
Br20 0.00163 -0.00006 0.00163
Br21 -0.00050 -0.00063 -0.00077
Br22 0.00056 0.00057 0.00067
Br23 0.00082 -0.00136 -0.00054
Br24 -0.00034 0.00039 0.00155
Br25 -0.00357 0.00728 -0.00362
Br26 -0.00028 -0.00091 -0.00043
Br27 0.00170 -0.00019 0.00159
Br28 -0.00107 0.00002 0.00026
Rb1 -0.00011 0.00023 -0.00033
Rb2 0.00070 0.00225 0.00067
Rb3 -0.00047 0.00094 -0.00059
Sb1 0.00361 0.04709 -0.03152
Sb2 -0.00054 -0.00050 0.00011
Sb3 -0.00056 -0.00075 -0.00419
Sb4 0.00062 0.00354 0.00072
Sb5 -0.00067 -0.00017 0.00163

Br9 moved by -0.00431 -0.01437 0.00003
Br1 0.00006 -0.00403 0.00418
Br2 0.00001 0.00003 0.00063
Br3 0.00071 0.00035 0.00014
Br4 -0.00049 0.00022 -0.00012
Br5 0.00028 0.00024 0.00054
Br6 0.00095 0.00026 -0.00003
Br7 0.00077 0.00062 -0.00092
Br8 -0.00609 -0.01074 0.00397
Br9 0.01201 0.07438 -0.03813
Br10 0.00058 -0.00067 -0.00090
Br11 -0.00002 -0.00154 0.00027
Br12 -0.00178 -0.00041 -0.00093
Br13 0.00043 0.00034 -0.00016
Br14 -0.00539 -0.00277 -0.00482
Br15 -0.00040 -0.00087 -0.00038
Br16 -0.00024 -0.00007 0.00270
Br17 -0.00070 -0.00420 0.00159
Br18 0.00034 -0.00114 0.00030
Br19 -0.00009 -0.00026 -0.00031
Br20 0.00001 -0.00014 0.00003
Br21 -0.00026 0.00006 -0.00068
Br22 0.00078 0.00054 0.00006
Br23 -0.00035 0.00207 0.00014
Br24 0.00152 -0.00070 -0.00172
Br25 0.00474 -0.00629 0.00208
Br26 0.00081 -0.00096 -0.00050
Br27 -0.00128 0.00109 -0.00140
Br28 -0.00159 0.00001 0.00025
Rb1 -0.00022 0.00019 0.00026
Rb2 0.00055 -0.00167 -0.00006
Rb3 0.00059 -0.00155 0.00013
Sb1 -0.00464 -0.04449 0.02936
Sb2 -0.00122 0.00020 0.00023
Sb3 -0.00083 0.00189 0.00374
Sb4 0.00017 -0.00201 -0.00103
Sb5 0.00026 0.00202 0.00147

Br9 moved by 0.00506 0.00530 0.01309
Br1 -0.00030 -0.00276 0.00152
Br2 -0.00019 0.00041 0.00109
Br3 0.00079 0.00003 0.00065
Br4 -0.00092 0.00050 0.00041
Br5 0.00057 -0.00009 0.00175
Br6 0.00011 0.00085 0.00017
Br7 0.00061 0.00028 -0.00024
Br8 0.00378 0.00629 -0.00181
Br9 -0.01211 0.00639 -0.04579
Br10 0.00053 -0.00043 -0.00077
Br11 0.00034 0.00101 -0.00077
Br12 0.00372 0.00190 0.00348
Br13 0.00019 -0.00019 0.00023
Br14 0.00227 0.00258 0.00046
Br15 -0.00023 -0.00115 -0.00014
Br16 -0.00488 -0.00307 0.00546
Br17 0.00087 -0.00121 0.00135
Br18 0.00039 -0.00118 0.00042
Br19 -0.00115 0.00025 -0.00096
Br20 0.00116 -0.00013 0.00096
Br21 -0.00036 -0.00008 -0.00047
Br22 0.00065 0.00071 0.00019
Br23 -0.00028 0.00132 0.00056
Br24 0.00065 0.00011 -0.00054
Br25 -0.00138 0.00127 -0.00263
Br26 0.00057 -0.00111 -0.00041
Br27 0.00554 -0.00422 0.01050
Br28 -0.00152 0.00007 0.00031
Rb1 -0.00016 0.00035 0.00150
Rb2 0.00069 0.00025 0.00027
Rb3 -0.00050 -0.00016 0.00081
Sb1 0.00296 -0.00862 0.02447
Sb2 -0.00072 0.00048 -0.00125
Sb3 -0.00079 0.00018 0.00033
Sb4 -0.00004 -0.00202 -0.00206
Sb5 -0.00083 0.00119 0.00095

Br9 moved by -0.00506 -0.00530 -0.01309
Br1 0.00037 0.00120 -0.00037
Br2 -0.00016 -0.00011 0.00032
Br3 0.00079 -0.00127 0.00150
Br4 -0.00009 -0.00064 -0.00071
Br5 0.00027 0.00090 -0.00161
Br6 0.00059 0.00047 0.00039
Br7 0.00096 0.00079 -0.00147
Br8 -0.00413 -0.00616 0.00284
Br9 0.01166 -0.00770 0.04625
Br10 0.00060 -0.00059 -0.00074
Br11 -0.00002 0.00028 -0.00050
Br12 -0.00402 -0.00319 -0.00286
Br13 0.00012 -0.00093 0.00065
Br14 -0.00471 -0.00263 -0.00233
Br15 -0.00031 -0.00006 -0.00064
Br16 0.00449 0.00354 -0.00600
Br17 -0.00051 0.00048 -0.00157
Br18 -0.00020 -0.00074 -0.00007
Br19 -0.00078 -0.00010 -0.00048
Br20 0.00048 -0.00006 0.00069
Br21 -0.00040 -0.00049 -0.00098
Br22 0.00069 0.00040 0.00054
Br23 0.00074 -0.00058 -0.00093
Br24 0.00055 -0.00042 0.00039
Br25 0.00278 -0.00057 0.00112
Br26 -0.00003 -0.00076 -0.00051
Br27 -0.00532 0.00527 -0.01065
Br28 -0.00114 -0.00003 0.00020
Rb1 -0.00016 0.00000 -0.00167
Rb2 0.00057 0.00032 0.00035
Rb3 0.00062 -0.00046 -0.00125
Sb1 -0.00377 0.00960 -0.02441
Sb2 -0.00103 -0.00077 0.00158
Sb3 -0.00063 0.00095 -0.00086
Sb4 0.00079 0.00343 0.00170
Sb5 0.00036 0.00065 0.00209

Br10 moved by 0.01500 0.00000 -0.00002
Br1 0.00102 -0.00231 0.00265
Br2 -0.00024 0.00008 0.00097
Br3 0.00084 -0.00047 0.00055
Br4 -0.00065 -0.00007 -0.00001
Br5 0.00114 0.00094 0.00008
Br6 0.00070 0.00141 0.00088
Br7 0.00090 0.00058 -0.00081
Br8 -0.00065 0.00009 -0.00013
Br9 -0.00013 -0.00049 -0.00001
Br10 -0.05188 0.03482 0.04494
Br11 0.00028 0.00066 -0.00089
Br12 0.00074 0.00027 0.00015
Br13 0.00029 -0.00060 0.00044
Br14 -0.00137 -0.00041 -0.00136
Br15 -0.00321 -0.00663 0.00290
Br16 -0.00067 0.00091 -0.00014
Br17 -0.00841 0.00156 0.00143
Br18 0.00208 -0.00248 0.00135
Br19 -0.00156 0.00042 -0.00110
Br20 0.00179 -0.00066 0.00154
Br21 -0.00022 -0.00013 -0.00071
Br22 0.00117 -0.00019 -0.00089
Br23 0.00103 -0.00005 -0.00015
Br24 0.00104 -0.00058 -0.00117
Br25 0.00089 0.00040 -0.00099
Br26 0.00107 -0.00094 -0.00053
Br27 0.00051 0.00081 0.00019
Br28 -0.00170 -0.00017 0.00089
Rb1 -0.00009 0.00027 0.00012
Rb2 0.00072 0.00084 0.00003
Rb3 -0.00001 -0.00050 -0.00011
Sb1 -0.00097 -0.00106 0.00111
Sb2 -0.00134 -0.00045 -0.00156
Sb3 -0.00168 0.00217 0.00216
Sb4 -0.00073 0.00051 -0.00036
Sb5 0.05927 -0.02853 -0.05148

Br10 moved by -0.01500 0.00000 0.00002
Br1 -0.00100 0.00081 -0.00154
Br2 -0.00012 0.00022 0.00044
Br3 0.00075 -0.00077 0.00159
Br4 -0.00036 -0.00009 -0.00030
Br5 -0.00027 -0.00009 0.00003
Br6 -0.00001 -0.00010 -0.00034
Br7 0.00065 0.00048 -0.00091
Br8 0.00027 0.00002 0.00117
Br9 -0.00022 -0.00043 0.00008
Br10 0.05210 -0.03456 -0.04451
Br11 0.00005 0.00063 -0.00039
Br12 -0.00117 -0.00162 0.00038
Br13 0.00000 -0.00053 0.00045
Br14 -0.00101 0.00040 -0.00057
Br15 0.00264 0.00543 -0.00367
Br16 0.00018 -0.00047 -0.00035
Br17 0.00867 -0.00219 -0.00166
Br18 -0.00193 0.00057 -0.00100
Br19 -0.00039 -0.00026 -0.00036
Br20 -0.00013 0.00045 0.00013
Br21 -0.00054 -0.00044 -0.00074
Br22 0.00015 0.00132 0.00166
Br23 -0.00061 0.00080 -0.00023
Br24 0.00017 0.00026 0.00100
Br25 0.00048 0.00038 -0.00054
Br26 -0.00052 -0.00095 -0.00038
Br27 -0.00008 0.00014 -0.00002
Br28 -0.00096 0.00021 -0.00039
Rb1 -0.00024 0.00019 -0.00015
Rb2 0.00054 -0.00034 0.00051
Rb3 0.00014 -0.00011 -0.00033
Sb1 0.00007 0.00154 -0.00087
Sb2 -0.00039 0.00019 0.00191
Sb3 0.00023 -0.00101 -0.00265
Sb4 0.00150 0.00095 0.00000
Sb5 -0.05864 0.02898 0.05255

Br10 moved by 0.00431 0.01437 -0.00003
Br1 -0.00061 0.00360 -0.00288
Br2 -0.00009 0.00040 0.00102
Br3 0.00078 -0.00046 0.00102
Br4 -0.00050 0.00002 -0.00014
Br5 0.00107 0.00108 -0.00005
Br6 0.00136 0.00165 0.00303
Br7 0.00125 0.00097 -0.00098
Br8 -0.00071 0.00006 -0.00020
Br9 -0.00015 -0.00031 0.00004
Br10 0.01858 -0.03376 -0.02557
Br11 0.00011 0.00055 -0.00043
Br12 0.00097 -0.00038 -0.00039
Br13 0.00026 -0.00008 0.00020
Br14 -0.00120 0.00028 -0.00073
Br15 -0.00511 0.00469 0.00363
Br16 -0.00039 0.00045 -0.00012
Br17 -0.00006 0.00004 0.00623
Br18 0.00015 -0.00110 0.00024
Br19 -0.00042 -0.00022 -0.00040
Br20 0.00001 0.00049 0.00025
Br21 -0.00018 -0.00009 -0.00069
Br22 0.00083 0.00113 0.00087
Br23 -0.00007 0.00080 -0.00016
Br24 0.00064 0.00006 0.00010
Br25 0.00117 0.00037 -0.00128
Br26 0.00022 -0.00093 -0.00043
Br27 0.00039 0.00058 0.00021
Br28 -0.00130 0.00015 0.00014
Rb1 -0.00020 0.00003 -0.00022
Rb2 0.00073 -0.00065 0.00070
Rb3 0.00005 -0.00042 0.00002
Sb1 -0.00081 -0.00050 -0.00008
Sb2 -0.00207 -0.00026 0.00006
Sb3 -0.00050 -0.00020 -0.00086
Sb4 -0.00019 -0.00118 -0.00016
Sb5 -0.01402 0.02315 0.01804

Br10 moved by -0.00431 -0.01437 0.00003
Br1 0.00071 -0.00518 0.00410
Br2 -0.00027 -0.00009 0.00040
Br3 0.00080 -0.00078 0.00113
Br4 -0.00050 -0.00018 -0.00016
Br5 -0.00022 -0.00024 0.00015
Br6 -0.00064 -0.00033 -0.00241
Br7 0.00032 0.00010 -0.00074
Br8 0.00034 0.00004 0.00126
Br9 -0.00021 -0.00060 0.00003
Br10 -0.01778 0.03268 0.02406
Br11 0.00021 0.00074 -0.00084
Br12 -0.00137 -0.00096 0.00089
Br13 0.00004 -0.00105 0.00069
Br14 -0.00118 -0.00028 -0.00118
Br15 0.00470 -0.00601 -0.00451
Br16 -0.00010 -0.00002 -0.00037
Br17 0.00046 -0.00068 -0.00649
Br18 0.00001 -0.00080 0.00010
Br19 -0.00151 0.00036 -0.00103
Br20 0.00161 -0.00068 0.00139
Br21 -0.00058 -0.00048 -0.00076
Br22 0.00051 0.00000 -0.00012
Br23 0.00051 -0.00005 -0.00020
Br24 0.00057 -0.00037 -0.00025
Br25 0.00019 0.00042 -0.00025
Br26 0.00031 -0.00093 -0.00049
Br27 0.00003 0.00037 -0.00005
Br28 -0.00136 -0.00012 0.00037
Rb1 -0.00013 0.00042 0.00019
Rb2 0.00053 0.00114 -0.00015
Rb3 0.00007 -0.00019 -0.00045
Sb1 -0.00009 0.00100 0.00033
Sb2 0.00030 -0.00010 0.00029
Sb3 -0.00091 0.00132 0.00034
Sb4 0.00094 0.00262 -0.00020
Sb5 0.01369 -0.02107 -0.01505

Br10 moved by 0.00506 0.00530 0.01309
Br1 -0.00024 -0.00363 0.00175
Br2 -0.00008 0.00053 0.00093
Br3 0.00075 -0.00115 0.00158
Br4 -0.00050 -0.00007 -0.00019
Br5 0.00077 0.00090 -0.00014
Br6 0.00217 0.00282 0.00497
Br7 0.00140 0.00113 -0.00114
Br8 0.00060 -0.00001 0.00167
Br9 -0.00020 -0.00027 -0.00002
Br10 0.03333 -0.03866 -0.06877
Br11 0.00004 0.00058 -0.00050
Br12 -0.00065 -0.00134 0.00007
Br13 0.00009 -0.00071 0.00066
Br14 -0.00114 0.00055 -0.00053
Br15 -0.00042 0.00524 -0.00168
Br16 0.00029 -0.00080 -0.00033
Br17 0.00043 0.00459 0.01579
Br18 -0.00136 0.00011 -0.00054
Br19 -0.00014 -0.00036 -0.00019
Br20 -0.00031 0.00088 0.00016
Br21 -0.00039 -0.00017 -0.00072
Br22 0.00045 0.00107 0.00136
Br23 0.00018 0.00047 -0.00024
Br24 0.00036 0.00031 0.00060
Br25 0.00005 0.00031 0.00017
Br26 0.00059 -0.00090 -0.00028
Br27 -0.00035 -0.00029 -0.00013
Br28 -0.00121 0.00006 -0.00012
Rb1 -0.00023 0.00042 -0.00048
Rb2 0.00058 -0.00018 0.00033
Rb3 0.00010 0.00000 -0.00036
Sb1 -0.00020 0.00251 -0.00125
Sb2 -0.00177 -0.00110 0.00152
Sb3 0.00034 -0.00020 -0.00180
Sb4 0.00082 0.00020 0.00087
Sb5 -0.03414 0.02717 0.04696

Br10 moved by -0.00506 -0.00530 -0.01309
Br1 0.00030 0.00213 -0.00066
Br2 -0.00027 -0.00021 0.00050
Br3 0.00083 -0.00011 0.00057
Br4 -0.00050 -0.00009 -0.00011
Br5 0.00008 -0.00006 0.00024
Br6 -0.00139 -0.00141 -0.00422
Br7 0.00018 -0.00005 -0.00058
Br8 -0.00095 0.00013 -0.00060
Br9 -0.00016 -0.00065 0.00010
Br10 -0.03394 0.03867 0.06857
Br11 0.00028 0.00070 -0.00077
Br12 0.00020 -0.00003 0.00046
Br13 0.00021 -0.00043 0.00024
Br14 -0.00124 -0.00055 -0.00138
Br15 -0.00009 -0.00642 0.00088
Br16 -0.00075 0.00121 -0.00017
Br17 -0.00003 -0.00546 -0.01656
Br18 0.00153 -0.00201 0.00088
Br19 -0.00178 0.00050 -0.00124
Br20 0.00193 -0.00106 0.00148
Br21 -0.00036 -0.00041 -0.00073
Br22 0.00087 0.00006 -0.00059
Br23 0.00027 0.00026 -0.00014
Br24 0.00084 -0.00063 -0.00076
Br25 0.00130 0.00048 -0.00168
Br26 -0.00006 -0.00097 -0.00065
Br27 0.00075 0.00121 0.00028
Br28 -0.00143 -0.00003 0.00062
Rb1 -0.00010 0.00005 0.00045
Rb2 0.00068 0.00069 0.00020
Rb3 0.00003 -0.00061 -0.00009
Sb1 -0.00070 -0.00201 0.00147
Sb2 -0.00001 0.00075 -0.00118
Sb3 -0.00173 0.00135 0.00129
Sb4 -0.00008 0.00128 -0.00121
Sb5 0.03530 -0.02627 -0.04492

Br11 moved by 0.01500 0.00000 -0.00002
Br1 0.00034 -0.00081 0.00054
Br2 0.00141 -0.00207 0.00057
Br3 0.00016 -0.00118 0.00146
Br4 -0.00040 -0.00007 -0.00036
Br5 0.00080 0.00065 -0.00031
Br6 0.00432 0.00261 -0.00666
Br7 0.00109 0.00076 -0.00108
Br8 0.00016 0.00007 0.00059
Br9 0.00041 -0.00046 0.00002
Br10 0.00068 -0.00060 -0.00090
Br11 -0.03028 0.00825 -0.00651
Br12 -0.00027 -0.00064 0.00024
Br13 0.00011 -0.00074 0.00065
Br14 0.00020 0.00797 -0.00238
Br15 -0.00039 -0.00067 -0.00037
Br16 -0.00009 0.00013 -0.00021
Br17 -0.00007 -0.00038 -0.00029
Br18 0.00045 -0.00126 0.00057
Br19 0.00474 -0.00012 0.00074
Br20 0.00426 0.00143 -0.00189
Br21 -0.00033 -0.00027 -0.00062
Br22 0.00260 -0.00167 0.00641
Br23 0.00003 0.00056 -0.00014
Br24 0.00300 -0.00710 0.00178
Br25 0.00129 0.00070 -0.00118
Br26 0.00006 -0.00089 -0.00047
Br27 0.00037 0.00046 -0.00007
Br28 -0.00113 -0.00018 0.00005
Rb1 -0.00109 0.00009 0.00000
Rb2 0.00040 0.00016 0.00013
Rb3 0.00059 -0.00034 -0.00025
Sb1 -0.00163 0.00059 0.00041
Sb2 -0.00191 0.00125 0.00182
Sb3 0.01008 -0.00755 0.00602
Sb4 0.00058 0.00032 -0.00013
Sb5 -0.00053 0.00100 0.00185

Br11 moved by -0.01500 0.00000 0.00002
Br1 -0.00027 -0.00073 0.00059
Br2 -0.00173 0.00233 0.00084
Br3 0.00142 -0.00010 0.00072
Br4 -0.00061 -0.00009 0.00006
Br5 0.00003 0.00018 0.00042
Br6 -0.00361 -0.00128 0.00709
Br7 0.00048 0.00031 -0.00064
Br8 -0.00053 0.00003 0.00046
Br9 -0.00077 -0.00046 0.00006
Br10 0.00045 -0.00042 -0.00061
Br11 0.03060 -0.00672 0.00519
Br12 -0.00016 -0.00072 0.00029
Br13 0.00019 -0.00038 0.00023
Br14 -0.00258 -0.00789 0.00049
Br15 -0.00015 -0.00053 -0.00041
Br16 -0.00040 0.00030 -0.00028
Br17 0.00040 -0.00029 0.00002
Br18 -0.00026 -0.00067 -0.00022
Br19 -0.00690 0.00022 -0.00220
Br20 -0.00251 -0.00165 0.00351
Br21 -0.00042 -0.00030 -0.00082
Br22 -0.00129 0.00278 -0.00578
Br23 0.00042 0.00017 -0.00023
Br24 -0.00184 0.00690 -0.00195
Br25 0.00007 0.00007 -0.00035
Br26 0.00047 -0.00097 -0.00046
Br27 0.00006 0.00048 0.00023
Br28 -0.00152 0.00021 0.00045
Rb1 0.00076 0.00037 -0.00003
Rb2 0.00086 0.00034 0.00040
Rb3 -0.00047 -0.00027 -0.00020
Sb1 0.00073 -0.00008 -0.00018
Sb2 0.00013 -0.00152 -0.00146
Sb3 -0.01130 0.00837 -0.00623
Sb4 0.00017 0.00114 -0.00024
Sb5 0.00010 0.00086 0.00124

Br11 moved by 0.00431 0.01437 -0.00003
Br1 0.00002 -0.00031 0.00056
Br2 -0.00195 -0.00010 -0.00273
Br3 0.00051 0.00233 -0.00229
Br4 -0.00049 0.00003 -0.00029
Br5 0.00070 0.00071 -0.00051
Br6 0.00228 0.00061 -0.00284
Br7 0.00116 0.00080 -0.00118
Br8 -0.00007 0.00079 0.00056
Br9 0.00027 0.00163 -0.00052
Br10 0.00061 -0.00063 -0.00083
Br11 -0.00109 -0.08715 0.05893
Br12 0.00000 -0.00034 0.00040
Br13 0.00011 -0.00058 0.00051
Br14 0.00316 0.01322 -0.00547
Br15 -0.00031 -0.00120 -0.00022
Br16 -0.00025 0.00051 -0.00030
Br17 0.00009 -0.00029 0.00010
Br18 0.00038 -0.00102 0.00095
Br19 0.00016 -0.00151 0.00124
Br20 0.00174 0.00132 -0.00159
Br21 -0.00038 -0.00022 -0.00074
Br22 0.00226 -0.00042 0.00194
Br23 -0.00009 0.00077 -0.00011
Br24 -0.00320 0.00537 -0.00253
Br25 0.00125 0.00392 -0.00054
Br26 0.00040 -0.00094 -0.00054
Br27 0.00037 0.00091 0.00005
Br28 -0.00137 -0.00022 0.00004
Rb1 -0.00046 0.00039 0.00069
Rb2 0.00059 -0.00043 0.00032
Rb3 0.00030 -0.00136 -0.00018
Sb1 -0.00033 -0.00285 0.00069
Sb2 -0.00130 0.00119 0.00253
Sb3 -0.00474 0.06373 -0.04718
Sb4 0.00053 -0.00055 0.00002
Sb5 -0.00085 0.00189 0.00105

Br11 moved by -0.00431 -0.01437 0.00003
Br1 0.00006 -0.00123 0.00056
Br2 0.00162 0.00046 0.00418
Br3 0.00107 -0.00361 0.00446
Br4 -0.00052 -0.00019 -0.00001
Br5 0.00013 0.00011 0.00063
Br6 -0.00158 0.00066 0.00335
Br7 0.00042 0.00027 -0.00054
Br8 -0.00030 -0.00070 0.00048
Br9 -0.00062 -0.00253 0.00059
Br10 0.00052 -0.00039 -0.00069
Br11 0.00182 0.08539 -0.05721
Br12 -0.00043 -0.00102 0.00013
Br13 0.00019 -0.00056 0.00038
Br14 -0.00526 -0.01267 0.00348
Br15 -0.00023 0.00001 -0.00056
Br16 -0.00024 -0.00007 -0.00019
Br17 0.00025 -0.00038 -0.00038
Br18 -0.00022 -0.00088 -0.00062
Br19 -0.00204 0.00169 -0.00270
Br20 -0.00014 -0.00153 0.00326
Br21 -0.00037 -0.00035 -0.00071
Br22 -0.00090 0.00148 -0.00115
Br23 0.00053 -0.00003 -0.00025
Br24 0.00426 -0.00557 0.00235
Br25 0.00008 -0.00326 -0.00099
Br26 0.00012 -0.00092 -0.00038
Br27 0.00006 0.00003 0.00011
Br28 -0.00128 0.00026 0.00047
Rb1 0.00012 0.00008 -0.00071
Rb2 0.00066 0.00094 0.00021
Rb3 -0.00017 0.00073 -0.00025
Sb1 -0.00056 0.00334 -0.00045
Sb2 -0.00041 -0.00154 -0.00220
Sb3 0.00275 -0.06000 0.04371
Sb4 0.00022 0.00201 -0.00040
Sb5 0.00040 -0.00005 0.00204

Br11 moved by 0.00506 0.00530 0.01309
Br1 0.00026 -0.00060 0.00048
Br2 0.00142 -0.00198 0.00127
Br3 0.00060 -0.00274 0.00208
Br4 -0.00049 -0.00011 -0.00003
Br5 0.00034 -0.00004 0.00107
Br6 -0.00330 -0.00258 0.00480
Br7 0.00087 0.00066 -0.00108
Br8 -0.00007 -0.00022 0.00027
Br9 0.00008 -0.00050 0.00004
Br10 0.00039 -0.00033 -0.00070
Br11 -0.01264 0.02456 -0.04704
Br12 -0.00011 -0.00066 0.00050
Br13 0.00013 -0.00062 0.00067
Br14 0.00164 0.00625 -0.00340
Br15 -0.00033 -0.00065 -0.00041
Br16 -0.00028 0.00023 -0.00038
Br17 0.00006 -0.00040 -0.00006
Br18 0.00119 -0.00066 0.00301
Br19 0.00139 0.00113 -0.00150
Br20 0.00273 -0.00082 0.00169
Br21 -0.00033 -0.00039 -0.00045
Br22 0.00499 -0.00430 0.00834
Br23 0.00000 0.00042 0.00011
Br24 -0.00151 0.00125 -0.00134
Br25 0.00160 0.00049 -0.00176
Br26 0.00003 -0.00091 -0.00050
Br27 0.00040 0.00040 -0.00029
Br28 -0.00118 -0.00011 0.00027
Rb1 -0.00041 0.00090 0.00056
Rb2 0.00045 0.00032 -0.00020
Rb3 0.00029 -0.00046 -0.00024
Sb1 -0.00166 0.00084 0.00182
Sb2 -0.00177 0.00160 0.00133
Sb3 0.00484 -0.02176 0.03171
Sb4 0.00040 0.00123 -0.00150
Sb5 -0.00001 0.00054 0.00087

Br11 moved by -0.00506 -0.00530 -0.01309
Br1 -0.00019 -0.00094 0.00063
Br2 -0.00175 0.00226 0.00016
Br3 0.00099 0.00147 0.00010
Br4 -0.00051 -0.00004 -0.00028
Br5 0.00049 0.00088 -0.00098
Br6 0.00412 0.00392 -0.00433
Br7 0.00070 0.00041 -0.00065
Br8 -0.00031 0.00032 0.00078
Br9 -0.00045 -0.00042 0.00004
Br10 0.00074 -0.00069 -0.00081
Br11 0.01295 -0.02410 0.04605
Br12 -0.00032 -0.00069 0.00004
Br13 0.00017 -0.00051 0.00022
Br14 -0.00399 -0.00623 0.00148
Br15 -0.00021 -0.00054 -0.00037
Br16 -0.00021 0.00021 -0.00011
Br17 0.00027 -0.00028 -0.00021
Br18 -0.00097 -0.00124 -0.00255
Br19 -0.00334 -0.00099 0.00010
Br20 -0.00112 0.00063 -0.00005
Br21 -0.00043 -0.00018 -0.00100
Br22 -0.00388 0.00550 -0.00791
Br23 0.00044 0.00032 -0.00048
Br24 0.00270 -0.00159 0.00120
Br25 -0.00023 0.00033 0.00024
Br26 0.00051 -0.00095 -0.00042
Br27 0.00003 0.00054 0.00046
Br28 -0.00147 0.00014 0.00025
Rb1 0.00009 -0.00045 -0.00060
Rb2 0.00080 0.00018 0.00074
Rb3 -0.00017 -0.00016 -0.00021
Sb1 0.00078 -0.00036 -0.00162
Sb2 0.00001 -0.00185 -0.00095
Sb3 -0.00617 0.02359 -0.03230
Sb4 0.00035 0.00021 0.00116
Sb5 -0.00042 0.00131 0.00221

Br12 moved by 0.01500 0.00000 -0.00002
Br1 0.00023 -0.00071 0.00076
Br2 -0.00011 0.00020 0.00078
Br3 0.00050 -0.00054 0.00130
Br4 -0.00142 -0.00175 -0.00214
Br5 0.00204 0.00086 0.00437
Br6 -0.00022 0.00101 0.00019
Br7 0.00086 0.00056 -0.00092
Br8 0.00049 -0.00022 0.00153
Br9 0.00341 0.00006 0.00278
Br10 0.00152 0.00041 -0.00198
Br11 0.00010 0.00089 -0.00059
Br12 -0.06860 -0.02410 -0.03105
Br13 0.00472 0.00470 0.00270
Br14 -0.00153 0.00010 -0.00082
Br15 0.00081 0.00206 -0.00138
Br16 -0.00027 0.00032 -0.00024
Br17 0.00085 -0.00037 0.00029
Br18 0.00005 -0.00076 0.00015
Br19 -0.00152 0.00064 -0.00136
Br20 0.00148 0.00022 0.00084
Br21 0.00300 0.00210 0.00250
Br22 0.00056 0.00096 0.00070
Br23 0.01323 0.00212 0.00260
Br24 -0.00072 0.00040 0.00053
Br25 0.00100 0.00025 -0.00089
Br26 0.00047 -0.00114 -0.00037
Br27 0.00039 0.00053 0.00022
Br28 -0.00155 -0.00001 0.00022
Rb1 -0.00022 -0.00013 -0.00019
Rb2 0.00154 -0.00162 -0.00021
Rb3 0.00266 0.00053 -0.00267
Sb1 -0.00129 -0.00014 0.00001
Sb2 -0.00159 -0.00032 0.00021
Sb3 0.00116 -0.00064 -0.00138
Sb4 0.04054 0.01767 0.02052
Sb5 -0.00256 -0.00414 0.00299

Br12 moved by -0.01500 0.00000 0.00002
Br1 -0.00015 -0.00083 0.00036
Br2 -0.00024 0.00011 0.00065
Br3 0.00108 -0.00071 0.00085
Br4 0.00038 0.00156 0.00180
Br5 -0.00122 -0.00006 -0.00418
Br6 0.00092 0.00030 0.00037
Br7 0.00071 0.00051 -0.00079
Br8 -0.00085 0.00032 -0.00048
Br9 -0.00387 -0.00098 -0.00284
Br10 -0.00039 -0.00146 0.00049
Br11 0.00021 0.00040 -0.00068
Br12 0.06610 0.02117 0.02997
Br13 -0.00438 -0.00567 -0.00184
Br14 -0.00086 -0.00009 -0.00110
Br15 -0.00134 -0.00325 0.00059
Br16 -0.00021 0.00012 -0.00026
Br17 -0.00051 -0.00032 -0.00055
Br18 0.00014 -0.00116 0.00020
Br19 -0.00042 -0.00049 -0.00009
Br20 0.00017 -0.00042 0.00082
Br21 -0.00377 -0.00267 -0.00394
Br22 0.00077 0.00015 0.00003
Br23 -0.01223 -0.00141 -0.00294
Br24 0.00191 -0.00070 -0.00066
Br25 0.00037 0.00054 -0.00064
Br26 0.00006 -0.00073 -0.00056
Br27 0.00003 0.00040 -0.00007
Br28 -0.00110 0.00005 0.00029
Rb1 -0.00012 0.00059 0.00016
Rb2 -0.00043 0.00225 0.00077
Rb3 -0.00248 -0.00112 0.00213
Sb1 0.00036 0.00063 0.00022
Sb2 -0.00016 0.00002 0.00012
Sb3 -0.00253 0.00178 0.00087
Sb4 -0.03801 -0.01493 -0.01912
Sb5 0.00208 0.00608 0.00007

Br12 moved by 0.00431 0.01437 -0.00003
Br1 0.00023 -0.00061 0.00047
Br2 -0.00007 0.00054 0.00112
Br3 0.00052 -0.00080 0.00162
Br4 0.00133 0.00374 0.00635
Br5 -0.00121 0.00023 -0.00320
Br6 -0.00049 0.00104 0.00025
Br7 0.00097 0.00087 -0.00091
Br8 -0.00051 0.00081 -0.00080
Br9 0.00261 -0.00110 0.00326
Br10 0.00173 -0.00022 -0.00216
Br11 0.00018 0.00104 -0.00075
Br12 -0.04199 -0.04962 -0.02504
Br13 0.01075 0.00914 0.00237
Br14 -0.00121 0.00020 -0.00068
Br15 0.00183 0.00475 -0.00243
Br16 -0.00036 0.00019 -0.00011
Br17 0.00128 -0.00086 0.00091
Br18 -0.00015 -0.00084 0.00009
Br19 -0.00181 0.00057 -0.00142
Br20 0.00173 0.00038 0.00084
Br21 0.00278 0.00100 0.00190
Br22 0.00055 0.00074 0.00069
Br23 0.00143 -0.00055 0.00055
Br24 -0.00026 0.00121 0.00149
Br25 0.00101 -0.00002 -0.00083
Br26 0.00015 -0.00107 -0.00038
Br27 0.00077 0.00054 0.00065
Br28 -0.00136 0.00004 0.00022
Rb1 -0.00046 0.00014 -0.00055
Rb2 -0.00193 0.00287 0.00106
Rb3 0.00164 0.00061 -0.00175
Sb1 -0.00090 0.00202 -0.00029
Sb2 -0.00143 -0.00143 0.00006
Sb3 0.00077 -0.00031 -0.00157
Sb4 0.02581 0.02586 0.01721
Sb5 -0.00394 -0.00112 0.00175

Br12 moved by -0.00431 -0.01437 0.00003
Br1 -0.00015 -0.00093 0.00065
Br2 -0.00028 -0.00024 0.00030
Br3 0.00106 -0.00043 0.00052
Br4 -0.00236 -0.00383 -0.00651
Br5 0.00199 0.00061 0.00323
Br6 0.00118 0.00027 0.00030
Br7 0.00059 0.00019 -0.00080
Br8 0.00016 -0.00069 0.00186
Br9 -0.00299 0.00025 -0.00324
Br10 -0.00063 -0.00079 0.00069
Br11 0.00014 0.00024 -0.00052
Br12 0.04000 0.04741 0.02432
Br13 -0.01013 -0.00985 -0.00154
Br14 -0.00118 -0.00020 -0.00124
Br15 -0.00244 -0.00612 0.00171
Br16 -0.00012 0.00025 -0.00038
Br17 -0.00098 0.00019 -0.00121
Br18 0.00034 -0.00108 0.00026
Br19 -0.00014 -0.00043 -0.00002
Br20 -0.00009 -0.00058 0.00082
Br21 -0.00355 -0.00159 -0.00336
Br22 0.00078 0.00036 0.00003
Br23 -0.00105 0.00125 -0.00094
Br24 0.00150 -0.00156 -0.00170
Br25 0.00035 0.00082 -0.00068
Br26 0.00037 -0.00079 -0.00055
Br27 -0.00035 0.00041 -0.00051
Br28 -0.00129 -0.00001 0.00029
Rb1 0.00012 0.00033 0.00053
Rb2 0.00312 -0.00234 -0.00051
Rb3 -0.00150 -0.00125 0.00127
Sb1 -0.00007 -0.00158 0.00049
Sb2 -0.00030 0.00115 0.00028
Sb3 -0.00218 0.00148 0.00109
Sb4 -0.02354 -0.02384 -0.01627
Sb5 0.00358 0.00296 0.00133

Br12 moved by 0.00506 0.00530 0.01309
Br1 0.00020 -0.00073 0.00085
Br2 -0.00010 0.00034 0.00075
Br3 0.00042 -0.00060 0.00160
Br4 0.00212 0.00696 0.00752
Br5 0.00629 -0.00045 0.00794
Br6 -0.00018 0.00111 0.00031
Br7 0.00091 0.00082 -0.00100
Br8 0.00096 -0.00072 0.00204
Br9 0.00393 -0.00021 0.00395
Br10 0.00112 -0.00073 -0.00150
Br11 0.00013 0.00098 -0.00048
Br12 -0.05934 -0.03939 -0.06562
Br13 0.00405 0.00120 0.00145
Br14 -0.00135 0.00027 -0.00068
Br15 0.00095 0.00252 -0.00153
Br16 -0.00022 0.00031 -0.00006
Br17 0.00069 -0.00017 0.00019
Br18 -0.00013 -0.00075 0.00007
Br19 -0.00138 0.00066 -0.00131
Br20 0.00122 0.00029 0.00070
Br21 0.00440 0.00224 0.00236
Br22 0.00058 0.00121 0.00089
Br23 0.00184 0.00071 -0.00030
Br24 -0.00080 0.00186 0.00208
Br25 0.00093 0.00032 -0.00073
Br26 0.00066 -0.00112 -0.00037
Br27 0.00071 0.00073 0.00079
Br28 -0.00168 -0.00009 0.00024
Rb1 -0.00053 -0.00017 -0.00092
Rb2 -0.00102 0.00209 0.00111
Rb3 0.00004 -0.00017 0.00030
Sb1 -0.00192 0.00010 -0.00098
Sb2 -0.00144 -0.00105 0.00053
Sb3 0.00127 -0.00118 -0.00235
Sb4 0.03950 0.02739 0.03819
Sb5 -0.00281 -0.00456 0.00396

Br12 moved by -0.00506 -0.00530 -0.01309
Br1 -0.00012 -0.00081 0.00028
Br2 -0.00026 -0.00004 0.00067
Br3 0.00116 -0.00064 0.00054
Br4 -0.00315 -0.00681 -0.00750
Br5 -0.00529 0.00116 -0.00752
Br6 0.00088 0.00020 0.00025
Br7 0.00066 0.00025 -0.00072
Br8 -0.00134 0.00084 -0.00100
Br9 -0.00444 -0.00073 -0.00400
Br10 0.00001 -0.00027 -0.00002
Br11 0.00019 0.00030 -0.00079
Br12 0.05555 0.03606 0.06379
Br13 -0.00372 -0.00226 -0.00064
Br14 -0.00103 -0.00027 -0.00123
Br15 -0.00148 -0.00370 0.00074
Br16 -0.00026 0.00013 -0.00042
Br17 -0.00035 -0.00053 -0.00044
Br18 0.00031 -0.00117 0.00028
Br19 -0.00056 -0.00051 -0.00015
Br20 0.00042 -0.00049 0.00096
Br21 -0.00514 -0.00280 -0.00381
Br22 0.00075 -0.00011 -0.00017
Br23 -0.00134 -0.00001 -0.00012
Br24 0.00205 -0.00224 -0.00230
Br25 0.00045 0.00047 -0.00080
Br26 -0.00012 -0.00075 -0.00056
Br27 -0.00028 0.00022 -0.00063
Br28 -0.00098 0.00012 0.00027
Rb1 0.00020 0.00062 0.00088
Rb2 0.00227 -0.00158 -0.00058
Rb3 0.00013 -0.00043 -0.00080
Sb1 0.00099 0.00041 0.00116
Sb2 -0.00032 0.00075 -0.00019
Sb3 -0.00269 0.00233 0.00185
Sb4 -0.03550 -0.02416 -0.03635
Sb5 0.00235 0.00641 -0.00093

Br13 moved by 0.01500 0.00000 -0.00002
Br1 0.00062 -0.00072 0.00042
Br2 0.00323 -0.00306 0.00007
Br3 0.00120 -0.00055 0.00108
Br4 0.00231 0.00186 -0.00784
Br5 -0.00034 0.00075 -0.00027
Br6 0.00046 0.00068 0.00009
Br7 0.00076 0.00044 -0.00086
Br8 0.00163 0.00130 0.00169
Br9 -0.00018 -0.00076 0.00020
Br10 0.00071 -0.00043 -0.00092
Br11 0.00012 0.00061 -0.00063
Br12 0.00431 0.00879 -0.00090
Br13 -0.03078 -0.00184 0.00520
Br14 -0.00131 -0.00008 -0.00095
Br15 0.00009 0.00023 -0.00068
Br16 -0.00049 0.00041 -0.00011
Br17 0.00043 -0.00027 -0.00004
Br18 0.00031 -0.00124 0.00017
Br19 0.00059 0.00210 -0.00167
Br20 0.00063 -0.00076 0.00113
Br21 0.00073 -0.00281 0.00675
Br22 0.00087 0.00063 0.00052
Br23 0.00189 -0.00781 0.00097
Br24 0.00043 -0.00003 -0.00002
Br25 0.00402 -0.00129 -0.00324
Br26 0.00014 -0.00090 -0.00052
Br27 -0.00008 0.00008 -0.00018
Br28 -0.00125 0.00002 0.00027
Rb1 0.00028 0.00018 0.00000
Rb2 -0.00155 0.00053 0.00011
Rb3 0.00053 -0.00018 -0.00022
Sb1 -0.00083 0.00080 0.00006
Sb2 -0.00100 -0.00014 0.00037
Sb3 -0.00059 0.00041 -0.00026
Sb4 0.01307 0.00364 -0.00188
Sb5 -0.00096 -0.00059 0.00207

Br13 moved by -0.01500 0.00000 0.00002
Br1 -0.00055 -0.00081 0.00069
Br2 -0.00367 0.00346 0.00133
Br3 0.00037 -0.00068 0.00105
Br4 -0.00335 -0.00202 0.00765
Br5 0.00118 0.00013 0.00034
Br6 0.00020 0.00066 0.00046
Br7 0.00081 0.00062 -0.00086
Br8 -0.00204 -0.00122 -0.00068
Br9 -0.00017 -0.00017 -0.00012
Br10 0.00042 -0.00058 -0.00060
Br11 0.00020 0.00067 -0.00064
Br12 -0.00478 -0.01027 0.00142
Br13 0.03122 0.00049 -0.00405
Br14 -0.00108 0.00008 -0.00096
Br15 -0.00063 -0.00143 -0.00011
Br16 0.00001 0.00002 -0.00038
Br17 -0.00010 -0.00040 -0.00023
Br18 -0.00012 -0.00068 0.00018
Br19 -0.00261 -0.00188 0.00016
Br20 0.00108 0.00058 0.00052
Br21 -0.00149 0.00223 -0.00811
Br22 0.00046 0.00049 0.00021
Br23 -0.00147 0.00847 -0.00134
Br24 0.00078 -0.00029 -0.00015
Br25 -0.00260 0.00206 0.00164
Br26 0.00039 -0.00096 -0.00041
Br27 0.00050 0.00085 0.00034
Br28 -0.00140 0.00001 0.00024
Rb1 -0.00061 0.00027 -0.00002
Rb2 0.00282 -0.00003 0.00042
Rb3 -0.00041 -0.00042 -0.00022
Sb1 -0.00007 -0.00028 0.00014
Sb2 -0.00075 -0.00013 -0.00001
Sb3 -0.00079 0.00070 -0.00024
Sb4 -0.01227 -0.00198 0.00134
Sb5 0.00052 0.00244 0.00101

Br13 moved by 0.00431 0.01437 -0.00003
Br1 0.00055 -0.00064 -0.00012
Br2 -0.00219 0.00188 0.00175
Br3 0.00087 -0.00091 0.00102
Br4 -0.00175 0.00078 -0.00140
Br5 0.00062 0.00338 -0.00325
Br6 0.00085 0.00045 0.00022
Br7 0.00077 0.00058 -0.00081
Br8 0.00085 -0.00044 0.00113
Br9 -0.00012 -0.00146 0.00083
Br10 0.00057 0.00001 -0.00114
Br11 -0.00003 0.00067 -0.00065
Br12 0.00586 0.00982 -0.00332
Br13 -0.00969 -0.07990 0.04316
Br14 -0.00110 0.00000 -0.00095
Br15 0.00014 0.00149 -0.00114
Br16 -0.00042 0.00008 -0.00027
Br17 -0.00011 -0.00029 -0.00028
Br18 -0.00045 -0.00031 0.00001
Br19 0.00009 0.00292 -0.00220
Br20 0.00027 -0.00012 0.00113
Br21 0.00184 -0.00110 0.00240
Br22 0.00074 0.00041 0.00048
Br23 -0.00328 0.00730 -0.00388
Br24 0.00038 -0.00013 0.00004
Br25 0.00180 -0.00204 -0.00064
Br26 -0.00025 -0.00096 -0.00045
Br27 0.00021 -0.00005 -0.00024
Br28 -0.00105 0.00004 0.00031
Rb1 -0.00001 0.00062 -0.00036
Rb2 -0.00057 0.00141 0.00001
Rb3 0.00028 0.00203 0.00072
Sb1 -0.00131 0.00326 0.00092
Sb2 -0.00066 -0.00124 -0.00055
Sb3 -0.00080 0.00077 -0.00024
Sb4 0.00761 0.05309 -0.03530
Sb5 -0.00051 -0.00143 0.00303

Br13 moved by -0.00431 -0.01437 0.00003
Br1 -0.00048 -0.00089 0.00125
Br2 0.00181 -0.00159 -0.00034
Br3 0.00072 -0.00034 0.00113
Br4 0.00070 -0.00087 0.00114
Br5 0.00021 -0.00253 0.00334
Br6 -0.00015 0.00085 0.00033
Br7 0.00080 0.00049 -0.00090
Br8 -0.00119 0.00061 -0.00006
Br9 -0.00024 0.00056 -0.00078
Br10 0.00055 -0.00103 -0.00036
Br11 0.00034 0.00060 -0.00062
Br12 -0.00667 -0.01165 0.00387
Br13 0.01021 0.08168 -0.04499
Br14 -0.00129 -0.00001 -0.00097
Br15 -0.00068 -0.00266 0.00037
Br16 -0.00006 0.00036 -0.00022
Br17 0.00045 -0.00039 0.00000
Br18 0.00064 -0.00161 0.00035
Br19 -0.00199 -0.00267 0.00069
Br20 0.00134 -0.00006 0.00053
Br21 -0.00256 0.00058 -0.00384
Br22 0.00059 0.00069 0.00024
Br23 0.00396 -0.00683 0.00352
Br24 0.00084 -0.00021 -0.00022
Br25 -0.00047 0.00285 -0.00082
Br26 0.00077 -0.00091 -0.00047
Br27 0.00021 0.00099 0.00039
Br28 -0.00160 -0.00001 0.00020
Rb1 -0.00033 -0.00015 0.00032
Rb2 0.00184 -0.00092 0.00054
Rb3 -0.00016 -0.00274 -0.00125
Sb1 0.00038 -0.00285 -0.00072
Sb2 -0.00110 0.00095 0.00089
Sb3 -0.00059 0.00042 -0.00025
Sb4 -0.00690 -0.05404 0.03767
Sb5 0.00009 0.00332 0.00005

Br13 moved by 0.00506 0.00530 0.01309
Br1 -0.00009 -0.00091 0.00144
Br2 -0.00029 -0.00006 -0.00009
Br3 0.00123 -0.00072 0.00243
Br4 -0.00419 -0.00321 0.00396
Br5 -0.00008 -0.00158 0.00065
Br6 0.00038 0.00063 0.00038
Br7 0.00095 0.00077 -0.00108
Br8 0.00138 0.00183 0.00189
Br9 -0.00028 -0.00031 -0.00003
Br10 0.00060 -0.00052 -0.00064
Br11 0.00026 0.00066 -0.00049
Br12 0.00511 0.00666 -0.00152
Br13 -0.00667 0.00855 -0.04014
Br14 -0.00111 0.00006 -0.00066
Br15 0.00000 0.00022 -0.00043
Br16 -0.00036 0.00045 0.00005
Br17 0.00027 -0.00020 -0.00004
Br18 0.00010 -0.00101 0.00009
Br19 0.00040 0.00033 -0.00019
Br20 0.00016 -0.00019 0.00106
Br21 0.00333 -0.00588 0.00953
Br22 0.00087 0.00057 0.00063
Br23 -0.00250 0.00196 -0.00183
Br24 0.00049 0.00002 0.00020
Br25 -0.00066 0.00173 0.00025
Br26 0.00074 -0.00096 -0.00049
Br27 0.00028 0.00061 0.00040
Br28 -0.00164 0.00003 0.00023
Rb1 0.00004 0.00011 -0.00074
Rb2 -0.00012 0.00051 0.00120
Rb3 0.00023 -0.00002 -0.00012
Sb1 -0.00047 -0.00179 -0.00102
Sb2 -0.00121 -0.00049 0.00078
Sb3 -0.00078 0.00090 -0.00152
Sb4 0.00416 -0.00862 0.02399
Sb5 -0.00055 -0.00014 0.00183

Br13 moved by -0.00506 -0.00530 -0.01309
Br1 0.00016 -0.00061 -0.00034
Br2 -0.00003 0.00035 0.00152
Br3 0.00035 -0.00052 -0.00029
Br4 0.00310 0.00302 -0.00424
Br5 0.00091 0.00244 -0.00058
Br6 0.00029 0.00070 0.00017
Br7 0.00062 0.00029 -0.00064
Br8 -0.00181 -0.00176 -0.00089
Br9 -0.00007 -0.00062 0.00012
Br10 0.00053 -0.00050 -0.00089
Br11 0.00006 0.00063 -0.00079
Br12 -0.00558 -0.00804 0.00207
Br13 0.00711 -0.00916 0.04090
Br14 -0.00128 -0.00006 -0.00126
Br15 -0.00054 -0.00141 -0.00034
Br16 -0.00012 -0.00002 -0.00054
Br17 0.00007 -0.00047 -0.00023
Br18 0.00009 -0.00091 0.00026
Br19 -0.00241 -0.00017 -0.00133
Br20 0.00153 0.00002 0.00061
Br21 -0.00390 0.00518 -0.01067
Br22 0.00046 0.00054 0.00010
Br23 0.00292 -0.00114 0.00144
Br24 0.00072 -0.00034 -0.00037
Br25 0.00203 -0.00095 -0.00178
Br26 -0.00022 -0.00091 -0.00043
Br27 0.00015 0.00032 -0.00024
Br28 -0.00101 0.00000 0.00028
Rb1 -0.00037 0.00035 0.00071
Rb2 0.00139 -0.00001 -0.00066
Rb3 -0.00011 -0.00069 -0.00043
Sb1 -0.00044 0.00233 0.00124
Sb2 -0.00054 0.00019 -0.00044
Sb3 -0.00061 0.00023 0.00102
Sb4 -0.00353 0.00969 -0.02430
Sb5 0.00011 0.00201 0.00125

Br14 moved by 0.01500 0.00000 -0.00002
Br1 0.00019 -0.00075 0.00063
Br2 -0.00025 0.00002 0.00042
Br3 0.00453 -0.00030 0.00835
Br4 -0.00043 -0.00001 -0.00024
Br5 0.00017 0.00047 0.00034
Br6 0.00045 -0.00186 -0.00183
Br7 0.00011 -0.00024 -0.00043
Br8 -0.00007 0.00018 0.00061
Br9 0.00403 0.00268 0.00120
Br10 0.00038 -0.00046 -0.00064
Br11 0.00156 0.00458 0.00045
Br12 -0.00055 -0.00059 0.00017
Br13 0.00004 -0.00044 0.00053
Br14 -0.07860 -0.02887 -0.03795
Br15 -0.00034 -0.00107 -0.00014
Br16 -0.00011 0.00024 -0.00029
Br17 0.00443 -0.00077 0.00278
Br18 0.00051 -0.00129 0.00028
Br19 -0.00116 -0.00012 -0.00072
Br20 0.00093 -0.00090 0.00025
Br21 -0.00037 0.00025 -0.00059
Br22 0.00348 0.00299 0.00330
Br23 -0.00139 0.00086 0.00033
Br24 0.01421 0.00226 0.00233
Br25 0.00071 0.00070 -0.00053
Br26 0.00026 -0.00095 -0.00047
Br27 0.00099 0.00155 0.00004
Br28 -0.00134 -0.00008 0.00021
Rb1 0.00006 0.00004 -0.00153
Rb2 0.00054 0.00005 0.00023
Rb3 0.00327 -0.00409 0.00051
Sb1 -0.00109 -0.00004 -0.00078
Sb2 -0.00040 0.00071 0.00005
Sb3 0.04330 0.02474 0.02192
Sb4 0.00183 -0.00023 -0.00091
Sb5 0.00009 0.00072 0.00210

Br14 moved by -0.01500 0.00000 0.00002
Br1 -0.00012 -0.00078 0.00050
Br2 -0.00010 0.00029 0.00100
Br3 -0.00297 -0.00088 -0.00638
Br4 -0.00057 -0.00015 -0.00006
Br5 0.00067 0.00037 -0.00024
Br6 0.00027 0.00321 0.00241
Br7 0.00146 0.00131 -0.00129
Br8 -0.00030 -0.00007 0.00044
Br9 -0.00427 -0.00347 -0.00110
Br10 0.00074 -0.00055 -0.00086
Br11 -0.00123 -0.00338 -0.00170
Br12 0.00012 -0.00076 0.00035
Br13 0.00027 -0.00070 0.00036
Br14 0.07820 0.03055 0.03778
Br15 -0.00020 -0.00014 -0.00064
Br16 -0.00038 0.00020 -0.00020
Br17 -0.00398 0.00007 -0.00293
Br18 -0.00033 -0.00062 0.00006
Br19 -0.00079 0.00027 -0.00073
Br20 0.00073 0.00067 0.00142
Br21 -0.00038 -0.00083 -0.00087
Br22 -0.00213 -0.00188 -0.00256
Br23 0.00185 -0.00017 -0.00075
Br24 -0.01362 -0.00262 -0.00249
Br25 0.00066 0.00009 -0.00100
Br26 0.00026 -0.00092 -0.00045
Br27 -0.00058 -0.00061 0.00013
Br28 -0.00131 0.00012 0.00030
Rb1 -0.00028 0.00041 0.00140
Rb2 0.00072 0.00045 0.00031
Rb3 -0.00320 0.00360 -0.00097
Sb1 0.00020 0.00054 0.00101
Sb2 -0.00134 -0.00102 0.00028
Sb3 -0.04644 -0.02542 -0.02408
Sb4 -0.00111 0.00170 0.00057
Sb5 -0.00051 0.00111 0.00098

Br14 moved by 0.00431 0.01437 -0.00003
Br1 0.00012 -0.00051 0.00040
Br2 -0.00026 -0.00030 0.00037
Br3 -0.00019 -0.00077 -0.00119
Br4 -0.00051 -0.00013 -0.00014
Br5 0.00001 -0.00014 0.00089
Br6 0.00099 0.00524 0.00629
Br7 0.00047 0.00006 -0.00058
Br8 -0.00033 0.00028 0.00068
Br9 0.00371 0.00242 0.00144
Br10 0.00013 -0.00010 -0.00014
Br11 0.00801 0.01219 -0.00068
Br12 -0.00022 -0.00048 0.00043
Br13 0.00004 -0.00050 0.00056
Br14 -0.05092 -0.06263 -0.03575
Br15 -0.00016 -0.00125 0.00005
Br16 -0.00021 0.00027 -0.00020
Br17 0.00204 0.00047 0.00121
Br18 0.00040 -0.00117 0.00015
Br19 -0.00245 0.00039 -0.00119
Br20 0.00146 0.00065 0.00186
Br21 -0.00035 -0.00005 -0.00031
Br22 0.00409 0.00225 0.00331
Br23 -0.00127 0.00164 0.00174
Br24 0.00345 -0.00100 0.00087
Br25 0.00059 0.00106 -0.00020
Br26 0.00018 -0.00095 -0.00043
Br27 0.00134 0.00256 -0.00069
Br28 -0.00132 -0.00008 0.00020
Rb1 -0.00068 0.00086 0.00041
Rb2 0.00057 -0.00004 0.00039
Rb3 -0.00173 0.00251 -0.00046
Sb1 -0.00086 -0.00079 -0.00135
Sb2 -0.00055 0.00067 0.00034
Sb3 0.03360 0.03646 0.02314
Sb4 0.00181 0.00059 -0.00145
Sb5 -0.00102 0.00030 0.00004

Br14 moved by -0.00431 -0.01437 0.00003
Br1 -0.00004 -0.00102 0.00073
Br2 -0.00010 0.00061 0.00106
Br3 0.00183 -0.00044 0.00339
Br4 -0.00050 -0.00003 -0.00016
Br5 0.00082 0.00098 -0.00078
Br6 -0.00024 -0.00403 -0.00592
Br7 0.00110 0.00101 -0.00114
Br8 -0.00004 -0.00018 0.00037
Br9 -0.00393 -0.00324 -0.00132
Br10 0.00100 -0.00092 -0.00138
Br11 -0.00798 -0.01144 -0.00051
Br12 -0.00022 -0.00087 0.00010
Br13 0.00026 -0.00063 0.00034
Br14 0.05097 0.06414 0.03558
Br15 -0.00038 0.00006 -0.00084
Br16 -0.00027 0.00016 -0.00029
Br17 -0.00172 -0.00112 -0.00151
Br18 -0.00023 -0.00074 0.00020
Br19 0.00053 -0.00024 -0.00025
Br20 0.00020 -0.00088 -0.00022
Br21 -0.00040 -0.00051 -0.00113
Br22 -0.00275 -0.00113 -0.00258
Br23 0.00167 -0.00089 -0.00207
Br24 -0.00230 0.00072 -0.00101
Br25 0.00079 -0.00028 -0.00134
Br26 0.00034 -0.00092 -0.00049
Br27 -0.00088 -0.00157 0.00080
Br28 -0.00133 0.00011 0.00031
Rb1 0.00035 -0.00039 -0.00044
Rb2 0.00069 0.00055 0.00015
Rb3 0.00173 -0.00298 0.00001
Sb1 -0.00006 0.00132 0.00154
Sb2 -0.00118 -0.00098 0.00000
Sb3 -0.03726 -0.03661 -0.02533
Sb4 -0.00104 0.00086 0.00108
Sb5 0.00058 0.00153 0.00306

Br14 moved by 0.00506 0.00530 0.01309
Br1 0.00007 -0.00078 0.00037
Br2 -0.00033 -0.00002 0.00042
Br3 0.00928 -0.00170 0.01166
Br4 -0.00035 0.00004 -0.00009
Br5 0.00008 0.00004 0.00091
Br6 0.00134 0.00818 0.00711
Br7 -0.00024 -0.00063 -0.00023
Br8 -0.00006 0.00054 0.00042
Br9 0.00448 0.00416 0.00019
Br10 0.00001 -0.00004 -0.00007
Br11 0.00218 0.00220 -0.00085
Br12 -0.00017 -0.00037 0.00044
Br13 0.00009 -0.00050 0.00080
Br14 -0.06960 -0.05161 -0.07028
Br15 -0.00035 -0.00126 -0.00003
Br16 -0.00026 0.00041 -0.00058
Br17 0.00478 -0.00065 0.00337
Br18 0.00081 -0.00187 0.00084
Br19 -0.00239 0.00063 -0.00166
Br20 0.00234 -0.00042 0.00236
Br21 -0.00042 0.00047 -0.00034
Br22 0.00452 0.00308 0.00318
Br23 -0.00138 0.00244 0.00245
Br24 0.00203 0.00003 -0.00048
Br25 0.00066 0.00078 -0.00061
Br26 0.00023 -0.00096 -0.00048
Br27 0.00094 0.00087 0.00036
Br28 -0.00136 -0.00005 0.00029
Rb1 -0.00222 0.00106 0.00239
Rb2 0.00058 -0.00005 -0.00006
Rb3 0.00108 -0.00140 0.00021
Sb1 -0.00074 -0.00135 0.00147
Sb2 -0.00044 0.00137 -0.00025
Sb3 0.04295 0.03715 0.03814
Sb4 0.00148 -0.00027 -0.00217
Sb5 0.00041 0.00049 0.00078

Br14 moved by -0.00506 -0.00530 -0.01309
Br1 0.00000 -0.00076 0.00075
Br2 -0.00002 0.00032 0.00100
Br3 -0.00798 0.00063 -0.00993
Br4 -0.00066 -0.00020 -0.00021
Br5 0.00075 0.00079 -0.00080
Br6 -0.00057 -0.00718 -0.00685
Br7 0.00182 0.00170 -0.00149
Br8 -0.00030 -0.00042 0.00062
Br9 -0.00472 -0.00497 -0.00015
Br10 0.00111 -0.00097 -0.00144
Br11 -0.00186 -0.00093 -0.00037
Br12 -0.00026 -0.00098 0.00009
Br13 0.00021 -0.00063 0.00009
Br14 0.07057 0.05426 0.07075
Br15 -0.00019 0.00005 -0.00075
Br16 -0.00023 0.00001 0.00008
Br17 -0.00433 -0.00005 -0.00355
Br18 -0.00062 -0.00006 -0.00048
Br19 0.00046 -0.00047 0.00023
Br20 -0.00072 0.00024 -0.00073
Br21 -0.00032 -0.00102 -0.00108
Br22 -0.00318 -0.00196 -0.00244
Br23 0.00179 -0.00165 -0.00275
Br24 -0.00083 -0.00033 0.00035
Br25 0.00070 0.00000 -0.00092
Br26 0.00031 -0.00091 -0.00045
Br27 -0.00054 0.00003 -0.00019
Br28 -0.00130 0.00008 0.00022
Rb1 0.00195 -0.00060 -0.00245
Rb2 0.00068 0.00055 0.00061
Rb3 -0.00096 0.00078 -0.00064
Sb1 -0.00011 0.00188 -0.00121
Sb2 -0.00132 -0.00166 0.00058
Sb3 -0.04782 -0.03866 -0.04061
Sb4 -0.00071 0.00172 0.00181
Sb5 -0.00081 0.00135 0.00232

Br15 moved by 0.01500 0.00000 -0.00002
Br1 0.00004 -0.00102 -0.00038
Br2 0.00118 0.00088 0.00172
Br3 0.00085 -0.00049 0.00097
Br4 -0.00047 -0.00008 0.00001
Br5 0.00059 0.00063 0.00012
Br6 0.00025 0.00073 0.00025
Br7 0.00479 0.00196 -0.00082
Br8 -0.00025 0.00000 0.00043
Br9 -0.00007 -0.00036 0.00000
Br10 -0.00234 -0.00475 0.00190
Br11 0.00004 0.00064 -0.00066
Br12 0.00085 0.00121 0.00047
Br13 0.00051 -0.00026 0.00049
Br14 -0.00126 0.00013 -0.00108
Br15 -0.01987 -0.00748 0.00094
Br16 -0.00009 0.00007 -0.00031
Br17 -0.00235 -0.00708 0.00299
Br18 0.00349 -0.00257 0.00198
Br19 -0.00101 0.00017 -0.00067
Br20 0.00088 -0.00015 0.00081
Br21 0.00000 0.00001 -0.00049
Br22 0.00073 0.00066 0.00040
Br23 0.00037 0.00044 -0.00011
Br24 0.00089 -0.00030 -0.00029
Br25 0.00073 0.00038 -0.00077
Br26 0.00119 -0.00062 0.00035
Br27 0.00022 0.00040 0.00019
Br28 -0.00117 -0.00013 0.00007
Rb1 -0.00018 0.00015 -0.00003
Rb2 0.00074 -0.00009 0.00015
Rb3 0.00000 -0.00035 -0.00004
Sb1 -0.00069 0.00034 0.00038
Sb2 -0.00187 -0.00007 -0.00181
Sb3 -0.00099 0.00046 -0.00001
Sb4 -0.00120 -0.00011 -0.00128
Sb5 0.01545 0.01664 -0.00584

Br15 moved by -0.01500 0.00000 0.00002
Br1 0.00004 -0.00051 0.00151
Br2 -0.00159 -0.00061 -0.00034
Br3 0.00073 -0.00076 0.00118
Br4 -0.00054 -0.00009 -0.00032
Br5 0.00023 0.00019 -0.00002
Br6 0.00044 0.00059 0.00031
Br7 -0.00325 -0.00103 -0.00084
Br8 -0.00014 0.00011 0.00062
Br9 -0.00028 -0.00056 0.00008
Br10 0.00351 0.00374 -0.00343
Br11 0.00028 0.00065 -0.00062
Br12 -0.00130 -0.00261 0.00006
Br13 -0.00021 -0.00089 0.00041
Br14 -0.00112 -0.00013 -0.00083
Br15 0.01966 0.00669 -0.00188
Br16 -0.00040 0.00037 -0.00017
Br17 0.00272 0.00644 -0.00330
Br18 -0.00329 0.00074 -0.00170
Br19 -0.00093 -0.00002 -0.00077
Br20 0.00076 -0.00005 0.00084
Br21 -0.00076 -0.00059 -0.00096
Br22 0.00060 0.00045 0.00033
Br23 0.00007 0.00030 -0.00026
Br24 0.00031 -0.00002 0.00013
Br25 0.00065 0.00040 -0.00076
Br26 -0.00065 -0.00123 -0.00125
Br27 0.00021 0.00054 -0.00002
Br28 -0.00149 0.00017 0.00045
Rb1 -0.00015 0.00031 0.00000
Rb2 0.00052 0.00060 0.00040
Rb3 0.00012 -0.00027 -0.00041
Sb1 -0.00021 0.00016 -0.00017
Sb2 0.00002 -0.00019 0.00220
Sb3 -0.00039 0.00069 -0.00048
Sb4 0.00198 0.00160 0.00094
Sb5 -0.01613 -0.01517 0.00907

Br15 moved by 0.00431 0.01437 -0.00003
Br1 -0.00046 -0.00013 -0.00018
Br2 0.00164 0.00051 0.00174
Br3 0.00078 -0.00034 0.00054
Br4 -0.00064 0.00048 0.00045
Br5 0.00081 0.00120 0.00029
Br6 0.00054 0.00046 0.00052
Br7 0.00090 0.00151 -0.00136
Br8 0.00003 0.00025 0.00038
Br9 -0.00009 -0.00017 -0.00070
Br10 -0.00609 0.00543 0.00580
Br11 0.00006 0.00006 -0.00044
Br12 0.00265 0.00456 0.00087
Br13 0.00105 0.00134 0.00030
Br14 -0.00166 -0.00049 -0.00133
Br15 -0.01291 -0.12660 0.03830
Br16 0.00023 -0.00019 -0.00105
Br17 -0.00848 -0.00129 -0.00637
Br18 0.00300 -0.00352 0.00247
Br19 -0.00042 -0.00018 -0.00090
Br20 0.00006 0.00039 0.00056
Br21 0.00006 0.00003 -0.00035
Br22 0.00097 0.00083 0.00060
Br23 0.00022 0.00080 0.00011
Br24 0.00113 -0.00070 -0.00084
Br25 0.00043 0.00061 -0.00077
Br26 0.00131 -0.00047 0.00056
Br27 -0.00009 0.00022 -0.00044
Br28 -0.00126 -0.00015 -0.00013
Rb1 -0.00016 -0.00013 0.00034
Rb2 0.00099 -0.00103 0.00017
Rb3 -0.00007 -0.00063 0.00028
Sb1 -0.00069 -0.00005 0.00282
Sb2 -0.00666 0.00305 -0.00172
Sb3 -0.00140 0.00169 0.00039
Sb4 -0.00253 -0.00327 -0.00247
Sb5 0.02675 0.11593 -0.03845

Br15 moved by -0.00431 -0.01437 0.00003
Br1 0.00053 -0.00139 0.00126
Br2 -0.00205 -0.00020 -0.00034
Br3 0.00079 -0.00091 0.00160
Br4 -0.00036 -0.00064 -0.00075
Br5 0.00002 -0.00037 -0.00018
Br6 0.00016 0.00085 0.00004
Br7 0.00066 -0.00042 -0.00036
Br8 -0.00041 -0.00014 0.00066
Br9 -0.00027 -0.00075 0.00078
Br10 0.00714 -0.00631 -0.00726
Br11 0.00026 0.00122 -0.00083
Br12 -0.00306 -0.00589 -0.00033
Br13 -0.00075 -0.00252 0.00058
Br14 -0.00073 0.00048 -0.00059
Br15 0.01190 0.11845 -0.03627
Br16 -0.00071 0.00063 0.00057
Br17 0.00872 0.00057 0.00605
Br18 -0.00284 0.00163 -0.00214
Br19 -0.00151 0.00033 -0.00054
Br20 0.00158 -0.00058 0.00109
Br21 -0.00082 -0.00060 -0.00111
Br22 0.00036 0.00028 0.00012
Br23 0.00023 -0.00007 -0.00048
Br24 0.00008 0.00037 0.00067
Br25 0.00095 0.00017 -0.00077
Br26 -0.00076 -0.00139 -0.00145
Br27 0.00052 0.00072 0.00060
Br28 -0.00139 0.00019 0.00063
Rb1 -0.00017 0.00059 -0.00037
Rb2 0.00027 0.00152 0.00037
Rb3 0.00019 0.00001 -0.00072
Sb1 -0.00021 0.00051 -0.00257
Sb2 0.00499 -0.00339 0.00204
Sb3 0.00000 -0.00053 -0.00088
Sb4 0.00326 0.00474 0.00209
Sb5 -0.02656 -0.10718 0.03877

Br15 moved by 0.00506 0.00530 0.01309
Br1 -0.00051 -0.00004 0.00333
Br2 0.00158 0.00071 0.00132
Br3 0.00085 -0.00061 0.00111
Br4 -0.00051 -0.00008 -0.00003
Br5 0.00044 0.00042 0.00006
Br6 0.00051 0.00056 0.00046
Br7 0.00189 0.00054 -0.00080
Br8 -0.00019 -0.00015 0.00060
Br9 -0.00007 -0.00036 0.00000
Br10 0.00032 0.00353 -0.00131
Br11 0.00011 0.00058 -0.00066
Br12 0.00022 0.00004 0.00039
Br13 0.00031 -0.00041 0.00070
Br14 -0.00116 0.00019 -0.00098
Br15 -0.00814 -0.01354 -0.01121
Br16 -0.00011 0.00000 -0.00041
Br17 -0.00105 -0.00775 0.00281
Br18 0.00078 -0.00135 0.00049
Br19 -0.00048 -0.00008 -0.00039
Br20 0.00043 0.00022 0.00082
Br21 -0.00026 -0.00023 -0.00057
Br22 0.00076 0.00059 0.00046
Br23 0.00024 0.00041 -0.00016
Br24 0.00078 -0.00018 -0.00027
Br25 0.00064 0.00019 -0.00058
Br26 0.00132 -0.00034 0.00083
Br27 0.00029 0.00039 -0.00001
Br28 -0.00109 -0.00002 0.00032
Rb1 -0.00016 0.00018 -0.00008
Rb2 0.00066 -0.00003 0.00030
Rb3 0.00005 -0.00026 -0.00011
Sb1 -0.00074 0.00167 -0.00020
Sb2 -0.00177 0.00047 0.00036
Sb3 -0.00098 0.00053 -0.00044
Sb4 -0.00018 0.00064 -0.00074
Sb5 0.00520 0.01356 0.00460

Br15 moved by -0.00506 -0.00530 -0.01309
Br1 0.00055 -0.00146 -0.00208
Br2 -0.00201 -0.00043 0.00007
Br3 0.00073 -0.00063 0.00104
Br4 -0.00050 -0.00009 -0.00028
Br5 0.00039 0.00041 0.00004
Br6 0.00018 0.00076 0.00010
Br7 -0.00031 0.00053 -0.00092
Br8 -0.00019 0.00026 0.00044
Br9 -0.00029 -0.00056 0.00008
Br10 0.00082 -0.00452 -0.00026
Br11 0.00021 0.00071 -0.00062
Br12 -0.00067 -0.00143 0.00014
Br13 -0.00002 -0.00075 0.00019
Br14 -0.00122 -0.00019 -0.00093
Br15 0.00777 0.01285 0.01023
Br16 -0.00038 0.00043 -0.00008
Br17 0.00136 0.00717 -0.00310
Br18 -0.00059 -0.00057 -0.00015
Br19 -0.00148 0.00023 -0.00108
Br20 0.00121 -0.00042 0.00083
Br21 -0.00050 -0.00035 -0.00088
Br22 0.00057 0.00052 0.00027
Br23 0.00020 0.00032 -0.00020
Br24 0.00043 -0.00014 0.00010
Br25 0.00073 0.00059 -0.00095
Br26 -0.00074 -0.00149 -0.00169
Br27 0.00014 0.00055 0.00017
Br28 -0.00156 0.00005 0.00020
Rb1 -0.00017 0.00028 0.00005
Rb2 0.00060 0.00054 0.00024
Rb3 0.00008 -0.00036 -0.00034
Sb1 -0.00017 -0.00115 0.00043
Sb2 0.00005 -0.00078 -0.00002
Sb3 -0.00041 0.00061 -0.00005
Sb4 0.00095 0.00084 0.00041
Sb5 -0.00577 -0.01232 -0.00137

Br16 moved by 0.01500 0.00000 -0.00002
Br1 0.00158 -0.00296 -0.00140
Br2 -0.00002 0.00020 0.00052
Br3 0.00436 -0.00234 -0.00021
Br4 -0.00082 -0.00014 -0.00023
Br5 0.00018 0.00016 0.00003
Br6 0.00032 0.00063 0.00014
Br7 0.00224 0.00138 -0.00184
Br8 -0.00073 0.00239 0.00352
Br9 0.00272 -0.00136 -0.00604
Br10 0.00014 -0.00053 0.00001
Br11 0.00032 0.00059 -0.00072
Br12 -0.00025 -0.00079 0.00035
Br13 -0.00010 -0.00068 0.00045
Br14 -0.00106 -0.00001 -0.00102
Br15 -0.00011 -0.00016 -0.00048
Br16 -0.07760 0.02609 0.03617
Br17 -0.00015 0.00011 -0.00049
Br18 0.00005 -0.00092 0.00016
Br19 -0.00114 0.00023 -0.00081
Br20 0.00099 -0.00015 0.00093
Br21 -0.00157 -0.00078 -0.00173
Br22 0.00078 0.00061 0.00019
Br23 0.00034 -0.00008 -0.00041
Br24 0.00138 -0.00103 -0.00017
Br25 0.00388 -0.00209 -0.00371
Br26 0.00156 0.00179 -0.00147
Br27 0.01388 -0.00260 -0.00241
Br28 -0.00263 -0.00021 0.00052
Rb1 0.00295 0.00435 -0.00068
Rb2 0.00065 0.00048 0.00041
Rb3 0.00111 0.00001 0.00211
Sb1 0.04706 -0.02349 -0.02478
Sb2 -0.00125 -0.00076 -0.00020
Sb3 -0.00156 0.00038 0.00110
Sb4 0.00185 0.00146 0.00060
Sb5 0.00065 0.00020 0.00159

Br16 moved by -0.01500 0.00000 0.00002
Br1 -0.00151 0.00153 0.00249
Br2 -0.00033 0.00010 0.00089
Br3 -0.00270 0.00100 0.00233
Br4 -0.00019 -0.00002 -0.00006
Br5 0.00065 0.00068 0.00008
Br6 0.00038 0.00069 0.00041
Br7 -0.00062 -0.00029 0.00006
Br8 0.00039 -0.00231 -0.00249
Br9 -0.00308 0.00038 0.00626
Br10 0.00099 -0.00048 -0.00153
Br11 0.00000 0.00070 -0.00056
Br12 -0.00018 -0.00056 0.00019
Br13 0.00040 -0.00045 0.00045
Br14 -0.00133 0.00001 -0.00089
Br15 -0.00043 -0.00105 -0.00031
Br16 0.07944 -0.02736 -0.03865
Br17 0.00049 -0.00079 0.00022
Br18 0.00013 -0.00100 0.00018
Br19 -0.00080 -0.00008 -0.00064
Br20 0.00065 -0.00005 0.00072
Br21 0.00082 0.00023 0.00031
Br22 0.00055 0.00050 0.00053
Br23 0.00011 0.00082 0.00006
Br24 -0.00018 0.00071 -0.00001
Br25 -0.00248 0.00287 0.00217
Br26 -0.00107 -0.00365 0.00055
Br27 -0.01410 0.00356 0.00256
Br28 -0.00003 0.00023 -0.00001
Rb1 -0.00332 -0.00401 0.00067
Rb2 0.00062 0.00001 0.00013
Rb3 -0.00084 -0.00062 -0.00242
Sb1 -0.04989 0.02584 0.02683
Sb2 -0.00051 0.00045 0.00055
Sb3 0.00018 0.00077 -0.00157
Sb4 -0.00111 -0.00003 -0.00099
Sb5 -0.00108 0.00166 0.00150

Br16 moved by 0.00431 0.01437 -0.00003
Br1 -0.00499 0.00486 0.00110
Br2 -0.00054 0.00041 0.00146
Br3 -0.00021 0.00023 0.00165
Br4 -0.00070 -0.00004 0.00004
Br5 0.00032 0.00049 -0.00004
Br6 0.00044 0.00081 0.00039
Br7 -0.00015 -0.00062 -0.00051
Br8 -0.00267 0.00512 0.00822
Br9 0.00264 -0.00104 -0.00599
Br10 0.00110 -0.00048 -0.00191
Br11 0.00012 0.00094 -0.00074
Br12 -0.00013 -0.00077 0.00037
Br13 0.00027 -0.00080 0.00071
Br14 -0.00114 0.00005 -0.00078
Br15 -0.00037 -0.00083 -0.00045
Br16 0.00293 -0.04589 -0.01349
Br17 0.00003 -0.00039 -0.00033
Br18 0.00018 -0.00110 0.00026
Br19 -0.00095 0.00009 -0.00070
Br20 0.00086 -0.00011 0.00081
Br21 -0.00022 0.00049 0.00036
Br22 0.00064 0.00072 0.00050
Br23 0.00031 0.00019 -0.00013
Br24 0.00001 0.00084 -0.00047
Br25 -0.00115 0.00062 0.00019
Br26 0.00057 0.00670 -0.00250
Br27 0.00682 -0.00133 -0.00008
Br28 -0.00039 -0.00015 0.00024
Rb1 0.00330 0.00530 -0.00063
Rb2 0.00090 0.00043 -0.00007
Rb3 0.00101 0.00019 0.00158
Sb1 -0.00860 0.02138 0.01095
Sb2 0.00024 0.00116 -0.00048
Sb3 -0.00012 0.00007 -0.00124
Sb4 0.00019 0.00085 -0.00067
Sb5 -0.00056 0.00163 0.00239

Br16 moved by -0.00431 -0.01437 0.00003
Br1 0.00494 -0.00625 -0.00001
Br2 0.00019 -0.00011 -0.00004
Br3 0.00182 -0.00153 0.00051
Br4 -0.00031 -0.00012 -0.00034
Br5 0.00050 0.00034 0.00014
Br6 0.00025 0.00050 0.00017
Br7 0.00170 0.00169 -0.00118
Br8 0.00229 -0.00492 -0.00699
Br9 -0.00298 0.00013 0.00607
Br10 0.00003 -0.00054 0.00040
Br11 0.00020 0.00035 -0.00053
Br12 -0.00030 -0.00059 0.00016
Br13 0.00003 -0.00034 0.00018
Br14 -0.00125 -0.00005 -0.00113
Br15 -0.00017 -0.00036 -0.00034
Br16 -0.00299 0.04638 0.01279
Br17 0.00030 -0.00027 0.00005
Br18 0.00001 -0.00083 0.00009
Br19 -0.00099 0.00006 -0.00075
Br20 0.00078 -0.00009 0.00084
Br21 -0.00054 -0.00108 -0.00183
Br22 0.00069 0.00039 0.00023
Br23 0.00013 0.00054 -0.00024
Br24 0.00122 -0.00119 0.00033
Br25 0.00255 0.00014 -0.00174
Br26 0.00006 -0.00823 0.00146
Br27 -0.00639 0.00229 0.00023
Br28 -0.00227 0.00018 0.00027
Rb1 -0.00386 -0.00522 0.00062
Rb2 0.00036 0.00007 0.00061
Rb3 -0.00090 -0.00083 -0.00202
Sb1 0.00745 -0.02101 -0.01058
Sb2 -0.00199 -0.00144 0.00081
Sb3 -0.00126 0.00110 0.00073
Sb4 0.00057 0.00060 0.00033
Sb5 0.00014 0.00022 0.00070

Br16 moved by 0.00506 0.00530 0.01309
Br1 -0.00046 -0.00253 0.00027
Br2 -0.00047 0.00062 0.00161
Br3 -0.00080 0.00184 0.00041
Br4 -0.00073 0.00006 0.00008
Br5 0.00038 0.00044 0.00032
Br6 0.00006 0.00105 -0.00003
Br7 -0.00015 0.00001 -0.00002
Br8 -0.00322 0.00812 0.00915
Br9 -0.00574 -0.00142 0.00516
Br10 0.00075 -0.00042 -0.00115
Br11 0.00021 0.00068 -0.00082
Br12 -0.00018 -0.00061 0.00045
Br13 0.00026 -0.00074 0.00082
Br14 -0.00118 0.00007 -0.00124
Br15 -0.00033 -0.00129 -0.00029
Br16 0.01553 -0.03266 -0.04468
Br17 0.00055 -0.00069 0.00027
Br18 0.00010 -0.00096 0.00025
Br19 -0.00119 0.00019 -0.00097
Br20 0.00126 -0.00014 0.00119
Br21 -0.00043 0.00088 0.00059
Br22 0.00070 0.00079 0.00026
Br23 0.00010 0.00071 0.00015
Br24 0.00047 -0.00036 -0.00006
Br25 -0.00161 0.00122 -0.00014
Br26 0.00067 0.00097 -0.00139
Br27 0.00876 -0.00069 -0.00203
Br28 -0.00145 -0.00004 0.00042
Rb1 0.00096 0.00171 -0.00004
Rb2 0.00092 0.00017 -0.00046
Rb3 0.00369 0.00061 0.00467
Sb1 -0.01629 0.02122 0.02681
Sb2 -0.00033 0.00006 -0.00091
Sb3 -0.00052 -0.00074 0.00168
Sb4 0.00040 0.00013 -0.00168
Sb5 -0.00067 0.00173 0.00133

Br16 moved by -0.00506 -0.00530 -0.01309
Br1 0.00057 0.00095 0.00084
Br2 0.00011 -0.00031 -0.00020
Br3 0.00240 -0.00311 0.00179
Br4 -0.00027 -0.00022 -0.00039
Br5 0.00045 0.00039 -0.00022
Br6 0.00065 0.00025 0.00060
Br7 0.00176 0.00108 -0.00170
Br8 0.00281 -0.00771 -0.00781
Br9 0.00530 0.00044 -0.00503
Br10 0.00037 -0.00060 -0.00035
Br11 0.00010 0.00060 -0.00046
Br12 -0.00025 -0.00074 0.00008
Br13 0.00004 -0.00039 0.00007
Br14 -0.00120 -0.00007 -0.00067
Br15 -0.00021 0.00011 -0.00050
Br16 -0.01553 0.03268 0.04352
Br17 -0.00022 0.00003 -0.00055
Br18 0.00009 -0.00096 0.00010
Br19 -0.00075 -0.00004 -0.00047
Br20 0.00038 -0.00006 0.00046
Br21 -0.00031 -0.00148 -0.00207
Br22 0.00063 0.00031 0.00047
Br23 0.00035 0.00002 -0.00052
Br24 0.00073 0.00003 -0.00010
Br25 0.00300 -0.00045 -0.00142
Br26 -0.00013 -0.00285 0.00045
Br27 -0.00835 0.00163 0.00222
Br28 -0.00122 0.00008 0.00009
Rb1 -0.00131 -0.00129 0.00003
Rb2 0.00034 0.00034 0.00100
Rb3 -0.00334 -0.00123 -0.00493
Sb1 0.01468 -0.02038 -0.02642
Sb2 -0.00143 -0.00039 0.00124
Sb3 -0.00085 0.00192 -0.00221
Sb4 0.00033 0.00133 0.00132
Sb5 0.00025 0.00010 0.00174

Br17 moved by 0.01500 0.00000 -0.00002
Br1 -0.00008 -0.00095 0.00055
Br2 0.00058 0.00134 -0.00048
Br3 0.00129 -0.00083 0.00136
Br4 -0.00047 0.00002 -0.00023
Br5 0.00080 0.00132 -0.00014
Br6 0.00041 0.00078 0.00050
Br7 0.00072 0.00034 -0.00085
Br8 -0.00055 -0.00050 0.00066
Br9 0.00036 0.00025 0.00033
Br10 -0.00804 0.00179 0.00183
Br11 -0.00008 0.00063 -0.00065
Br12 0.00046 0.00030 0.00021
Br13 0.00041 -0.00094 0.00061
Br14 0.00296 0.00070 0.00229
Br15 -0.00283 -0.00884 0.00253
Br16 -0.00056 0.00018 0.00034
Br17 -0.08955 -0.00531 -0.06660
Br18 0.00584 -0.00231 -0.00023
Br19 0.00008 -0.00155 -0.00101
Br20 0.00033 0.00074 0.00087
Br21 -0.00037 -0.00025 -0.00101
Br22 0.00072 0.00071 0.00054
Br23 0.00072 0.00065 -0.00110
Br24 0.00486 -0.00048 -0.00294
Br25 0.00094 0.00001 -0.00062
Br26 0.00038 -0.00099 -0.00046
Br27 0.00045 0.00045 0.00047
Br28 -0.00123 0.00003 0.00024
Rb1 -0.00010 0.00037 -0.00111
Rb2 0.00064 0.00023 0.00053
Rb3 0.00001 -0.00030 -0.00018
Sb1 -0.00078 0.00193 -0.00221
Sb2 -0.00197 -0.00021 0.00269
Sb3 -0.00166 0.00021 -0.00089
Sb4 -0.00100 0.00008 0.00098
Sb5 0.08632 0.01039 0.06315

Br17 moved by -0.01500 0.00000 0.00002
Br1 0.00015 -0.00059 0.00057
Br2 -0.00093 -0.00106 0.00191
Br3 0.00029 -0.00040 0.00076
Br4 -0.00053 -0.00018 -0.00008
Br5 0.00003 -0.00048 0.00024
Br6 0.00029 0.00053 0.00005
Br7 0.00084 0.00073 -0.00087
Br8 0.00017 0.00060 0.00039
Br9 -0.00074 -0.00119 -0.00023
Br10 0.00904 -0.00279 -0.00338
Br11 0.00040 0.00066 -0.00061
Br12 -0.00089 -0.00165 0.00032
Br13 -0.00012 -0.00020 0.00028
Br14 -0.00545 -0.00072 -0.00430
Br15 0.00224 0.00757 -0.00329
Br16 0.00008 0.00026 -0.00082
Br17 0.08712 0.00441 0.06299
Br18 -0.00579 0.00039 0.00063
Br19 -0.00201 0.00170 -0.00042
Br20 0.00129 -0.00092 0.00076
Br21 -0.00038 -0.00032 -0.00044
Br22 0.00061 0.00040 0.00020
Br23 -0.00029 0.00008 0.00074
Br24 -0.00355 0.00019 0.00268
Br25 0.00044 0.00077 -0.00091
Br26 0.00016 -0.00088 -0.00047
Br27 -0.00002 0.00049 -0.00030
Br28 -0.00142 0.00000 0.00026
Rb1 -0.00024 0.00009 0.00106
Rb2 0.00062 0.00027 0.00001
Rb3 0.00011 -0.00031 -0.00026
Sb1 -0.00011 -0.00140 0.00240
Sb2 0.00024 -0.00006 -0.00238
Sb3 0.00028 0.00095 0.00036
Sb4 0.00176 0.00137 -0.00133
Sb5 -0.08367 -0.00829 -0.05650

Br17 moved by 0.00431 0.01437 -0.00003
Br1 0.00003 -0.00075 0.00037
Br2 0.00136 0.00303 0.00004
Br3 0.00114 -0.00085 0.00142
Br4 -0.00048 -0.00003 -0.00013
Br5 0.00060 0.00077 0.00006
Br6 0.00036 0.00079 0.00054
Br7 0.00090 0.00069 -0.00095
Br8 0.00015 0.00026 0.00075
Br9 0.00057 0.00343 -0.00254
Br10 -0.00007 -0.00006 0.00486
Br11 0.00005 0.00069 -0.00071
Br12 -0.00004 -0.00092 0.00067
Br13 0.00029 -0.00064 0.00061
Br14 -0.00041 0.00110 -0.00056
Br15 -0.00747 -0.00195 -0.00563
Br16 0.00010 0.00001 -0.00057
Br17 -0.02973 -0.02054 -0.02380
Br18 0.00291 -0.00175 0.00006
Br19 -0.00118 0.00197 0.00090
Br20 0.00012 0.00098 0.00087
Br21 -0.00031 -0.00022 -0.00075
Br22 0.00071 0.00060 0.00041
Br23 0.00022 0.00063 0.00001
Br24 0.00253 -0.00083 -0.00111
Br25 0.00031 0.00073 -0.00045
Br26 0.00019 -0.00092 -0.00046
Br27 -0.00012 0.00034 -0.00034
Br28 -0.00118 -0.00003 0.00017
Rb1 -0.00012 0.00031 -0.00043
Rb2 0.00060 -0.00003 0.00022
Rb3 0.00003 -0.00016 -0.00023
Sb1 -0.00083 -0.00007 0.00047
Sb2 -0.00263 -0.00069 0.00198
Sb3 -0.00172 -0.00013 -0.00101
Sb4 -0.00027 0.00033 -0.00038
Sb5 0.03338 0.01389 0.02564

Br17 moved by -0.00431 -0.01437 0.00003
Br1 0.00004 -0.00078 0.00076
Br2 -0.00179 -0.00286 0.00141
Br3 0.00043 -0.00039 0.00071
Br4 -0.00053 -0.00013 -0.00017
Br5 0.00023 0.00006 0.00004
Br6 0.00034 0.00052 0.00001
Br7 0.00067 0.00037 -0.00077
Br8 -0.00053 -0.00016 0.00030
Br9 -0.00090 -0.00421 0.00253
Br10 0.00124 -0.00101 -0.00638
Br11 0.00027 0.00059 -0.00056
Br12 -0.00038 -0.00044 -0.00012
Br13 0.00001 -0.00049 0.00029
Br14 -0.00201 -0.00114 -0.00136
Br15 0.00696 0.00073 0.00490
Br16 -0.00058 0.00042 0.00007
Br17 0.03012 0.02034 0.02355
Br18 -0.00277 -0.00015 0.00029
Br19 -0.00073 -0.00187 -0.00240
Br20 0.00152 -0.00121 0.00077
Br21 -0.00044 -0.00035 -0.00070
Br22 0.00062 0.00050 0.00032
Br23 0.00022 0.00011 -0.00037
Br24 -0.00133 0.00049 0.00094
Br25 0.00106 0.00006 -0.00108
Br26 0.00034 -0.00095 -0.00046
Br27 0.00054 0.00060 0.00049
Br28 -0.00147 0.00006 0.00034
Rb1 -0.00022 0.00015 0.00040
Rb2 0.00067 0.00054 0.00032
Rb3 0.00010 -0.00046 -0.00021
Sb1 -0.00009 0.00057 -0.00025
Sb2 0.00091 0.00039 -0.00168
Sb3 0.00036 0.00132 0.00054
Sb4 0.00101 0.00115 0.00001
Sb5 -0.03388 -0.01237 -0.02246

Br17 moved by 0.00506 0.00530 0.01309
Br1 -0.00019 -0.00063 0.00011
Br2 0.00039 0.00091 -0.00067
Br3 0.00100 -0.00121 0.00251
Br4 -0.00041 0.00002 -0.00028
Br5 0.00077 0.00123 -0.00017
Br6 0.00035 0.00101 0.00102
Br7 0.00032 0.00001 -0.00071
Br8 -0.00063 -0.00068 0.00082
Br9 0.00008 -0.00041 0.00130
Br10 -0.00024 0.00569 0.01563
Br11 -0.00007 0.00092 -0.00064
Br12 0.00037 0.00032 0.00023
Br13 0.00035 -0.00084 0.00067
Br14 0.00251 0.00106 0.00221
Br15 -0.00076 -0.00952 0.00287
Br16 -0.00050 0.00005 0.00033
Br17 -0.09047 -0.01368 -0.09868
Br18 0.00312 -0.00259 0.00050
Br19 -0.00029 0.00094 0.00095
Br20 -0.00036 0.00185 0.00106
Br21 -0.00044 -0.00025 -0.00105
Br22 0.00078 0.00100 0.00085
Br23 0.00044 0.00077 -0.00057
Br24 -0.00024 0.00102 0.00080
Br25 0.00103 -0.00027 -0.00045
Br26 0.00035 -0.00096 -0.00043
Br27 0.00041 0.00035 0.00057
Br28 -0.00122 0.00010 0.00024
Rb1 -0.00022 0.00026 -0.00122
Rb2 0.00067 0.00018 0.00062
Rb3 0.00003 -0.00010 -0.00012
Sb1 -0.00046 0.00255 -0.00319
Sb2 -0.00055 0.00090 0.00240
Sb3 -0.00026 -0.00241 -0.00243
Sb4 -0.00086 0.00010 0.00078
Sb5 0.08519 0.01229 0.07417

Br17 moved by -0.00506 -0.00530 -0.01309
Br1 0.00026 -0.00089 0.00101
Br2 -0.00074 -0.00060 0.00211
Br3 0.00057 -0.00001 -0.00039
Br4 -0.00060 -0.00018 -0.00003
Br5 0.00007 -0.00039 0.00026
Br6 0.00035 0.00030 -0.00046
Br7 0.00126 0.00107 -0.00101
Br8 0.00027 0.00079 0.00024
Br9 -0.00044 -0.00056 -0.00121
Br10 0.00145 -0.00655 -0.01666
Br11 0.00039 0.00037 -0.00063
Br12 -0.00080 -0.00167 0.00030
Br13 -0.00005 -0.00030 0.00022
Br14 -0.00502 -0.00108 -0.00421
Br15 0.00023 0.00824 -0.00363
Br16 0.00002 0.00038 -0.00082
Br17 0.08596 0.01311 0.09430
Br18 -0.00290 0.00068 -0.00016
Br19 -0.00165 -0.00080 -0.00241
Br20 0.00199 -0.00214 0.00050
Br21 -0.00031 -0.00032 -0.00040
Br22 0.00055 0.00011 -0.00011
Br23 0.00001 -0.00004 0.00018
Br24 0.00141 -0.00134 -0.00094
Br25 0.00033 0.00106 -0.00107
Br26 0.00018 -0.00090 -0.00050
Br27 0.00001 0.00059 -0.00040
Br28 -0.00143 -0.00007 0.00027
Rb1 -0.00011 0.00019 0.00121
Rb2 0.00060 0.00032 -0.00008
Rb3 0.00010 -0.00051 -0.00032
Sb1 -0.00043 -0.00202 0.00339
Sb2 -0.00125 -0.00125 -0.00202
Sb3 -0.00113 0.00357 0.00192
Sb4 0.00159 0.00137 -0.00110
Sb5 -0.08071 -0.01049 -0.06734

Br18 moved by 0.01500 0.00000 -0.00002
Br1 -0.00008 -0.00092 0.00080
Br2 0.00083 -0.00646 -0.00549
Br3 0.00090 -0.00091 0.00148
Br4 -0.00001 -0.00063 -0.00036
Br5 0.00052 -0.00166 -0.00025
Br6 0.00028 0.00060 0.00048
Br7 -0.00830 -0.00148 -0.00104
Br8 -0.00056 -0.00009 0.00039
Br9 -0.00015 -0.00072 0.00047
Br10 0.00254 -0.00102 -0.00293
Br11 0.00052 0.00084 0.00038
Br12 -0.00026 -0.00092 0.00013
Br13 0.00037 -0.00120 0.00063
Br14 -0.00077 0.00021 -0.00038
Br15 0.00306 0.00142 -0.00172
Br16 -0.00028 0.00032 -0.00027
Br17 0.00599 0.00089 0.00050
Br18 -0.06427 0.05545 -0.03208
Br19 -0.00115 0.00007 -0.00085
Br20 0.00103 -0.00017 0.00104
Br21 -0.00075 -0.00076 -0.00110
Br22 0.00059 0.00032 0.00032
Br23 0.00062 -0.00034 -0.00067
Br24 0.00058 -0.00006 0.00021
Br25 0.00069 0.00039 -0.00064
Br26 0.00010 -0.00066 -0.00090
Br27 0.00063 0.00064 0.00080
Br28 -0.00116 0.00017 0.00145
Rb1 -0.00015 0.00051 -0.00008
Rb2 0.00105 0.00120 0.00039
Rb3 0.00003 0.00002 -0.00059
Sb1 -0.00057 0.00009 -0.00069
Sb2 0.06310 -0.04905 0.04035
Sb3 -0.00132 0.00090 -0.00200
Sb4 -0.00054 0.00384 0.00020
Sb5 -0.00312 -0.00086 0.00203

Br18 moved by -0.01500 0.00000 0.00002
Br1 0.00015 -0.00061 0.00033
Br2 -0.00118 0.00672 0.00691
Br3 0.00068 -0.00033 0.00066
Br4 -0.00099 0.00047 0.00006
Br5 0.00032 0.00250 0.00036
Br6 0.00041 0.00071 0.00008
Br7 0.00978 0.00257 -0.00070
Br8 0.00018 0.00020 0.00066
Br9 -0.00021 -0.00019 -0.00040
Br10 -0.00147 0.00004 0.00150
Br11 -0.00019 0.00043 -0.00164
Br12 -0.00017 -0.00043 0.00041
Br13 -0.00007 0.00006 0.00027
Br14 -0.00161 -0.00021 -0.00153
Br15 -0.00370 -0.00264 0.00096
Br16 -0.00021 0.00012 -0.00022
Br17 -0.00564 -0.00156 -0.00091
Br18 0.06299 -0.05488 0.03092
Br19 -0.00079 0.00008 -0.00059
Br20 0.00061 -0.00003 0.00062
Br21 0.00000 0.00019 -0.00035
Br22 0.00074 0.00079 0.00041
Br23 -0.00016 0.00106 0.00030
Br24 0.00063 -0.00027 -0.00040
Br25 0.00068 0.00040 -0.00089
Br26 0.00041 -0.00121 0.00000
Br27 -0.00020 0.00030 -0.00064
Br28 -0.00149 -0.00014 -0.00097
Rb1 -0.00018 -0.00005 0.00005
Rb2 0.00021 -0.00070 0.00015
Rb3 0.00009 -0.00064 0.00015
Sb1 -0.00034 0.00040 0.00091
Sb2 -0.06321 0.04626 -0.03844
Sb3 -0.00009 0.00027 0.00151
Sb4 0.00125 -0.00239 -0.00055
Sb5 0.00275 0.00273 0.00103

Br18 moved by 0.00431 0.01437 -0.00003
Br1 -0.00003 -0.00076 0.00050
Br2 -0.00468 0.00659 0.00359
Br3 0.00073 -0.00015 0.00061
Br4 -0.00081 0.00030 -0.00002
Br5 -0.00017 0.00335 0.00104
Br6 0.00021 0.00078 0.00026
Br7 -0.00003 0.00856 -0.00644
Br8 0.00010 0.00016 0.00065
Br9 -0.00017 -0.00035 -0.00016
Br10 -0.00032 -0.00037 0.00021
Br11 -0.00002 0.00071 0.00007
Br12 -0.00004 -0.00068 0.00036
Br13 -0.00006 -0.00001 0.00025
Br14 -0.00139 -0.00006 -0.00162
Br15 -0.00090 -0.00214 0.00027
Br16 -0.00021 0.00010 -0.00021
Br17 0.00055 -0.00040 -0.00106
Br18 0.03414 -0.05832 0.02506
Br19 -0.00099 0.00004 -0.00070
Br20 0.00073 -0.00006 0.00074
Br21 -0.00019 -0.00008 -0.00059
Br22 0.00090 0.00075 0.00046
Br23 0.00041 0.00266 -0.00046
Br24 0.00086 -0.00033 -0.00061
Br25 0.00066 0.00044 -0.00075
Br26 0.00056 -0.00091 -0.00065
Br27 0.00011 0.00034 -0.00012
Br28 -0.00119 -0.00035 0.00072
Rb1 -0.00017 0.00010 0.00007
Rb2 0.00040 -0.00050 0.00007
Rb3 0.00009 -0.00046 -0.00007
Sb1 -0.00060 0.00037 0.00032
Sb2 -0.03173 0.03870 -0.02329
Sb3 -0.00061 0.00042 0.00128
Sb4 0.00059 -0.00097 0.00009
Sb5 0.00331 0.00255 0.00012

Br18 moved by -0.00431 -0.01437 0.00003
Br1 0.00011 -0.00077 0.00062
Br2 0.00445 -0.00637 -0.00217
Br3 0.00085 -0.00109 0.00153
Br4 -0.00020 -0.00045 -0.00029
Br5 0.00098 -0.00243 -0.00089
Br6 0.00049 0.00054 0.00030
Br7 0.00167 -0.00767 0.00488
Br8 -0.00048 -0.00006 0.00039
Br9 -0.00019 -0.00056 0.00023
Br10 0.00145 -0.00065 -0.00173
Br11 0.00034 0.00057 -0.00135
Br12 -0.00039 -0.00067 0.00018
Br13 0.00036 -0.00112 0.00064
Br14 -0.00099 0.00006 -0.00031
Br15 0.00032 0.00090 -0.00103
Br16 -0.00027 0.00034 -0.00028
Br17 -0.00021 -0.00028 0.00079
Br18 -0.03519 0.05693 -0.02543
Br19 -0.00095 0.00011 -0.00074
Br20 0.00091 -0.00013 0.00091
Br21 -0.00056 -0.00049 -0.00086
Br22 0.00043 0.00036 0.00026
Br23 0.00005 -0.00182 0.00007
Br24 0.00035 -0.00001 0.00043
Br25 0.00071 0.00035 -0.00079
Br26 -0.00003 -0.00096 -0.00028
Br27 0.00032 0.00061 0.00028
Br28 -0.00146 0.00038 -0.00023
Rb1 -0.00016 0.00036 -0.00010
Rb2 0.00086 0.00099 0.00047
Rb3 0.00003 -0.00016 -0.00036
Sb1 -0.00030 0.00013 -0.00008
Sb2 0.03104 -0.03944 0.02420
Sb3 -0.00078 0.00076 -0.00177
Sb4 0.00016 0.00240 -0.00045
Sb5 -0.00372 -0.00064 0.00295

Br18 moved by 0.00506 0.00530 0.01309
Br1 -0.00026 -0.00102 0.00089
Br2 -0.00512 0.00325 -0.00416
Br3 0.00088 -0.00081 0.00126
Br4 -0.00035 -0.00025 -0.00035
Br5 -0.00015 0.00137 0.00089
Br6 0.00026 0.00054 0.00048
Br7 -0.00342 -0.00220 -0.00090
Br8 -0.00027 -0.00002 0.00054
Br9 -0.00015 -0.00060 0.00035
Br10 0.00171 -0.00082 -0.00190
Br11 0.00052 0.00131 0.00219
Br12 -0.00018 -0.00080 0.00021
Br13 0.00012 -0.00066 0.00040
Br14 -0.00107 -0.00002 -0.00043
Br15 0.00188 0.00092 -0.00141
Br16 -0.00025 0.00028 -0.00019
Br17 0.00126 -0.00007 0.00015
Br18 -0.02956 0.02209 -0.03275
Br19 -0.00112 0.00005 -0.00078
Br20 0.00094 -0.00012 0.00088
Br21 -0.00055 -0.00053 -0.00101
Br22 0.00077 0.00028 0.00050
Br23 0.00042 0.00017 -0.00048
Br24 0.00051 -0.00008 -0.00014
Br25 0.00072 0.00039 -0.00058
Br26 0.00145 -0.00064 -0.00060
Br27 0.00052 0.00056 0.00060
Br28 -0.00100 -0.00046 0.00463
Rb1 -0.00015 0.00042 -0.00003
Rb2 0.00070 0.00058 0.00042
Rb3 0.00005 -0.00011 -0.00054
Sb1 -0.00075 0.00030 -0.00088
Sb2 0.03585 -0.02703 0.03115
Sb3 -0.00122 0.00164 -0.00134
Sb4 -0.00022 0.00250 0.00053
Sb5 -0.00276 -0.00040 0.00242

Br18 moved by -0.00506 -0.00530 -0.01309
Br1 0.00033 -0.00051 0.00023
Br2 0.00478 -0.00294 0.00557
Br3 0.00070 -0.00043 0.00089
Br4 -0.00065 0.00009 0.00005
Br5 0.00096 -0.00051 -0.00076
Br6 0.00043 0.00077 0.00007
Br7 0.00500 0.00332 -0.00084
Br8 -0.00011 0.00012 0.00051
Br9 -0.00021 -0.00032 -0.00028
Br10 -0.00061 -0.00019 0.00042
Br11 -0.00021 -0.00007 -0.00360
Br12 -0.00025 -0.00054 0.00033
Br13 0.00018 -0.00047 0.00050
Br14 -0.00132 0.00002 -0.00151
Br15 -0.00245 -0.00214 0.00064
Br16 -0.00024 0.00016 -0.00030
Br17 -0.00096 -0.00061 -0.00044
Br18 0.02948 -0.02339 0.03323
Br19 -0.00082 0.00011 -0.00067
Br20 0.00070 -0.00008 0.00078
Br21 -0.00021 -0.00005 -0.00044
Br22 0.00056 0.00083 0.00023
Br23 0.00002 0.00056 0.00012
Br24 0.00070 -0.00025 -0.00004
Br25 0.00065 0.00039 -0.00095
Br26 -0.00091 -0.00123 -0.00032
Br27 -0.00009 0.00038 -0.00044
Br28 -0.00163 0.00048 -0.00392
Rb1 -0.00018 0.00004 0.00001
Rb2 0.00056 -0.00009 0.00012
Rb3 0.00007 -0.00051 0.00010
Sb1 -0.00016 0.00021 0.00111
Sb2 -0.03737 0.02612 -0.03097
Sb3 -0.00016 -0.00051 0.00087
Sb4 0.00097 -0.00104 -0.00093
Sb5 0.00242 0.00227 0.00065

Br19 moved by 0.01500 0.00000 -0.00002
Br1 -0.00018 -0.00089 0.00030
Br2 0.00113 0.00031 -0.00023
Br3 0.00187 -0.00219 0.00101
Br4 -0.00109 -0.00001 0.00074
Br5 0.00052 0.00018 0.00037
Br6 0.01203 -0.00720 0.00819
Br7 0.00056 0.00031 -0.00077
Br8 -0.00047 -0.00018 0.00015
Br9 -0.00023 -0.00137 0.00021
Br10 -0.00002 0.00024 0.00010
Br11 0.00605 0.00000 0.00013
Br12 -0.00077 -0.00139 0.00029
Br13 0.00178 0.00004 0.00118
Br14 -0.00138 -0.00151 -0.00190
Br15 -0.00032 -0.00001 -0.00004
Br16 -0.00041 0.00029 -0.00046
Br17 0.00121 -0.00088 0.00046
Br18 -0.00008 -0.00093 0.00006
Br19 -0.10271 0.03802 -0.06654
Br20 0.08473 -0.03175 0.05736
Br21 -0.00032 -0.00029 -0.00058
Br22 0.00355 0.00120 -0.00100
Br23 0.00061 0.00000 -0.00011
Br24 0.00148 -0.00010 -0.00047
Br25 0.00179 -0.00028 -0.00187
Br26 0.00067 -0.00098 -0.00068
Br27 0.00015 0.00043 -0.00019
Br28 -0.00161 0.00009 0.00029
Rb1 0.00043 0.00005 0.00047
Rb2 0.00062 0.00022 0.00014
Rb3 -0.00009 0.00016 0.00001
Sb1 0.00004 0.00047 0.00166
Sb2 -0.00026 -0.00019 0.00004
Sb3 -0.00906 0.00609 0.00416
Sb4 0.00000 0.00240 -0.00273
Sb5 -0.00020 -0.00036 0.00027

Br19 moved by -0.01500 0.00000 0.00002
Br1 0.00026 -0.00064 0.00082
Br2 -0.00155 0.00000 0.00169
Br3 -0.00029 0.00094 0.00113
Br4 0.00008 -0.00014 -0.00103
Br5 0.00032 0.00065 -0.00026
Br6 -0.01148 0.00858 -0.00777
Br7 0.00101 0.00076 -0.00094
Br8 0.00011 0.00029 0.00090
Br9 -0.00012 0.00042 -0.00012
Br10 0.00115 -0.00125 -0.00162
Br11 -0.00558 0.00120 -0.00129
Br12 0.00033 0.00003 0.00024
Br13 -0.00142 -0.00118 -0.00030
Br14 -0.00101 0.00149 0.00000
Br15 -0.00023 -0.00118 -0.00074
Br16 -0.00007 0.00014 -0.00003
Br17 -0.00088 0.00021 -0.00074
Br18 0.00027 -0.00099 0.00029
Br19 0.10484 -0.04011 0.06922
Br20 -0.08715 0.03376 -0.05973
Br21 -0.00043 -0.00028 -0.00087
Br22 -0.00222 -0.00010 0.00172
Br23 -0.00016 0.00074 -0.00025
Br24 -0.00027 -0.00023 0.00030
Br25 -0.00039 0.00106 0.00031
Br26 -0.00015 -0.00089 -0.00024
Br27 0.00026 0.00051 0.00035
Br28 -0.00103 -0.00006 0.00022
Rb1 -0.00076 0.00041 -0.00050
Rb2 0.00063 0.00027 0.00040
Rb3 0.00022 -0.00078 -0.00045
Sb1 -0.00096 0.00003 -0.00143
Sb2 -0.00150 -0.00011 0.00031
Sb3 0.00768 -0.00484 -0.00476
Sb4 0.00073 -0.00094 0.00237
Sb5 -0.00023 0.00219 0.00282

Br19 moved by 0.00431 0.01437 -0.00003
Br1 0.00012 -0.00077 0.00051
Br2 0.00034 0.00005 0.00015
Br3 0.00064 -0.00035 0.00083
Br4 0.00007 -0.00040 -0.00054
Br5 0.00040 0.00041 0.00012
Br6 -0.00423 -0.00023 -0.00137
Br7 0.00087 0.00057 -0.00098
Br8 -0.00017 0.00004 0.00095
Br9 -0.00009 -0.00042 0.00012
Br10 0.00073 -0.00069 -0.00095
Br11 0.00165 -0.00109 0.00143
Br12 0.00018 -0.00054 0.00057
Br13 0.00249 0.00178 -0.00065
Br14 -0.00143 -0.00006 -0.00071
Br15 -0.00020 -0.00071 -0.00038
Br16 -0.00015 0.00021 -0.00023
Br17 -0.00111 0.00193 0.00065
Br18 0.00004 -0.00099 0.00012
Br19 0.00652 -0.01543 0.00817
Br20 -0.00270 0.01004 -0.00258
Br21 -0.00102 -0.00046 -0.00155
Br22 0.00058 0.00119 -0.00085
Br23 -0.00042 0.00102 0.00021
Br24 0.00105 0.00118 -0.00013
Br25 0.00030 0.00144 -0.00046
Br26 0.00008 -0.00090 -0.00070
Br27 0.00021 0.00034 -0.00003
Br28 -0.00135 0.00007 0.00036
Rb1 -0.00063 -0.00046 0.00029
Rb2 0.00054 0.00032 0.00016
Rb3 0.00011 -0.00057 -0.00028
Sb1 -0.00151 0.00046 0.00000
Sb2 -0.00074 -0.00002 0.00027
Sb3 0.00004 0.00067 -0.00270
Sb4 -0.00054 0.00123 -0.00119
Sb5 -0.00066 0.00112 0.00138

Br19 moved by -0.00431 -0.01437 0.00003
Br1 -0.00005 -0.00077 0.00062
Br2 -0.00069 0.00026 0.00128
Br3 0.00095 -0.00090 0.00131
Br4 -0.00108 0.00024 0.00023
Br5 0.00043 0.00044 -0.00003
Br6 0.00494 0.00153 0.00191
Br7 0.00070 0.00050 -0.00073
Br8 -0.00024 0.00005 0.00006
Br9 -0.00027 -0.00051 -0.00004
Br10 0.00040 -0.00033 -0.00056
Br11 -0.00137 0.00235 -0.00268
Br12 -0.00060 -0.00080 -0.00004
Br13 -0.00225 -0.00301 0.00165
Br14 -0.00095 0.00005 -0.00121
Br15 -0.00035 -0.00048 -0.00040
Br16 -0.00034 0.00023 -0.00027
Br17 0.00141 -0.00252 -0.00087
Br18 0.00015 -0.00094 0.00023
Br19 -0.00898 0.01591 -0.01024
Br20 0.00490 -0.01058 0.00472
Br21 0.00026 -0.00011 0.00011
Br22 0.00078 -0.00008 0.00154
Br23 0.00086 -0.00029 -0.00058
Br24 0.00020 -0.00142 -0.00005
Br25 0.00110 -0.00068 -0.00107
Br26 0.00046 -0.00097 -0.00022
Br27 0.00021 0.00060 0.00019
Br28 -0.00130 -0.00004 0.00015
Rb1 0.00030 0.00092 -0.00031
Rb2 0.00072 0.00018 0.00038
Rb3 0.00001 -0.00004 -0.00017
Sb1 0.00062 0.00004 0.00024
Sb2 -0.00101 -0.00027 0.00007
Sb3 -0.00147 0.00053 0.00223
Sb4 0.00131 0.00018 0.00086
Sb5 0.00022 0.00073 0.00170

Br19 moved by 0.00506 0.00530 0.01309
Br1 0.00001 -0.00095 0.00027
Br2 -0.00097 0.00053 0.00163
Br3 0.00204 -0.00246 0.00098
Br4 -0.00103 0.00007 0.00057
Br5 0.00050 0.00022 0.00029
Br6 0.01409 -0.00815 0.00356
Br7 0.00040 0.00028 -0.00054
Br8 -0.00049 -0.00008 0.00024
Br9 -0.00014 -0.00103 0.00001
Br10 0.00016 -0.00002 -0.00013
Br11 0.00336 0.00129 -0.00160
Br12 -0.00077 -0.00127 0.00021
Br13 0.00061 -0.00059 0.00151
Br14 -0.00132 -0.00080 -0.00186
Br15 -0.00021 -0.00068 0.00011
Br16 -0.00032 0.00028 -0.00053
Br17 -0.00032 0.00197 0.00143
Br18 -0.00008 -0.00091 0.00010
Br19 -0.07983 0.02834 -0.06683
Br20 0.06811 -0.02336 0.05535
Br21 -0.00020 -0.00019 -0.00042
Br22 0.00264 -0.00007 0.00140
Br23 0.00069 -0.00015 -0.00016
Br24 0.00125 0.00016 -0.00054
Br25 0.00124 0.00121 -0.00179
Br26 0.00038 -0.00092 -0.00082
Br27 0.00030 0.00036 -0.00031
Br28 -0.00168 0.00011 0.00050
Rb1 0.00033 0.00030 0.00050
Rb2 0.00064 0.00025 0.00007
Rb3 0.00005 -0.00011 0.00000
Sb1 -0.00140 0.00073 0.00213
Sb2 -0.00051 -0.00062 -0.00054
Sb3 -0.00753 0.00424 0.00708
Sb4 0.00042 0.00146 -0.00185
Sb5 -0.00045 0.00055 0.00001

Br19 moved by -0.00506 -0.00530 -0.01309
Br1 0.00006 -0.00058 0.00086
Br2 0.00062 -0.00022 -0.00022
Br3 -0.00046 0.00121 0.00116
Br4 0.00001 -0.00022 -0.00086
Br5 0.00033 0.00061 -0.00018
Br6 -0.01346 0.00949 -0.00304
Br7 0.00117 0.00079 -0.00117
Br8 0.00011 0.00018 0.00081
Br9 -0.00022 0.00012 0.00006
Br10 0.00096 -0.00100 -0.00138
Br11 -0.00301 0.00001 0.00029
Br12 0.00032 -0.00010 0.00032
Br13 -0.00028 -0.00049 -0.00061
Br14 -0.00107 0.00080 -0.00006
Br15 -0.00033 -0.00051 -0.00087
Br16 -0.00016 0.00016 0.00004
Br17 0.00063 -0.00259 -0.00169
Br18 0.00027 -0.00101 0.00026
Br19 0.08125 -0.03039 0.06718
Br20 -0.06978 0.02518 -0.05544
Br21 -0.00055 -0.00037 -0.00103
Br22 -0.00130 0.00118 -0.00070
Br23 -0.00023 0.00088 -0.00021
Br24 -0.00004 -0.00048 0.00036
Br25 0.00012 -0.00040 0.00030
Br26 0.00014 -0.00094 -0.00008
Br27 0.00013 0.00058 0.00047
Br28 -0.00096 -0.00009 -0.00001
Rb1 -0.00066 0.00016 -0.00054
Rb2 0.00062 0.00025 0.00047
Rb3 0.00008 -0.00051 -0.00043
Sb1 0.00049 -0.00024 -0.00192
Sb2 -0.00124 0.00032 0.00087
Sb3 0.00612 -0.00307 -0.00753
Sb4 0.00032 0.00000 0.00146
Sb5 0.00001 0.00130 0.00306

Br20 moved by 0.01500 0.00000 -0.00002
Br1 0.00019 -0.00078 0.00096
Br2 0.00013 -0.00030 -0.00003
Br3 -0.00089 0.00142 0.00146
Br4 0.00039 -0.00024 -0.00139
Br5 0.00030 0.00086 -0.00036
Br6 -0.00283 0.00683 0.00160
Br7 0.00122 0.00088 -0.00130
Br8 0.00059 0.00135 0.00120
Br9 0.00003 0.00032 0.00004
Br10 0.00152 -0.00163 -0.00195
Br11 0.00348 0.00062 0.00027
Br12 0.00043 0.00006 0.00016
Br13 -0.00007 -0.00103 -0.00008
Br14 -0.00109 0.00064 0.00049
Br15 -0.00021 -0.00141 -0.00053
Br16 -0.00007 0.00021 0.00019
Br17 -0.00031 -0.00093 -0.00107
Br18 0.00030 -0.00111 0.00029
Br19 0.08697 -0.03071 0.05908
Br20 -0.09984 0.02851 -0.05206
Br21 -0.00058 -0.00032 -0.00133
Br22 -0.00006 0.00101 0.00070
Br23 -0.00040 0.00114 -0.00024
Br24 -0.00058 -0.00005 0.00055
Br25 0.00065 0.00014 -0.00017
Br26 -0.00063 -0.00038 0.00010
Br27 0.00008 0.00050 0.00043
Br28 -0.00095 -0.00013 0.00032
Rb1 -0.00093 0.00177 -0.00146
Rb2 0.00075 0.00004 0.00061
Rb3 0.00021 -0.00114 -0.00055
Sb1 -0.00059 -0.00070 -0.00262
Sb2 -0.00134 0.00030 0.00086
Sb3 0.01482 -0.00712 -0.01078
Sb4 -0.00017 -0.00136 0.00326
Sb5 -0.00049 0.00273 0.00335

Br20 moved by -0.01500 0.00000 0.00002
Br1 -0.00011 -0.00075 0.00015
Br2 -0.00048 0.00061 0.00145
Br3 0.00248 -0.00267 0.00067
Br4 -0.00143 0.00009 0.00113
Br5 0.00053 -0.00005 0.00049
Br6 0.00325 -0.00553 -0.00116
Br7 0.00035 0.00019 -0.00041
Br8 -0.00095 -0.00125 -0.00015
Br9 -0.00038 -0.00125 0.00004
Br10 -0.00040 0.00063 0.00045
Br11 -0.00330 0.00068 -0.00154
Br12 -0.00088 -0.00144 0.00036
Br13 0.00038 -0.00005 0.00092
Br14 -0.00129 -0.00062 -0.00242
Br15 -0.00034 0.00022 -0.00025
Br16 -0.00041 0.00023 -0.00069
Br17 0.00064 0.00025 0.00078
Br18 -0.00011 -0.00080 0.00006
Br19 -0.08491 0.02854 -0.05631
Br20 0.09798 -0.02659 0.04959
Br21 -0.00016 -0.00024 -0.00009
Br22 0.00147 0.00010 0.00000
Br23 0.00087 -0.00043 -0.00014
Br24 0.00180 -0.00029 -0.00073
Br25 0.00073 0.00066 -0.00139
Br26 0.00116 -0.00146 -0.00100
Br27 0.00034 0.00043 -0.00028
Br28 -0.00169 0.00015 0.00018
Rb1 0.00060 -0.00128 0.00143
Rb2 0.00050 0.00045 -0.00008
Rb3 -0.00008 0.00053 0.00012
Sb1 -0.00034 0.00121 0.00289
Sb2 -0.00041 -0.00060 -0.00052
Sb3 -0.01641 0.00838 0.01039
Sb4 0.00092 0.00285 -0.00368
Sb5 0.00008 -0.00091 -0.00028

Br20 moved by 0.00431 0.01437 -0.00003
Br1 -0.00022 -0.00103 0.00061
Br2 -0.00009 0.00031 0.00062
Br3 0.00049 -0.00010 0.00094
Br4 -0.00009 -0.00021 -0.00071
Br5 0.00046 0.00056 -0.00009
Br6 0.00378 0.00437 0.00105
Br7 0.00069 0.00046 -0.00075
Br8 0.00065 0.00254 -0.00014
Br9 -0.00020 -0.00018 0.00001
Br10 0.00031 -0.00008 -0.00013
Br11 0.00260 0.00162 -0.00214
Br12 0.00028 -0.00008 0.00039
Br13 -0.00055 -0.00054 0.00037
Br14 -0.00193 0.00119 -0.00101
Br15 -0.00030 -0.00033 -0.00027
Br16 -0.00024 0.00023 -0.00015
Br17 0.00083 0.00037 0.00116
Br18 0.00009 -0.00095 0.00019
Br19 -0.00810 0.01151 -0.00696
Br20 -0.00072 -0.03134 0.00592
Br21 -0.00064 -0.00042 -0.00105
Br22 0.00278 0.00078 -0.00023
Br23 -0.00011 0.00063 -0.00005
Br24 0.00058 -0.00031 -0.00023
Br25 0.00030 0.00026 -0.00022
Br26 0.00054 0.00223 0.00310
Br27 0.00021 0.00056 0.00028
Br28 -0.00090 -0.00012 -0.00002
Rb1 0.00169 0.00640 -0.00305
Rb2 0.00065 0.00040 0.00022
Rb3 0.00002 -0.00034 -0.00038
Sb1 0.00002 0.00045 -0.00060
Sb2 -0.00080 -0.00010 -0.00002
Sb3 -0.00252 0.00089 0.00185
Sb4 0.00063 0.00014 0.00056
Sb5 -0.00021 0.00023 0.00095

Br20 moved by -0.00431 -0.01437 0.00003
Br1 0.00029 -0.00051 0.00052
Br2 -0.00027 0.00000 0.00081
Br3 0.00108 -0.00113 0.00121
Br4 -0.00091 0.00005 0.00040
Br5 0.00037 0.00028 0.00019
Br6 -0.00322 -0.00293 -0.00055
Br7 0.00088 0.00061 -0.00096
Br8 -0.00110 -0.00257 0.00120
Br9 -0.00016 -0.00075 0.00007
Br10 0.00082 -0.00093 -0.00137
Br11 -0.00230 -0.00033 0.00088
Br12 -0.00071 -0.00127 0.00015
Br13 0.00087 -0.00058 0.00052
Br14 -0.00048 -0.00116 -0.00089
Br15 -0.00024 -0.00087 -0.00052
Br16 -0.00024 0.00021 -0.00034
Br17 -0.00049 -0.00101 -0.00138
Br18 0.00010 -0.00097 0.00016
Br19 0.00550 -0.01090 0.00496
Br20 0.00313 0.03041 -0.00339
Br21 -0.00012 -0.00015 -0.00040
Br22 -0.00143 0.00032 0.00094
Br23 0.00055 0.00011 -0.00032
Br24 0.00064 -0.00001 0.00007
Br25 0.00106 0.00054 -0.00130
Br26 -0.00002 -0.00417 -0.00414
Br27 0.00021 0.00038 -0.00011
Br28 -0.00176 0.00015 0.00053
Rb1 -0.00194 -0.00561 0.00283
Rb2 0.00061 0.00010 0.00031
Rb3 0.00010 -0.00028 -0.00006
Sb1 -0.00091 0.00003 0.00084
Sb2 -0.00095 -0.00020 0.00035
Sb3 0.00117 0.00024 -0.00242
Sb4 0.00011 0.00130 -0.00091
Sb5 -0.00023 0.00162 0.00214

Br20 moved by 0.00506 0.00530 0.01309
Br1 -0.00003 -0.00087 0.00103
Br2 -0.00010 -0.00060 0.00043
Br3 -0.00139 0.00223 0.00156
Br4 0.00009 -0.00018 -0.00106
Br5 0.00023 0.00071 -0.00038
Br6 -0.00665 0.00851 0.01213
Br7 0.00127 0.00097 -0.00131
Br8 0.00011 0.00084 0.00106
Br9 -0.00024 0.00058 -0.00010
Br10 0.00131 -0.00131 -0.00141
Br11 -0.00048 -0.00049 0.00139
Br12 0.00011 -0.00029 0.00015
Br13 0.00011 -0.00046 0.00033
Br14 -0.00192 0.00166 0.00065
Br15 -0.00028 -0.00092 -0.00028
Br16 -0.00011 0.00018 0.00023
Br17 0.00037 -0.00016 0.00041
Br18 0.00032 -0.00113 0.00024
Br19 0.06929 -0.02230 0.05450
Br20 -0.06884 0.01351 -0.06351
Br21 -0.00046 -0.00028 -0.00115
Br22 -0.00284 0.00038 0.00106
Br23 -0.00008 0.00080 -0.00034
Br24 -0.00033 -0.00024 0.00068
Br25 -0.00010 0.00011 0.00075
Br26 -0.00004 0.00339 0.00381
Br27 0.00012 0.00060 0.00066
Br28 -0.00040 -0.00033 -0.00002
Rb1 -0.00092 0.00027 -0.00107
Rb2 0.00073 0.00002 0.00071
Rb3 0.00012 -0.00110 -0.00053
Sb1 0.00032 -0.00083 -0.00323
Sb2 -0.00132 0.00043 0.00120
Sb3 0.01257 -0.00492 -0.01419
Sb4 -0.00002 -0.00090 0.00251
Sb5 -0.00048 0.00213 0.00309

Br20 moved by -0.00506 -0.00530 -0.01309
Br1 0.00011 -0.00065 0.00008
Br2 -0.00025 0.00090 0.00101
Br3 0.00302 -0.00353 0.00057
Br4 -0.00112 0.00004 0.00078
Br5 0.00061 0.00012 0.00048
Br6 0.00716 -0.00723 -0.01219
Br7 0.00030 0.00010 -0.00040
Br8 -0.00047 -0.00073 -0.00001
Br9 -0.00011 -0.00151 0.00018
Br10 -0.00018 0.00030 -0.00009
Br11 0.00086 0.00181 -0.00271
Br12 -0.00057 -0.00109 0.00038
Br13 0.00020 -0.00064 0.00053
Br14 -0.00042 -0.00169 -0.00258
Br15 -0.00026 -0.00026 -0.00051
Br16 -0.00037 0.00026 -0.00073
Br17 0.00001 -0.00046 -0.00059
Br18 -0.00013 -0.00079 0.00011
Br19 -0.06788 0.02036 -0.05419
Br20 0.06731 -0.01145 0.06400
Br21 -0.00028 -0.00029 -0.00028
Br22 0.00417 0.00071 -0.00034
Br23 0.00055 -0.00009 -0.00003
Br24 0.00156 -0.00010 -0.00086
Br25 0.00146 0.00070 -0.00230
Br26 0.00057 -0.00545 -0.00491
Br27 0.00031 0.00034 -0.00051
Br28 -0.00226 0.00037 0.00053
Rb1 0.00060 0.00018 0.00104
Rb2 0.00053 0.00048 -0.00017
Rb3 0.00001 0.00050 0.00010
Sb1 -0.00124 0.00134 0.00350
Sb2 -0.00042 -0.00073 -0.00087
Sb3 -0.01414 0.00610 0.01391
Sb4 0.00077 0.00237 -0.00292
Sb5 0.00004 -0.00028 0.00000

Br21 moved by 0.01500 0.00000 -0.00002
Br1 -0.00007 -0.00066 0.00054
Br2 -0.00017 0.00001 0.00055
Br3 0.00443 0.00013 0.00372
Br4 0.01186 0.00108 0.00335
Br5 0.00387 0.00578 0.00176
Br6 0.00080 0.00037 0.00028
Br7 0.00289 0.00245 -0.00172
Br8 -0.00015 0.00033 0.00069
Br9 -0.00042 -0.00051 0.00018
Br10 0.00072 -0.00035 -0.00090
Br11 0.00020 0.00063 -0.00059
Br12 0.00318 0.00162 0.00350
Br13 0.00126 0.00142 0.00331
Br14 -0.00119 0.00003 -0.00103
Br15 0.00011 -0.00025 -0.00054
Br16 -0.00143 0.00073 -0.00009
Br17 0.00018 -0.00027 -0.00024
Br18 -0.00028 -0.00065 0.00000
Br19 -0.00092 -0.00060 -0.00027
Br20 0.00061 -0.00030 0.00089
Br21 -0.07776 -0.03281 -0.03482
Br22 0.00146 0.00043 0.00132
Br23 -0.00071 -0.00193 -0.00277
Br24 0.00064 -0.00014 -0.00012
Br25 0.00070 0.00038 -0.00090
Br26 0.00018 -0.00049 -0.00080
Br27 -0.00006 0.00049 0.00009
Br28 -0.00107 0.00005 0.00040
Rb1 0.00258 0.00119 -0.00311
Rb2 0.00129 0.00022 -0.00171
Rb3 0.00009 -0.00037 -0.00024
Sb1 0.00087 -0.00043 -0.00027
Sb2 -0.00103 -0.00031 0.00131
Sb3 -0.00168 0.00008 -0.00018
Sb4 0.04971 0.02249 0.02658
Sb5 -0.00070 0.00016 0.00186

Br21 moved by -0.01500 0.00000 0.00002
Br1 0.00014 -0.00088 0.00059
Br2 -0.00019 0.00029 0.00086
Br3 -0.00275 -0.00136 -0.00145
Br4 -0.01344 -0.00120 -0.00369
Br5 -0.00307 -0.00511 -0.00163
Br6 -0.00011 0.00094 0.00028
Br7 -0.00128 -0.00132 -0.00002
Br8 -0.00022 -0.00023 0.00035
Br9 0.00007 -0.00041 -0.00011
Br10 0.00041 -0.00067 -0.00062
Br11 0.00011 0.00066 -0.00068
Br12 -0.00359 -0.00296 -0.00296
Br13 -0.00094 -0.00252 -0.00250
Br14 -0.00119 -0.00002 -0.00088
Br15 -0.00065 -0.00094 -0.00025
Br16 0.00096 -0.00032 -0.00044
Br17 0.00016 -0.00040 -0.00003
Br18 0.00046 -0.00126 0.00035
Br19 -0.00102 0.00076 -0.00118
Br20 0.00103 0.00011 0.00077
Br21 0.07939 0.03386 0.03547
Br22 -0.00015 0.00068 -0.00060
Br23 0.00119 0.00268 0.00243
Br24 0.00057 -0.00019 -0.00005
Br25 0.00067 0.00040 -0.00063
Br26 0.00036 -0.00138 -0.00012
Br27 0.00049 0.00044 0.00007
Br28 -0.00159 -0.00002 0.00011
Rb1 -0.00297 -0.00076 0.00319
Rb2 0.00009 0.00029 0.00213
Rb3 0.00003 -0.00024 -0.00020
Sb1 -0.00180 0.00095 0.00052
Sb2 -0.00073 0.00001 -0.00096
Sb3 0.00030 0.00106 -0.00031
Sb4 -0.05102 -0.02264 -0.02905
Sb5 0.00027 0.00170 0.00123

Br21 moved by 0.00431 0.01437 -0.00003
Br1 0.00004 -0.00052 0.00042
Br2 -0.00020 0.00026 0.00080
Br3 0.00391 -0.00105 0.00456
Br4 0.00055 -0.00112 0.00081
Br5 0.00915 0.00999 0.00134
Br6 0.00071 0.00034 0.00051
Br7 0.00308 0.00297 -0.00143
Br8 -0.00013 0.00015 0.00077
Br9 -0.00042 -0.00077 0.00049
Br10 0.00076 -0.00031 -0.00078
Br11 0.00018 0.00069 -0.00077
Br12 0.00304 0.00060 0.00283
Br13 -0.00195 -0.00012 -0.00379
Br14 -0.00067 0.00008 -0.00038
Br15 0.00013 -0.00027 -0.00057
Br16 -0.00108 0.00131 0.00092
Br17 0.00020 -0.00026 -0.00017
Br18 -0.00047 -0.00053 -0.00010
Br19 -0.00096 -0.00030 -0.00042
Br20 0.00072 -0.00028 0.00092
Br21 -0.05394 -0.04868 -0.03368
Br22 0.00071 0.00136 -0.00043
Br23 0.00195 0.00336 0.00592
Br24 0.00056 -0.00022 0.00015
Br25 0.00063 0.00030 -0.00074
Br26 -0.00003 -0.00028 -0.00094
Br27 0.00018 0.00048 0.00026
Br28 -0.00092 -0.00003 0.00042
Rb1 0.00165 0.00109 -0.00215
Rb2 0.00038 0.00050 0.00064
Rb3 -0.00014 -0.00018 -0.00066
Sb1 0.00042 -0.00003 -0.00049
Sb2 -0.00045 -0.00081 0.00097
Sb3 -0.00163 0.00223 -0.00136
Sb4 0.03484 0.03043 0.02458
Sb5 -0.00083 -0.00039 0.00156

Br21 moved by -0.00431 -0.01437 0.00003
Br1 0.00004 -0.00101 0.00071
Br2 -0.00016 0.00005 0.00062
Br3 -0.00229 -0.00027 -0.00233
Br4 -0.00153 0.00099 -0.00109
Br5 -0.00864 -0.00958 -0.00120
Br6 -0.00001 0.00096 0.00005
Br7 -0.00143 -0.00182 -0.00029
Br8 -0.00024 -0.00004 0.00029
Br9 0.00006 -0.00015 -0.00041
Br10 0.00036 -0.00070 -0.00073
Br11 0.00013 0.00059 -0.00051
Br12 -0.00346 -0.00194 -0.00229
Br13 0.00229 -0.00100 0.00472
Br14 -0.00171 -0.00008 -0.00151
Br15 -0.00067 -0.00092 -0.00021
Br16 0.00057 -0.00085 -0.00138
Br17 0.00013 -0.00041 -0.00011
Br18 0.00065 -0.00139 0.00045
Br19 -0.00098 0.00044 -0.00102
Br20 0.00092 0.00008 0.00074
Br21 0.05500 0.04905 0.03360
Br22 0.00059 -0.00027 0.00115
Br23 -0.00148 -0.00270 -0.00644
Br24 0.00064 -0.00011 -0.00032
Br25 0.00074 0.00049 -0.00079
Br26 0.00055 -0.00159 0.00001
Br27 0.00024 0.00046 -0.00009
Br28 -0.00174 0.00007 0.00009
Rb1 -0.00199 -0.00061 0.00214
Rb2 0.00088 0.00000 -0.00010
Rb3 0.00027 -0.00044 0.00021
Sb1 -0.00130 0.00052 0.00070
Sb2 -0.00130 0.00053 -0.00062
Sb3 0.00029 -0.00099 0.00087
Sb4 -0.03584 -0.02957 -0.02642
Sb5 0.00040 0.00223 0.00153

Br21 moved by 0.00506 0.00530 0.01309
Br1 -0.00010 -0.00066 0.00074
Br2 -0.00022 -0.00019 0.00017
Br3 0.00496 0.00020 0.00459
Br4 0.00018 0.00030 -0.00020
Br5 0.00309 0.00219 0.00014
Br6 0.00096 0.00044 0.00060
Br7 0.00302 0.00270 -0.00221
Br8 -0.00016 0.00065 0.00108
Br9 -0.00049 -0.00058 0.00055
Br10 0.00068 -0.00037 -0.00081
Br11 0.00027 0.00062 -0.00042
Br12 0.00458 0.00188 0.00333
Br13 0.00604 0.00103 0.00661
Br14 -0.00088 0.00038 -0.00059
Br15 0.00017 -0.00011 -0.00053
Br16 -0.00173 0.00203 0.00140
Br17 -0.00006 -0.00024 -0.00042
Br18 -0.00053 -0.00051 -0.00022
Br19 -0.00083 -0.00101 0.00006
Br20 0.00020 -0.00035 0.00071
Br21 -0.06744 -0.04642 -0.07522
Br22 0.00203 0.00005 0.00186
Br23 0.00310 0.00611 0.00697
Br24 0.00072 -0.00012 0.00010
Br25 0.00066 0.00053 -0.00063
Br26 0.00031 -0.00050 -0.00076
Br27 0.00012 0.00066 0.00031
Br28 -0.00117 0.00006 0.00040
Rb1 -0.00039 0.00056 0.00035
Rb2 -0.00195 0.00065 0.00383
Rb3 -0.00025 -0.00044 -0.00103
Sb1 0.00103 -0.00101 -0.00166
Sb2 -0.00118 -0.00090 0.00213
Sb3 -0.00266 -0.00022 -0.00102
Sb4 0.04825 0.03272 0.04762
Sb5 -0.00035 -0.00014 0.00214

Br21 moved by -0.00506 -0.00530 -0.01309
Br1 0.00017 -0.00088 0.00038
Br2 -0.00014 0.00049 0.00125
Br3 -0.00324 -0.00140 -0.00234
Br4 -0.00125 -0.00041 -0.00006
Br5 -0.00228 -0.00142 0.00004
Br6 -0.00027 0.00089 -0.00005
Br7 -0.00144 -0.00163 0.00047
Br8 -0.00021 -0.00054 -0.00002
Br9 0.00013 -0.00034 -0.00047
Br10 0.00044 -0.00065 -0.00070
Br11 0.00005 0.00067 -0.00086
Br12 -0.00501 -0.00323 -0.00279
Br13 -0.00591 -0.00203 -0.00605
Br14 -0.00151 -0.00037 -0.00134
Br15 -0.00071 -0.00108 -0.00025
Br16 0.00120 -0.00154 -0.00185
Br17 0.00040 -0.00043 0.00015
Br18 0.00071 -0.00140 0.00056
Br19 -0.00112 0.00118 -0.00153
Br20 0.00145 0.00015 0.00096
Br21 0.07070 0.04818 0.07677
Br22 -0.00069 0.00104 -0.00113
Br23 -0.00262 -0.00568 -0.00767
Br24 0.00049 -0.00021 -0.00028
Br25 0.00071 0.00025 -0.00090
Br26 0.00022 -0.00137 -0.00016
Br27 0.00030 0.00028 -0.00015
Br28 -0.00149 -0.00003 0.00011
Rb1 0.00000 -0.00011 -0.00031
Rb2 0.00328 -0.00014 -0.00334
Rb3 0.00038 -0.00017 0.00060
Sb1 -0.00190 0.00151 0.00190
Sb2 -0.00057 0.00062 -0.00179
Sb3 0.00128 0.00132 0.00058
Sb4 -0.05146 -0.03348 -0.05065
Sb5 -0.00009 0.00199 0.00094

Br22 moved by 0.01500 0.00000 -0.00002
Br1 0.00072 -0.00078 0.00042
Br2 0.00032 0.00029 0.00195
Br3 0.00271 0.00460 0.00247
Br4 -0.00033 -0.00016 -0.00010
Br5 0.00196 0.00100 0.00043
Br6 0.01381 0.00252 0.00353
Br7 0.00113 0.00112 -0.00114
Br8 -0.00025 0.00003 0.00042
Br9 -0.00027 -0.00055 0.00009
Br10 0.00107 -0.00049 -0.00121
Br11 0.00211 0.00169 0.00331
Br12 -0.00032 -0.00077 0.00024
Br13 0.00035 -0.00055 0.00060
Br14 0.00160 0.00272 0.00125
Br15 -0.00021 -0.00029 -0.00044
Br16 -0.00013 0.00016 -0.00022
Br17 0.00023 -0.00031 -0.00004
Br18 0.00002 -0.00069 0.00021
Br19 0.00193 -0.00090 0.00082
Br20 -0.00001 0.00232 -0.00387
Br21 0.00043 -0.00046 0.00059
Br22 -0.07692 -0.03750 -0.03980
Br23 0.00040 0.00041 -0.00026
Br24 -0.00019 -0.00247 -0.00298
Br25 0.00076 0.00045 -0.00090
Br26 -0.00036 -0.00030 -0.00029
Br27 0.00029 0.00038 0.00021
Br28 0.00031 0.00168 0.00112
Rb1 -0.00002 -0.00099 -0.00030
Rb2 0.00076 0.00048 0.00017
Rb3 0.00017 -0.00035 -0.00043
Sb1 -0.00064 0.00002 0.00031
Sb2 -0.00110 -0.00130 -0.00100
Sb3 0.05047 0.02871 0.03454
Sb4 -0.00073 0.00008 -0.00074
Sb5 -0.00011 0.00018 0.00101

Br22 moved by -0.01500 0.00000 0.00002
Br1 -0.00065 -0.00076 0.00070
Br2 -0.00068 0.00002 -0.00054
Br3 -0.00114 -0.00573 -0.00036
Br4 -0.00068 0.00001 -0.00021
Br5 -0.00117 -0.00017 -0.00039
Br6 -0.01252 -0.00119 -0.00294
Br7 0.00044 -0.00005 -0.00058
Br8 -0.00013 0.00007 0.00062
Br9 -0.00009 -0.00037 -0.00001
Br10 0.00004 -0.00052 -0.00032
Br11 -0.00177 -0.00045 -0.00446
Br12 -0.00012 -0.00059 0.00029
Br13 -0.00005 -0.00059 0.00030
Br14 -0.00402 -0.00274 -0.00318
Br15 -0.00033 -0.00089 -0.00035
Br16 -0.00036 0.00028 -0.00026
Br17 0.00011 -0.00036 -0.00023
Br18 0.00017 -0.00123 0.00013
Br19 -0.00385 0.00104 -0.00224
Br20 0.00154 -0.00252 0.00553
Br21 -0.00118 -0.00011 -0.00204
Br22 0.07612 0.03678 0.03839
Br23 0.00005 0.00032 -0.00011
Br24 0.00137 0.00212 0.00278
Br25 0.00061 0.00034 -0.00064
Br26 0.00091 -0.00157 -0.00064
Br27 0.00014 0.00057 -0.00005
Br28 -0.00299 -0.00173 -0.00063
Rb1 -0.00042 0.00154 0.00028
Rb2 0.00050 0.00002 0.00036
Rb3 -0.00005 -0.00026 -0.00002
Sb1 -0.00027 0.00047 -0.00008
Sb2 -0.00067 0.00100 0.00135
Sb3 -0.05004 -0.02576 -0.03291
Sb4 0.00148 0.00136 0.00040
Sb5 -0.00032 0.00164 0.00206

Br22 moved by 0.00431 0.01437 -0.00003
Br1 -0.00007 -0.00022 0.00020
Br2 0.00002 0.00004 0.00083
Br3 0.00877 0.01116 0.00212
Br4 -0.00027 -0.00041 -0.00008
Br5 0.00191 -0.00028 0.00188
Br6 0.00229 0.00038 0.00150
Br7 0.00142 0.00141 -0.00159
Br8 -0.00025 0.00013 0.00055
Br9 -0.00029 -0.00044 0.00024
Br10 -0.00001 0.00027 -0.00037
Br11 -0.00145 0.00061 -0.00397
Br12 0.00014 -0.00062 0.00080
Br13 0.00028 -0.00071 0.00054
Br14 0.00193 0.00176 0.00113
Br15 -0.00015 -0.00027 -0.00050
Br16 -0.00015 0.00035 -0.00006
Br17 0.00033 -0.00032 0.00032
Br18 -0.00015 -0.00062 -0.00013
Br19 0.00047 0.00025 -0.00137
Br20 0.00102 0.00070 -0.00090
Br21 -0.00026 0.00052 -0.00118
Br22 -0.05798 -0.06280 -0.04133
Br23 0.00018 0.00038 -0.00003
Br24 0.00215 0.00319 0.00521
Br25 0.00066 0.00043 -0.00050
Br26 0.00070 -0.00020 -0.00040
Br27 0.00033 0.00047 0.00063
Br28 0.00039 0.00188 0.00117
Rb1 -0.00248 0.00310 0.00081
Rb2 0.00071 0.00041 0.00026
Rb3 -0.00004 -0.00078 -0.00074
Sb1 -0.00072 -0.00113 -0.00030
Sb2 -0.00163 -0.00095 0.00065
Sb3 0.04253 0.04021 0.03558
Sb4 -0.00029 0.00208 -0.00146
Sb5 -0.00005 0.00003 0.00052

Br22 moved by -0.00431 -0.01437 0.00003
Br1 0.00017 -0.00131 0.00093
Br2 -0.00037 0.00027 0.00059
Br3 -0.00688 -0.01183 -0.00007
Br4 -0.00074 0.00025 -0.00021
Br5 -0.00109 0.00116 -0.00181
Br6 -0.00156 0.00090 -0.00097
Br7 0.00016 -0.00032 -0.00013
Br8 -0.00012 -0.00002 0.00050
Br9 -0.00006 -0.00048 -0.00016
Br10 0.00113 -0.00130 -0.00114
Br11 0.00173 0.00064 0.00267
Br12 -0.00057 -0.00073 -0.00027
Br13 0.00003 -0.00041 0.00036
Br14 -0.00434 -0.00179 -0.00306
Br15 -0.00039 -0.00093 -0.00028
Br16 -0.00032 0.00009 -0.00044
Br17 0.00000 -0.00035 -0.00059
Br18 0.00034 -0.00130 0.00049
Br19 -0.00243 -0.00010 -0.00004
Br20 0.00060 -0.00090 0.00257
Br21 -0.00047 -0.00108 -0.00025
Br22 0.05708 0.06232 0.04004
Br23 0.00027 0.00036 -0.00033
Br24 -0.00099 -0.00342 -0.00520
Br25 0.00071 0.00036 -0.00104
Br26 -0.00021 -0.00169 -0.00052
Br27 0.00008 0.00047 -0.00046
Br28 -0.00309 -0.00190 -0.00068
Rb1 0.00207 -0.00261 -0.00082
Rb2 0.00055 0.00009 0.00028
Rb3 0.00016 0.00015 0.00029
Sb1 -0.00018 0.00162 0.00052
Sb2 -0.00013 0.00064 -0.00033
Sb3 -0.04173 -0.03801 -0.03406
Sb4 0.00097 -0.00068 0.00108
Sb5 -0.00038 0.00183 0.00255

Br22 moved by 0.00506 0.00530 0.01309
Br1 0.00047 -0.00049 0.00009
Br2 0.00054 0.00037 0.00268
Br3 0.00324 0.00195 0.00113
Br4 -0.00021 -0.00014 -0.00001
Br5 0.00207 0.00052 0.00135
Br6 0.00234 0.00150 0.00020
Br7 0.00111 0.00117 -0.00110
Br8 -0.00030 0.00010 0.00035
Br9 -0.00039 -0.00015 -0.00012
Br10 -0.00064 0.00056 0.00036
Br11 0.00545 0.00065 0.00533
Br12 0.00019 -0.00046 0.00079
Br13 0.00038 -0.00055 0.00070
Br14 0.00317 0.00320 0.00137
Br15 -0.00018 -0.00020 -0.00044
Br16 -0.00033 0.00042 -0.00029
Br17 0.00038 -0.00033 0.00048
Br18 -0.00005 -0.00067 0.00018
Br19 -0.00094 -0.00082 0.00120
Br20 0.00102 0.00014 -0.00008
Br21 0.00068 -0.00099 0.00097
Br22 -0.07467 -0.05959 -0.07630
Br23 0.00023 0.00052 -0.00008
Br24 0.00246 0.00696 0.00695
Br25 0.00072 0.00056 -0.00090
Br26 -0.00022 -0.00014 -0.00020
Br27 0.00040 0.00059 0.00014
Br28 0.00055 0.00226 0.00144
Rb1 -0.00178 0.00216 0.00083
Rb2 0.00083 0.00056 0.00003
Rb3 -0.00017 -0.00092 -0.00025
Sb1 -0.00056 -0.00101 0.00107
Sb2 -0.00109 -0.00156 -0.00158
Sb3 0.05638 0.04352 0.05549
Sb4 -0.00128 0.00031 -0.00168
Sb5 0.00021 0.00000 -0.00009

Br22 moved by -0.00506 -0.00530 -0.01309
Br1 -0.00041 -0.00104 0.00104
Br2 -0.00089 -0.00007 -0.00126
Br3 -0.00165 -0.00311 0.00093
Br4 -0.00079 -0.00002 -0.00030
Br5 -0.00130 0.00031 -0.00130
Br6 -0.00157 -0.00021 0.00031
Br7 0.00046 -0.00010 -0.00062
Br8 -0.00008 0.00000 0.00070
Br9 0.00003 -0.00076 0.00020
Br10 0.00177 -0.00160 -0.00189
Br11 -0.00495 0.00052 -0.00631
Br12 -0.00061 -0.00088 -0.00026
Br13 -0.00008 -0.00059 0.00020
Br14 -0.00556 -0.00321 -0.00330
Br15 -0.00036 -0.00100 -0.00034
Br16 -0.00015 0.00002 -0.00021
Br17 -0.00006 -0.00035 -0.00075
Br18 0.00024 -0.00125 0.00017
Br19 -0.00098 0.00096 -0.00263
Br20 0.00061 -0.00032 0.00171
Br21 -0.00145 0.00044 -0.00243
Br22 0.07167 0.05764 0.07378
Br23 0.00021 0.00022 -0.00028
Br24 -0.00131 -0.00700 -0.00682
Br25 0.00065 0.00023 -0.00063
Br26 0.00076 -0.00175 -0.00073
Br27 0.00002 0.00035 0.00002
Br28 -0.00325 -0.00231 -0.00095
Rb1 0.00144 -0.00169 -0.00087
Rb2 0.00043 -0.00006 0.00051
Rb3 0.00028 0.00030 -0.00019
Sb1 -0.00034 0.00151 -0.00084
Sb2 -0.00066 0.00127 0.00192
Sb3 -0.05353 -0.03944 -0.05304
Sb4 0.00201 0.00114 0.00131
Sb5 -0.00063 0.00185 0.00316

Br23 moved by 0.01500 0.00000 -0.00002
Br1 0.00014 -0.00073 0.00042
Br2 0.00003 0.00016 0.00050
Br3 0.00047 -0.00068 0.00063
Br4 0.00251 -0.00263 -0.00274
Br5 0.00282 -0.00038 -0.00526
Br6 0.00106 -0.00019 -0.00007
Br7 0.00078 0.00050 -0.00077
Br8 0.00006 0.00022 0.00063
Br9 0.00237 -0.00060 -0.00151
Br10 0.00139 -0.00107 -0.00090
Br11 -0.00004 0.00038 -0.00070
Br12 0.01223 -0.00318 -0.00181
Br13 0.00184 -0.00480 -0.00159
Br14 -0.00281 -0.00104 -0.00170
Br15 -0.00013 -0.00065 -0.00041
Br16 -0.00012 0.00027 -0.00046
Br17 0.00069 -0.00049 -0.00002
Br18 0.00048 -0.00088 0.00022
Br19 -0.00059 -0.00071 -0.00003
Br20 0.00019 -0.00026 0.00078
Br21 -0.00131 0.00176 0.00205
Br22 0.00084 0.00046 0.00035
Br23 -0.06810 0.03411 0.03095
Br24 0.00031 -0.00029 -0.00020
Br25 0.00129 0.00028 -0.00141
Br26 0.00017 -0.00057 -0.00064
Br27 0.00024 0.00041 0.00010
Br28 -0.00114 -0.00004 0.00036
Rb1 -0.00010 0.00062 0.00006
Rb2 0.00076 0.00137 0.00065
Rb3 0.00217 -0.00118 0.00174
Sb1 -0.00102 0.00027 0.00047
Sb2 -0.00135 0.00055 0.00004
Sb3 0.00055 0.00208 0.00100
Sb4 0.04455 -0.02347 -0.02262
Sb5 -0.00124 0.00039 0.00192

Br23 moved by -0.01500 0.00000 0.00002
Br1 -0.00007 -0.00081 0.00070
Br2 -0.00038 0.00015 0.00093
Br3 0.00111 -0.00056 0.00151
Br4 -0.00349 0.00246 0.00243
Br5 -0.00201 0.00118 0.00550
Br6 -0.00036 0.00150 0.00063
Br7 0.00079 0.00058 -0.00094
Br8 -0.00044 -0.00011 0.00041
Br9 -0.00267 -0.00030 0.00150
Br10 -0.00025 0.00003 -0.00060
Br11 0.00036 0.00091 -0.00057
Br12 -0.01322 0.00187 0.00233
Br13 -0.00151 0.00376 0.00245
Br14 0.00042 0.00107 -0.00017
Br15 -0.00042 -0.00056 -0.00037
Br16 -0.00036 0.00016 -0.00004
Br17 -0.00033 -0.00020 -0.00025
Br18 -0.00030 -0.00102 0.00012
Br19 -0.00136 0.00086 -0.00141
Br20 0.00146 0.00006 0.00088
Br21 0.00058 -0.00237 -0.00354
Br22 0.00049 0.00065 0.00038
Br23 0.07068 -0.03528 -0.03302
Br24 0.00090 -0.00003 0.00003
Br25 0.00008 0.00050 -0.00012
Br26 0.00036 -0.00130 -0.00028
Br27 0.00018 0.00053 0.00006
Br28 -0.00152 0.00007 0.00015
Rb1 -0.00023 -0.00016 -0.00009
Rb2 0.00060 -0.00078 -0.00010
Rb3 -0.00207 0.00059 -0.00226
Sb1 0.00013 0.00021 -0.00022
Sb2 -0.00038 -0.00085 0.00030
Sb3 -0.00196 -0.00094 -0.00150
Sb4 -0.04560 0.02664 0.02404
Sb5 0.00079 0.00149 0.00116

Br23 moved by 0.00431 0.01437 -0.00003
Br1 0.00011 -0.00071 0.00047
Br2 -0.00035 0.00076 0.00129
Br3 0.00103 -0.00091 0.00156
Br4 -0.00206 0.00016 0.00079
Br5 0.00373 0.00003 -0.00604
Br6 -0.00006 0.00076 0.00040
Br7 0.00091 0.00089 -0.00102
Br8 -0.00016 -0.00024 0.00062
Br9 -0.00056 -0.00187 0.00164
Br10 0.00040 -0.00012 -0.00075
Br11 0.00029 0.00091 -0.00081
Br12 0.00514 -0.00280 -0.00002
Br13 -0.00726 0.00774 0.00075
Br14 -0.00117 0.00081 0.00041
Br15 -0.00016 -0.00020 -0.00054
Br16 -0.00064 0.00019 0.00025
Br17 0.00059 -0.00021 0.00016
Br18 -0.00047 0.00145 -0.00073
Br19 -0.00122 0.00061 -0.00126
Br20 0.00139 -0.00011 0.00100
Br21 -0.00285 0.00404 0.00598
Br22 0.00076 0.00052 0.00050
Br23 0.01356 -0.04272 -0.01640
Br24 0.00041 -0.00012 0.00007
Br25 0.00068 0.00046 -0.00101
Br26 0.00007 -0.00093 -0.00043
Br27 0.00027 0.00033 0.00024
Br28 -0.00123 0.00006 0.00030
Rb1 0.00005 0.00033 -0.00033
Rb2 0.00318 0.00422 0.00117
Rb3 -0.00036 0.00036 -0.00112
Sb1 -0.00055 0.00221 -0.00074
Sb2 0.00000 -0.00121 0.00003
Sb3 -0.00082 0.00073 -0.00086
Sb4 -0.01189 0.02481 0.01313
Sb5 -0.00077 -0.00024 0.00131

Br23 moved by -0.00431 -0.01437 0.00003
Br1 -0.00004 -0.00082 0.00066
Br2 -0.00001 -0.00045 0.00013
Br3 0.00055 -0.00033 0.00058
Br4 0.00108 -0.00034 -0.00111
Br5 -0.00289 0.00082 0.00616
Br6 0.00076 0.00055 0.00015
Br7 0.00066 0.00016 -0.00069
Br8 -0.00021 0.00035 0.00043
Br9 0.00018 0.00098 -0.00154
Br10 0.00074 -0.00090 -0.00076
Br11 0.00003 0.00037 -0.00046
Br12 -0.00554 0.00146 0.00054
Br13 0.00738 -0.00863 0.00008
Br14 -0.00122 -0.00082 -0.00235
Br15 -0.00038 -0.00100 -0.00025
Br16 0.00015 0.00025 -0.00075
Br17 -0.00025 -0.00047 -0.00044
Br18 0.00065 -0.00347 0.00112
Br19 -0.00072 -0.00046 -0.00019
Br20 0.00025 -0.00009 0.00066
Br21 0.00209 -0.00453 -0.00726
Br22 0.00057 0.00058 0.00022
Br23 -0.01289 0.04316 0.01569
Br24 0.00080 -0.00021 -0.00024
Br25 0.00069 0.00034 -0.00053
Br26 0.00046 -0.00093 -0.00050
Br27 0.00016 0.00061 -0.00008
Br28 -0.00142 -0.00003 0.00021
Rb1 -0.00038 0.00013 0.00030
Rb2 -0.00173 -0.00355 -0.00060
Rb3 0.00049 -0.00099 0.00069
Sb1 -0.00033 -0.00172 0.00096
Sb2 -0.00177 0.00091 0.00030
Sb3 -0.00057 0.00043 0.00037
Sb4 0.01234 -0.02344 -0.01330
Sb5 0.00032 0.00209 0.00178

Br23 moved by 0.00506 0.00530 0.01309
Br1 -0.00005 -0.00076 0.00071
Br2 -0.00017 0.00037 0.00084
Br3 0.00107 -0.00077 0.00170
Br4 -0.00292 0.00104 0.00056
Br5 -0.00441 -0.00012 0.00388
Br6 0.00006 0.00106 0.00054
Br7 0.00107 0.00093 -0.00112
Br8 -0.00016 0.00006 0.00069
Br9 -0.00134 -0.00083 0.00156
Br10 0.00072 -0.00048 -0.00085
Br11 0.00020 0.00073 -0.00046
Br12 0.00710 -0.00209 -0.00132
Br13 -0.00113 -0.00224 -0.00045
Br14 -0.00108 0.00163 0.00112
Br15 -0.00013 -0.00021 -0.00056
Br16 -0.00057 0.00033 0.00026
Br17 -0.00035 0.00009 -0.00022
Br18 -0.00044 -0.00015 -0.00024
Br19 -0.00091 0.00043 -0.00090
Br20 0.00084 -0.00001 0.00069
Br21 -0.00378 0.00826 0.00817
Br22 0.00068 0.00068 0.00048
Br23 0.01728 -0.03082 -0.04239
Br24 0.00037 0.00003 0.00017
Br25 0.00030 0.00028 -0.00039
Br26 0.00036 -0.00125 -0.00029
Br27 0.00017 0.00046 0.00033
Br28 -0.00148 0.00012 0.00019
Rb1 0.00015 0.00006 -0.00077
Rb2 0.00225 0.00318 0.00137
Rb3 0.00095 -0.00069 0.00068
Sb1 0.00028 0.00061 -0.00106
Sb2 -0.00063 -0.00098 0.00060
Sb3 -0.00062 0.00006 -0.00168
Sb4 -0.01373 0.02096 0.02583
Sb5 0.00005 0.00003 0.00233

Br23 moved by -0.00506 -0.00530 -0.01309
Br1 0.00012 -0.00078 0.00042
Br2 -0.00018 -0.00007 0.00057
Br3 0.00051 -0.00048 0.00045
Br4 0.00193 -0.00122 -0.00089
Br5 0.00517 0.00090 -0.00374
Br6 0.00065 0.00024 0.00001
Br7 0.00050 0.00014 -0.00059
Br8 -0.00022 0.00005 0.00036
Br9 0.00101 -0.00006 -0.00151
Br10 0.00040 -0.00053 -0.00065
Br11 0.00012 0.00055 -0.00082
Br12 -0.00757 0.00074 0.00186
Br13 0.00147 0.00106 0.00131
Br14 -0.00130 -0.00168 -0.00309
Br15 -0.00041 -0.00098 -0.00023
Br16 0.00008 0.00011 -0.00076
Br17 0.00071 -0.00077 -0.00004
Br18 0.00064 -0.00176 0.00060
Br19 -0.00103 -0.00029 -0.00054
Br20 0.00080 -0.00020 0.00097
Br21 0.00300 -0.00851 -0.00929
Br22 0.00065 0.00043 0.00025
Br23 -0.01609 0.03092 0.04175
Br24 0.00084 -0.00036 -0.00035
Br25 0.00108 0.00051 -0.00115
Br26 0.00016 -0.00061 -0.00063
Br27 0.00025 0.00048 -0.00017
Br28 -0.00117 -0.00008 0.00032
Rb1 -0.00048 0.00041 0.00074
Rb2 -0.00092 -0.00260 -0.00084
Rb3 -0.00091 0.00012 -0.00128
Sb1 -0.00117 -0.00014 0.00129
Sb2 -0.00113 0.00069 -0.00026
Sb3 -0.00078 0.00110 0.00119
Sb4 0.01373 -0.01914 -0.02600
Sb5 -0.00049 0.00180 0.00073

Br24 moved by 0.01500 0.00000 -0.00002
Br1 0.00014 -0.00087 0.00060
Br2 0.00001 0.00030 0.00133
Br3 0.00287 -0.00091 -0.00351
Br4 -0.00046 -0.00050 -0.00036
Br5 0.00021 0.00047 -0.00015
Br6 0.00428 -0.00154 -0.00255
Br7 0.00121 0.00109 -0.00122
Br8 -0.00008 0.00002 0.00043
Br9 0.00269 -0.00225 -0.00028
Br10 0.00100 -0.00061 -0.00117
Br11 0.00258 -0.00403 -0.00210
Br12 -0.00153 -0.00122 -0.00066
Br13 -0.00002 -0.00075 0.00046
Br14 0.01302 -0.00116 -0.00423
Br15 0.00002 -0.00013 -0.00049
Br16 0.00054 -0.00065 -0.00035
Br17 0.00431 0.00040 -0.00295
Br18 0.00006 -0.00068 -0.00003
Br19 -0.00010 0.00026 -0.00040
Br20 -0.00037 0.00022 0.00008
Br21 -0.00034 -0.00034 -0.00059
Br22 -0.00013 0.00243 0.00207
Br23 -0.00007 0.00025 -0.00030
Br24 -0.07948 0.03086 0.03766
Br25 0.00088 -0.00003 -0.00087
Br26 0.00028 -0.00091 -0.00049
Br27 0.00042 0.00041 0.00017
Br28 -0.00140 -0.00020 0.00027
Rb1 0.00089 0.00023 0.00236
Rb2 0.00056 0.00052 0.00029
Rb3 0.00228 0.00168 -0.00082
Sb1 -0.00133 0.00103 0.00052
Sb2 -0.00135 -0.00094 0.00010
Sb3 0.04785 -0.02378 -0.02709
Sb4 0.00197 0.00132 0.00069
Sb5 -0.00142 0.00002 0.00357

Br24 moved by -0.01500 0.00000 0.00002
Br1 -0.00007 -0.00066 0.00052
Br2 -0.00037 0.00001 0.00009
Br3 -0.00128 -0.00028 0.00554
Br4 -0.00055 0.00034 0.00005
Br5 0.00062 0.00036 0.00025
Br6 -0.00361 0.00286 0.00311
Br7 0.00036 -0.00001 -0.00050
Br8 -0.00029 0.00009 0.00062
Br9 -0.00312 0.00144 0.00035
Br10 0.00013 -0.00041 -0.00035
Br11 -0.00224 0.00520 0.00085
Br12 0.00110 -0.00016 0.00116
Br13 0.00032 -0.00038 0.00043
Br14 -0.01479 0.00119 0.00229
Br15 -0.00056 -0.00106 -0.00030
Br16 -0.00102 0.00108 -0.00014
Br17 -0.00410 -0.00110 0.00280
Br18 0.00012 -0.00123 0.00038
Br19 -0.00185 -0.00011 -0.00106
Br20 0.00202 -0.00043 0.00159
Br21 -0.00041 -0.00023 -0.00086
Br22 0.00142 -0.00130 -0.00131
Br23 0.00052 0.00048 -0.00008
Br24 0.07843 -0.02964 -0.03574
Br25 0.00049 0.00083 -0.00066
Br26 0.00024 -0.00096 -0.00044
Br27 0.00001 0.00053 -0.00001
Br28 -0.00125 0.00023 0.00024
Rb1 -0.00135 0.00023 -0.00252
Rb2 0.00070 -0.00002 0.00024
Rb3 -0.00212 -0.00222 0.00036
Sb1 0.00041 -0.00055 -0.00027
Sb2 -0.00040 0.00063 0.00023
Sb3 -0.04726 0.02327 0.02466
Sb4 -0.00121 0.00015 -0.00104
Sb5 0.00095 0.00182 -0.00050

Br24 moved by 0.00431 0.01437 -0.00003
Br1 0.00011 -0.00048 0.00037
Br2 -0.00038 -0.00013 -0.00005
Br3 0.00346 -0.00118 -0.00424
Br4 -0.00044 -0.00017 -0.00003
Br5 0.00049 0.00014 0.00040
Br6 -0.00123 0.00075 0.00119
Br7 0.00086 0.00061 -0.00088
Br8 -0.00024 0.00025 0.00066
Br9 -0.00111 0.00009 0.00049
Br10 0.00029 -0.00020 -0.00034
Br11 -0.00579 0.00675 0.00008
Br12 -0.00006 0.00041 0.00157
Br13 0.00022 -0.00062 0.00060
Br14 0.00514 -0.00190 -0.00196
Br15 -0.00032 -0.00096 -0.00019
Br16 -0.00086 0.00125 -0.00069
Br17 0.00107 -0.00068 0.00066
Br18 0.00019 -0.00107 0.00025
Br19 -0.00067 0.00137 -0.00081
Br20 0.00059 -0.00019 0.00057
Br21 -0.00034 -0.00036 -0.00062
Br22 -0.00174 0.00501 0.00766
Br23 0.00001 0.00042 0.00001
Br24 0.00666 -0.03224 -0.01186
Br25 0.00078 0.00061 -0.00061
Br26 0.00011 -0.00085 -0.00041
Br27 0.00020 0.00056 0.00016
Br28 -0.00113 0.00008 0.00025
Rb1 0.00064 0.00074 0.00157
Rb2 0.00066 0.00007 0.00036
Rb3 0.00148 0.00151 -0.00067
Sb1 0.00019 -0.00074 -0.00053
Sb2 -0.00095 0.00034 0.00036
Sb3 -0.00703 0.01884 0.00821
Sb4 0.00009 0.00088 -0.00090
Sb5 -0.00092 0.00109 -0.00062

Br24 moved by -0.00431 -0.01437 0.00003
Br1 -0.00004 -0.00106 0.00076
Br2 0.00003 0.00044 0.00147
Br3 -0.00189 -0.00007 0.00636
Br4 -0.00057 0.00001 -0.00027
Br5 0.00035 0.00069 -0.00030
Br6 0.00190 0.00058 -0.00061
Br7 0.00071 0.00046 -0.00083
Br8 -0.00014 -0.00015 0.00038
Br9 0.00074 -0.00098 -0.00042
Br10 0.00084 -0.00082 -0.00117
Br11 0.00623 -0.00558 -0.00133
Br12 -0.00036 -0.00174 -0.00100
Br13 0.00008 -0.00052 0.00030
Br14 -0.00750 0.00189 0.00005
Br15 -0.00022 -0.00023 -0.00060
Br16 0.00036 -0.00078 0.00017
Br17 -0.00072 0.00001 -0.00097
Br18 0.00000 -0.00085 0.00010
Br19 -0.00130 -0.00129 -0.00062
Br20 0.00105 -0.00001 0.00109
Br21 -0.00041 -0.00021 -0.00083
Br22 0.00308 -0.00399 -0.00709
Br23 0.00043 0.00032 -0.00038
Br24 -0.00579 0.03171 0.01188
Br25 0.00059 0.00018 -0.00093
Br26 0.00041 -0.00102 -0.00051
Br27 0.00022 0.00038 0.00000
Br28 -0.00152 -0.00005 0.00026
Rb1 -0.00096 -0.00025 -0.00159
Rb2 0.00060 0.00042 0.00018
Rb3 -0.00122 -0.00192 0.00021
Sb1 -0.00109 0.00122 0.00077
Sb2 -0.00079 -0.00064 -0.00002
Sb3 0.00575 -0.01751 -0.00874
Sb4 0.00065 0.00058 0.00052
Sb5 0.00051 0.00078 0.00370

Br24 moved by 0.00506 0.00530 0.01309
Br1 0.00022 -0.00076 0.00029
Br2 -0.00038 0.00011 0.00041
Br3 -0.00425 -0.00201 0.00593
Br4 -0.00049 0.00031 0.00024
Br5 0.00055 0.00028 0.00048
Br6 -0.00213 0.00154 0.00095
Br7 0.00029 -0.00015 -0.00038
Br8 -0.00015 0.00020 0.00041
Br9 -0.00112 0.00118 -0.00062
Br10 -0.00039 0.00003 0.00018
Br11 0.00011 -0.00084 -0.00152
Br12 0.00006 0.00092 0.00201
Br13 0.00019 -0.00053 0.00073
Br14 0.00646 -0.00075 -0.00341
Br15 -0.00041 -0.00127 -0.00020
Br16 -0.00036 0.00005 -0.00025
Br17 -0.00100 -0.00049 0.00141
Br18 0.00039 -0.00150 0.00023
Br19 -0.00099 0.00067 -0.00102
Br20 0.00103 -0.00036 0.00123
Br21 -0.00039 -0.00011 -0.00054
Br22 -0.00288 0.00801 0.00896
Br23 -0.00003 0.00053 0.00010
Br24 0.01639 -0.02525 -0.04443
Br25 0.00061 0.00070 -0.00091
Br26 0.00007 -0.00078 -0.00037
Br27 0.00025 0.00065 -0.00029
Br28 -0.00107 0.00020 0.00037
Rb1 0.00328 0.00083 0.00492
Rb2 0.00066 0.00005 -0.00004
Rb3 0.00031 -0.00025 0.00020
Sb1 -0.00053 -0.00086 0.00206
Sb2 -0.00047 0.00088 -0.00043
Sb3 -0.01421 0.01787 0.02551
Sb4 -0.00014 -0.00006 -0.00193
Sb5 0.00054 0.00095 -0.00028

Br24 moved by -0.00506 -0.00530 -0.01309
Br1 -0.00015 -0.00078 0.00084
Br2 0.00002 0.00019 0.00099
Br3 0.00590 0.00082 -0.00383
Br4 -0.00052 -0.00046 -0.00054
Br5 0.00029 0.00055 -0.00037
Br6 0.00280 -0.00021 -0.00037
Br7 0.00127 0.00120 -0.00133
Br8 -0.00022 -0.00009 0.00064
Br9 0.00076 -0.00210 0.00066
Br10 0.00150 -0.00104 -0.00167
Br11 0.00017 0.00219 0.00026
Br12 -0.00049 -0.00223 -0.00143
Br13 0.00011 -0.00061 0.00017
Br14 -0.00885 0.00075 0.00147
Br15 -0.00014 0.00005 -0.00058
Br16 -0.00013 0.00039 -0.00025
Br17 0.00130 -0.00019 -0.00166
Br18 -0.00020 -0.00043 0.00013
Br19 -0.00095 -0.00052 -0.00042
Br20 0.00062 0.00016 0.00042
Br21 -0.00037 -0.00046 -0.00091
Br22 0.00426 -0.00719 -0.00852
Br23 0.00047 0.00020 -0.00046
Br24 -0.01562 0.02533 0.04495
Br25 0.00076 0.00010 -0.00062
Br26 0.00046 -0.00109 -0.00055
Br27 0.00018 0.00029 0.00045
Br28 -0.00159 -0.00016 0.00014
Rb1 -0.00384 -0.00035 -0.00516
Rb2 0.00060 0.00044 0.00058
Rb3 -0.00018 -0.00034 -0.00064
Sb1 -0.00039 0.00135 -0.00182
Sb2 -0.00128 -0.00115 0.00076
Sb3 0.01352 -0.01702 -0.02621
Sb4 0.00088 0.00150 0.00156
Sb5 -0.00096 0.00091 0.00333

Br25 moved by 0.01500 0.00000 -0.00002
Br1 0.00297 -0.00208 -0.00283
Br2 -0.00035 -0.00004 0.00062
Br3 0.00057 -0.00062 0.00107
Br4 -0.00042 -0.00007 -0.00035
Br5 0.00046 0.00042 0.00002
Br6 0.00045 0.00051 0.00066
Br7 0.00064 0.00044 -0.00081
Br8 0.01306 -0.00245 -0.00215
Br9 0.00236 -0.00562 -0.00124
Br10 0.00077 -0.00006 -0.00174
Br11 0.00077 0.00106 0.00002
Br12 0.00010 -0.00043 0.00032
Br13 0.00343 -0.00039 -0.00240
Br14 -0.00117 -0.00012 -0.00095
Br15 -0.00023 -0.00089 -0.00035
Br16 0.00293 -0.00267 -0.00294
Br17 0.00042 -0.00080 0.00036
Br18 0.00010 -0.00099 0.00022
Br19 0.00010 -0.00065 -0.00021
Br20 0.00078 -0.00048 0.00012
Br21 -0.00036 -0.00035 -0.00073
Br22 0.00074 0.00051 0.00040
Br23 0.00083 0.00019 -0.00079
Br24 0.00080 -0.00013 -0.00026
Br25 -0.07935 0.03321 0.03333
Br26 -0.00114 -0.00092 -0.00044
Br27 -0.00021 0.00310 0.00266
Br28 -0.00021 -0.00008 0.00072
Rb1 -0.00004 0.00026 0.00023
Rb2 0.00296 -0.00066 0.00289
Rb3 0.00117 0.00193 0.00018
Sb1 0.05000 -0.02458 -0.02663
Sb2 -0.00052 -0.00001 -0.00017
Sb3 -0.00116 0.00157 -0.00076
Sb4 -0.00010 0.00062 0.00024
Sb5 -0.00115 0.00127 0.00170

Br25 moved by -0.01500 0.00000 0.00002
Br1 -0.00288 0.00059 0.00384
Br2 0.00000 0.00034 0.00079
Br3 0.00101 -0.00062 0.00108
Br4 -0.00059 -0.00008 0.00006
Br5 0.00037 0.00042 0.00008
Br6 0.00023 0.00081 -0.00011
Br7 0.00093 0.00063 -0.00091
Br8 -0.01284 0.00255 0.00321
Br9 -0.00271 0.00456 0.00136
Br10 0.00036 -0.00096 0.00022
Br11 -0.00045 0.00021 -0.00126
Br12 -0.00053 -0.00093 0.00022
Br13 -0.00319 -0.00076 0.00341
Br14 -0.00122 0.00010 -0.00097
Br15 -0.00031 -0.00032 -0.00044
Br16 -0.00344 0.00312 0.00245
Br17 -0.00008 0.00013 -0.00062
Br18 0.00009 -0.00093 0.00013
Br19 -0.00209 0.00084 -0.00126
Br20 0.00087 0.00029 0.00156
Br21 -0.00039 -0.00022 -0.00071
Br22 0.00059 0.00060 0.00033
Br23 -0.00038 0.00056 0.00042
Br24 0.00041 -0.00021 0.00009
Br25 0.07837 -0.03048 -0.03303
Br26 0.00167 -0.00094 -0.00049
Br27 0.00059 -0.00214 -0.00248
Br28 -0.00245 0.00012 -0.00023
Rb1 -0.00029 0.00020 -0.00026
Rb2 -0.00167 0.00113 -0.00227
Rb3 -0.00120 -0.00268 -0.00064
Sb1 -0.04884 0.02334 0.02489
Sb2 -0.00124 -0.00027 0.00052
Sb3 -0.00024 -0.00038 0.00023
Sb4 0.00082 0.00084 -0.00061
Sb5 0.00071 0.00059 0.00138

Br25 moved by 0.00431 0.01437 -0.00003
Br1 0.00394 -0.00086 -0.00471
Br2 -0.00022 0.00028 0.00088
Br3 0.00097 -0.00055 0.00109
Br4 -0.00097 -0.00009 0.00046
Br5 0.00041 0.00048 -0.00013
Br6 0.00058 0.00058 0.00038
Br7 0.00077 0.00042 -0.00071
Br8 0.00635 -0.00193 0.00017
Br9 -0.00724 0.00714 0.00004
Br10 0.00063 -0.00041 -0.00112
Br11 0.00065 0.00433 -0.00190
Br12 -0.00027 -0.00098 0.00040
Br13 -0.00049 -0.00250 0.00248
Br14 -0.00089 0.00056 -0.00088
Br15 -0.00027 -0.00046 -0.00069
Br16 -0.00171 0.00035 0.00044
Br17 -0.00012 -0.00003 -0.00077
Br18 0.00009 -0.00092 0.00017
Br19 -0.00131 0.00112 0.00006
Br20 0.00056 -0.00027 0.00042
Br21 -0.00038 -0.00040 -0.00053
Br22 0.00074 0.00056 0.00053
Br23 0.00029 0.00040 -0.00048
Br24 0.00024 0.00019 0.00022
Br25 0.00843 -0.04029 -0.01692
Br26 -0.00167 -0.00103 -0.00072
Br27 -0.00211 0.00563 0.00743
Br28 -0.00024 0.00000 0.00032
Rb1 0.00003 -0.00021 -0.00029
Rb2 0.00028 0.00071 -0.00044
Rb3 0.00368 0.00431 0.00083
Sb1 -0.01032 0.02060 0.01255
Sb2 -0.00088 -0.00003 -0.00017
Sb3 -0.00037 -0.00053 0.00049
Sb4 0.00062 0.00294 -0.00135
Sb5 0.00019 0.00090 0.00243

Br25 moved by -0.00431 -0.01437 0.00003
Br1 -0.00389 -0.00067 0.00582
Br2 -0.00013 0.00003 0.00055
Br3 0.00062 -0.00069 0.00106
Br4 -0.00004 -0.00007 -0.00076
Br5 0.00042 0.00035 0.00023
Br6 0.00011 0.00073 0.00017
Br7 0.00080 0.00065 -0.00101
Br8 -0.00673 0.00202 0.00090
Br9 0.00706 -0.00824 0.00009
Br10 0.00049 -0.00061 -0.00038
Br11 -0.00030 -0.00291 0.00061
Br12 -0.00017 -0.00038 0.00013
Br13 0.00081 0.00132 -0.00161
Br14 -0.00149 -0.00054 -0.00104
Br15 -0.00028 -0.00074 -0.00010
Br16 0.00120 0.00011 -0.00091
Br17 0.00046 -0.00064 0.00050
Br18 0.00010 -0.00100 0.00018
Br19 -0.00066 -0.00095 -0.00149
Br20 0.00109 0.00008 0.00124
Br21 -0.00037 -0.00017 -0.00092
Br22 0.00059 0.00055 0.00020
Br23 0.00015 0.00032 0.00013
Br24 0.00096 -0.00051 -0.00039
Br25 -0.00712 0.04127 0.01562
Br26 0.00221 -0.00084 -0.00021
Br27 0.00253 -0.00479 -0.00746
Br28 -0.00242 0.00003 0.00019
Rb1 -0.00036 0.00067 0.00026
Rb2 0.00096 -0.00019 0.00096
Rb3 -0.00379 -0.00510 -0.00130
Sb1 0.00957 -0.01997 -0.01241
Sb2 -0.00087 -0.00027 0.00050
Sb3 -0.00102 0.00169 -0.00096
Sb4 0.00011 -0.00145 0.00098
Sb5 -0.00062 0.00095 0.00064

Br25 moved by 0.00506 0.00530 0.01309
Br1 -0.00580 -0.00097 0.00373
Br2 -0.00012 0.00062 0.00130
Br3 0.00107 -0.00018 0.00078
Br4 -0.00093 0.00018 0.00042
Br5 0.00031 0.00045 0.00019
Br6 0.00002 0.00091 -0.00016
Br7 0.00088 0.00063 -0.00061
Br8 0.00782 -0.00115 -0.00114
Br9 -0.00108 -0.00172 -0.00140
Br10 0.00044 -0.00078 0.00005
Br11 0.00010 0.00240 -0.00196
Br12 -0.00027 -0.00077 0.00042
Br13 -0.00146 -0.00052 0.00209
Br14 -0.00087 0.00064 -0.00103
Br15 -0.00027 -0.00061 -0.00030
Br16 -0.00262 0.00125 0.00036
Br17 0.00024 -0.00008 -0.00010
Br18 0.00020 -0.00096 0.00033
Br19 -0.00180 0.00083 -0.00124
Br20 0.00125 0.00009 0.00170
Br21 -0.00050 -0.00028 -0.00050
Br22 0.00059 0.00082 0.00023
Br23 -0.00018 0.00029 0.00019
Br24 0.00042 0.00015 -0.00019
Br25 0.01386 -0.03056 -0.04220
Br26 0.00249 -0.00117 -0.00009
Br27 -0.00320 0.00959 0.00937
Br28 -0.00227 0.00010 0.00103
Rb1 0.00014 -0.00040 0.00016
Rb2 0.00201 -0.00030 0.00220
Rb3 0.00244 0.00312 0.00089
Sb1 -0.01324 0.01824 0.02576
Sb2 -0.00100 -0.00063 -0.00133
Sb3 -0.00022 -0.00087 0.00128
Sb4 0.00140 0.00082 -0.00113
Sb5 0.00014 0.00082 0.00091

Br25 moved by -0.00506 -0.00530 -0.01309
Br1 0.00593 -0.00052 -0.00264
Br2 -0.00023 -0.00030 0.00013
Br3 0.00050 -0.00106 0.00137
Br4 -0.00007 -0.00034 -0.00072
Br5 0.00052 0.00039 -0.00009
Br6 0.00066 0.00041 0.00071
Br7 0.00069 0.00044 -0.00111
Br8 -0.00817 0.00125 0.00217
Br9 0.00067 0.00088 0.00148
Br10 0.00068 -0.00024 -0.00155
Br11 0.00020 -0.00109 0.00065
Br12 -0.00016 -0.00059 0.00011
Br13 0.00174 -0.00064 -0.00117
Br14 -0.00151 -0.00063 -0.00088
Br15 -0.00028 -0.00058 -0.00049
Br16 0.00211 -0.00079 -0.00083
Br17 0.00009 -0.00058 -0.00018
Br18 -0.00001 -0.00095 0.00002
Br19 -0.00015 -0.00071 -0.00025
Br20 0.00039 -0.00027 -0.00002
Br21 -0.00026 -0.00029 -0.00095
Br22 0.00074 0.00028 0.00050
Br23 0.00062 0.00044 -0.00055
Br24 0.00078 -0.00047 0.00003
Br25 -0.01320 0.03193 0.04100
Br26 -0.00197 -0.00069 -0.00084
Br27 0.00366 -0.00897 -0.00951
Br28 -0.00040 -0.00006 -0.00055
Rb1 -0.00048 0.00086 -0.00020
Rb2 -0.00064 0.00076 -0.00146
Rb3 -0.00240 -0.00383 -0.00131
Sb1 0.01306 -0.01804 -0.02569
Sb2 -0.00075 0.00032 0.00165
Sb3 -0.00115 0.00200 -0.00177
Sb4 -0.00066 0.00067 0.00077
Sb5 -0.00056 0.00103 0.00217

Br26 moved by 0.01500 0.00000 -0.00002
Br1 -0.00470 -0.01410 0.01379
Br2 -0.00019 0.00120 0.00218
Br3 0.00074 -0.00195 0.00144
Br4 -0.00023 -0.00064 0.00002
Br5 -0.00084 -0.00030 0.00104
Br6 0.00075 0.00047 -0.00001
Br7 0.00087 0.00173 -0.00013
Br8 0.00134 -0.00058 0.00197
Br9 -0.00008 -0.00105 0.00057
Br10 0.00135 -0.00079 -0.00059
Br11 -0.00004 0.00085 -0.00091
Br12 -0.00001 -0.00085 0.00071
Br13 0.00003 -0.00106 0.00124
Br14 -0.00119 -0.00008 -0.00097
Br15 0.00064 0.00020 0.00010
Br16 0.00109 0.00012 -0.00026
Br17 0.00028 -0.00044 -0.00004
Br18 -0.00007 -0.00060 0.00144
Br19 -0.00056 -0.00025 -0.00061
Br20 -0.00007 0.00044 0.00058
Br21 -0.00047 -0.00056 -0.00053
Br22 0.00004 0.00120 -0.00022
Br23 0.00013 0.00019 0.00004
Br24 0.00062 -0.00032 -0.00024
Br25 -0.00071 -0.00118 0.00295
Br26 -0.14039 -0.00445 -0.00491
Br27 -0.00120 -0.00266 0.00050
Br28 0.14381 0.00433 0.00356
Rb1 -0.00023 0.00098 0.00005
Rb2 0.00047 -0.00001 -0.00049
Rb3 0.00018 -0.00063 0.00023
Sb1 -0.00322 0.01993 -0.01640
Sb2 0.00268 -0.00417 -0.00526
Sb3 0.00008 0.00110 0.00056
Sb4 0.00076 0.00306 -0.00247
Sb5 -0.00163 0.00085 0.00107

Br26 moved by -0.01500 0.00000 0.00002
Br1 0.00468 0.01290 -0.01299
Br2 -0.00018 -0.00098 -0.00087
Br3 0.00085 0.00075 0.00069
Br4 -0.00078 0.00049 -0.00032
Br5 0.00168 0.00109 -0.00090
Br6 -0.00005 0.00084 0.00056
Br7 0.00068 -0.00067 -0.00157
Br8 -0.00171 0.00072 -0.00097
Br9 -0.00027 0.00015 -0.00052
Br10 -0.00024 -0.00022 -0.00095
Br11 0.00037 0.00043 -0.00035
Br12 -0.00042 -0.00050 -0.00018
Br13 0.00028 -0.00007 -0.00036
Br14 -0.00119 0.00008 -0.00094
Br15 -0.00119 -0.00142 -0.00090
Br16 -0.00154 0.00037 -0.00027
Br17 0.00006 -0.00023 -0.00024
Br18 0.00023 -0.00131 -0.00109
Br19 -0.00138 0.00040 -0.00083
Br20 0.00172 -0.00067 0.00105
Br21 -0.00029 -0.00001 -0.00092
Br22 0.00131 -0.00014 0.00096
Br23 0.00032 0.00054 -0.00041
Br24 0.00058 0.00001 0.00009
Br25 0.00209 0.00202 -0.00454
Br26 0.12935 0.00221 0.00431
Br27 0.00164 0.00365 -0.00036
Br28 -0.13480 -0.00399 -0.00341
Rb1 -0.00010 -0.00054 -0.00009
Rb2 0.00080 0.00052 0.00104
Rb3 -0.00005 0.00000 -0.00067
Sb1 0.00233 -0.01992 0.01704
Sb2 -0.00440 0.00405 0.00586
Sb3 -0.00152 0.00004 -0.00107
Sb4 -0.00002 -0.00162 0.00211
Sb5 0.00119 0.00101 0.00202

Br26 moved by 0.00431 0.01437 -0.00003
Br1 -0.00642 0.00039 0.00402
Br2 -0.00006 0.00091 0.00191
Br3 0.00099 -0.00087 0.00121
Br4 -0.00076 0.00000 0.00004
Br5 -0.00092 0.00201 -0.00133
Br6 0.00018 0.00113 0.00040
Br7 0.00030 0.00182 -0.00047
Br8 0.00073 -0.00003 0.00022
Br9 -0.00028 -0.00056 0.00002
Br10 0.00080 -0.00059 -0.00066
Br11 0.00014 0.00068 -0.00071
Br12 -0.00036 -0.00081 0.00029
Br13 0.00014 -0.00075 0.00066
Br14 -0.00121 -0.00004 -0.00098
Br15 0.00028 0.00000 0.00011
Br16 0.00268 0.00671 -0.00182
Br17 0.00015 -0.00034 -0.00013
Br18 0.00031 -0.00091 0.00079
Br19 -0.00090 0.00003 -0.00068
Br20 0.00110 0.00315 0.00424
Br21 0.00004 0.00018 -0.00057
Br22 0.00108 0.00130 0.00061
Br23 0.00055 0.00021 -0.00057
Br24 0.00064 -0.00014 0.00000
Br25 0.00030 -0.00017 0.00009
Br26 -0.04152 -0.02891 -0.00191
Br27 -0.00041 0.00057 -0.00019
Br28 0.04225 0.00707 0.00187
Rb1 -0.00006 0.00029 -0.00004
Rb2 0.00052 0.00005 0.00020
Rb3 0.00007 -0.00056 0.00009
Sb1 0.00087 0.00697 -0.00505
Sb2 -0.00070 -0.00167 -0.00234
Sb3 -0.00124 0.00079 -0.00030
Sb4 0.00120 0.00124 -0.00045
Sb5 -0.00047 0.00084 0.00144

Br26 moved by -0.00431 -0.01437 0.00003
Br1 0.00636 -0.00216 -0.00284
Br2 -0.00030 -0.00060 -0.00049
Br3 0.00059 -0.00039 0.00094
Br4 -0.00026 -0.00013 -0.00034
Br5 0.00175 -0.00112 0.00138
Br6 0.00051 0.00021 0.00014
Br7 0.00129 -0.00080 -0.00128
Br8 -0.00110 0.00014 0.00082
Br9 -0.00007 -0.00035 0.00004
Br10 0.00033 -0.00043 -0.00084
Br11 0.00018 0.00060 -0.00058
Br12 -0.00009 -0.00055 0.00023
Br13 0.00015 -0.00040 0.00025
Br14 -0.00118 0.00003 -0.00094
Br15 -0.00083 -0.00120 -0.00091
Br16 -0.00328 -0.00658 0.00141
Br17 0.00019 -0.00033 -0.00014
Br18 -0.00013 -0.00101 -0.00044
Br19 -0.00105 0.00012 -0.00077
Br20 0.00056 -0.00326 -0.00244
Br21 -0.00077 -0.00072 -0.00087
Br22 0.00023 -0.00021 0.00010
Br23 -0.00009 0.00052 0.00019
Br24 0.00058 -0.00019 -0.00017
Br25 0.00107 0.00095 -0.00161
Br26 0.04218 0.02806 0.00075
Br27 0.00083 0.00035 0.00035
Br28 -0.04470 -0.00764 -0.00133
Rb1 -0.00027 0.00017 0.00001
Rb2 0.00074 0.00045 0.00034
Rb3 0.00006 -0.00006 -0.00053
Sb1 -0.00187 -0.00646 0.00532
Sb2 -0.00106 0.00137 0.00269
Sb3 -0.00016 0.00039 -0.00016
Sb4 -0.00045 0.00022 0.00009
Sb5 0.00003 0.00101 0.00162

Br26 moved by 0.00506 0.00530 0.01309
Br1 0.00290 -0.00315 0.00777
Br2 0.00004 0.00101 0.00193
Br3 0.00086 -0.00081 0.00110
Br4 -0.00039 -0.00031 -0.00006
Br5 0.00010 -0.00016 0.00091
Br6 0.00044 0.00083 0.00025
Br7 0.00050 0.00178 -0.00042
Br8 -0.00072 -0.00063 0.00363
Br9 -0.00008 -0.00064 0.00017
Br10 0.00077 -0.00056 -0.00049
Br11 0.00010 0.00063 -0.00074
Br12 -0.00013 -0.00071 0.00042
Br13 0.00007 -0.00072 0.00069
Br14 -0.00121 0.00000 -0.00099
Br15 0.00082 0.00049 0.00059
Br16 0.00028 0.00110 -0.00079
Br17 0.00019 -0.00036 -0.00008
Br18 -0.00024 -0.00092 0.00070
Br19 -0.00105 -0.00018 -0.00092
Br20 0.00120 0.00448 0.00499
Br21 -0.00055 -0.00053 -0.00067
Br22 0.00083 0.00099 0.00052
Br23 0.00016 0.00035 -0.00007
Br24 0.00060 -0.00014 -0.00002
Br25 0.00024 -0.00042 0.00087
Br26 -0.05047 -0.01217 -0.02207
Br27 -0.00019 -0.00004 -0.00010
Br28 0.04987 0.00382 0.00780
Rb1 -0.00013 0.00040 0.00008
Rb2 0.00051 0.00013 -0.00006
Rb3 0.00010 -0.00033 -0.00015
Sb1 -0.00210 0.00553 -0.00329
Sb2 -0.00172 -0.00147 -0.00146
Sb3 -0.00107 0.00071 -0.00014
Sb4 0.00048 0.00144 -0.00117
Sb5 -0.00102 0.00053 0.00127

Br26 moved by -0.00506 -0.00530 -0.01309
Br1 -0.00303 0.00156 -0.00659
Br2 -0.00040 -0.00070 -0.00050
Br3 0.00072 -0.00044 0.00104
Br4 -0.00062 0.00015 -0.00024
Br5 0.00074 0.00099 -0.00080
Br6 0.00026 0.00048 0.00030
Br7 0.00109 -0.00076 -0.00132
Br8 0.00031 0.00071 -0.00251
Br9 -0.00027 -0.00027 -0.00009
Br10 0.00036 -0.00046 -0.00103
Br11 0.00022 0.00065 -0.00054
Br12 -0.00029 -0.00064 0.00011
Br13 0.00023 -0.00041 0.00021
Br14 -0.00118 0.00000 -0.00092
Br15 -0.00141 -0.00174 -0.00143
Br16 -0.00076 -0.00065 0.00031
Br17 0.00015 -0.00031 -0.00019
Br18 0.00045 -0.00101 -0.00039
Br19 -0.00090 0.00032 -0.00054
Br20 0.00045 -0.00446 -0.00315
Br21 -0.00021 -0.00004 -0.00078
Br22 0.00050 0.00011 0.00020
Br23 0.00028 0.00039 -0.00029
Br24 0.00061 -0.00019 -0.00015
Br25 0.00113 0.00122 -0.00241
Br26 0.05086 0.01043 0.02157
Br27 0.00062 0.00097 0.00027
Br28 -0.05211 -0.00398 -0.00784
Rb1 -0.00020 0.00006 -0.00010
Rb2 0.00075 0.00037 0.00060
Rb3 0.00003 -0.00029 -0.00029
Sb1 0.00118 -0.00501 0.00344
Sb2 -0.00006 0.00118 0.00180
Sb3 -0.00033 0.00045 -0.00034
Sb4 0.00027 0.00000 0.00081
Sb5 0.00059 0.00134 0.00181

Br27 moved by 0.01500 0.00000 -0.00002
Br1 0.00275 0.00313 0.00217
Br2 -0.00014 0.00031 0.00096
Br3 0.00391 0.00069 0.00195
Br4 -0.00211 0.00043 0.00052
Br5 0.00021 0.00062 0.00009
Br6 0.00046 0.00071 0.00048
Br7 0.00209 0.00067 0.00007
Br8 0.00283 0.00247 0.00352
Br9 0.00205 0.00041 0.00508
Br10 0.00086 -0.00041 -0.00154
Br11 0.00032 0.00076 -0.00053
Br12 -0.00003 -0.00015 0.00056
Br13 -0.00014 -0.00048 0.00060
Br14 -0.00040 0.00093 -0.00080
Br15 -0.00026 -0.00092 -0.00018
Br16 0.01407 0.00292 0.00307
Br17 0.00040 -0.00075 0.00017
Br18 0.00051 -0.00120 0.00046
Br19 -0.00102 0.00009 -0.00061
Br20 0.00069 -0.00006 0.00075
Br21 -0.00065 -0.00023 -0.00074
Br22 0.00074 0.00066 0.00050
Br23 0.00026 0.00042 -0.00026
Br24 0.00081 -0.00024 -0.00009
Br25 0.00026 -0.00193 -0.00363
Br26 -0.00116 -0.00115 -0.00029
Br27 -0.07494 -0.02931 -0.03470
Br28 0.00034 -0.00093 0.00056
Rb1 0.00209 -0.00181 0.00058
Rb2 0.00064 -0.00004 0.00014
Rb3 0.00037 -0.00061 -0.00179
Sb1 0.04613 0.02260 0.02583
Sb2 -0.00142 0.00047 -0.00182
Sb3 -0.00135 0.00076 -0.00158
Sb4 0.00198 -0.00020 -0.00105
Sb5 -0.00112 0.00137 0.00155

Br27 moved by -0.01500 0.00000 0.00002
Br1 -0.00266 -0.00454 -0.00106
Br2 -0.00022 -0.00001 0.00046
Br3 -0.00241 -0.00203 0.00018
Br4 0.00109 -0.00055 -0.00079
Br5 0.00062 0.00022 0.00002
Br6 0.00024 0.00060 0.00007
Br7 -0.00056 0.00040 -0.00184
Br8 -0.00323 -0.00237 -0.00249
Br9 -0.00240 -0.00138 -0.00489
Br10 0.00027 -0.00061 0.00002
Br11 0.00000 0.00053 -0.00074
Br12 -0.00040 -0.00120 -0.00001
Br13 0.00044 -0.00065 0.00030
Br14 -0.00198 -0.00092 -0.00113
Br15 -0.00028 -0.00028 -0.00060
Br16 -0.01392 -0.00249 -0.00353
Br17 -0.00006 0.00008 -0.00044
Br18 -0.00032 -0.00073 -0.00011
Br19 -0.00091 0.00006 -0.00084
Br20 0.00095 -0.00014 0.00090
Br21 -0.00010 -0.00034 -0.00070
Br22 0.00059 0.00044 0.00022
Br23 0.00019 0.00032 -0.00010
Br24 0.00040 -0.00009 -0.00008
Br25 0.00108 0.00270 0.00207
Br26 0.00169 -0.00071 -0.00064
Br27 0.07315 0.02870 0.03287
Br28 -0.00300 0.00099 -0.00006
Rb1 -0.00238 0.00219 -0.00059
Rb2 0.00062 0.00054 0.00040
Rb3 -0.00037 -0.00001 0.00145
Sb1 -0.04518 -0.02045 -0.02378
Sb2 -0.00036 -0.00078 0.00218
Sb3 -0.00006 0.00039 0.00109
Sb4 -0.00121 0.00163 0.00066
Sb5 0.00068 0.00049 0.00153

Br27 moved by 0.00431 0.01437 -0.00003
Br1 0.00972 0.00790 0.00170
Br2 -0.00025 0.00019 0.00089
Br3 0.00337 0.00092 0.00215
Br4 -0.00172 0.00103 0.00147
Br5 0.00028 0.00077 -0.00014
Br6 0.00029 0.00097 0.00047
Br7 0.00149 0.00012 0.00060
Br8 0.00317 0.00157 0.00318
Br9 -0.00150 -0.00029 -0.00300
Br10 0.00097 -0.00047 -0.00194
Br11 0.00019 0.00112 -0.00086
Br12 -0.00010 -0.00048 0.00058
Br13 -0.00030 -0.00095 0.00096
Br14 0.00005 0.00199 -0.00154
Br15 -0.00034 -0.00092 -0.00030
Br16 0.00084 0.00004 0.00094
Br17 0.00022 -0.00058 -0.00012
Br18 0.00038 -0.00122 0.00037
Br19 -0.00102 -0.00004 -0.00075
Br20 0.00082 -0.00001 0.00091
Br21 -0.00043 -0.00026 -0.00053
Br22 0.00060 0.00061 0.00056
Br23 0.00018 0.00026 -0.00015
Br24 0.00061 -0.00008 0.00008
Br25 0.00307 0.00424 0.00590
Br26 -0.00321 0.00003 -0.00021
Br27 -0.04985 -0.05468 -0.03405
Br28 0.00010 0.00048 -0.00023
Rb1 -0.00045 0.00054 -0.00005
Rb2 0.00037 0.00032 -0.00017
Rb3 -0.00036 0.00005 0.00029
Sb1 0.03425 0.03321 0.02537
Sb2 -0.00063 0.00172 -0.00151
Sb3 -0.00142 -0.00017 -0.00199
Sb4 0.00163 0.00055 -0.00114
Sb5 -0.00099 0.00150 0.00228

Br27 moved by -0.00431 -0.01437 0.00003
Br1 -0.00930 -0.00899 -0.00065
Br2 -0.00010 0.00012 0.00053
Br3 -0.00187 -0.00222 -0.00004
Br4 0.00075 -0.00120 -0.00180
Br5 0.00056 0.00006 0.00025
Br6 0.00040 0.00036 0.00009
Br7 0.00007 0.00097 -0.00233
Br8 -0.00356 -0.00148 -0.00215
Br9 0.00110 -0.00066 0.00304
Br10 0.00016 -0.00054 0.00040
Br11 0.00012 0.00017 -0.00042
Br12 -0.00033 -0.00088 -0.00006
Br13 0.00060 -0.00019 -0.00006
Br14 -0.00247 -0.00205 -0.00033
Br15 -0.00020 -0.00028 -0.00049
Br16 -0.00130 0.00035 -0.00145
Br17 0.00012 -0.00009 -0.00015
Br18 -0.00018 -0.00071 -0.00001
Br19 -0.00092 0.00019 -0.00070
Br20 0.00082 -0.00019 0.00075
Br21 -0.00032 -0.00030 -0.00091
Br22 0.00073 0.00050 0.00016
Br23 0.00027 0.00048 -0.00022
Br24 0.00060 -0.00025 -0.00026
Br25 -0.00174 -0.00334 -0.00724
Br26 0.00364 -0.00188 -0.00071
Br27 0.04820 0.05448 0.03265
Br28 -0.00272 -0.00043 0.00073
Rb1 0.00018 -0.00017 0.00003
Rb2 0.00089 0.00018 0.00071
Rb3 0.00049 -0.00067 -0.00073
Sb1 -0.03323 -0.03183 -0.02360
Sb2 -0.00115 -0.00203 0.00181
Sb3 0.00005 0.00128 0.00155
Sb4 -0.00090 0.00091 0.00078
Sb5 0.00055 0.00036 0.00082

Br27 moved by 0.00506 0.00530 0.01309
Br1 0.00253 0.00007 0.00108
Br2 -0.00018 0.00064 0.00138
Br3 0.00407 0.00241 0.00094
Br4 -0.00200 0.00171 0.00210
Br5 0.00028 0.00065 0.00030
Br6 0.00010 0.00095 0.00009
Br7 0.00197 0.00063 0.00045
Br8 0.00416 0.00258 0.00332
Br9 0.00642 -0.00080 0.00857
Br10 0.00087 -0.00038 -0.00165
Br11 0.00008 0.00086 -0.00102
Br12 0.00000 0.00000 0.00090
Br13 -0.00031 -0.00091 0.00117
Br14 -0.00057 0.00031 -0.00058
Br15 -0.00020 -0.00129 -0.00023
Br16 0.00123 0.00128 -0.00056
Br17 0.00058 -0.00100 0.00049
Br18 0.00092 -0.00147 0.00073
Br19 -0.00124 0.00000 -0.00100
Br20 0.00110 0.00003 0.00127
Br21 -0.00045 -0.00011 -0.00050
Br22 0.00077 0.00105 0.00030
Br23 0.00023 0.00048 0.00000
Br24 0.00073 -0.00010 -0.00045
Br25 0.00371 0.00754 0.00726
Br26 -0.00096 -0.00100 -0.00051
Br27 -0.06640 -0.04922 -0.06801
Br28 -0.00031 -0.00008 0.00036
Rb1 0.00094 -0.00114 0.00071
Rb2 0.00028 -0.00007 -0.00067
Rb3 -0.00225 0.00026 0.00279
Sb1 0.04618 0.03455 0.04421
Sb2 -0.00177 0.00070 -0.00283
Sb3 -0.00065 -0.00081 0.00091
Sb4 0.00165 -0.00027 -0.00254
Sb5 -0.00148 0.00191 0.00122

Br27 moved by -0.00506 -0.00530 -0.01309
Br1 -0.00245 -0.00157 0.00000
Br2 -0.00017 -0.00034 0.00004
Br3 -0.00256 -0.00372 0.00124
Br4 0.00104 -0.00191 -0.00245
Br5 0.00055 0.00018 -0.00019
Br6 0.00059 0.00037 0.00047
Br7 -0.00047 0.00044 -0.00222
Br8 -0.00454 -0.00248 -0.00229
Br9 -0.00657 -0.00025 -0.00815
Br10 0.00025 -0.00063 0.00013
Br11 0.00024 0.00043 -0.00026
Br12 -0.00043 -0.00137 -0.00039
Br13 0.00061 -0.00023 -0.00028
Br14 -0.00179 -0.00027 -0.00134
Br15 -0.00034 0.00010 -0.00055
Br16 -0.00169 -0.00088 0.00001
Br17 -0.00024 0.00032 -0.00076
Br18 -0.00075 -0.00044 -0.00039
Br19 -0.00070 0.00015 -0.00046
Br20 0.00055 -0.00023 0.00039
Br21 -0.00030 -0.00046 -0.00095
Br22 0.00055 0.00004 0.00043
Br23 0.00021 0.00026 -0.00037
Br24 0.00048 -0.00023 0.00028
Br25 -0.00238 -0.00643 -0.00847
Br26 0.00148 -0.00088 -0.00042
Br27 0.06322 0.04775 0.06544
Br28 -0.00233 0.00010 0.00016
Rb1 -0.00127 0.00159 -0.00076
Rb2 0.00098 0.00056 0.00121
Rb3 0.00231 -0.00088 -0.00319
Sb1 -0.04348 -0.03167 -0.04170
Sb2 0.00005 -0.00102 0.00319
Sb3 -0.00078 0.00193 -0.00144
Sb4 -0.00093 0.00173 0.00218
Sb5 0.00104 -0.00006 0.00186

Br28 moved by 0.01500 0.00000 -0.00002
Br1 0.01984 0.00787 -0.00881
Br2 -0.00054 -0.00209 -0.00251
Br3 0.00099 0.00038 0.00079
Br4 -0.00073 0.00032 -0.00024
Br5 0.00100 -0.00005 -0.00019
Br6 0.00040 0.00065 0.00018
Br7 0.00111 0.00054 -0.00041
Br8 -0.00189 0.00021 -0.00101
Br9 -0.00031 -0.00014 -0.00025
Br10 0.00020 -0.00037 -0.00056
Br11 0.00036 0.00053 -0.00050
Br12 -0.00043 -0.00064 -0.00006
Br13 0.00023 -0.00030 -0.00005
Br14 -0.00121 0.00000 -0.00099
Br15 -0.00012 -0.00058 -0.00019
Br16 -0.00153 0.00159 -0.00044
Br17 0.00026 -0.00021 -0.00010
Br18 0.00025 -0.00086 0.00044
Br19 -0.00126 0.00013 -0.00105
Br20 0.00119 0.00023 0.00161
Br21 -0.00012 0.00006 -0.00078
Br22 0.00232 0.00188 0.00137
Br23 0.00041 0.00041 -0.00045
Br24 0.00053 0.00006 0.00016
Br25 0.00180 0.00120 -0.00259
Br26 0.13398 0.00260 0.00270
Br27 0.00189 0.00142 0.00020
Br28 -0.15997 -0.00544 -0.00119
Rb1 -0.00016 -0.00024 -0.00008
Rb2 0.00083 0.00055 0.00074
Rb3 -0.00006 -0.00018 -0.00042
Sb1 0.00122 -0.01192 0.01040
Sb2 0.00008 0.00163 0.00237
Sb3 -0.00146 0.00055 -0.00048
Sb4 0.00025 -0.00059 0.00132
Sb5 0.00064 0.00077 0.00108

Br28 moved by -0.01500 0.00000 0.00002
Br1 -0.01997 -0.00939 0.00998
Br2 0.00018 0.00236 0.00388
Br3 0.00059 -0.00161 0.00135
Br4 -0.00027 -0.00049 -0.00006
Br5 -0.00018 0.00089 0.00030
Br6 0.00030 0.00065 0.00037
Br7 0.00044 0.00054 -0.00128
Br8 0.00153 -0.00009 0.00205
Br9 -0.00004 -0.00077 0.00032
Br10 0.00094 -0.00065 -0.00098
Br11 -0.00004 0.00075 -0.00077
Br12 0.00001 -0.00071 0.00060
Br13 0.00008 -0.00083 0.00094
Br14 -0.00118 -0.00001 -0.00092
Br15 -0.00043 -0.00062 -0.00059
Br16 0.00107 -0.00115 -0.00007
Br17 0.00007 -0.00046 -0.00017
Br18 -0.00008 -0.00104 -0.00007
Br19 -0.00068 0.00002 -0.00039
Br20 0.00045 -0.00045 0.00003
Br21 -0.00064 -0.00064 -0.00067
Br22 -0.00098 -0.00076 -0.00063
Br23 0.00003 0.00032 0.00009
Br24 0.00068 -0.00038 -0.00032
Br25 -0.00043 -0.00040 0.00108
Br26 -0.14461 -0.00478 -0.00359
Br27 -0.00145 -0.00052 -0.00003
Br28 0.16864 0.00580 0.00153
Rb1 -0.00017 0.00070 0.00005
Rb2 0.00043 -0.00005 -0.00020
Rb3 0.00018 -0.00045 -0.00002
Sb1 -0.00218 0.01238 -0.01014
Sb2 -0.00176 -0.00188 -0.00197
Sb3 0.00005 0.00060 -0.00001
Sb4 0.00049 0.00206 -0.00171
Sb5 -0.00108 0.00109 0.00202

Br28 moved by 0.00431 0.01437 -0.00003
Br1 0.00798 -0.00110 -0.00166
Br2 -0.00004 0.00094 0.00181
Br3 0.00095 0.00032 0.00070
Br4 -0.00063 0.00022 -0.00017
Br5 0.00065 0.00237 -0.00157
Br6 0.00041 0.00054 0.00035
Br7 0.00164 0.00354 0.00137
Br8 -0.00065 0.00010 0.00024
Br9 -0.00015 -0.00038 -0.00002
Br10 0.00028 -0.00028 -0.00065
Br11 0.00003 0.00043 -0.00059
Br12 -0.00031 -0.00063 0.00004
Br13 0.00018 -0.00047 0.00031
Br14 -0.00129 -0.00006 -0.00098
Br15 -0.00037 -0.00072 -0.00027
Br16 -0.00082 0.00051 -0.00025
Br17 0.00021 -0.00035 -0.00002
Br18 0.00030 -0.00134 -0.00016
Br19 -0.00098 0.00012 -0.00074
Br20 0.00079 -0.00009 0.00076
Br21 -0.00026 -0.00024 -0.00068
Br22 0.00280 0.00237 0.00198
Br23 0.00022 0.00044 -0.00016
Br24 0.00037 0.00003 0.00021
Br25 0.00091 0.00064 -0.00118
Br26 0.04404 0.00654 0.00068
Br27 -0.00023 0.00149 0.00007
Br28 -0.05373 -0.01511 -0.00377
Rb1 -0.00032 0.00014 -0.00001
Rb2 0.00063 0.00005 0.00026
Rb3 0.00001 -0.00035 -0.00021
Sb1 -0.00126 -0.00265 0.00246
Sb2 -0.00112 0.00097 0.00016
Sb3 -0.00013 0.00132 -0.00037
Sb4 -0.00024 -0.00030 0.00061
Sb5 0.00014 0.00100 0.00142

Br28 moved by -0.00431 -0.01437 0.00003
Br1 -0.00786 -0.00044 0.00279
Br2 -0.00031 -0.00061 -0.00036
Br3 0.00063 -0.00154 0.00143
Br4 -0.00039 -0.00036 -0.00013
Br5 0.00019 -0.00150 0.00163
Br6 0.00029 0.00077 0.00020
Br7 -0.00010 -0.00263 -0.00321
Br8 0.00028 0.00001 0.00081
Br9 -0.00021 -0.00054 0.00008
Br10 0.00085 -0.00074 -0.00086
Br11 0.00029 0.00085 -0.00069
Br12 -0.00013 -0.00072 0.00048
Br13 0.00013 -0.00067 0.00058
Br14 -0.00110 0.00006 -0.00094
Br15 -0.00018 -0.00048 -0.00052
Br16 0.00034 -0.00006 -0.00025
Br17 0.00012 -0.00032 -0.00025
Br18 -0.00010 -0.00058 0.00053
Br19 -0.00096 0.00003 -0.00070
Br20 0.00085 -0.00010 0.00090
Br21 -0.00049 -0.00032 -0.00077
Br22 -0.00141 -0.00120 -0.00121
Br23 0.00022 0.00029 -0.00021
Br24 0.00083 -0.00035 -0.00037
Br25 0.00046 0.00015 -0.00036
Br26 -0.04381 -0.00789 -0.00162
Br27 0.00066 -0.00054 0.00008
Br28 0.05128 0.01460 0.00441
Rb1 -0.00002 0.00031 -0.00002
Rb2 0.00063 0.00045 0.00028
Rb3 0.00011 -0.00027 -0.00023
Sb1 0.00039 0.00317 -0.00220
Sb2 -0.00066 -0.00130 0.00011
Sb3 -0.00122 -0.00013 -0.00010
Sb4 0.00097 0.00174 -0.00096
Sb5 -0.00058 0.00085 0.00166

Br28 moved by 0.00506 0.00530 0.01309
Br1 0.00183 0.00053 -0.00344
Br2 0.00020 0.00209 0.00352
Br3 0.00099 0.00020 0.00086
Br4 -0.00070 0.00017 -0.00012
Br5 0.00065 0.00008 -0.00014
Br6 0.00038 0.00056 0.00048
Br7 0.00169 0.00318 0.00058
Br8 -0.00030 0.00018 0.00025
Br9 -0.00021 -0.00035 0.00001
Br10 0.00093 -0.00067 -0.00114
Br11 -0.00002 0.00039 -0.00046
Br12 -0.00033 -0.00067 0.00012
Br13 0.00019 -0.00042 0.00023
Br14 -0.00127 -0.00006 -0.00091
Br15 -0.00044 -0.00094 -0.00005
Br16 -0.00053 0.00056 -0.00018
Br17 0.00020 -0.00038 -0.00007
Br18 0.00126 -0.00096 0.00383
Br19 -0.00102 0.00020 -0.00059
Br20 0.00096 -0.00028 0.00081
Br21 -0.00015 -0.00007 -0.00067
Br22 0.00261 0.00215 0.00184
Br23 0.00036 0.00042 -0.00034
Br24 0.00051 -0.00004 0.00019
Br25 0.00145 0.00061 -0.00067
Br26 0.05148 0.00321 0.00737
Br27 0.00071 0.00055 0.00031
Br28 -0.05966 -0.01017 -0.01439
Rb1 -0.00023 0.00014 -0.00002
Rb2 0.00057 -0.00010 0.00030
Rb3 0.00007 0.00006 -0.00061
Sb1 -0.00002 -0.00273 0.00203
Sb2 -0.00129 -0.00025 0.00018
Sb3 -0.00069 0.00111 -0.00108
Sb4 0.00028 -0.00010 0.00046
Sb5 -0.00046 0.00183 0.00151

Br28 moved by -0.00506 -0.00530 -0.01309
Br1 -0.00173 -0.00205 0.00459
Br2 -0.00055 -0.00178 -0.00210
Br3 0.00060 -0.00143 0.00128
Br4 -0.00031 -0.00032 -0.00019
Br5 0.00018 0.00076 0.00025
Br6 0.00032 0.00076 0.00008
Br7 -0.00013 -0.00224 -0.00237
Br8 -0.00008 -0.00007 0.00079
Br9 -0.00015 -0.00056 0.00006
Br10 0.00020 -0.00036 -0.00037
Br11 0.00034 0.00089 -0.00082
Br12 -0.00010 -0.00068 0.00042
Br13 0.00011 -0.00071 0.00066
Br14 -0.00112 0.00006 -0.00101
Br15 -0.00010 -0.00027 -0.00072
Br16 0.00004 -0.00012 -0.00031
Br17 0.00014 -0.00029 -0.00020
Br18 -0.00109 -0.00097 -0.00368
Br19 -0.00093 -0.00004 -0.00084
Br20 0.00068 0.00009 0.00087
Br21 -0.00061 -0.00050 -0.00078
Br22 -0.00124 -0.00100 -0.00110
Br23 0.00009 0.00032 -0.00002
Br24 0.00069 -0.00028 -0.00036
Br25 -0.00006 0.00018 -0.00083
Br26 -0.05143 -0.00492 -0.00778
Br27 -0.00028 0.00039 -0.00015
Br28 0.05746 0.01016 0.01468
Rb1 -0.00011 0.00032 -0.00001
Rb2 0.00069 0.00060 0.00024
Rb3 0.00005 -0.00067 0.00017
Sb1 -0.00089 0.00321 -0.00180
Sb2 -0.00051 -0.00012 0.00003
Sb3 -0.00069 0.00006 0.00059
Sb4 0.00047 0.00156 -0.00083
Sb5 0.00003 0.00003 0.00157

Rb1 moved by 0.01500 0.00000 -0.00002
Br1 0.00055 -0.00085 0.00060
Br2 -0.00022 0.00021 0.00064
Br3 -0.00123 -0.00061 0.00107
Br4 0.00144 -0.00104 0.00041
Br5 0.00083 0.00051 0.00006
Br6 0.00365 0.00519 0.00186
Br7 0.00071 0.00048 -0.00083
Br8 -0.00009 -0.00013 0.00021
Br9 0.00017 -0.00051 -0.00008
Br10 0.00064 -0.00057 -0.00083
Br11 -0.00077 0.00062 -0.00056
Br12 -0.00027 -0.00096 -0.00002
Br13 0.00059 -0.00053 0.00050
Br14 -0.00108 -0.00059 -0.00312
Br15 -0.00029 -0.00059 -0.00039
Br16 0.00290 0.00307 -0.00129
Br17 0.00024 -0.00030 -0.00023
Br18 0.00011 -0.00097 0.00019
Br19 -0.00038 -0.00058 -0.00012
Br20 0.00007 0.00203 -0.00061
Br21 0.00242 0.00079 -0.00250
Br22 0.00092 -0.00194 -0.00058
Br23 0.00029 0.00057 0.00007
Br24 0.00179 0.00034 0.00342
Br25 0.00081 0.00056 -0.00053
Br26 0.00020 -0.00081 -0.00045
Br27 0.00244 -0.00049 0.00088
Br28 -0.00132 -0.00014 0.00025
Rb1 -0.01804 -0.00501 0.00008
Rb2 0.00090 0.00027 0.00022
Rb3 0.00065 -0.00025 -0.00019
Sb1 -0.00426 0.00029 0.00030
Sb2 -0.00077 -0.00021 0.00016
Sb3 0.01010 0.00054 0.00008
Sb4 -0.00323 0.00069 -0.00037
Sb5 -0.00046 0.00093 0.00173

Rb1 moved by -0.01500 0.00000 0.00002
Br1 -0.00048 -0.00068 0.00053
Br2 -0.00014 0.00009 0.00078
Br3 0.00281 -0.00063 0.00107
Br4 -0.00246 0.00090 -0.00077
Br5 0.00001 0.00034 0.00004
Br6 -0.00317 -0.00409 -0.00133
Br7 0.00086 0.00058 -0.00089
Br8 -0.00029 0.00024 0.00084
Br9 -0.00052 -0.00041 0.00015
Br10 0.00049 -0.00045 -0.00068
Br11 0.00108 0.00067 -0.00072
Br12 -0.00016 -0.00039 0.00055
Br13 -0.00029 -0.00060 0.00040
Br14 -0.00142 0.00060 0.00131
Br15 -0.00026 -0.00061 -0.00040
Br16 -0.00337 -0.00253 0.00080
Br17 0.00010 -0.00037 -0.00004
Br18 0.00008 -0.00095 0.00016
Br19 -0.00157 0.00074 -0.00133
Br20 0.00160 -0.00222 0.00227
Br21 -0.00314 -0.00135 0.00096
Br22 0.00052 0.00294 0.00130
Br23 0.00016 0.00016 -0.00044
Br24 -0.00045 -0.00067 -0.00344
Br25 0.00056 0.00023 -0.00101
Br26 0.00033 -0.00106 -0.00048
Br27 -0.00204 0.00150 -0.00073
Br28 -0.00134 0.00017 0.00026
Rb1 0.01776 0.00564 -0.00021
Rb2 0.00037 0.00023 0.00032
Rb3 -0.00052 -0.00036 -0.00025
Sb1 0.00336 0.00019 -0.00007
Sb2 -0.00098 -0.00008 0.00018
Sb3 -0.01149 0.00055 -0.00053
Sb4 0.00397 0.00075 0.00003
Sb5 0.00002 0.00092 0.00136

Rb1 moved by 0.00431 0.01437 -0.00003
Br1 -0.00005 -0.00150 0.00069
Br2 -0.00012 0.00026 0.00094
Br3 0.00010 0.00076 0.00066
Br4 -0.00087 0.00052 -0.00010
Br5 0.00057 0.00243 -0.00097
Br6 0.00472 0.00614 0.00251
Br7 0.00068 0.00040 -0.00076
Br8 -0.00027 -0.00062 -0.00008
Br9 -0.00006 -0.00044 0.00020
Br10 0.00062 -0.00073 -0.00051
Br11 -0.00024 0.00082 0.00010
Br12 -0.00057 -0.00075 -0.00012
Br13 0.00023 -0.00016 0.00018
Br14 -0.00131 0.00050 -0.00091
Br15 -0.00035 -0.00094 -0.00028
Br16 0.00478 0.00527 -0.00210
Br17 0.00032 -0.00028 -0.00019
Br18 0.00036 -0.00117 0.00037
Br19 -0.00097 -0.00075 -0.00015
Br20 0.00202 0.00592 -0.00227
Br21 0.00136 0.00059 -0.00145
Br22 -0.00046 0.00306 0.00137
Br23 0.00061 0.00041 -0.00044
Br24 0.00092 0.00047 0.00134
Br25 0.00075 0.00000 -0.00122
Br26 0.00097 -0.00106 -0.00049
Br27 -0.00109 0.00116 -0.00082
Br28 -0.00177 0.00002 0.00031
Rb1 -0.01033 -0.02228 0.00129
Rb2 0.00070 0.00040 0.00054
Rb3 0.00028 -0.00049 0.00037
Sb1 -0.00195 0.00684 0.00319
Sb2 -0.00103 0.00020 -0.00060
Sb3 0.00242 -0.00425 -0.00338
Sb4 -0.00070 -0.00212 0.00130
Sb5 -0.00028 0.00138 0.00146

Rb1 moved by -0.00431 -0.01437 0.00003
Br1 0.00012 -0.00004 0.00043
Br2 -0.00024 0.00005 0.00048
Br3 0.00148 -0.00201 0.00148
Br4 -0.00013 -0.00069 -0.00020
Br5 0.00026 -0.00164 0.00103
Br6 -0.00429 -0.00504 -0.00199
Br7 0.00089 0.00067 -0.00095
Br8 -0.00011 0.00072 0.00112
Br9 -0.00030 -0.00044 -0.00008
Br10 0.00050 -0.00029 -0.00101
Br11 0.00056 0.00046 -0.00138
Br12 0.00015 -0.00060 0.00065
Br13 0.00007 -0.00098 0.00071
Br14 -0.00107 -0.00051 -0.00103
Br15 -0.00019 -0.00027 -0.00050
Br16 -0.00503 -0.00445 0.00158
Br17 0.00001 -0.00039 -0.00008
Br18 -0.00017 -0.00075 -0.00002
Br19 -0.00097 0.00091 -0.00130
Br20 -0.00046 -0.00643 0.00409
Br21 -0.00212 -0.00117 -0.00001
Br22 0.00184 -0.00197 -0.00065
Br23 -0.00017 0.00032 0.00007
Br24 0.00029 -0.00081 -0.00152
Br25 0.00062 0.00079 -0.00031
Br26 -0.00045 -0.00081 -0.00044
Br27 0.00146 -0.00013 0.00098
Br28 -0.00088 0.00001 0.00020
Rb1 0.01016 0.02277 -0.00144
Rb2 0.00056 0.00010 0.00000
Rb3 -0.00015 -0.00013 -0.00081
Sb1 0.00103 -0.00629 -0.00294
Sb2 -0.00072 -0.00049 0.00093
Sb3 -0.00384 0.00544 0.00291
Sb4 0.00145 0.00360 -0.00164
Sb5 -0.00016 0.00047 0.00162

Rb1 moved by 0.00506 0.00530 0.01309
Br1 0.00013 -0.00103 0.00062
Br2 -0.00015 0.00030 0.00065
Br3 0.00014 -0.00051 0.00199
Br4 0.00135 -0.00118 0.00038
Br5 0.00047 0.00139 -0.00085
Br6 0.00355 0.00490 0.00181
Br7 0.00083 0.00064 -0.00085
Br8 -0.00039 -0.00049 0.00042
Br9 -0.00015 -0.00067 0.00184
Br10 0.00072 -0.00083 -0.00111
Br11 -0.00019 0.00134 -0.00003
Br12 -0.00051 -0.00122 -0.00060
Br13 0.00029 -0.00072 -0.00024
Br14 -0.00249 0.00082 0.00116
Br15 -0.00032 -0.00039 -0.00055
Br16 0.00171 0.00229 -0.00082
Br17 -0.00071 -0.00040 -0.00100
Br18 0.00013 -0.00095 0.00022
Br19 -0.00041 -0.00024 -0.00008
Br20 -0.00016 0.00038 -0.00032
Br21 -0.00182 -0.00084 0.00042
Br22 0.00004 0.00175 0.00114
Br23 0.00045 0.00012 -0.00087
Br24 0.00323 0.00099 0.00523
Br25 0.00096 -0.00003 -0.00065
Br26 0.00057 -0.00099 -0.00039
Br27 0.00078 0.00029 0.00056
Br28 -0.00154 0.00000 0.00028
Rb1 -0.00802 -0.00814 -0.01237
Rb2 0.00069 0.00033 0.00110
Rb3 0.00029 0.00012 0.00013
Sb1 -0.00188 0.00443 -0.00106
Sb2 -0.00107 -0.00051 0.00016
Sb3 0.00344 -0.00406 -0.00602
Sb4 -0.00073 0.00180 0.00671
Sb5 0.00078 0.00130 0.00296

Rb1 moved by -0.00506 -0.00530 -0.01309
Br1 -0.00005 -0.00051 0.00051
Br2 -0.00021 0.00001 0.00078
Br3 0.00144 -0.00073 0.00016
Br4 -0.00244 0.00106 -0.00083
Br5 0.00036 -0.00062 0.00089
Br6 -0.00298 -0.00369 -0.00123
Br7 0.00074 0.00043 -0.00087
Br8 0.00001 0.00059 0.00063
Br9 -0.00021 -0.00017 -0.00165
Br10 0.00041 -0.00019 -0.00041
Br11 0.00051 -0.00005 -0.00125
Br12 0.00008 -0.00013 0.00113
Br13 0.00000 -0.00041 0.00113
Br14 0.00007 -0.00083 -0.00307
Br15 -0.00022 -0.00081 -0.00024
Br16 -0.00217 -0.00180 0.00032
Br17 0.00104 -0.00027 0.00072
Br18 0.00005 -0.00097 0.00013
Br19 -0.00153 0.00039 -0.00137
Br20 0.00180 -0.00055 0.00196
Br21 0.00111 0.00028 -0.00194
Br22 0.00129 -0.00062 -0.00040
Br23 0.00000 0.00061 0.00051
Br24 -0.00180 -0.00133 -0.00520
Br25 0.00042 0.00082 -0.00088
Br26 -0.00005 -0.00088 -0.00054
Br27 -0.00034 0.00065 -0.00038
Br28 -0.00111 0.00003 0.00023
Rb1 0.00761 0.00855 0.01238
Rb2 0.00057 0.00016 -0.00057
Rb3 -0.00017 -0.00074 -0.00058
Sb1 0.00097 -0.00392 0.00124
Sb2 -0.00068 0.00021 0.00018
Sb3 -0.00481 0.00520 0.00550
Sb4 0.00151 -0.00034 -0.00713
Sb5 -0.00121 0.00054 0.00013

Rb2 moved by 0.01500 0.00000 -0.00002
Br1 0.00053 -0.00073 0.00055
Br2 0.00192 0.00237 -0.00130
Br3 0.00072 -0.00063 0.00109
Br4 -0.00050 0.00078 0.00227
Br5 -0.00056 0.00044 0.00001
Br6 0.00031 0.00067 0.00014
Br7 0.00163 0.00061 -0.00149
Br8 0.00197 0.00101 0.00010
Br9 0.00017 -0.00048 -0.00002
Br10 0.00065 -0.00043 -0.00088
Br11 -0.00007 0.00068 -0.00076
Br12 0.00084 -0.00368 -0.00083
Br13 -0.00204 -0.00116 0.00067
Br14 -0.00128 -0.00003 -0.00097
Br15 -0.00016 -0.00026 -0.00054
Br16 -0.00023 0.00050 -0.00003
Br17 0.00018 -0.00038 -0.00008
Br18 0.00051 -0.00132 0.00024
Br19 -0.00097 -0.00001 -0.00068
Br20 0.00094 -0.00012 0.00090
Br21 0.00016 -0.00074 -0.00371
Br22 0.00080 0.00060 0.00052
Br23 0.00025 0.00285 0.00057
Br24 0.00053 -0.00012 -0.00005
Br25 0.00299 -0.00065 0.00025
Br26 0.00010 -0.00100 -0.00051
Br27 0.00023 0.00020 -0.00021
Br28 -0.00113 -0.00004 0.00013
Rb1 0.00010 0.00022 -0.00005
Rb2 -0.01384 -0.00226 0.00170
Rb3 0.00067 -0.00025 -0.00009
Sb1 -0.00396 0.00025 0.00013
Sb2 -0.00207 0.00119 0.00234
Sb3 -0.00054 0.00050 -0.00026
Sb4 0.01170 0.00123 -0.00095
Sb5 -0.00057 0.00020 0.00181

Rb2 moved by -0.01500 0.00000 0.00002
Br1 -0.00046 -0.00081 0.00057
Br2 -0.00223 -0.00195 0.00271
Br3 0.00086 -0.00061 0.00106
Br4 -0.00039 -0.00094 -0.00247
Br5 0.00139 0.00041 0.00009
Br6 0.00039 0.00064 0.00042
Br7 -0.00005 0.00046 -0.00023
Br8 -0.00232 -0.00089 0.00089
Br9 -0.00053 -0.00043 0.00010
Br10 0.00048 -0.00059 -0.00064
Br11 0.00039 0.00061 -0.00051
Br12 -0.00113 0.00219 0.00134
Br13 0.00233 0.00004 0.00022
Br14 -0.00111 0.00003 -0.00095
Br15 -0.00038 -0.00094 -0.00025
Br16 -0.00026 -0.00006 -0.00046
Br17 0.00015 -0.00029 -0.00019
Br18 -0.00033 -0.00060 0.00011
Br19 -0.00096 0.00017 -0.00077
Br20 0.00069 -0.00008 0.00075
Br21 -0.00104 0.00015 0.00240
Br22 0.00053 0.00051 0.00020
Br23 0.00009 -0.00223 -0.00095
Br24 0.00068 -0.00021 -0.00013
Br25 -0.00163 0.00144 -0.00184
Br26 0.00043 -0.00087 -0.00042
Br27 0.00020 0.00075 0.00037
Br28 -0.00152 0.00007 0.00038
Rb1 -0.00043 0.00024 0.00002
Rb2 0.01502 0.00293 -0.00129
Rb3 -0.00054 -0.00037 -0.00036
Sb1 0.00305 0.00024 0.00012
Sb2 0.00031 -0.00149 -0.00200
Sb3 -0.00085 0.00065 -0.00023
Sb4 -0.01096 0.00016 0.00063
Sb5 0.00013 0.00165 0.00127

Rb2 moved by 0.00431 0.01437 -0.00003
Br1 0.00026 -0.00060 0.00039
Br2 0.00354 0.00396 -0.00250
Br3 0.00074 -0.00065 0.00117
Br4 -0.00050 0.00067 0.00112
Br5 0.00007 0.00043 0.00099
Br6 0.00021 0.00064 0.00040
Br7 -0.00011 0.00108 -0.00002
Br8 0.00110 0.00103 0.00023
Br9 -0.00009 0.00147 -0.00083
Br10 0.00115 -0.00155 -0.00106
Br11 0.00001 -0.00001 -0.00029
Br12 -0.00176 0.00163 0.00140
Br13 -0.00021 0.00034 0.00026
Br14 -0.00141 -0.00025 -0.00113
Br15 -0.00057 -0.00168 -0.00014
Br16 -0.00002 0.00041 -0.00040
Br17 0.00015 -0.00063 -0.00007
Br18 0.00113 -0.00208 0.00062
Br19 -0.00099 0.00013 -0.00073
Br20 0.00066 0.00010 0.00059
Br21 -0.00024 -0.00016 -0.00127
Br22 0.00093 0.00066 0.00063
Br23 0.00118 0.00459 0.00134
Br24 0.00084 -0.00040 -0.00028
Br25 0.00050 0.00079 -0.00100
Br26 -0.00004 -0.00107 -0.00046
Br27 -0.00006 0.00054 -0.00030
Br28 -0.00098 -0.00028 -0.00016
Rb1 -0.00007 0.00037 0.00000
Rb2 -0.00605 -0.01208 -0.00029
Rb3 0.00025 -0.00050 0.00043
Sb1 -0.00138 -0.00261 0.00171
Sb2 -0.00072 0.00433 0.00263
Sb3 -0.00072 0.00157 -0.00076
Sb4 0.00416 -0.00331 -0.00401
Sb5 -0.00098 0.00308 0.00180

Rb2 moved by -0.00431 -0.01437 0.00003
Br1 -0.00019 -0.00094 0.00073
Br2 -0.00367 -0.00333 0.00385
Br3 0.00084 -0.00060 0.00097
Br4 -0.00050 -0.00084 -0.00142
Br5 0.00076 0.00040 -0.00089
Br6 0.00048 0.00068 0.00016
Br7 0.00168 0.00005 -0.00163
Br8 -0.00147 -0.00093 0.00080
Br9 -0.00026 -0.00244 0.00086
Br10 -0.00003 0.00054 -0.00046
Br11 0.00031 0.00129 -0.00098
Br12 0.00138 -0.00300 -0.00087
Br13 0.00051 -0.00149 0.00063
Br14 -0.00098 0.00025 -0.00079
Br15 0.00002 0.00048 -0.00064
Br16 -0.00047 0.00003 -0.00008
Br17 0.00018 -0.00004 -0.00020
Br18 -0.00094 0.00016 -0.00027
Br19 -0.00095 0.00002 -0.00071
Br20 0.00098 -0.00030 0.00107
Br21 -0.00052 -0.00042 -0.00019
Br22 0.00040 0.00044 0.00010
Br23 -0.00092 -0.00403 -0.00174
Br24 0.00037 0.00007 0.00011
Br25 0.00089 -0.00002 -0.00053
Br26 0.00056 -0.00079 -0.00047
Br27 0.00049 0.00040 0.00046
Br28 -0.00166 0.00031 0.00067
Rb1 -0.00026 0.00009 -0.00004
Rb2 0.00722 0.01238 0.00088
Rb3 -0.00013 -0.00012 -0.00087
Sb1 0.00046 0.00313 -0.00146
Sb2 -0.00103 -0.00459 -0.00228
Sb3 -0.00067 -0.00041 0.00026
Sb4 -0.00345 0.00480 0.00367
Sb5 0.00055 -0.00124 0.00128

Rb2 moved by 0.00506 0.00530 0.01309
Br1 0.00054 -0.00073 0.00005
Br2 0.00076 0.00142 0.00012
Br3 0.00075 -0.00031 0.00051
Br4 0.00053 0.00150 0.00382
Br5 0.00015 0.00112 0.00069
Br6 0.00019 0.00073 0.00006
Br7 -0.00088 0.00066 0.00096
Br8 -0.00059 -0.00047 0.00062
Br9 0.00000 0.00053 -0.00052
Br10 0.00059 -0.00043 -0.00093
Br11 -0.00007 0.00050 -0.00100
Br12 -0.00100 0.00036 0.00111
Br13 -0.00062 -0.00057 0.00150
Br14 -0.00133 0.00002 -0.00139
Br15 -0.00046 -0.00098 -0.00023
Br16 -0.00003 0.00001 -0.00089
Br17 0.00039 -0.00056 0.00020
Br18 0.00068 -0.00167 0.00055
Br19 -0.00109 0.00001 -0.00085
Br20 0.00109 -0.00016 0.00113
Br21 -0.00188 0.00050 0.00227
Br22 0.00071 0.00062 0.00029
Br23 0.00093 0.00322 0.00126
Br24 0.00070 -0.00017 -0.00050
Br25 0.00335 -0.00099 0.00078
Br26 -0.00055 -0.00086 -0.00060
Br27 0.00000 0.00006 -0.00087
Br28 -0.00074 -0.00024 0.00000
Rb1 -0.00012 0.00054 0.00073
Rb2 -0.00386 -0.00583 -0.01100
Rb3 0.00033 0.00020 0.00006
Sb1 -0.00198 0.00117 0.00678
Sb2 0.00068 0.00316 0.00002
Sb3 -0.00042 -0.00003 0.00131
Sb4 0.00391 -0.00389 -0.00713
Sb5 -0.00066 0.00156 0.00109

Rb2 moved by -0.00506 -0.00530 -0.01309
Br1 -0.00047 -0.00080 0.00108
Br2 -0.00111 -0.00109 0.00130
Br3 0.00083 -0.00092 0.00163
Br4 -0.00138 -0.00165 -0.00399
Br5 0.00068 -0.00028 -0.00058
Br6 0.00051 0.00059 0.00049
Br7 0.00243 0.00051 -0.00257
Br8 0.00022 0.00058 0.00039
Br9 -0.00036 -0.00152 0.00052
Br10 0.00054 -0.00059 -0.00058
Br11 0.00039 0.00079 -0.00028
Br12 0.00056 -0.00169 -0.00056
Br13 0.00092 -0.00057 -0.00060
Br14 -0.00106 -0.00002 -0.00052
Br15 -0.00008 -0.00022 -0.00055
Br16 -0.00046 0.00043 0.00040
Br17 -0.00006 -0.00011 -0.00048
Br18 -0.00049 -0.00025 -0.00020
Br19 -0.00085 0.00014 -0.00060
Br20 0.00055 -0.00004 0.00053
Br21 0.00108 -0.00108 -0.00371
Br22 0.00062 0.00049 0.00044
Br23 -0.00055 -0.00255 -0.00162
Br24 0.00051 -0.00016 0.00033
Br25 -0.00209 0.00182 -0.00251
Br26 0.00108 -0.00100 -0.00033
Br27 0.00043 0.00088 0.00104
Br28 -0.00191 0.00027 0.00052
Rb1 -0.00022 -0.00008 -0.00076
Rb2 0.00514 0.00626 0.01166
Rb3 -0.00021 -0.00082 -0.00050
Sb1 0.00110 -0.00066 -0.00660
Sb2 -0.00242 -0.00344 0.00029
Sb3 -0.00097 0.00117 -0.00180
Sb4 -0.00315 0.00533 0.00674
Sb5 0.00023 0.00030 0.00200

Rb3 moved by 0.01500 0.00000 -0.00002
Br1 -0.00098 -0.00073 0.00051
Br2 -0.00020 0.00021 0.00080
Br3 0.00122 -0.00069 0.00112
Br4 -0.00047 0.00018 0.00010
Br5 0.00079 0.00038 0.00011
Br6 0.00036 0.00088 0.00057
Br7 0.00080 0.00060 -0.00080
Br8 0.00047 -0.00306 -0.00042
Br9 -0.00212 -0.00043 0.00014
Br10 0.00049 -0.00050 -0.00069
Br11 0.00069 0.00073 -0.00062
Br12 0.00234 0.00018 -0.00109
Br13 0.00062 -0.00049 0.00043
Br14 0.00206 -0.00283 0.00008
Br15 -0.00033 -0.00072 -0.00034
Br16 0.00066 0.00092 0.00304
Br17 0.00011 -0.00036 -0.00015
Br18 0.00006 -0.00092 0.00016
Br19 -0.00113 0.00018 -0.00072
Br20 0.00096 -0.00019 0.00087
Br21 -0.00035 -0.00051 -0.00100
Br22 0.00078 0.00041 0.00012
Br23 0.00235 -0.00071 0.00053
Br24 0.00279 0.00055 -0.00096
Br25 0.00195 0.00401 0.00012
Br26 0.00038 -0.00097 -0.00046
Br27 0.00064 -0.00009 -0.00251
Br28 -0.00145 0.00001 0.00032
Rb1 0.00042 0.00028 0.00000
Rb2 0.00124 0.00027 0.00034
Rb3 -0.01747 0.00096 -0.00015
Sb1 0.01075 0.00023 0.00004
Sb2 -0.00080 -0.00028 -0.00012
Sb3 -0.00457 0.00046 -0.00046
Sb4 -0.00314 0.00074 -0.00030
Sb5 0.00009 0.00129 0.00136

Rb3 moved by -0.01500 0.00000 0.00002
Br1 0.00105 -0.00080 0.00062
Br2 -0.00016 0.00009 0.00062
Br3 0.00036 -0.00055 0.00103
Br4 -0.00053 -0.00034 -0.00041
Br5 0.00005 0.00046 -0.00001
Br6 0.00034 0.00044 -0.00002
Br7 0.00077 0.00047 -0.00091
Br8 -0.00098 0.00330 0.00148
Br9 0.00177 -0.00049 -0.00006
Br10 0.00064 -0.00052 -0.00082
Br11 -0.00037 0.00056 -0.00066
Br12 -0.00280 -0.00155 0.00171
Br13 -0.00032 -0.00066 0.00047
Br14 -0.00441 0.00271 -0.00199
Br15 -0.00021 -0.00048 -0.00045
Br16 -0.00129 -0.00049 -0.00367
Br17 0.00022 -0.00031 -0.00013
Br18 0.00013 -0.00100 0.00019
Br19 -0.00081 -0.00002 -0.00073
Br20 0.00068 -0.00001 0.00079
Br21 -0.00040 -0.00006 -0.00044
Br22 0.00055 0.00070 0.00061
Br23 -0.00189 0.00144 -0.00084
Br24 -0.00161 -0.00094 0.00079
Br25 -0.00043 -0.00307 -0.00164
Br26 0.00015 -0.00090 -0.00047
Br27 -0.00010 0.00103 0.00256
Br28 -0.00121 0.00003 0.00019
Rb1 -0.00075 0.00018 -0.00004
Rb2 0.00003 0.00023 0.00021
Rb3 0.01761 -0.00172 -0.00017
Sb1 -0.01166 0.00032 0.00014
Sb2 -0.00095 -0.00001 0.00045
Sb3 0.00318 0.00072 -0.00004
Sb4 0.00389 0.00073 -0.00009
Sb5 -0.00052 0.00056 0.00173

Rb3 moved by 0.00431 0.01437 -0.00003
Br1 -0.00024 -0.00037 0.00100
Br2 -0.00008 0.00011 0.00079
Br3 0.00086 -0.00006 0.00154
Br4 -0.00035 0.00011 -0.00033
Br5 0.00052 0.00046 0.00013
Br6 0.00093 0.00002 0.00013
Br7 0.00091 0.00068 -0.00086
Br8 -0.00176 0.00290 0.00173
Br9 -0.00072 0.00079 -0.00028
Br10 0.00036 -0.00056 -0.00031
Br11 0.00028 -0.00036 -0.00037
Br12 0.00131 0.00028 -0.00057
Br13 0.00040 0.00183 -0.00016
Br14 -0.00390 0.00298 -0.00199
Br15 -0.00032 -0.00094 -0.00018
Br16 0.00033 0.00085 0.00144
Br17 0.00016 -0.00019 0.00002
Br18 0.00040 -0.00119 0.00037
Br19 -0.00056 -0.00030 -0.00052
Br20 0.00006 0.00009 0.00019
Br21 -0.00043 -0.00020 -0.00099
Br22 0.00065 0.00006 -0.00018
Br23 -0.00003 0.00100 -0.00048
Br24 0.00304 0.00110 -0.00147
Br25 0.00335 0.00555 0.00083
Br26 -0.00001 -0.00110 -0.00030
Br27 0.00003 0.00076 -0.00009
Br28 -0.00123 -0.00007 0.00066
Rb1 0.00005 0.00005 0.00052
Rb2 0.00086 0.00005 0.00091
Rb3 -0.00379 -0.01538 -0.00206
Sb1 0.00280 -0.00460 -0.00346
Sb2 -0.00117 -0.00008 -0.00040
Sb3 -0.00212 0.00674 0.00279
Sb4 -0.00060 -0.00225 0.00141
Sb5 0.00001 0.00126 0.00054

Rb3 moved by -0.00431 -0.01437 0.00003
Br1 0.00031 -0.00116 0.00012
Br2 -0.00027 0.00020 0.00063
Br3 0.00071 -0.00123 0.00055
Br4 -0.00066 -0.00027 0.00003
Br5 0.00031 0.00038 -0.00002
Br6 -0.00023 0.00130 0.00042
Br7 0.00066 0.00039 -0.00086
Br8 0.00133 -0.00278 -0.00068
Br9 0.00037 -0.00171 0.00035
Br10 0.00077 -0.00046 -0.00121
Br11 0.00004 0.00165 -0.00091
Br12 -0.00175 -0.00162 0.00112
Br13 -0.00010 -0.00291 0.00111
Br14 0.00162 -0.00313 0.00008
Br15 -0.00022 -0.00025 -0.00060
Br16 -0.00082 -0.00039 -0.00193
Br17 0.00018 -0.00048 -0.00030
Br18 -0.00022 -0.00073 -0.00002
Br19 -0.00137 0.00044 -0.00093
Br20 0.00158 -0.00029 0.00146
Br21 -0.00032 -0.00037 -0.00046
Br22 0.00068 0.00105 0.00091
Br23 0.00046 -0.00025 0.00011
Br24 -0.00196 -0.00164 0.00132
Br25 -0.00175 -0.00457 -0.00232
Br26 0.00053 -0.00077 -0.00062
Br27 0.00039 0.00019 0.00027
Br28 -0.00142 0.00010 -0.00014
Rb1 -0.00039 0.00041 -0.00055
Rb2 0.00040 0.00045 -0.00037
Rb3 0.00372 0.01496 0.00158
Sb1 -0.00366 0.00506 0.00366
Sb2 -0.00058 -0.00022 0.00073
Sb3 0.00076 -0.00565 -0.00331
Sb4 0.00135 0.00368 -0.00179
Sb5 -0.00044 0.00059 0.00255

Rb3 moved by 0.00506 0.00530 0.01309
Br1 -0.00039 -0.00021 0.00121
Br2 -0.00011 -0.00013 0.00033
Br3 0.00095 -0.00066 0.00343
Br4 -0.00030 -0.00032 -0.00082
Br5 0.00056 0.00053 -0.00084
Br6 0.00095 0.00016 0.00062
Br7 0.00119 0.00080 -0.00124
Br8 -0.00095 0.00126 0.00139
Br9 -0.00085 -0.00031 0.00111
Br10 0.00057 -0.00034 -0.00082
Br11 0.00030 0.00033 -0.00056
Br12 -0.00117 -0.00088 0.00132
Br13 0.00036 0.00127 0.00005
Br14 -0.00083 0.00009 -0.00076
Br15 -0.00014 -0.00035 -0.00042
Br16 0.00208 0.00166 0.00468
Br17 0.00019 -0.00031 0.00002
Br18 -0.00012 -0.00081 -0.00005
Br19 -0.00065 -0.00015 -0.00047
Br20 0.00028 -0.00011 0.00042
Br21 -0.00041 -0.00069 -0.00154
Br22 0.00051 -0.00007 0.00031
Br23 0.00242 -0.00102 0.00079
Br24 0.00151 0.00026 -0.00008
Br25 0.00230 0.00398 0.00063
Br26 0.00058 -0.00084 -0.00055
Br27 -0.00116 0.00135 0.00261
Br28 -0.00149 0.00005 0.00007
Rb1 0.00008 0.00070 0.00032
Rb2 0.00097 0.00074 0.00053
Rb3 -0.00536 -0.00725 -0.01334
Sb1 0.00333 -0.00455 -0.00624
Sb2 -0.00125 -0.00044 0.00118
Sb3 -0.00232 0.00486 -0.00147
Sb4 -0.00114 0.00129 0.00678
Sb5 -0.00049 0.00012 0.00141

Rb3 moved by -0.00506 -0.00530 -0.01309
Br1 0.00046 -0.00132 -0.00008
Br2 -0.00025 0.00043 0.00109
Br3 0.00063 -0.00070 -0.00144
Br4 -0.00070 0.00017 0.00051
Br5 0.00028 0.00031 0.00094
Br6 -0.00026 0.00116 -0.00007
Br7 0.00038 0.00026 -0.00048
Br8 0.00058 -0.00118 -0.00036
Br9 0.00049 -0.00061 -0.00104
Br10 0.00056 -0.00068 -0.00069
Br11 0.00001 0.00095 -0.00072
Br12 0.00071 -0.00048 -0.00073
Br13 -0.00005 -0.00231 0.00094
Br14 -0.00158 -0.00007 -0.00117
Br15 -0.00040 -0.00085 -0.00037
Br16 -0.00277 -0.00123 -0.00535
Br17 0.00015 -0.00036 -0.00029
Br18 0.00031 -0.00111 0.00040
Br19 -0.00129 0.00030 -0.00098
Br20 0.00136 -0.00009 0.00123
Br21 -0.00034 0.00013 0.00009
Br22 0.00082 0.00118 0.00041
Br23 -0.00188 0.00171 -0.00100
Br24 -0.00031 -0.00061 -0.00009
Br25 -0.00085 -0.00312 -0.00217
Br26 -0.00005 -0.00103 -0.00037
Br27 0.00163 -0.00040 -0.00245
Br28 -0.00116 -0.00001 0.00044
Rb1 -0.00041 -0.00024 -0.00034
Rb2 0.00029 -0.00024 0.00000
Rb3 0.00556 0.00667 0.01287
Sb1 -0.00426 0.00506 0.00650
Sb2 -0.00049 0.00015 -0.00084
Sb3 0.00094 -0.00372 0.00103
Sb4 0.00185 0.00015 -0.00709
Sb5 0.00005 0.00173 0.00167

Sb1 moved by 0.01500 0.00000 -0.00002
Br1 0.01419 -0.00264 0.00177
Br2 0.00016 -0.00081 -0.00081
Br3 -0.00010 -0.00034 0.00111
Br4 0.00108 -0.00082 -0.00057
Br5 0.00083 0.00044 0.00004
Br6 -0.00013 0.00116 -0.00040
Br7 0.00019 0.00006 -0.00183
Br8 0.04879 0.02606 0.02653
Br9 0.01128 0.00063 -0.00109
Br10 0.00005 -0.00073 -0.00019
Br11 -0.00103 0.00110 -0.00177
Br12 -0.00105 -0.00086 -0.00101
Br13 -0.00023 -0.00134 0.00089
Br14 -0.00183 -0.00022 -0.00098
Br15 -0.00051 -0.00079 -0.00055
Br16 0.04923 -0.02363 -0.02836
Br17 -0.00016 -0.00063 0.00010
Br18 -0.00002 -0.00109 -0.00007
Br19 -0.00047 -0.00120 -0.00149
Br20 0.00069 0.00043 0.00157
Br21 0.00096 0.00022 0.00025
Br22 0.00048 0.00033 0.00039
Br23 -0.00035 0.00043 0.00084
Br24 -0.00027 0.00077 -0.00021
Br25 0.04904 -0.02403 -0.02384
Br26 -0.00253 0.00132 -0.00218
Br27 0.04491 0.02124 0.02412
Br28 0.00040 -0.00136 0.00066
Rb1 -0.00398 -0.00020 0.00000
Rb2 -0.00287 0.00033 -0.00018
Rb3 0.01126 -0.00030 -0.00019
Sb1 -0.21602 0.00337 0.00140
Sb2 -0.00089 0.00070 0.00454
Sb3 0.00124 -0.00056 0.00092
Sb4 -0.00209 0.00184 -0.00067
Sb5 -0.00025 0.00110 0.00126

Sb1 moved by -0.01500 0.00000 0.00002
Br1 -0.01411 0.00076 -0.00033
Br2 -0.00050 0.00109 0.00220
Br3 0.00168 -0.00092 0.00105
Br4 -0.00210 0.00068 0.00029
Br5 0.00001 0.00039 0.00007
Br6 0.00083 0.00016 0.00096
Br7 0.00138 0.00101 0.00011
Br8 -0.04719 -0.02434 -0.02360
Br9 -0.01161 -0.00122 0.00088
Br10 0.00108 -0.00029 -0.00133
Br11 0.00134 0.00016 0.00051
Br12 0.00060 -0.00049 0.00153
Br13 0.00054 0.00019 0.00001
Br14 -0.00054 0.00024 -0.00093
Br15 -0.00003 -0.00042 -0.00023
Br16 -0.04772 0.02234 0.02611
Br17 0.00050 -0.00006 -0.00036
Br18 0.00021 -0.00083 0.00042
Br19 -0.00146 0.00133 0.00004
Br20 0.00094 -0.00062 0.00009
Br21 -0.00171 -0.00078 -0.00168
Br22 0.00085 0.00078 0.00033
Br23 0.00080 0.00031 -0.00122
Br24 0.00147 -0.00108 0.00004
Br25 -0.04981 0.02651 0.02417
Br26 0.00297 -0.00319 0.00126
Br27 -0.04640 -0.02186 -0.02572
Br28 -0.00297 0.00139 -0.00014
Rb1 0.00365 0.00064 -0.00002
Rb2 0.00413 0.00015 0.00073
Rb3 -0.01114 -0.00034 -0.00023
Sb1 0.21518 -0.00279 -0.00147
Sb2 -0.00086 -0.00099 -0.00420
Sb3 -0.00263 0.00171 -0.00145
Sb4 0.00284 -0.00038 0.00029
Sb5 -0.00021 0.00075 0.00182

Sb1 moved by 0.00431 0.01437 -0.00003
Br1 -0.00390 0.04870 -0.03417
Br2 0.00044 -0.00011 -0.00010
Br3 0.00046 -0.00219 0.00155
Br4 0.00079 -0.00031 -0.00129
Br5 0.00052 -0.00073 0.00170
Br6 0.00126 -0.00073 -0.00045
Br7 0.00195 0.00266 -0.00259
Br8 0.03699 0.03542 0.02666
Br9 0.00401 0.04424 -0.02790
Br10 -0.00082 -0.00094 0.00250
Br11 0.00015 -0.00242 0.00086
Br12 -0.00086 0.00117 -0.00093
Br13 0.00055 0.00210 -0.00306
Br14 -0.00163 -0.00102 -0.00223
Br15 -0.00025 -0.00096 0.00121
Br16 -0.00980 0.02195 0.01235
Br17 0.00168 -0.00123 0.00216
Br18 -0.00009 -0.00083 0.00015
Br19 -0.00062 -0.00014 -0.00056
Br20 -0.00013 0.00053 0.00002
Br21 -0.00066 -0.00021 -0.00154
Br22 0.00039 -0.00083 -0.00040
Br23 0.00011 0.00234 -0.00029
Br24 0.00109 -0.00109 -0.00114
Br25 -0.00801 0.02021 0.01008
Br26 0.01856 0.00072 -0.00297
Br27 0.03299 0.03252 0.02411
Br28 -0.01247 0.00019 0.00137
Rb1 -0.00120 0.00663 0.00189
Rb2 -0.00037 -0.00259 0.00229
Rb3 0.00322 -0.00511 -0.00351
Sb1 -0.05941 -0.20162 -0.00691
Sb2 -0.00268 -0.00380 0.00202
Sb3 -0.00081 0.00976 0.00187
Sb4 -0.00061 -0.00331 0.00158
Sb5 -0.00081 0.00105 -0.00435

Sb1 moved by -0.00431 -0.01437 0.00003
Br1 0.00383 -0.04812 0.03302
Br2 -0.00079 0.00040 0.00151
Br3 0.00112 0.00094 0.00061
Br4 -0.00181 0.00017 0.00100
Br5 0.00031 0.00154 -0.00158
Br6 -0.00056 0.00204 0.00100
Br7 -0.00038 -0.00158 0.00088
Br8 -0.03550 -0.03442 -0.02405
Br9 -0.00430 -0.04733 0.03027
Br10 0.00195 -0.00007 -0.00405
Br11 0.00018 0.00368 -0.00212
Br12 0.00036 -0.00254 0.00141
Br13 -0.00025 -0.00324 0.00394
Br14 -0.00070 0.00105 0.00033
Br15 -0.00029 -0.00025 -0.00197
Br16 0.00946 -0.02141 -0.01291
Br17 -0.00133 0.00053 -0.00241
Br18 0.00027 -0.00109 0.00020
Br19 -0.00132 0.00029 -0.00090
Br20 0.00177 -0.00073 0.00165
Br21 -0.00010 -0.00035 0.00010
Br22 0.00093 0.00192 0.00112
Br23 0.00038 -0.00162 -0.00011
Br24 0.00009 0.00078 0.00098
Br25 0.00936 -0.01960 -0.01160
Br26 -0.01807 -0.00256 0.00201
Br27 -0.03444 -0.03254 -0.02547
Br28 0.00987 -0.00018 -0.00086
Rb1 0.00089 -0.00623 -0.00195
Rb2 0.00162 0.00310 -0.00175
Rb3 -0.00312 0.00451 0.00307
Sb1 0.05850 0.20238 0.00722
Sb2 0.00093 0.00350 -0.00169
Sb3 -0.00060 -0.00859 -0.00243
Sb4 0.00137 0.00480 -0.00192
Sb5 0.00036 0.00081 0.00743

Sb1 moved by 0.00506 0.00530 0.01309
Br1 0.00769 -0.01465 0.02430
Br2 0.00011 -0.00209 -0.00281
Br3 0.00082 -0.00453 0.00335
Br4 0.00112 -0.00108 -0.00230
Br5 0.00040 0.00029 -0.00125
Br6 0.00151 -0.00006 0.00178
Br7 0.00143 0.00136 -0.00265
Br8 0.04942 0.03869 0.04600
Br9 0.00305 -0.01094 0.02505
Br10 0.00080 -0.00116 -0.00094
Br11 0.00014 0.00006 0.00109
Br12 -0.00074 -0.00036 -0.00138
Br13 0.00017 0.00099 -0.00216
Br14 -0.00228 -0.00149 0.00064
Br15 -0.00008 0.00160 -0.00121
Br16 -0.01478 0.01936 0.02665
Br17 -0.00137 0.00020 -0.00212
Br18 -0.00070 -0.00055 -0.00077
Br19 0.00063 -0.00082 0.00087
Br20 -0.00198 0.00032 -0.00176
Br21 -0.00052 -0.00058 -0.00226
Br22 0.00069 -0.00043 0.00115
Br23 0.00034 0.00024 -0.00092
Br24 0.00093 -0.00099 0.00158
Br25 -0.01381 0.02016 0.02484
Br26 -0.00828 -0.00016 0.00065
Br27 0.04316 0.03216 0.04199
Br28 0.00395 -0.00080 -0.00056
Rb1 -0.00127 0.00523 -0.00162
Rb2 -0.00055 0.00067 0.00704
Rb3 0.00377 -0.00533 -0.00647
Sb1 -0.07128 -0.08064 -0.18935
Sb2 -0.00173 -0.00011 0.00903
Sb3 -0.00097 0.00570 -0.00774
Sb4 -0.00057 0.00106 0.00808
Sb5 0.00075 -0.00132 0.00417

Sb1 moved by -0.00506 -0.00530 -0.01309
Br1 -0.00751 0.01345 -0.02323
Br2 -0.00046 0.00237 0.00420
Br3 0.00077 0.00330 -0.00120
Br4 -0.00214 0.00095 0.00202
Br5 0.00042 0.00054 0.00136
Br6 -0.00081 0.00137 -0.00122
Br7 0.00014 -0.00029 0.00093
Br8 -0.04602 -0.03613 -0.04236
Br9 -0.00348 0.00971 -0.02489
Br10 0.00034 0.00015 -0.00060
Br11 0.00018 0.00120 -0.00236
Br12 0.00028 -0.00099 0.00188
Br13 0.00013 -0.00214 0.00305
Br14 -0.00008 0.00153 -0.00256
Br15 -0.00046 -0.00282 0.00044
Br16 0.01487 -0.01921 -0.02728
Br17 0.00171 -0.00088 0.00187
Br18 0.00089 -0.00137 0.00112
Br19 -0.00256 0.00095 -0.00232
Br20 0.00361 -0.00052 0.00342
Br21 -0.00023 0.00002 0.00083
Br22 0.00063 0.00153 -0.00042
Br23 0.00011 0.00049 0.00055
Br24 0.00027 0.00067 -0.00175
Br25 0.01462 -0.01914 -0.02622
Br26 0.00870 -0.00172 -0.00156
Br27 -0.04628 -0.03357 -0.04421
Br28 -0.00653 0.00083 0.00107
Rb1 0.00096 -0.00480 0.00160
Rb2 0.00179 -0.00018 -0.00645
Rb3 -0.00364 0.00469 0.00604
Sb1 0.07014 0.08111 0.18926
Sb2 -0.00003 -0.00017 -0.00868
Sb3 -0.00044 -0.00456 0.00723
Sb4 0.00135 0.00040 -0.00845
Sb5 -0.00121 0.00319 -0.00109

Sb2 moved by 0.01500 0.00000 -0.00002
Br1 -0.00057 -0.00036 0.00084
Br2 0.01082 0.00049 -0.00164
Br3 0.00077 -0.00117 0.00134
Br4 -0.00142 0.00107 -0.00059
Br5 0.00014 0.00104 -0.00028
Br6 0.00111 0.00005 0.00013
Br7 0.07051 0.04778 -0.02372
Br8 0.00046 0.00076 0.00111
Br9 -0.00028 -0.00008 0.00010
Br10 0.00010 -0.00163 -0.00115
Br11 -0.00085 0.00047 -0.00119
Br12 -0.00094 -0.00107 0.00005
Br13 0.00002 -0.00030 0.00000
Br14 -0.00071 0.00019 -0.00070
Br15 -0.00122 -0.00650 0.00129
Br16 -0.00061 0.00150 0.00000
Br17 -0.00094 -0.00187 0.00133
Br18 0.06234 -0.05129 0.03769
Br19 -0.00034 0.00003 -0.00053
Br20 0.00035 0.00012 0.00040
Br21 -0.00053 0.00021 -0.00122
Br22 0.00045 -0.00018 0.00049
Br23 -0.00026 0.00144 -0.00014
Br24 0.00012 -0.00010 0.00054
Br25 0.00105 0.00028 -0.00100
Br26 0.00381 -0.00180 -0.00242
Br27 -0.00032 0.00091 -0.00094
Br28 -0.00043 -0.00047 -0.00029
Rb1 -0.00006 0.00003 -0.00020
Rb2 -0.00055 0.00077 0.00229
Rb3 0.00013 -0.00064 -0.00055
Sb1 -0.00046 -0.00164 -0.00009
Sb2 -0.15139 0.00307 -0.01054
Sb3 -0.00035 0.00284 -0.00171
Sb4 0.00304 -0.00151 0.00192
Sb5 0.00698 0.00754 -0.00063

Sb2 moved by -0.01500 0.00000 0.00002
Br1 0.00062 -0.00117 0.00028
Br2 -0.01128 0.00002 0.00340
Br3 0.00080 -0.00004 0.00077
Br4 0.00041 -0.00121 0.00028
Br5 0.00069 -0.00021 0.00038
Br6 -0.00040 0.00125 0.00042
Br7 -0.07148 -0.04958 0.02353
Br8 -0.00087 -0.00065 -0.00007
Br9 -0.00008 -0.00085 -0.00002
Br10 0.00104 0.00057 -0.00039
Br11 0.00119 0.00080 -0.00006
Br12 0.00049 -0.00031 0.00048
Br13 0.00027 -0.00084 0.00089
Br14 -0.00166 -0.00018 -0.00120
Br15 0.00067 0.00508 -0.00203
Br16 0.00013 -0.00106 -0.00051
Br17 0.00128 0.00116 -0.00155
Br18 -0.06396 0.05190 -0.03905
Br19 -0.00159 0.00012 -0.00092
Br20 0.00128 -0.00032 0.00126
Br21 -0.00022 -0.00077 -0.00024
Br22 0.00087 0.00127 0.00022
Br23 0.00070 -0.00071 -0.00023
Br24 0.00107 -0.00021 -0.00070
Br25 0.00033 0.00050 -0.00053
Br26 -0.00327 -0.00006 0.00151
Br27 0.00074 0.00004 0.00108
Br28 -0.00226 0.00056 0.00089
Rb1 -0.00027 0.00042 0.00017
Rb2 0.00183 -0.00027 -0.00176
Rb3 -0.00001 0.00002 0.00011
Sb1 -0.00042 0.00213 0.00035
Sb2 0.15404 -0.00331 0.01067
Sb3 -0.00104 -0.00170 0.00122
Sb4 -0.00228 0.00296 -0.00226
Sb5 -0.00735 -0.00540 0.00362

Sb2 moved by 0.00431 0.01437 -0.00003
Br1 0.00185 0.00093 -0.00033
Br2 -0.00147 0.03812 0.04793
Br3 0.00086 -0.00144 0.00207
Br4 0.00153 -0.00188 -0.00185
Br5 0.00036 -0.00188 0.00092
Br6 0.00089 0.00025 0.00010
Br7 0.06945 0.06054 -0.02471
Br8 -0.00105 0.00047 0.00011
Br9 -0.00036 -0.00065 0.00093
Br10 0.00010 -0.00080 -0.00175
Br11 0.00121 0.00156 0.00020
Br12 -0.00059 -0.00202 -0.00022
Br13 0.00011 -0.00159 0.00039
Br14 -0.00022 0.00063 0.00023
Br15 -0.00047 0.00096 -0.00055
Br16 -0.00092 0.00206 -0.00031
Br17 -0.00025 -0.00130 0.00170
Br18 -0.02808 0.03723 -0.02200
Br19 -0.00083 0.00020 -0.00122
Br20 0.00112 -0.00011 0.00120
Br21 -0.00058 -0.00077 -0.00139
Br22 -0.00051 -0.00013 -0.00055
Br23 0.00076 -0.00059 -0.00084
Br24 -0.00029 0.00058 0.00121
Br25 0.00091 0.00045 -0.00143
Br26 -0.00265 -0.00153 -0.00084
Br27 0.00066 0.00229 -0.00017
Br28 0.00063 0.00050 -0.00090
Rb1 -0.00020 0.00054 -0.00059
Rb2 0.00157 0.00446 0.00231
Rb3 -0.00004 -0.00030 -0.00063
Sb1 0.00035 -0.00419 0.00135
Sb2 -0.03932 -0.14277 -0.00104
Sb3 -0.00079 0.00176 -0.00314
Sb4 -0.00126 0.00727 0.00244
Sb5 -0.00246 0.00115 0.00136

Sb2 moved by -0.00431 -0.01437 0.00003
Br1 -0.00176 -0.00245 0.00144
Br2 0.00138 -0.03838 -0.04807
Br3 0.00071 0.00024 0.00004
Br4 -0.00257 0.00175 0.00156
Br5 0.00047 0.00271 -0.00081
Br6 -0.00018 0.00106 0.00044
Br7 -0.07176 -0.06228 0.02491
Br8 0.00066 -0.00036 0.00093
Br9 0.00001 -0.00027 -0.00084
Br10 0.00098 -0.00019 0.00027
Br11 -0.00086 -0.00028 -0.00146
Br12 0.00015 0.00067 0.00076
Br13 0.00018 0.00045 0.00051
Br14 -0.00215 -0.00063 -0.00213
Br15 -0.00006 -0.00212 -0.00024
Br16 0.00045 -0.00163 -0.00021
Br17 0.00052 0.00061 -0.00196
Br18 0.02715 -0.03865 0.02175
Br19 -0.00111 -0.00005 -0.00022
Br20 0.00052 -0.00008 0.00045
Br21 -0.00018 0.00020 -0.00007
Br22 0.00182 0.00122 0.00125
Br23 -0.00031 0.00132 0.00047
Br24 0.00148 -0.00089 -0.00137
Br25 0.00046 0.00034 -0.00010
Br26 0.00317 -0.00035 -0.00011
Br27 -0.00023 -0.00135 0.00034
Br28 -0.00325 -0.00046 0.00138
Rb1 -0.00013 -0.00008 0.00056
Rb2 -0.00031 -0.00399 -0.00180
Rb3 0.00017 -0.00032 0.00019
Sb1 -0.00125 0.00468 -0.00109
Sb2 0.04223 0.14537 0.00168
Sb3 -0.00060 -0.00063 0.00268
Sb4 0.00203 -0.00583 -0.00284
Sb5 0.00216 0.00065 0.00170

Sb2 moved by 0.00506 0.00530 0.01309
Br1 0.00266 0.00160 -0.00186
Br2 -0.00561 0.05643 0.09287
Br3 0.00056 -0.00076 0.00120
Br4 0.00029 -0.00084 0.00019
Br5 0.00044 0.00099 0.00057
Br6 0.00065 0.00086 -0.00067
Br7 0.02321 0.02025 0.00097
Br8 -0.00175 0.00029 -0.00055
Br9 -0.00068 -0.00038 -0.00091
Br10 -0.00125 -0.00052 0.00060
Br11 0.00175 0.00265 -0.00055
Br12 -0.00048 -0.00137 0.00043
Br13 0.00027 -0.00157 0.00115
Br14 -0.00083 0.00046 -0.00091
Br15 -0.00233 -0.00256 0.00129
Br16 -0.00091 0.00071 -0.00097
Br17 0.00199 -0.00003 0.00181
Br18 0.03877 -0.03048 0.03169
Br19 -0.00089 0.00023 -0.00157
Br20 0.00142 -0.00040 0.00181
Br21 0.00050 0.00008 0.00031
Br22 -0.00086 0.00087 -0.00161
Br23 0.00019 0.00018 0.00009
Br24 0.00011 0.00031 -0.00011
Br25 0.00054 0.00018 -0.00236
Br26 -0.00490 -0.00220 -0.00046
Br27 -0.00151 0.00026 -0.00220
Br28 0.00153 -0.00047 -0.00075
Rb1 -0.00016 -0.00040 0.00000
Rb2 0.00259 0.00359 -0.00004
Rb3 -0.00021 -0.00083 0.00084
Sb1 0.00370 -0.00131 0.00772
Sb2 -0.06108 -0.04976 -0.12460
Sb3 0.00013 -0.00158 0.00280
Sb4 0.00017 0.00272 -0.00251
Sb5 0.00196 0.00277 -0.00371

Sb2 moved by -0.00506 -0.00530 -0.01309
Br1 -0.00253 -0.00308 0.00293
Br2 0.00636 -0.05981 -0.09681
Br3 0.00101 -0.00049 0.00094
Br4 -0.00130 0.00069 -0.00052
Br5 0.00039 -0.00017 -0.00046
Br6 0.00006 0.00044 0.00122
Br7 -0.02143 -0.01905 -0.00259
Br8 0.00134 -0.00017 0.00159
Br9 0.00031 -0.00054 0.00099
Br10 0.00232 -0.00049 -0.00206
Br11 -0.00140 -0.00141 -0.00068
Br12 0.00005 0.00002 0.00011
Br13 0.00002 0.00046 -0.00026
Br14 -0.00155 -0.00046 -0.00100
Br15 0.00176 0.00136 -0.00206
Br16 0.00042 -0.00026 0.00046
Br17 -0.00165 -0.00063 -0.00210
Br18 -0.03903 0.02928 -0.03135
Br19 -0.00104 -0.00009 0.00013
Br20 0.00021 0.00021 -0.00016
Br21 -0.00126 -0.00065 -0.00178
Br22 0.00216 0.00021 0.00231
Br23 0.00025 0.00056 -0.00046
Br24 0.00109 -0.00064 -0.00005
Br25 0.00081 0.00062 0.00082
Br26 0.00532 0.00031 -0.00046
Br27 0.00191 0.00070 0.00232
Br28 -0.00412 0.00050 0.00124
Rb1 -0.00017 0.00086 -0.00003
Rb2 -0.00134 -0.00310 0.00059
Rb3 0.00033 0.00019 -0.00127
Sb1 -0.00453 0.00172 -0.00741
Sb2 0.05851 0.05232 0.13024
Sb3 -0.00152 0.00282 -0.00329
Sb4 0.00058 -0.00127 0.00217
Sb5 -0.00233 -0.00095 0.00673

Sb3 moved by 0.01500 0.00000 -0.00002
Br1 -0.00125 -0.00072 0.00035
Br2 0.00029 -0.00024 0.00170
Br3 0.01168 -0.00037 0.00133
Br4 -0.00079 0.00003 0.00063
Br5 0.00032 -0.00038 0.00065
Br6 0.03416 -0.01558 -0.03024
Br7 0.00060 0.00094 -0.00148
Br8 -0.00036 -0.00013 0.00071
Br9 -0.00095 -0.00007 0.00008
Br10 -0.00040 0.00001 0.00061
Br11 0.01078 -0.00614 0.00412
Br12 0.00163 0.00031 0.00141
Br13 0.00025 -0.00070 0.00037
Br14 0.04457 0.02439 0.02489
Br15 -0.00057 -0.00124 -0.00035
Br16 -0.00110 0.00107 -0.00008
Br17 -0.00081 -0.00113 0.00106
Br18 -0.00052 -0.00068 -0.00030
Br19 -0.00932 0.00337 -0.00663
Br20 0.01647 -0.00669 0.01274
Br21 -0.00136 -0.00099 -0.00230
Br22 0.04998 0.02862 0.03111
Br23 0.00148 -0.00015 -0.00038
Br24 0.04710 -0.02035 -0.02497
Br25 0.00023 0.00087 -0.00026
Br26 0.00106 -0.00174 -0.00087
Br27 -0.00044 -0.00011 0.00063
Br28 -0.00208 0.00082 0.00023
Rb1 0.01063 0.00028 0.00052
Rb2 0.00078 0.00018 0.00055
Rb3 -0.00381 -0.00065 -0.00046
Sb1 0.00148 -0.00044 -0.00063
Sb2 -0.00053 -0.00035 0.00105
Sb3 -0.20965 -0.00602 -0.01402
Sb4 -0.00194 0.00171 0.00003
Sb5 0.00241 0.00228 -0.00184

Sb3 moved by -0.01500 0.00000 0.00002
Br1 0.00132 -0.00080 0.00077
Br2 -0.00065 0.00055 -0.00029
Br3 -0.01008 -0.00119 0.00110
Br4 -0.00023 -0.00019 -0.00091
Br5 0.00051 0.00122 -0.00055
Br6 -0.03146 0.01560 0.02901
Br7 0.00098 0.00014 -0.00025
Br8 -0.00001 0.00023 0.00034
Br9 0.00060 -0.00083 -0.00002
Br10 0.00151 -0.00100 -0.00210
Br11 -0.01060 0.00789 -0.00581
Br12 -0.00206 -0.00168 -0.00090
Br13 0.00005 -0.00043 0.00052
Br14 -0.04518 -0.02270 -0.02521
Br15 0.00003 0.00004 -0.00044
Br16 0.00064 -0.00065 -0.00042
Br17 0.00112 0.00046 -0.00133
Br18 0.00070 -0.00123 0.00065
Br19 0.00745 -0.00322 0.00522
Br20 -0.01483 0.00650 -0.01114
Br21 0.00063 0.00042 0.00087
Br22 -0.05053 -0.02924 -0.03237
Br23 -0.00103 0.00087 -0.00001
Br24 -0.04801 0.02164 0.02669
Br25 0.00114 -0.00009 -0.00128
Br26 -0.00054 -0.00013 -0.00006
Br27 0.00084 0.00103 -0.00047
Br28 -0.00056 -0.00078 0.00029
Rb1 -0.01096 0.00020 -0.00058
Rb2 0.00048 0.00032 -0.00001
Rb3 0.00393 0.00005 0.00000
Sb1 -0.00239 0.00094 0.00089
Sb2 -0.00123 0.00005 -0.00072
Sb3 0.20855 0.00669 0.01400
Sb4 0.00269 -0.00028 -0.00039
Sb5 -0.00282 -0.00045 0.00490

Sb3 moved by 0.00431 0.01437 -0.00003
Br1 -0.00042 -0.00330 0.00207
Br2 0.00022 0.00121 0.00365
Br3 0.00388 0.04037 -0.02636
Br4 -0.00058 0.00150 -0.00020
Br5 0.00087 0.00342 -0.00387
Br6 -0.00311 0.01405 0.00820
Br7 -0.00190 -0.00167 0.00038
Br8 -0.00039 -0.00151 -0.00018
Br9 -0.00014 -0.00173 0.00009
Br10 0.00180 -0.00157 -0.00131
Br11 -0.00421 0.06149 -0.04570
Br12 -0.00085 -0.00094 -0.00066
Br13 0.00004 -0.00037 0.00074
Br14 0.03683 0.03679 0.02747
Br15 -0.00047 0.00036 -0.00084
Br16 -0.00066 -0.00001 -0.00141
Br17 -0.00048 -0.00118 -0.00269
Br18 0.00022 -0.00114 0.00119
Br19 0.00189 -0.00049 0.00019
Br20 -0.00215 0.00058 0.00002
Br21 -0.00109 0.00128 -0.00251
Br22 0.04011 0.03959 0.03122
Br23 0.00204 -0.00008 -0.00127
Br24 -0.00822 0.01867 0.01020
Br25 0.00148 -0.00085 -0.00199
Br26 0.00100 -0.00111 -0.00065
Br27 0.00017 -0.00049 -0.00103
Br28 -0.00157 0.00098 0.00053
Rb1 0.00293 -0.00460 -0.00297
Rb2 0.00060 0.00124 -0.00070
Rb3 -0.00118 0.00585 0.00197
Sb1 -0.00097 0.00955 0.00214
Sb2 0.00139 0.00033 -0.00305
Sb3 -0.06699 -0.21446 -0.00104
Sb4 -0.00102 -0.00305 0.00251
Sb5 0.00092 0.00131 0.00589

Sb3 moved by -0.00431 -0.01437 0.00003
Br1 0.00048 0.00180 -0.00096
Br2 -0.00058 -0.00090 -0.00225
Br3 -0.00247 -0.03956 0.02643
Br4 -0.00047 -0.00163 -0.00006
Br5 -0.00004 -0.00259 0.00400
Br6 0.00374 -0.01259 -0.00752
Br7 0.00348 0.00276 -0.00212
Br8 0.00003 0.00163 0.00124
Br9 -0.00021 0.00083 -0.00002
Br10 -0.00069 0.00056 -0.00019
Br11 0.00508 -0.06277 0.04730
Br12 0.00041 -0.00042 0.00118
Br13 0.00027 -0.00073 0.00012
Br14 -0.03698 -0.03541 -0.02768
Br15 -0.00007 -0.00156 0.00006
Br16 0.00022 0.00041 0.00089
Br17 0.00078 0.00051 0.00239
Br18 -0.00004 -0.00077 -0.00086
Br19 -0.00375 0.00060 -0.00159
Br20 0.00370 -0.00072 0.00155
Br21 0.00042 -0.00182 0.00113
Br22 -0.04089 -0.03960 -0.03240
Br23 -0.00156 0.00078 0.00086
Br24 0.00941 -0.01914 -0.01038
Br25 -0.00012 0.00166 0.00047
Br26 -0.00047 -0.00076 -0.00027
Br27 0.00020 0.00139 0.00117
Br28 -0.00109 -0.00095 -0.00002
Rb1 -0.00325 0.00506 0.00294
Rb2 0.00066 -0.00074 0.00123
Rb3 0.00129 -0.00640 -0.00237
Sb1 0.00009 -0.00906 -0.00185
Sb2 -0.00315 -0.00064 0.00340
Sb3 0.06519 0.21573 -0.00013
Sb4 0.00173 0.00446 -0.00289
Sb5 -0.00132 0.00055 -0.00280

Sb3 moved by 0.00506 0.00530 0.01309
Br1 -0.00072 -0.00091 0.00199
Br2 0.00068 -0.00042 0.00056
Br3 0.00487 -0.00909 0.02333
Br4 -0.00083 -0.00031 -0.00065
Br5 0.00039 0.00208 -0.00288
Br6 -0.00925 0.01362 0.02759
Br7 0.00190 0.00180 -0.00205
Br8 -0.00036 -0.00058 0.00130
Br9 -0.00086 -0.00431 0.00226
Br10 0.00288 -0.00195 -0.00252
Br11 0.00631 -0.02134 0.03076
Br12 -0.00101 -0.00147 -0.00116
Br13 0.00012 -0.00052 -0.00073
Br14 0.04464 0.03616 0.04118
Br15 -0.00021 0.00012 -0.00103
Br16 0.00057 -0.00092 0.00136
Br17 -0.00085 -0.00137 -0.00254
Br18 -0.00154 0.00089 -0.00083
Br19 0.00208 -0.00277 0.00543
Br20 -0.00594 0.00333 -0.00910
Br21 -0.00081 -0.00091 -0.00215
Br22 0.05467 0.04336 0.05155
Br23 0.00227 -0.00081 -0.00213
Br24 -0.01448 0.01662 0.02654
Br25 0.00044 0.00084 0.00027
Br26 0.00143 -0.00146 -0.00069
Br27 -0.00113 -0.00129 0.00194
Br28 -0.00179 0.00049 -0.00038
Rb1 0.00372 -0.00449 -0.00565
Rb2 0.00064 0.00014 0.00172
Rb3 -0.00148 0.00472 -0.00180
Sb1 0.00083 0.00516 -0.00786
Sb2 -0.00123 -0.00230 0.00364
Sb3 -0.08557 -0.07699 -0.19312
Sb4 0.00004 0.00213 0.00743
Sb5 -0.00045 0.00273 0.00842

Sb3 moved by -0.00506 -0.00530 -0.01309
Br1 0.00079 -0.00061 -0.00088
Br2 -0.00103 0.00073 0.00087
Br3 -0.00325 0.00813 -0.02125
Br4 -0.00018 0.00015 0.00036
Br5 0.00044 -0.00124 0.00299
Br6 0.01045 -0.01247 -0.02717
Br7 -0.00031 -0.00070 0.00032
Br8 -0.00001 0.00069 -0.00025
Br9 0.00049 0.00338 -0.00219
Br10 -0.00179 0.00096 0.00103
Br11 -0.00607 0.02206 -0.03193
Br12 0.00057 0.00011 0.00168
Br13 0.00018 -0.00060 0.00161
Br14 -0.04363 -0.03360 -0.04098
Br15 -0.00033 -0.00132 0.00024
Br16 -0.00104 0.00133 -0.00186
Br17 0.00116 0.00071 0.00226
Br18 0.00171 -0.00279 0.00116
Br19 -0.00393 0.00292 -0.00685
Br20 0.00751 -0.00349 0.01071
Br21 0.00009 0.00035 0.00074
Br22 -0.05753 -0.04519 -0.05384
Br23 -0.00181 0.00152 0.00173
Br24 0.01511 -0.01669 -0.02653
Br25 0.00092 -0.00004 -0.00180
Br26 -0.00091 -0.00041 -0.00023
Br27 0.00151 0.00219 -0.00178
Br28 -0.00085 -0.00046 0.00089
Rb1 -0.00406 0.00497 0.00561
Rb2 0.00062 0.00036 -0.00119
Rb3 0.00159 -0.00531 0.00136
Sb1 -0.00172 -0.00466 0.00811
Sb2 -0.00052 0.00197 -0.00330
Sb3 0.08511 0.07864 0.19353
Sb4 0.00067 -0.00069 -0.00780
Sb5 0.00005 -0.00090 -0.00535

Sb4 moved by 0.01500 0.00000 -0.00002
Br1 0.00005 -0.00091 0.00059
Br2 -0.00045 0.00091 0.00052
Br3 0.00038 -0.00027 0.00062
Br4 0.04356 -0.02260 -0.02214
Br5 0.01191 0.00602 -0.00370
Br6 0.00008 0.00123 0.00119
Br7 -0.00047 0.00102 -0.00040
Br8 -0.00116 -0.00013 -0.00077
Br9 -0.00051 -0.00012 -0.00045
Br10 -0.00055 -0.00075 0.00029
Br11 0.00036 0.00074 -0.00073
Br12 0.03813 0.01269 0.02147
Br13 0.01279 0.00308 -0.00148
Br14 0.00028 0.00106 -0.00068
Br15 -0.00185 -0.00315 0.00060
Br16 0.00124 -0.00043 -0.00053
Br17 -0.00121 -0.00059 -0.00090
Br18 -0.00080 -0.00047 -0.00036
Br19 -0.00134 -0.00078 -0.00018
Br20 0.00028 0.00034 0.00041
Br21 0.05107 0.02231 0.02902
Br22 -0.00045 0.00023 -0.00097
Br23 0.04622 -0.02670 -0.02362
Br24 0.00219 -0.00092 -0.00096
Br25 0.00022 0.00080 0.00044
Br26 0.00066 -0.00019 -0.00079
Br27 0.00180 0.00131 0.00059
Br28 -0.00145 -0.00058 0.00043
Rb1 -0.00377 0.00018 0.00011
Rb2 0.01196 0.00085 -0.00030
Rb3 -0.00346 -0.00027 -0.00061
Sb1 -0.00292 -0.00005 0.00008
Sb2 0.00178 -0.00266 -0.00007
Sb3 -0.00300 -0.00016 0.00057
Sb4 -0.20558 0.00058 0.00344
Sb5 0.00401 0.00840 -0.00074

Sb4 moved by -0.01500 0.00000 0.00002
Br1 0.00003 -0.00062 0.00054
Br2 0.00010 -0.00062 0.00090
Br3 0.00120 -0.00098 0.00154
Br4 -0.04647 0.02410 0.02347
Br5 -0.01098 -0.00479 0.00348
Br6 0.00063 0.00009 -0.00065
Br7 0.00203 0.00004 -0.00132
Br8 0.00080 0.00024 0.00184
Br9 0.00014 -0.00078 0.00051
Br10 0.00167 -0.00025 -0.00180
Br11 -0.00004 0.00054 -0.00054
Br12 -0.04043 -0.01533 -0.02262
Br13 -0.01255 -0.00458 0.00269
Br14 -0.00266 -0.00104 -0.00121
Br15 0.00131 0.00194 -0.00138
Br16 -0.00172 0.00085 0.00001
Br17 0.00155 -0.00008 0.00064
Br18 0.00099 -0.00144 0.00071
Br19 -0.00062 0.00093 -0.00127
Br20 0.00138 -0.00053 0.00125
Br21 -0.04967 -0.02132 -0.02845
Br22 0.00176 0.00088 0.00168
Br23 -0.04393 0.02577 0.02157
Br24 -0.00099 0.00061 0.00081
Br25 0.00114 -0.00001 -0.00195
Br26 -0.00013 -0.00168 -0.00013
Br27 -0.00138 -0.00038 -0.00045
Br28 -0.00121 0.00061 0.00007
Rb1 0.00343 0.00027 -0.00013
Rb2 -0.01069 -0.00032 0.00081
Rb3 0.00358 -0.00033 0.00015
Sb1 0.00201 0.00054 0.00015
Sb2 -0.00353 0.00238 0.00041
Sb3 0.00163 0.00132 -0.00107
Sb4 0.20606 0.00053 -0.00405
Sb5 -0.00444 -0.00653 0.00379

Sb4 moved by 0.00431 0.01437 -0.00003
Br1 -0.00080 -0.00168 0.00166
Br2 0.00011 -0.00200 -0.00119
Br3 0.00015 0.00211 -0.00286
Br4 -0.00974 0.02038 0.01063
Br5 0.00747 0.05821 -0.03644
Br6 0.00166 0.00164 -0.00032
Br7 -0.00033 -0.00091 -0.00048
Br8 -0.00109 0.00176 -0.00046
Br9 -0.00059 0.00250 -0.00411
Br10 0.00004 -0.00241 -0.00023
Br11 -0.00018 -0.00050 0.00052
Br12 0.02596 0.02322 0.02005
Br13 0.00649 0.05452 -0.03391
Br14 -0.00169 0.00045 -0.00167
Br15 -0.00154 -0.00510 0.00162
Br16 0.00090 -0.00006 -0.00122
Br17 -0.00084 -0.00064 -0.00071
Br18 0.00282 -0.00339 0.00185
Br19 0.00053 -0.00012 -0.00041
Br20 -0.00136 0.00006 -0.00032
Br21 0.03653 0.02984 0.02661
Br22 -0.00029 0.00201 -0.00089
Br23 -0.01068 0.02420 0.01182
Br24 0.00161 -0.00040 -0.00140
Br25 0.00042 0.00274 -0.00117
Br26 0.00261 -0.00089 -0.00056
Br27 -0.00021 0.00080 -0.00056
Br28 -0.00263 -0.00079 0.00014
Rb1 -0.00123 -0.00263 0.00235
Rb2 0.00440 -0.00380 -0.00343
Rb3 -0.00094 -0.00327 0.00147
Sb1 -0.00010 -0.00423 0.00180
Sb2 -0.00226 0.00631 0.00023
Sb3 -0.00040 -0.00366 0.00280
Sb4 -0.05882 -0.20598 0.00826
Sb5 0.00401 0.01171 0.00054

Sb4 moved by -0.00431 -0.01437 0.00003
Br1 0.00088 0.00017 -0.00055
Br2 -0.00045 0.00230 0.00260
Br3 0.00143 -0.00337 0.00499
Br4 0.00857 -0.02061 -0.01085
Br5 -0.00681 -0.06016 0.03941
Br6 -0.00092 -0.00034 0.00082
Br7 0.00190 0.00199 -0.00124
Br8 0.00077 -0.00164 0.00155
Br9 0.00023 -0.00341 0.00420
Br10 0.00110 0.00140 -0.00129
Br11 0.00049 0.00177 -0.00179
Br12 -0.02779 -0.02518 -0.02067
Br13 -0.00607 -0.05320 0.03221
Br14 -0.00069 -0.00044 -0.00023
Br15 0.00100 0.00387 -0.00240
Br16 -0.00137 0.00049 0.00072
Br17 0.00119 -0.00004 0.00046
Br18 -0.00265 0.00149 -0.00151
Br19 -0.00248 0.00028 -0.00105
Br20 0.00301 -0.00024 0.00197
Br21 -0.03558 -0.02972 -0.02664
Br22 0.00157 -0.00092 0.00157
Br23 0.01130 -0.02336 -0.01230
Br24 -0.00041 0.00008 0.00124
Br25 0.00089 -0.00194 -0.00031
Br26 -0.00210 -0.00099 -0.00035
Br27 0.00063 0.00014 0.00071
Br28 -0.00002 0.00083 0.00036
Rb1 0.00089 0.00310 -0.00237
Rb2 -0.00312 0.00428 0.00397
Rb3 0.00107 0.00264 -0.00193
Sb1 -0.00082 0.00468 -0.00160
Sb2 0.00051 -0.00663 0.00014
Sb3 -0.00098 0.00485 -0.00327
Sb4 0.05929 0.20767 -0.00911
Sb5 -0.00448 -0.00983 0.00251

Sb4 moved by 0.00506 0.00530 0.01309
Br1 0.00026 -0.00081 -0.00069
Br2 -0.00037 0.00032 0.00217
Br3 0.00052 0.00085 -0.00208
Br4 -0.01257 0.01754 0.02526
Br5 0.00343 -0.01163 0.02500
Br6 -0.00053 0.00081 -0.00062
Br7 -0.00113 -0.00212 0.00073
Br8 -0.00094 -0.00041 -0.00118
Br9 -0.00048 0.00153 -0.00379
Br10 -0.00005 -0.00120 0.00075
Br11 0.00013 0.00042 -0.00165
Br12 0.03452 0.02067 0.03822
Br13 0.00409 -0.01251 0.02576
Br14 -0.00168 -0.00055 -0.00251
Br15 -0.00208 -0.00463 0.00110
Br16 0.00122 -0.00071 -0.00218
Br17 0.00049 -0.00099 0.00022
Br18 0.00122 -0.00159 0.00121
Br19 -0.00273 -0.00047 -0.00117
Br20 0.00292 -0.00017 0.00195
Br21 0.05091 0.03292 0.05043
Br22 -0.00045 0.00001 -0.00131
Br23 -0.01342 0.02111 0.02538
Br24 0.00209 -0.00129 -0.00245
Br25 0.00086 0.00018 -0.00126
Br26 -0.00078 -0.00039 -0.00094
Br27 -0.00033 0.00013 -0.00185
Br28 -0.00051 -0.00010 0.00026
Rb1 -0.00156 0.00057 0.00734
Rb2 0.00394 -0.00440 -0.00656
Rb3 -0.00119 0.00011 0.00666
Sb1 -0.00132 0.00027 0.00846
Sb2 0.00106 0.00351 -0.00367
Sb3 -0.00091 0.00125 0.00763
Sb4 -0.06647 -0.06910 -0.19100
Sb5 0.00186 0.01089 -0.00364

Sb4 moved by -0.00506 -0.00530 -0.01309
Br1 -0.00018 -0.00072 0.00181
Br2 0.00002 -0.00002 -0.00075
Br3 0.00106 -0.00210 0.00424
Br4 0.01104 -0.01744 -0.02543
Br5 -0.00267 0.01232 -0.02499
Br6 0.00123 0.00051 0.00116
Br7 0.00268 0.00316 -0.00245
Br8 0.00059 0.00052 0.00226
Br9 0.00012 -0.00243 0.00386
Br10 0.00117 0.00019 -0.00227
Br11 0.00019 0.00086 0.00038
Br12 -0.03822 -0.02390 -0.04001
Br13 -0.00371 0.01159 -0.02484
Br14 -0.00070 0.00056 0.00061
Br15 0.00154 0.00342 -0.00188
Br16 -0.00169 0.00112 0.00166
Br17 -0.00014 0.00031 -0.00048
Br18 -0.00103 -0.00032 -0.00086
Br19 0.00079 0.00061 -0.00028
Br20 -0.00128 -0.00001 -0.00029
Br21 -0.04772 -0.03121 -0.04911
Br22 0.00175 0.00110 0.00201
Br23 0.01448 -0.02068 -0.02593
Br24 -0.00089 0.00099 0.00230
Br25 0.00050 0.00061 -0.00026
Br26 0.00131 -0.00148 0.00002
Br27 0.00075 0.00080 0.00200
Br28 -0.00214 0.00013 0.00025
Rb1 0.00121 -0.00011 -0.00731
Rb2 -0.00268 0.00492 0.00709
Rb3 0.00134 -0.00072 -0.00716
Sb1 0.00037 0.00023 -0.00824
Sb2 -0.00280 -0.00380 0.00400
Sb3 -0.00044 -0.00010 -0.00813
Sb4 0.06648 0.07013 0.19034
Sb5 -0.00230 -0.00901 0.00670

Sb5 moved by 0.01500 0.00000 -0.00002
Br1 -0.00006 0.00011 -0.00147
Br2 -0.00063 0.00109 0.00217
Br3 0.00049 -0.00048 0.00088
Br4 -0.00039 -0.00064 -0.00039
Br5 -0.00021 -0.00138 0.00063
Br6 0.00005 0.00065 0.00129
Br7 0.00137 0.00166 -0.00148
Br8 0.00113 0.00070 0.00137
Br9 -0.00033 -0.00092 -0.00039
Br10 0.05883 -0.03204 -0.04926
Br11 -0.00016 0.00008 -0.00005
Br12 -0.00252 -0.00395 -0.00046
Br13 -0.00059 -0.00066 0.00039
Br14 -0.00089 -0.00093 0.00000
Br15 0.01561 0.02267 -0.00962
Br16 0.00063 -0.00041 -0.00085
Br17 0.08345 0.00922 0.05619
Br18 -0.00290 0.00367 -0.00356
Br19 -0.00096 -0.00038 -0.00080
Br20 0.00053 -0.00001 0.00060
Br21 -0.00086 -0.00079 -0.00048
Br22 0.00077 0.00070 0.00076
Br23 -0.00078 0.00010 0.00062
Br24 -0.00059 -0.00055 0.00141
Br25 -0.00025 0.00110 -0.00028
Br26 -0.00116 -0.00078 -0.00091
Br27 -0.00070 -0.00007 -0.00080
Br28 -0.00046 0.00014 -0.00041
Rb1 -0.00040 0.00024 0.00121
Rb2 0.00028 -0.00045 0.00017
Rb3 0.00037 -0.00016 -0.00071
Sb1 -0.00047 -0.00034 0.00146
Sb2 0.00637 -0.00484 0.00176
Sb3 0.00192 0.00095 -0.00172
Sb4 0.00459 0.00393 -0.00073
Sb5 -0.16108 0.00277 0.00345

Sb5 moved by -0.01500 0.00000 0.00002
Br1 0.00014 -0.00162 0.00255
Br2 0.00027 -0.00074 -0.00072
Br3 0.00108 -0.00076 0.00126
Br4 -0.00062 0.00048 0.00009
Br5 0.00103 0.00218 -0.00053
Br6 0.00063 0.00066 -0.00074
Br7 0.00023 -0.00054 -0.00026
Br8 -0.00148 -0.00059 -0.00031
Br9 -0.00003 -0.00003 0.00049
Br10 -0.05909 0.03247 0.04995
Br11 0.00047 0.00119 -0.00122
Br12 0.00213 0.00252 0.00104
Br13 0.00089 -0.00047 0.00050
Br14 -0.00150 0.00091 -0.00191
Br15 -0.01597 -0.02361 0.00874
Br16 -0.00110 0.00084 0.00036
Br17 -0.08653 -0.01021 -0.06008
Br18 0.00298 -0.00543 0.00379
Br19 -0.00099 0.00054 -0.00064
Br20 0.00111 -0.00019 0.00105
Br21 0.00010 0.00020 -0.00096
Br22 0.00056 0.00041 -0.00001
Br23 0.00125 0.00062 -0.00099
Br24 0.00178 0.00022 -0.00154
Br25 0.00161 -0.00030 -0.00123
Br26 0.00166 -0.00109 -0.00003
Br27 0.00111 0.00100 0.00096
Br28 -0.00217 -0.00010 0.00091
Rb1 0.00007 0.00022 -0.00125
Rb2 0.00098 0.00094 0.00036
Rb3 -0.00025 -0.00045 0.00027
Sb1 -0.00043 0.00085 -0.00126
Sb2 -0.00797 0.00428 -0.00131
Sb3 -0.00331 0.00020 0.00120
Sb4 -0.00387 -0.00240 0.00031
Sb5 0.16523 -0.00219 0.00115

Sb5 moved by 0.00431 0.01437 -0.00003
Br1 0.00084 -0.00185 0.00302
Br2 -0.00112 -0.00001 0.00033
Br3 0.00054 -0.00066 0.00090
Br4 -0.00059 -0.00166 -0.00120
Br5 -0.00096 -0.00200 -0.00024
Br6 0.00009 0.00080 -0.00018
Br7 0.00040 -0.00059 -0.00039
Br8 -0.00004 0.00022 0.00074
Br9 -0.00065 -0.00156 0.00077
Br10 -0.01001 0.02050 0.01265
Br11 0.00013 0.00143 -0.00130
Br12 -0.00586 -0.00217 -0.00390
Br13 -0.00153 -0.00254 0.00059
Br14 -0.00130 -0.00083 -0.00086
Br15 0.01905 0.10949 -0.03659
Br16 -0.00068 0.00094 0.00038
Br17 0.03336 0.01304 0.02122
Br18 -0.00248 0.00244 -0.00253
Br19 -0.00218 0.00050 -0.00090
Br20 0.00247 -0.00128 0.00190
Br21 -0.00126 -0.00152 -0.00110
Br22 0.00000 -0.00009 0.00001
Br23 -0.00061 -0.00072 -0.00031
Br24 -0.00060 0.00014 0.00053
Br25 0.00074 0.00048 -0.00081
Br26 -0.00021 -0.00095 -0.00098
Br27 0.00037 0.00076 0.00057
Br28 -0.00122 0.00017 0.00106
Rb1 -0.00023 0.00069 0.00058
Rb2 -0.00017 0.00242 0.00024
Rb3 0.00051 -0.00004 -0.00149
Sb1 -0.00030 0.00015 -0.00208
Sb2 0.00738 -0.00302 0.00091
Sb3 0.00137 0.00068 0.00083
Sb4 0.00885 0.01032 0.00441
Sb5 -0.04407 -0.14367 0.00320

Sb5 moved by -0.00431 -0.01437 0.00003
Br1 -0.00078 0.00035 -0.00196
Br2 0.00077 0.00031 0.00109
Br3 0.00104 -0.00057 0.00121
Br4 -0.00042 0.00148 0.00088
Br5 0.00176 0.00281 0.00032
Br6 0.00062 0.00050 0.00074
Br7 0.00115 0.00165 -0.00132
Br8 -0.00032 -0.00011 0.00033
Br9 0.00029 0.00063 -0.00068
Br10 0.01099 -0.02169 -0.01401
Br11 0.00018 -0.00015 0.00002
Br12 0.00529 0.00084 0.00433
Br13 0.00180 0.00140 0.00028
Br14 -0.00110 0.00081 -0.00106
Br15 -0.02040 -0.11777 0.03861
Br16 0.00021 -0.00052 -0.00088
Br17 -0.03317 -0.01344 -0.02163
Br18 0.00265 -0.00438 0.00289
Br19 0.00025 -0.00035 -0.00053
Br20 -0.00085 0.00109 -0.00025
Br21 0.00049 0.00094 -0.00035
Br22 0.00133 0.00120 0.00072
Br23 0.00103 0.00145 -0.00005
Br24 0.00181 -0.00048 -0.00070
Br25 0.00062 0.00032 -0.00071
Br26 0.00074 -0.00092 0.00005
Br27 0.00004 0.00017 -0.00041
Br28 -0.00142 -0.00014 -0.00055
Rb1 -0.00010 -0.00023 -0.00059
Rb2 0.00142 -0.00191 0.00029
Rb3 -0.00037 -0.00058 0.00102
Sb1 -0.00061 0.00034 0.00229
Sb2 -0.00913 0.00281 -0.00059
Sb3 -0.00277 0.00050 -0.00129
Sb4 -0.00790 -0.00875 -0.00463
Sb5 0.04484 0.15239 -0.00288

Sb5 moved by 0.00506 0.00530 0.01309
Br1 0.00052 -0.00016 0.00262
Br2 -0.00064 0.00032 0.00228
Br3 0.00090 0.00000 -0.00091
Br4 -0.00057 -0.00070 0.00000
Br5 -0.00009 -0.00177 0.00153
Br6 0.00036 0.00060 -0.00072
Br7 0.00086 0.00083 -0.00079
Br8 0.00001 0.00095 -0.00028
Br9 -0.00025 -0.00096 -0.00041
Br10 -0.03584 0.02903 0.04508
Br11 0.00035 0.00027 -0.00130
Br12 -0.00152 -0.00219 0.00063
Br13 -0.00017 -0.00010 0.00011
Br14 -0.00067 -0.00204 -0.00104
Br15 0.00416 0.01363 0.00253
Br16 -0.00016 0.00110 -0.00069
Br17 0.08200 0.01314 0.06741
Br18 -0.00108 -0.00007 -0.00038
Br19 -0.00252 0.00032 -0.00197
Br20 0.00294 -0.00152 0.00251
Br21 -0.00054 -0.00093 -0.00028
Br22 -0.00001 -0.00044 -0.00081
Br23 0.00003 -0.00041 0.00075
Br24 0.00165 -0.00264 -0.00100
Br25 0.00062 0.00137 -0.00166
Br26 -0.00067 -0.00086 -0.00089
Br27 0.00007 0.00111 -0.00053
Br28 -0.00150 0.00012 0.00052
Rb1 -0.00008 0.00029 0.00188
Rb2 0.00049 0.00105 -0.00037
Rb3 0.00013 -0.00105 -0.00051
Sb1 -0.00063 -0.00521 0.00447
Sb2 0.00198 -0.00188 -0.00385
Sb3 -0.00227 0.00554 0.00586
Sb4 0.00244 0.00470 -0.00294
Sb5 -0.05029 -0.05143 -0.11684

Sb5 moved by -0.00506 -0.00530 -0.01309
Br1 -0.00046 -0.00133 -0.00155
Br2 0.00030 -0.00001 -0.00088
Br3 0.00067 -0.00124 0.00306
Br4 -0.00043 0.00053 -0.00030
Br5 0.00093 0.00258 -0.00139
Br6 0.00034 0.00070 0.00127
Br7 0.00070 0.00023 -0.00092
Br8 -0.00037 -0.00083 0.00135
Br9 -0.00011 -0.00001 0.00053
Br10 0.03535 -0.02917 -0.04555
Br11 -0.00003 0.00102 0.00003
Br12 0.00111 0.00080 -0.00006
Br13 0.00047 -0.00105 0.00079
Br14 -0.00172 0.00204 -0.00087
Br15 -0.00472 -0.01437 -0.00339
Br16 -0.00031 -0.00067 0.00019
Br17 -0.08658 -0.01380 -0.07138
Br18 0.00130 -0.00185 0.00073
Br19 0.00060 -0.00015 0.00055
Br20 -0.00132 0.00134 -0.00086
Br21 -0.00022 0.00034 -0.00117
Br22 0.00134 0.00155 0.00154
Br23 0.00043 0.00113 -0.00112
Br24 -0.00047 0.00233 0.00083
Br25 0.00073 -0.00057 0.00015
Br26 0.00117 -0.00100 -0.00006
Br27 0.00035 -0.00018 0.00069
Br28 -0.00115 -0.00008 -0.00001
Rb1 -0.00025 0.00018 -0.00192
Rb2 0.00077 -0.00055 0.00091
Rb3 -0.00001 0.00043 0.00007
Sb1 -0.00027 0.00571 -0.00427
Sb2 -0.00370 0.00159 0.00422
Sb3 0.00087 -0.00441 -0.00638
Sb4 -0.00172 -0.00317 0.00253
Sb5 0.05640 0.05195 0.12266
```

### The modes' shifts

Each relaxed mode's eigenvector was applied to the two cells' dynamical matrices, which gives its frequency in each to first order and keeps the modes paired. The bulk modulus from the two cells is 0.2744/0.02400 = 11.4 GPa. For the highest mode the slope is (265.48 − 265.58)/0.2744 = -0.35 cm⁻¹ per GPa, and its Grüneisen parameter, the modulus times the slope over the frequency, is 11.4 × -0.35/265.6 = -0.02. An error bar is half the difference between the slopes from squeezing and from stretching, so it holds both the noise and the curvature.

| cm⁻¹ | Symmetry | Squeezed | Stretched | Slope (cm⁻¹ per GPa) | Grüneisen parameter | Kinetic energy and motion |
| --- | --- | --- | --- | --- | --- | --- |
| 13.74 | A | 14.35 | 13.27 | 3.93 ± 0.36 | 3.27 | Br 72%, Sb 25% |
| 17.32 | A | 18.20 | 16.57 | 5.94 ± 0.25 | 3.92 | Br 73%, Sb 22% |
| 22.04 | A | 22.74 | 21.43 | 4.78 ± 0.13 | 2.48 | Br 79% |
| 24.40 | A | 25.33 | 23.58 | 6.37 ± 0.20 | 2.99 | Br 79% |
| 25.06 | A | 25.75 | 24.47 | 4.66 ± 0.15 | 2.13 | Br 66%, Sb 20% |
| 26.60 | A | 27.32 | 25.93 | 5.04 ± 0.03 | 2.17 | Br 82% |
| 28.15 | A | 28.95 | 27.41 | 5.60 ± 0.04 | 2.27 | Br 68%, Rb 16%, Sb 15% |
| 28.73 | A | 29.59 | 27.94 | 6.00 ± 0.02 | 2.39 | Br 78% |
| 31.20 | A | 32.17 | 30.30 | 6.81 ± 0.03 | 2.50 | Br 86% |
| 31.81 | A | 32.67 | 30.99 | 6.12 ± 0.10 | 2.20 | Br 71%, Sb 21% |
| 33.16 | A | 34.19 | 32.19 | 7.26 ± 0.03 | 2.50 | Br 74%, Sb 15% |
| 33.80 | A | 34.67 | 32.96 | 6.24 ± 0.07 | 2.11 | Br 78%, Sb 17% |
| 35.30 | A | 36.51 | 34.18 | 8.49 ± 0.02 | 2.75 | Br 79% |
| 37.33 | A | 38.25 | 36.46 | 6.51 ± 0.03 | 1.99 | Br 80% |
| 37.90 | A | 39.20 | 36.68 | 9.16 ± 0.06 | 2.76 | Br 83% |
| 38.39 | A | 39.52 | 37.36 | 7.88 ± 0.07 | 2.35 | Br 85% |
| 39.85 | A | 41.11 | 38.66 | 8.91 ± 0.06 | 2.56 | Br 78% |
| 40.91 | A | 42.14 | 39.73 | 8.79 ± 0.07 | 2.46 | Br 82% |
| 41.65 | A | 42.86 | 40.50 | 8.63 ± 0.11 | 2.37 | Br 83% |
| 42.39 | A | 43.71 | 41.16 | 9.30 ± 0.05 | 2.51 | Br 82% |
| 43.71 | A | 45.14 | 42.36 | 10.14 ± 0.10 | 2.65 | Br 80% |
| 45.40 | A | 46.69 | 44.17 | 9.18 ± 0.09 | 2.31 | Br 87% |
| 46.23 | A | 47.52 | 45.02 | 9.11 ± 0.03 | 2.25 | Br 84% |
| 46.70 | A | 48.10 | 45.36 | 10.00 ± 0.12 | 2.45 | Br 81% |
| 47.70 | A | 48.72 | 46.70 | 7.38 ± 0.14 | 1.77 | Br 74%, Rb 22% |
| 47.98 | A | 49.39 | 46.61 | 10.13 ± 0.17 | 2.41 | Br 81% |
| 49.80 | A | 51.06 | 48.58 | 9.05 ± 0.15 | 2.08 | Br 75%, Rb 21% |
| 50.68 | A | 52.24 | 49.18 | 11.14 ± 0.17 | 2.51 | Br 78% |
| 51.29 | A | 52.53 | 50.10 | 8.85 ± 0.12 | 1.97 | Br 72%, Rb 23% |
| 51.92 | A | 53.34 | 50.54 | 10.20 ± 0.20 | 2.25 | Br 52%, Rb 41% |
| 54.37 | A | 55.88 | 52.91 | 10.82 ± 0.17 | 2.28 | Br 51%, Rb 45% |
| 55.22 | A | 56.59 | 53.90 | 9.81 ± 0.14 | 2.03 | Br 69%, Rb 21% |
| 55.54 | A | 56.85 | 54.28 | 9.37 ± 0.17 | 1.93 | Rb 54%, Br 39% |
| 56.21 | A | 57.86 | 54.62 | 11.82 ± 0.17 | 2.40 | Br 69%, Rb 25% |
| 57.68 | A | 59.37 | 56.06 | 12.09 ± 0.18 | 2.40 | Br 62%, Rb 31% |
| 58.74 | A | 60.23 | 57.31 | 10.66 ± 0.20 | 2.07 | Br 59%, Rb 28% |
| 60.38 | A | 61.66 | 59.14 | 9.18 ± 0.18 | 1.74 | Rb 50%, Br 46% |
| 60.87 | A | 62.44 | 59.35 | 11.27 ± 0.22 | 2.12 | Br 75%, Rb 18% |
| 62.01 | A | 63.39 | 60.66 | 9.97 ± 0.20 | 1.84 | Br 67%, Rb 29% |
| 62.77 | A | 64.05 | 61.52 | 9.24 ± 0.19 | 1.68 | Br 59%, Rb 36% |
| 66.03 | A | 67.36 | 64.74 | 9.56 ± 0.22 | 1.66 | Br 65%, Rb 29% |
| 69.01 | A | 70.20 | 67.88 | 8.46 ± 0.04 | 1.40 | Br 68%, Rb 30% |
| 72.64 | A | 73.46 | 71.85 | 5.87 ± 0.05 | 0.92 | Br 93% |
| 74.51 | A | 75.51 | 73.56 | 7.13 ± 0.02 | 1.09 | Br 87% |
| 75.01 | A | 76.01 | 74.06 | 7.12 ± 0.05 | 1.09 | Br 83%, Rb 16% |
| 75.46 | A | 76.45 | 74.51 | 7.07 ± 0.10 | 1.07 | Br 81%, Rb 18% |
| 76.84 | A | 77.78 | 75.96 | 6.63 ± 0.02 | 0.99 | Br 97% |
| 78.59 | A | 79.12 | 78.12 | 3.65 ± 0.08 | 0.53 | Br 91% |
| 79.68 | A | 80.74 | 78.69 | 7.47 ± 0.01 | 1.07 | Br 97% |
| 81.31 | A | 82.38 | 80.29 | 7.64 ± 0.06 | 1.07 | Br 89% |
| 82.58 | A | 83.78 | 81.45 | 8.46 ± 0.06 | 1.17 | Br 91% |
| 84.92 | A | 86.03 | 83.85 | 7.95 ± 0.11 | 1.07 | Br 90% |
| 85.49 | A | 86.46 | 84.58 | 6.84 ± 0.06 | 0.91 | Br 85% |
| 87.41 | A | 88.42 | 86.45 | 7.16 ± 0.07 | 0.94 | Br 94% |
| 89.01 | A | 89.99 | 88.06 | 7.03 ± 0.09 | 0.90 | Br 86% |
| 90.41 | A | 91.49 | 89.37 | 7.73 ± 0.10 | 0.98 | Br 88% |
| 92.67 | A | 93.70 | 91.69 | 7.32 ± 0.09 | 0.90 | Br 90% |
| 94.98 | A | 96.22 | 93.82 | 8.73 ± 0.01 | 1.05 | Br 94% |
| 96.13 | A | 97.45 | 94.88 | 9.35 ± 0.05 | 1.11 | Br 92% |
| 100.37 | A | 100.80 | 99.96 | 3.03 ± 0.04 | 0.35 | Br 97% |
| 100.89 | A | 101.35 | 100.45 | 3.28 ± 0.04 | 0.37 | Br 97% |
| 101.49 | A | 101.98 | 101.02 | 3.50 ± 0.05 | 0.39 | Br 83%, Sb 16% |
| 103.13 | A | 103.81 | 102.50 | 4.76 ± 0.02 | 0.53 | Br 96% |
| 104.40 | A | 105.06 | 103.77 | 4.68 ± 0.05 | 0.51 | Br 95% |
| 104.98 | A | 105.76 | 104.25 | 5.52 ± 0.03 | 0.60 | Br 90% |
| 107.06 | A | 107.74 | 106.41 | 4.82 ± 0.08 | 0.51 | Br 80%, Sb 20% |
| 107.60 | A | 108.04 | 107.17 | 3.18 ± 0.05 | 0.34 | Br 90% |
| 108.27 | A | 109.10 | 107.48 | 5.90 ± 0.06 | 0.62 | Br 95% |
| 109.65 | A | 109.99 | 109.32 | 2.43 ± 0.04 | 0.25 | Br 86% |
| 110.53 | A | 111.10 | 109.99 | 4.05 ± 0.07 | 0.42 | Br 91% |
| 112.51 | A | 112.99 | 112.07 | 3.36 ± 0.02 | 0.34 | Br 86% |
| 114.59 | A | 115.19 | 114.03 | 4.23 ± 0.04 | 0.42 | Br 84% |
| 115.78 | A | 116.18 | 115.40 | 2.84 ± 0.03 | 0.28 | Br 80%, Sb 18% |
| 117.94 | A | 118.43 | 117.48 | 3.45 ± 0.06 | 0.33 | Br 82%, Sb 17% |
| 119.41 | A | 119.93 | 118.93 | 3.62 ± 0.02 | 0.35 | Br 81%, Sb 18% |
| 120.14 | A | 120.68 | 119.63 | 3.83 ± 0.07 | 0.36 | Br 84% |
| 120.81 | A | 121.27 | 120.38 | 3.24 ± 0.01 | 0.31 | Br 81%, Sb 18% |
| 123.04 | A | 123.60 | 122.52 | 3.94 ± 0.05 | 0.37 | Br 81%, Sb 19% |
| 126.01 | A | 126.94 | 125.10 | 6.71 ± 0.15 | 0.61 | Br 88% |
| 160.81 | A | 161.63 | 160.01 | 5.91 ± 0.14 | 0.42 | Br 98% |
| 162.22 | A | 163.06 | 161.41 | 6.00 ± 0.10 | 0.42 | Br 99% |
| 166.75 | A | 167.72 | 165.80 | 7.02 ± 0.15 | 0.48 | Br 99% |
| 166.99 | A | 167.90 | 166.11 | 6.54 ± 0.13 | 0.45 | Br 99% |
| 168.19 | A | 169.11 | 167.29 | 6.61 ± 0.14 | 0.45 | Br 99% |
| 170.60 | A | 171.63 | 169.61 | 7.35 ± 0.16 | 0.49 | Br 99% |
| 177.96 | A | 178.34 | 177.60 | 2.69 ± 0.07 | 0.17 | Br 99% |
| 179.70 | A | 180.25 | 179.17 | 3.94 ± 0.10 | 0.25 | Br 100% |
| 184.97 | A | 185.80 | 184.15 | 6.01 ± 0.16 | 0.37 | Br 99% |
| 211.77 | A | 212.31 | 211.21 | 3.98 ± 0.24 | 0.21 | Br 54%, Sb 45% |
| 213.45 | A | 213.78 | 213.08 | 2.54 ± 0.21 | 0.14 | Br 56%, Sb 44% |
| 215.15 | A | 215.65 | 214.62 | 3.73 ± 0.27 | 0.20 | Br 53%, Sb 47% |
| 217.94 | A | 218.14 | 217.73 | 1.48 ± 0.06 | 0.08 | Br 54%, Sb 46% |
| 220.11 | A | 220.32 | 219.88 | 1.58 ± 0.15 | 0.08 | Br 50%, Sb 50% |
| 221.75 | A | 221.52 | 221.89 | -1.38 ± 0.26 | -0.07 | Br 56%, Sb 44% |
| 224.67 | A | 224.93 | 224.39 | 1.97 ± 0.11 | 0.10 | Sb 52%, Br 48% |
| 224.73 | A | 224.88 | 224.57 | 1.12 ± 0.07 | 0.06 | Sb 51%, Br 48% |
| 227.12 | A | 227.70 | 226.53 | 4.25 ± 0.17 | 0.21 | Sb 54%, Br 46% |
| 230.20 | A | 230.60 | 229.79 | 2.92 ± 0.18 | 0.15 | Sb 50%, Br 50% |
| 233.88 | A | 234.45 | 233.30 | 4.16 ± 0.21 | 0.20 | Sb 53%, Br 47% |
| 235.71 | A | 236.12 | 235.27 | 3.10 ± 0.24 | 0.15 | Br 57%, Sb 43% |
| 238.23 | A | 238.75 | 237.70 | 3.83 ± 0.19 | 0.18 | Sb 51%, Br 49% |
| 240.93 | A | 241.48 | 240.36 | 4.11 ± 0.20 | 0.20 | Sb 50%, Br 49% |
| 244.17 | A | 244.30 | 244.01 | 1.05 ± 0.16 | 0.05 | Br 59%, Sb 41% |
| 262.06 | A | 262.04 | 261.88 | 0.58 ± 0.79 | 0.03 | Br 94%; stretches Br–Br |
| 265.59 | A | 265.48 | 265.58 | -0.35 ± 0.45 | -0.02 | Br 94%; stretches Br–Br |

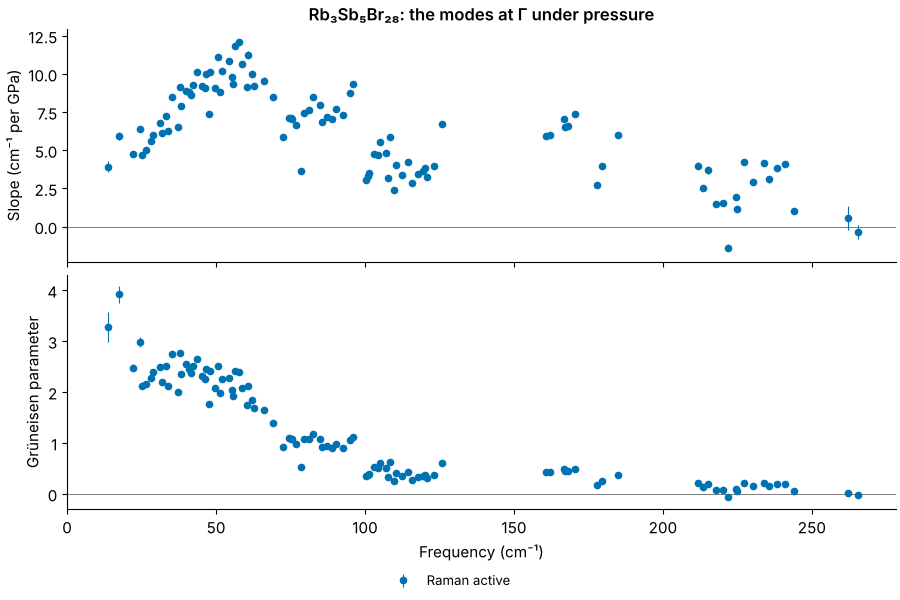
The slope with pressure (top) and the Grüneisen parameter (bottom) of each mode at Γ of polymorph S1 of Rb3Sb5Br28. An error bar is half the difference between the slopes from squeezing and from stretching.

The error bars are numerical, and rounded up. They leave out the functional's own error, which is usually the larger, and all effects of temperature.


```
Our DFT code, r²SCAN+rVV10, the forces in the squeezed cell: 36 atoms (P1 at rest), 4×3×3 k-points, 500 eV, 5 s (median of 217 runs) on one NVIDIA H100 GPU
Our DFT code, r²SCAN+rVV10, the forces in the stretched cell: 36 atoms (P1 at rest), 4×3×3 k-points, 500 eV, 5 s (median of 217 runs) on one NVIDIA H100 GPU
```

## Optical properties of Rb3Sb5Br28 in polymorph S1

It is one ordered structure, in space group P1.

#### Set-up

The cell has 36 atoms, and these vectors in Å, which fix the axes x, y and z and all fractional coordinates: a₁ = (9.0806, 0.0127, -0.0245); a₂ = (4.3693, 12.0983, 0.0353); a₃ = (3.7205, 4.5782, 11.3544). The ground state is that of r²SCAN+rVV10 in VASP, at 600 eV on a 2×2×2 mesh, with 298 valence electrons.

```
       N       E                     dE             d eps       ncg     rms          rms(c)
DAV:   1    -0.566434329010E+03   -0.56643E+03   -0.97299E+00  4776   0.246E+01    0.565E+01
DAV:   2    -0.566405955325E+03    0.28374E-01   -0.13466E+00  5040   0.107E+01    0.379E+01
DAV:   3    -0.566374699919E+03    0.31255E-01   -0.53318E-01  4920   0.546E+00    0.181E+01
DAV:   4    -0.566363377078E+03    0.11323E-01   -0.22145E-01  5080   0.369E+00    0.576E+00
DAV:   5    -0.566364154141E+03   -0.77706E-03   -0.39376E-02  5648   0.106E+00    0.304E+00
DAV:   6    -0.566363356148E+03    0.79799E-03   -0.11538E-02  5840   0.420E-01    0.983E-01
DAV:   7    -0.566363273187E+03    0.82961E-04   -0.55865E-03  5824   0.243E-01    0.656E-01
DAV:   8    -0.566363272973E+03    0.21392E-06   -0.18899E-03  5656   0.150E-01    0.293E-01
DAV:   9    -0.566363302711E+03   -0.29738E-04   -0.62564E-04  5536   0.801E-02    0.240E-02
DAV:  10    -0.566363318958E+03   -0.16247E-04   -0.22146E-04  3520   0.503E-02    0.133E-02
DAV:  11    -0.566363326660E+03   -0.77020E-05   -0.10920E-04  2792   0.693E-02    0.212E-02
DAV:  12    -0.566363332875E+03   -0.62146E-05   -0.61635E-05  2576   0.564E-02
   1 F= -.56636333E+03 E0= -.56636333E+03  d E =-.283738E-29
```

Its density was then held while many empty bands were found on other meshes. ε₂ is the sum of the squared dipoles of all the vertical transitions at each energy, integrated by tetrahedra, and ε₁ follows from it by the Kramers–Kronig relation. This treats electrons and holes as independent, so it has no excitons, no local fields and no transitions that need a phonon. These are the optical run's main settings.

```
ENCUT = 600
NBANDS = 493
ISMEAR = -5
SIGMA = 0.03
METAGGA = R2SCAN
LUSE_VDW = True
BPARAM = 11.95
CPARAM = 0.0093
ICHARG = 11
LOPTICS = True
OMEGAMAX = 120
NEDOS = 12001
CSHIFT = 1e-06
```

#### Convergence

On the 2×2×2 mesh VASP's real part begins with the static tensor:

```
  frequency dependent      REAL DIELECTRIC FUNCTION (independent particle, no local field effects) density-density
     E(ev)        X           Y           Z          XY          YZ          ZX
    0.000000    5.283204    4.627457    5.130139    0.106858   -0.283018   -0.214729
```

On the 3×2×2 mesh VASP's real part begins with the static tensor:

```
  frequency dependent      REAL DIELECTRIC FUNCTION (independent particle, no local field effects) density-density
     E(ev)        X           Y           Z          XY          YZ          ZX
    0.000000    5.272514    4.645036    5.161133    0.114146   -0.287391   -0.215838
```

| Mesh | Distinct points | Bands | Complete to (eV) | Least direct gap (eV) | ε₁(0) along x | Along y | Along z | Mean |
| --- | --- | --- | --- | --- | --- | --- | --- | --- |
| 2×2×2 | 8 | 496 | 24.43 | 0.991 | 5.283 | 4.628 | 5.130 | 5.014 |
| 3×2×2 | 8 | 496 | 24.34 | 0.991 | 5.273 | 4.645 | 5.161 | 5.026 |

A run is complete up to its top band's lowest level, measured from the valence top. VASP rounds the number of bands up to suit its processors, so two meshes can have unlike numbers. The finer mesh is the one used from here on. As a check, the static limit was also summed directly from the dipoles at the mesh's points, as ε = 1 + (8π e²/V) Σ w r²/ΔE, where r² is the squared dipole as a mean over x, y and z, with e² = 14.400 eV Å, V = 1245.89 Å³ and w each point's weight with its spins. That gives 4.999, against 5.026 from VASP. Up to 22 eV, where both runs are complete, this sum is 4.994 on the coarser mesh and 4.960 on the finer. The table shows how this sum and the oscillator strengths build up with the transitions' energy.

| Up to (eV) | ε₁(0) so far | Electrons' worth of strength |
| --- | --- | --- |
| 1 | 1.010 | 0.01 |
| 2 | 1.657 | 1.50 |
| 3 | 1.998 | 3.21 |
| 4 | 2.282 | 6.45 |
| 5 | 2.613 | 12.50 |
| 6 | 3.115 | 26.30 |
| 7 | 3.453 | 39.28 |
| 8 | 3.672 | 50.12 |
| 10 | 4.135 | 84.76 |
| 12 | 4.489 | 123.09 |
| 14 | 4.706 | 155.63 |
| 16 | 4.809 | 176.28 |
| 18 | 4.882 | 195.51 |
| 20 | 4.933 | 211.82 |
| 22 | 4.960 | 222.72 |
| 24 | 4.976 | 230.40 |
| 26 | 4.986 | 235.55 |
| 28 | 4.989 | 237.60 |
| 30 | 4.990 | 238.58 |
| all | 4.999 | 253.23 |

A complete set of bands would give about the cell's 298 electrons, so 45 are missing, all in transitions above 24.34 eV. One electron's strength at the energy ΔE adds (4π e² ħ²/mV)/ΔE² = 1.11 eV²/ΔE² to the static permittivity. So the permittivity here is too low, by at most 45 × 1.11/24.34² = 0.08, and by less as far as those transitions lie higher.

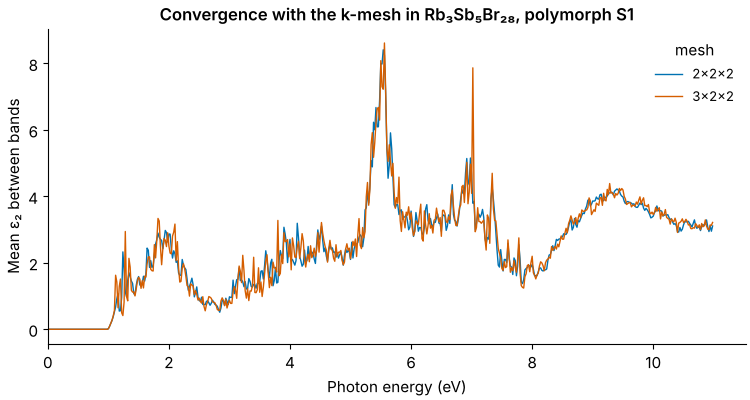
The mean ε₂ of transitions between bands on each k-mesh, as calculated, with no shift and no further smoothing.

#### The gap

The band edges were sought on the finer mesh and in a further run at the held density, at Γ and at the band edges' own points. These are VASP's levels in eV round the gap, where the edges and the least direct gap lie.

```
 k-point     2 :       0.3333    0.5000    0.5000
  band No.  band energies     occupation
    148      -0.3742      2.00000
    149      -0.3184      2.00000
    150       0.8145      0.00000
    151       0.9672      0.00000
 k-point     1 :       0.0000    0.0000    0.0000
  band No.  band energies     occupation
    148      -0.4512      2.00000
    149      -0.3822      2.00000
    150       0.6088      0.00000
    151       1.0133      0.00000
```

So r²SCAN+rVV10 has the valence top at (0.333, 0.5, 0.5) and the conduction bottom at Γ, and its gap is 0.6088 − (-0.3184) = 0.927 eV. The least direct gap is 0.991 eV, at Γ.

A semilocal functional tends to make gaps too narrow, so the levels were calculated again in the hybrid HSE06. A gap needs fewer k-points than a spectrum does. It was run at 500 eV on a 3×2×2 mesh, with the band edges' own points added at no weight where the mesh lacks them. r²SCAN was run first with the same settings and no rVV10, to give the starting orbitals and a gap to compare with.

```
 k-point     8 :       0.3333    0.5000    0.5000
  band No.  band energies     occupation
    148      -0.3654      2.00000
    149      -0.3090      2.00000
    150       0.8248      0.00000
    151       0.9773      0.00000
 k-point     1 :       0.0000    0.0000    0.0000
  band No.  band energies     occupation
    148      -0.4424      2.00000
    149      -0.3733      2.00000
    150       0.6230      0.00000
    151       1.0231      0.00000
```

Its gap is 0.6230 − (-0.3090) = 0.932 eV, and its least direct gap among these few points 0.996 eV. The hybrid then took these settings and cycles.

```
ENCUT = 500
NBANDS = 160
GGA = PE
LHFCALC = True
HFSCREEN = 0.20787
PRECFOCK = Fast
```

```
       N       E                     dE             d eps       ncg     rms          rms(c)
DAV:   1    -0.123128093918E+03   -0.12313E+03   -0.52636E+00  4000   0.126E+01    0.358E+00
DAV:   2    -0.123211817491E+03   -0.83724E-01   -0.61603E-01  4640   0.579E+00    0.934E+00
DAV:   3    -0.123216545133E+03   -0.47276E-02   -0.51620E-02  4224   0.114E+00    0.671E+00
DAV:   4    -0.123216028744E+03    0.51639E-03   -0.78325E-03  2568   0.521E-01    0.557E+00
DAV:   5    -0.123215985278E+03    0.43466E-04   -0.72361E-03  2680   0.400E-01    0.413E+00
DAV:   6    -0.123216038702E+03   -0.53424E-04   -0.13211E-03  1624   0.527E-01    0.313E+00
DAV:   7    -0.123216056683E+03   -0.17981E-04   -0.90785E-04  1496   0.419E-01
   1 F= -.12321606E+03 E0= -.12321606E+03  d E =-.165964E-22
```

These are its levels at every point that was run.

```
 k-point     1 :       0.0000    0.0000    0.0000
  band No.  band energies     occupation
    148      -0.8699      2.00000
    149      -0.8492      2.00000
    150       0.8082      0.00000
    151       1.2647      0.00000
 k-point     2 :       0.3333    0.0000    0.0000
  band No.  band energies     occupation
    148      -0.8675      2.00000
    149      -0.7809      2.00000
    150       1.0178      0.00000
    151       1.2002      0.00000
 k-point     3 :       0.0000    0.5000    0.0000
  band No.  band energies     occupation
    148      -0.9320      2.00000
    149      -0.8256      2.00000
    150       1.0207      0.00000
    151       1.1204      0.00000
 k-point     4 :       0.3333    0.5000    0.0000
  band No.  band energies     occupation
    148      -0.8405      2.00000
    149      -0.7849      2.00000
    150       1.0342      0.00000
    151       1.1877      0.00000
 k-point     5 :       0.0000    0.0000    0.5000
  band No.  band energies     occupation
    148      -0.8741      2.00000
    149      -0.8679      2.00000
    150       0.8154      0.00000
    151       1.2522      0.00000
 k-point     6 :       0.3333    0.0000    0.5000
  band No.  band energies     occupation
    148      -0.8597      2.00000
    149      -0.7935      2.00000
    150       1.0029      0.00000
    151       1.1975      0.00000
 k-point     7 :       0.0000    0.5000    0.5000
  band No.  band energies     occupation
    148      -0.9230      2.00000
    149      -0.8097      2.00000
    150       1.0419      0.00000
    151       1.1421      0.00000
 k-point     8 :       0.3333    0.5000    0.5000
  band No.  band energies     occupation
    148      -0.8371      2.00000
    149      -0.7794      2.00000
    150       1.0335      0.00000
    151       1.2055      0.00000
```

The valence top lies at (0.333, 0.5, 0.5) and the conduction bottom at Γ, so the gap is 0.8082 − (-0.7794) = 1.588 eV. Among these points the least direct gap is 1.657 eV, at Γ. At the same settings the hybrid thus changes the gap by +0.656 eV. Those settings, with no rVV10, a lower cutoff and fewer points, take the gap from r²SCAN+rVV10's 0.927 to 0.932 eV, which no error bar here covers. Against the gap of the spectrum's own bands, HSE06's lies 1.5876 − 0.9272 = 0.6604 eV higher. Moving all their empty levels up by that puts their least direct gap at 0.991 + 0.660 = 1.65 eV.

For an error bar both were run again on a 2×2×2 mesh. First r²SCAN, then HSE06:

```
 k-point     8 :       0.5000    0.5000    0.5000
  band No.  band energies     occupation
    148      -0.3575      2.00000
    149      -0.2821      2.00000
    150       0.8493      0.00000
    151       0.9728      0.00000
 k-point     1 :       0.0000    0.0000    0.0000
  band No.  band energies     occupation
    148      -0.4439      2.00000
    149      -0.3745      2.00000
    150       0.6229      0.00000
    151       1.0233      0.00000
```

```
 k-point     8 :       0.5000    0.5000    0.5000
  band No.  band energies     occupation
    148      -0.8321      2.00000
    149      -0.7504      2.00000
    150       1.0608      0.00000
    151       1.1988      0.00000
 k-point     1 :       0.0000    0.0000    0.0000
  band No.  band energies     occupation
    148      -0.8698      2.00000
    149      -0.8496      2.00000
    150       0.8092      0.00000
    151       1.2660      0.00000
```

Here the gaps are 0.6229 − (-0.2821) = 0.905 eV and 0.8092 − (-0.7504) = 1.560 eV, so the hybrid's change is +0.655 eV. HSE06's gaps on the two meshes differ by |1.5876 − 1.5596| = 0.0280 eV.

Heavy atoms' orbitals make up part of the band edges, so r²SCAN was also run with spinors and spin–orbit coupling, self-consistently on a 2×1×1 mesh with the band edges' own points added. These are the edges without the coupling, and then with it, where each level holds one electron.

```
 k-point     2 :       0.5000    0.0000    0.0000
  band No.  band energies     occupation
    148      -0.5198      2.00000
    149      -0.4162      2.00000
    150       0.7737      0.00000
    151       0.8206      0.00000
 k-point     1 :       0.0000    0.0000    0.0000
  band No.  band energies     occupation
    148      -0.5689      2.00000
    149      -0.5029      2.00000
    150       0.5037      0.00000
    151       0.9053      0.00000
```

```
 k-point     3 :       0.3333    0.5000    0.5000
  band No.  band energies     occupation
    295      -0.5170      1.00000
    296      -0.4922      1.00000
    297      -0.3573      1.00000
    298      -0.3182      1.00000
    299       0.7323      0.00000
    300       0.7368      0.00000
    301       0.8831      0.00000
    302       0.8849      0.00000
 k-point     1 :       0.0000    0.0000    0.0000
  band No.  band energies     occupation
    295      -0.5092      1.00000
    296      -0.5092      1.00000
    297      -0.4052      1.00000
    298      -0.4052      1.00000
    299       0.5340      0.00000
    300       0.5340      0.00000
    301       0.9307      0.00000
    302       0.9307      0.00000
```

The gap goes from 0.5037 − (-0.4162) = 0.920 eV to 0.5340 − (-0.3182) = 0.852 eV, a change of -0.068 eV. Added to HSE06's gap, that gives 1.52 eV. The spectrum below leaves the coupling out.

#### Which transitions are allowed

A transition's oscillator strength along an axis is f = ΔE |r|² / (ħ²/2m), with r the dipole between its two states, read from VASP's file WAVEDER. It is added up over degenerate levels, for one spin. ħ²/2m is 3.810 eV Å². Here and below, physical constants are CODATA's. V1 is the highest filled band and C1 the lowest empty one. Here a transition counts as allowed if f reaches 0.05 along some axis, as forbidden if it stays under 0.001, and as weak in between. These are the lowest at the points of the further run, among those from at most the 11 highest filled bands to at most the 7 lowest empty ones, with r²SCAN+rVV10's own energies.

At Γ:

| ΔE (eV) | From | To | r² along x, y, z (Å²) | f along x | f along y | f along z | Kind |
| --- | --- | --- | --- | --- | --- | --- | --- |
| 0.991 | V1 (Br p 98%) | C1 (Br p 69% and Sb s 26%) | 0.0169, 0.0153, 0.5751 | 0.0044 | 0.0040 | 0.1496 | allowed |
| 1.060 | V2 (Br p 94%) | C1 (Br p 69% and Sb s 26%) | 0.0023, 0.0239, 0.3564 | 0.0006 | 0.0066 | 0.0992 | allowed |
| 1.111 | V3 (Br p 96%) | C1 (Br p 69% and Sb s 26%) | 0.1225, 0.0505, 0.1105 | 0.0357 | 0.0147 | 0.0322 | weak |
| 1.199 | V4 (Br p 97%) | C1 (Br p 69% and Sb s 26%) | 0.0523, 0.0078, 0.0401 | 0.0165 | 0.0025 | 0.0126 | weak |
| 1.265 | V5 (Br p 97%) | C1 (Br p 69% and Sb s 26%) | 0.1100, 0.0016, 0.2187 | 0.0365 | 0.0005 | 0.0726 | allowed |
| 1.321 | V6 (Br p 97%) | C1 (Br p 69% and Sb s 26%) | 0.1283, 0.1994, 0.1268 | 0.0445 | 0.0691 | 0.0440 | allowed |
| 1.381 | V7 (Br p 88%) | C1 (Br p 69% and Sb s 26%) | 0.1668, 0.0001, 0.0313 | 0.0605 | 0.0000 | 0.0114 | allowed |
| 1.396 | V1 (Br p 98%) | C2 (Br p 71% and Sb s 26%) | 0.0022, 0.0101, 0.0011 | 0.0008 | 0.0037 | 0.0004 | weak |
| 1.412 | V8 (Br p 96%) | C1 (Br p 69% and Sb s 26%) | 0.1190, 0.0494, 0.0009 | 0.0441 | 0.0183 | 0.0003 | weak |
| 1.465 | V2 (Br p 94%) | C2 (Br p 71% and Sb s 26%) | 0.0238, 0.0133, 0.0850 | 0.0092 | 0.0051 | 0.0327 | weak |
| 1.473 | V9 (Br p 97%) | C1 (Br p 69% and Sb s 26%) | 0.0041, 0.3630, 0.4360 | 0.0016 | 0.1404 | 0.1686 | allowed |
| 1.497 | V10 (Br p 97%) | C1 (Br p 69% and Sb s 26%) | 0.0271, 0.1334, 0.0137 | 0.0107 | 0.0524 | 0.0054 | allowed |

At (0.333, 0.5, 0.5):

| ΔE (eV) | From | To | r² along x, y, z (Å²) | f along x | f along y | f along z | Kind |
| --- | --- | --- | --- | --- | --- | --- | --- |
| 1.133 | V1 (Br p 98%) | C1 (Br p 71% and Sb s 25%) | 0.0453, 0.0118, 0.1237 | 0.0135 | 0.0035 | 0.0368 | weak |
| 1.189 | V2 (Br p 97%) | C1 (Br p 71% and Sb s 25%) | 0.0769, 0.0273, 0.2108 | 0.0240 | 0.0085 | 0.0658 | allowed |
| 1.286 | V1 (Br p 98%) | C2 (Br p 71% and Sb s 26%) | 0.0277, 0.0234, 0.2991 | 0.0094 | 0.0079 | 0.1009 | allowed |
| 1.341 | V2 (Br p 97%) | C2 (Br p 71% and Sb s 26%) | 0.0128, 0.0614, 0.1252 | 0.0045 | 0.0216 | 0.0441 | weak |
| 1.387 | V3 (Br p 95%) | C1 (Br p 71% and Sb s 25%) | 0.0410, 0.0346, 0.0279 | 0.0149 | 0.0126 | 0.0102 | weak |
| 1.408 | V4 (Br p 91%) | C1 (Br p 71% and Sb s 25%) | 0.0048, 0.0221, 0.0895 | 0.0018 | 0.0081 | 0.0331 | weak |
| 1.413 | V1 (Br p 98%) | C3 (Br p 70% and Sb s 26%) | 0.0396, 0.0071, 0.0248 | 0.0147 | 0.0026 | 0.0092 | weak |
| 1.463 | V5 (Br p 97%) | C1 (Br p 71% and Sb s 25%) | 0.0677, 0.0028, 0.0210 | 0.0260 | 0.0011 | 0.0081 | weak |
| 1.469 | V2 (Br p 97%) | C3 (Br p 70% and Sb s 26%) | 0.0435, 0.0204, 0.0023 | 0.0168 | 0.0079 | 0.0009 | weak |
| 1.519 | V6 (Br p 93%) | C1 (Br p 71% and Sb s 25%) | 0.0662, 0.0093, 0.0377 | 0.0264 | 0.0037 | 0.0150 | weak |
| 1.540 | V3 (Br p 95%) | C2 (Br p 71% and Sb s 26%) | 0.0126, 0.0129, 0.0091 | 0.0051 | 0.0052 | 0.0037 | weak |
| 1.554 | V7 (Br p 97%) | C1 (Br p 71% and Sb s 25%) | 0.0009, 0.0026, 0.0031 | 0.0004 | 0.0010 | 0.0013 | weak |

The lowest transition, at Γ, goes from Br p 98% to Br p 69% and Sb s 26%. It is allowed, with f = 0.150 along z.

#### The spectrum

These are rows of VASP's imaginary part, every 0.1 eV and then every 0.5, on the 3×2×2 mesh, from just under the gap, before any shift.

```
  frequency dependent IMAGINARY DIELECTRIC FUNCTION (independent particle, no local field effects) density-density
     E(ev)      X         Y         Z        XY        YZ        ZX
    0.700000    0.000000    0.000000    0.000000    0.000000    0.000000    0.000000
    0.800000    0.000000    0.000000    0.000000    0.000000    0.000000    0.000000
    0.900000    0.000000    0.000000    0.000000    0.000000    0.000000    0.000000
    1.000000    0.002242    0.004175    0.021994   -0.001234   -0.001199   -0.002103
    1.100000    0.236789    0.278309    1.165636   -0.045398   -0.049559   -0.077296
    1.200000    1.070237    0.633053    3.343578    0.186528   -0.256941   -0.949366
    1.300000    0.299063    0.343588    1.589032   -0.001574   -0.523083   -0.074927
    1.400000    0.810626    0.849933    1.856879   -0.200406   -0.673045   -0.036290
    1.500000    1.423880    1.226451    1.885901    0.328680   -0.373519   -0.422138
    1.600000    1.494898    1.488282    1.739887    0.054296   -0.450413   -0.139470
    1.700000    1.738863    1.525144    2.033050    0.249062   -0.374915   -0.074946
    1.800000    4.226902    1.850155    2.803396    0.732594   -0.456878    0.084309
    1.900000    3.415240    2.234500    1.756613    0.694218   -0.383996   -0.312897
    2.000000    2.101015    1.362327    1.597798   -0.264960   -0.176774   -0.244286
    2.100000    4.431830    4.376386    2.723686   -0.558938    0.062354   -0.895779
    2.200000    1.688962    1.383772    1.342376   -0.237744   -0.058242   -0.317122
    2.300000    0.898486    1.170576    1.295403    0.136873   -0.170168   -0.054366
    2.400000    1.433582    1.278515    1.474467   -0.037449    0.292080    0.249544
    2.500000    1.396188    1.030107    0.880423   -0.097728    0.031515    0.051751
    2.600000    0.541727    0.482651    0.504855   -0.005385    0.026056    0.039658
    2.700000    1.626107    0.581834    0.770474   -0.117633   -0.089856    0.166386
    2.800000    0.970532    0.377526    0.499166    0.058117   -0.040096    0.134493
    2.900000    1.879429    0.695151    0.562208    0.087012   -0.125513   -0.002296
    3.000000    1.154096    0.379790    0.734535    0.192524   -0.122438   -0.189840
    3.100000    1.840441    0.700423    0.889482    0.371150   -0.253323   -0.251939
    3.200000    3.131406    0.576939    0.664253    0.018564   -0.268386   -0.114552
    3.300000    2.604548    0.452972    0.734737    0.136691   -0.200453   -0.337722
    3.400000    6.100253    1.233253    2.527562    1.911035   -1.367448   -3.130482
    3.500000    1.698169    0.346305    0.661077    0.191098   -0.210929   -0.354737
    3.600000    2.578053    0.721377    0.769638    0.580167   -0.469454   -0.489385
    3.700000    2.580790    0.878570    0.862443    0.567907   -0.459781   -0.585404
    3.800000   12.318074    0.863566    1.307245    0.019775   -0.443364   -0.223288
    3.900000    5.671923    1.267131    2.016610   -0.099859   -0.467169   -1.274629
    4.000000    4.121519    2.625795    2.167904    1.144339   -1.630083   -1.383791
    4.100000    3.408860    1.690963    1.621728   -0.238753   -0.788708   -0.243100
    4.200000    2.258298    3.507225    1.525385   -0.056176    0.171025   -0.273014
    4.300000    2.464623    1.969651    3.030603    0.519815   -0.067401   -0.737269
    4.400000    2.399349    2.754017    2.610621    0.020285    0.521100    0.169091
    4.500000    2.394335    3.297191    3.110463   -0.617168    0.960362   -0.739655
    4.600000    2.044815    2.112874    3.027828    0.086444   -0.091337   -0.195985
    4.700000    2.460635    1.648443    2.805901    0.398695   -0.240082   -0.504718
    4.800000    2.295542    1.839732    2.494855   -0.010136   -0.185641   -0.236359
    4.900000    1.823094    1.814394    2.766178   -0.155341   -0.044407    0.133463
    5.000000    1.836551    1.742852    2.475540   -0.066864   -0.060970   -0.092944
    5.100000    1.715722    1.956732    2.879176    0.028114   -0.073564   -0.265156
    5.200000    2.622490    3.422076    3.712296    0.108313   -0.045978   -0.038746
    5.300000    2.581197    3.568263    3.693549    0.059983   -0.360404    0.159754
    5.400000    5.030594    5.323501    4.879774   -1.028391    0.047579   -0.721932
    5.500000   13.194219    7.152655    7.954755    0.876323    1.972103    1.082891
    5.600000    5.119670    5.745996    5.950233    1.207311    0.393372    0.287385
    5.700000    4.325154    5.541814    4.857137    0.281540    0.115195   -0.525439
    5.800000    4.576239    6.624709    5.367621   -0.210568   -0.573899    0.373122
    5.900000    2.981286    3.020325    2.601908   -0.050837    0.267980   -0.257962
    6.000000    3.824931    3.863514    2.935311   -0.307838   -0.028733   -0.415512
    6.100000    2.380906    4.281413    2.704547   -0.152381    0.072755   -0.172354
    6.200000    2.770905    2.812081    2.039182    0.285066    0.333489   -0.000216
    6.300000    3.913804    4.253790    2.479087   -0.644426    0.414182   -0.359815
    6.400000    3.553434    3.192185    2.697571   -0.225768    0.286989    0.100932
    6.500000    3.039164    2.470618    2.566403    0.144472    0.242876    0.082811
    6.600000    3.635865    3.220916    2.821821    0.192754   -0.049501   -0.479389
    6.700000    4.210867    3.490496    3.608246    0.429632   -0.224475    0.137301
    6.800000    3.351305    3.298747    4.040793    0.232828   -0.597797   -0.741430
    6.900000    4.562455    3.813671    4.305985   -0.975303    0.740688   -1.170413
    7.000000    4.801241    3.593722    4.033312   -0.075500    0.442131   -0.985984
    7.100000    4.026486    3.448317    4.074532    0.366786   -0.072682   -0.032373
    7.200000    3.238712    3.299984    3.683860    0.073189   -0.652443    0.268823
    7.300000    2.494566    1.759010    2.954619    0.272903   -0.103236   -0.317648
    7.400000    3.047924    2.174334    4.642253   -0.160169   -0.278961    0.798490
    7.500000    1.631074    1.949584    1.867324   -0.267526   -0.126685    0.141207
    7.600000    1.632952    5.249285    1.636599   -0.313754    0.462661    0.100919
    7.700000    2.019798    2.884149    1.432181    0.802975   -0.279500   -0.142340
    7.800000    1.495711    1.454180    1.153718   -0.091359   -0.011018    0.136392
    7.900000    1.757875    1.464489    1.667228   -0.044604    0.033709   -0.263012
    8.000000    2.641073    1.670169    2.358195   -0.022839   -0.095276   -0.938406
    8.100000    1.670035    1.767838    1.585299    0.052871    0.225574   -0.032992
    8.200000    1.872035    1.825161    1.467707    0.109766    0.091385    0.026492
    8.300000    2.053165    2.434934    1.859947   -0.014410    0.217774    0.154270
    8.400000    2.096559    2.860973    2.158918   -0.195353    0.093138    0.056599
    8.500000    2.502676    3.071371    2.394038   -0.229204    0.171831    0.138979
    8.600000    2.950083    3.826778    3.131257   -0.226548    0.025972    0.209538
    8.700000    3.001719    3.225968    3.188683   -0.115269    0.195612   -0.165678
    8.800000    3.361242    3.332712    3.130792    0.011924   -0.049421    0.034939
    8.900000    3.462751    3.591492    3.721916   -0.010265   -0.077003   -0.117182
    9.000000    3.696073    3.310193    3.968133    0.224771   -0.226197    0.070661
    9.100000    3.746841    3.730078    3.815134   -0.072918   -0.367032   -0.034420
    9.200000    3.326660    3.988754    4.162198    0.011224   -0.069029   -0.082251
    9.300000    3.618426    4.444951    4.221971    0.260608   -0.069464    0.220629
    9.400000    3.799867    4.236594    4.075668    0.003896    0.016797   -0.027718
    9.500000    3.973486    4.391957    4.332423   -0.032593   -0.211661    0.078723
    9.600000    3.419101    4.020985    4.032761   -0.186540   -0.063806    0.075473
    9.700000    3.647651    3.648983    3.842361    0.001673    0.205445    0.353822
    9.800000    3.751415    3.919422    3.620354    0.151001    0.225488   -0.082113
    9.900000    3.772260    3.513161    3.587656   -0.031788    0.029963   -0.204491
   10.000000    3.232127    3.692499    3.449609    0.014435   -0.050298   -0.202783
   10.100000    3.816673    3.542902    3.807267   -0.081406    0.299591    0.081135
   10.200000    3.655347    3.798635    3.356800   -0.016632    0.162549   -0.032175
   10.300000    3.263198    3.301522    2.992904   -0.051100    0.150741    0.024600
   10.400000    2.813706    2.886243    2.869891    0.117934   -0.021601   -0.100095
   10.500000    3.332069    3.123554    2.910264    0.036815    0.066488    0.248190
   10.600000    3.117780    3.228634    2.949949   -0.023077    0.042827    0.100789
   10.700000    3.232926    3.369723    3.102182    0.024448    0.142835    0.027354
   10.800000    3.122185    3.077710    3.250844   -0.112098    0.011628    0.048709
   10.900000    2.889735    3.242988    2.985080   -0.083929    0.056790    0.038743
   11.000000    3.002096    3.168194    3.265104   -0.152271   -0.098224    0.152965
   11.500000    2.606811    2.655005    2.800609   -0.048367   -0.079163    0.019942
   12.000000    2.730248    2.596586    2.542105   -0.091767    0.261311   -0.007502
   12.500000    2.568504    2.622540    2.512869   -0.127822   -0.103364   -0.047071
   13.000000    2.237044    2.423996    2.170452    0.030863    0.188158    0.053696
   13.500000    1.823813    1.750423    1.845284    0.065921    0.149475    0.183615
   14.000000    1.598361    1.557853    1.580595    0.056875   -0.010376   -0.015480
   14.500000    1.450553    1.422824    1.227851   -0.026515    0.017974   -0.000557
   15.000000    1.146379    1.211491    1.150810   -0.058429    0.025068    0.047107
   15.500000    1.114750    1.402342    1.111721    0.039434    0.045083    0.059249
   16.000000    0.919375    1.016614    1.017647   -0.026420   -0.008718   -0.005776
   16.500000    0.815964    0.984127    0.922385   -0.008485    0.035622   -0.052705
   17.000000    0.802421    0.923961    0.876265   -0.004421   -0.045281   -0.010687
   17.500000    1.118665    1.312773    1.250863   -0.038146    0.007276   -0.017160
   18.000000    0.792430    0.937625    0.951029    0.007077    0.011885    0.025524
   18.500000    0.758034    0.841584    0.831741    0.016401    0.041172    0.006038
   19.000000    0.629144    0.740034    0.621008   -0.005377    0.024019   -0.003927
   19.500000    0.724844    0.707580    0.673531    0.047155    0.014125    0.018520
   20.000000    0.577185    0.570766    0.582975    0.024690    0.010919    0.002700
   20.500000    0.457486    0.501964    0.520380   -0.019399    0.014516    0.013937
   21.000000    0.453952    0.506044    0.574298   -0.001139   -0.022340   -0.020882
   21.500000    0.385046    0.377602    0.374373   -0.003462   -0.004311    0.004100
   22.000000    0.352559    0.337555    0.428554   -0.023589   -0.007202   -0.013137
   22.500000    0.324774    0.292601    0.325934   -0.001458   -0.016170   -0.000052
   23.000000    0.286548    0.284862    0.251427    0.002258   -0.006038    0.005428
   23.500000    0.253630    0.248969    0.263549    0.001587   -0.008516    0.001862
   24.000000    0.245210    0.244985    0.258741   -0.003003    0.002812    0.006212
```

Every transition under 30 eV was moved up by the 0.660 eV that brings the gap to HSE06's, with its dipole kept, and ε₁ was found again. That takes the mean static permittivity from 5.03 to 4.49, with principal values from 4.10 to 4.88.

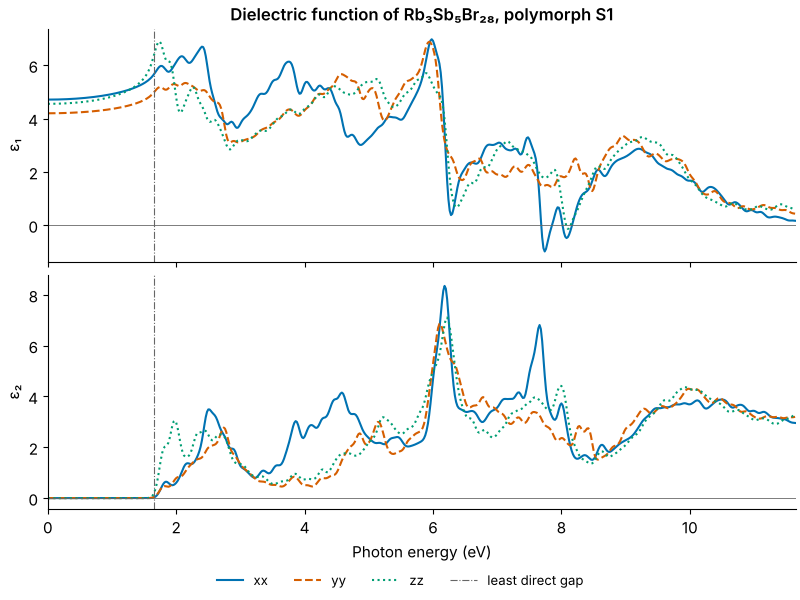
The real (top) and imaginary (bottom) diagonal parts of the dielectric tensor from independent transitions in r²SCAN+rVV10, moved up by 0.66 eV to HSE06's gap, smoothed by 0.05 eV.

The table gives the tensor that results, in the axes above, each value as a mean over 0.02 eV. The complex index is n + ik = √ε, the absorption coefficient is α = 4πk/λ, and the reflectance face on is |(√ε − 1)/(√ε + 1)|². In the table n, k and α are those of the mean of the tensor's diagonal, and R is the mean over its three principal polarisations.

| Energy (eV) | ε₁ xx | ε₁ yy | ε₁ zz | ε₁ xy | ε₁ xz | ε₁ yz | ε₂ xx | ε₂ yy | ε₂ zz | ε₂ xy | ε₂ xz | ε₂ yz | n | k | α (1/µm) | R (%) |
| --- | --- | --- | --- | --- | --- | --- | --- | --- | --- | --- | --- | --- | --- | --- | --- | --- |
| 0.0 | 4.71 | 4.20 | 4.55 | 0.09 | -0.17 | -0.21 | 0.00 | 0.00 | 0.00 | 0.00 | 0.00 | 0.00 | 2.119 | 0.000 | 0.00 | 12.8 |
| 0.5 | 4.76 | 4.24 | 4.61 | 0.09 | -0.18 | -0.22 | 0.00 | 0.00 | 0.00 | 0.00 | 0.00 | 0.00 | 2.130 | 0.000 | 0.00 | 13.0 |
| 0.7 | 4.81 | 4.27 | 4.67 | 0.10 | -0.18 | -0.23 | 0.00 | 0.00 | 0.00 | 0.00 | 0.00 | 0.00 | 2.141 | 0.000 | 0.00 | 13.2 |
| 0.8 | 4.84 | 4.30 | 4.71 | 0.10 | -0.18 | -0.24 | 0.00 | 0.00 | 0.00 | 0.00 | 0.00 | 0.00 | 2.148 | 0.000 | 0.00 | 13.3 |
| 0.9 | 4.87 | 4.33 | 4.76 | 0.10 | -0.19 | -0.24 | 0.00 | 0.00 | 0.00 | 0.00 | 0.00 | 0.00 | 2.157 | 0.000 | 0.00 | 13.4 |
| 1.0 | 4.92 | 4.36 | 4.82 | 0.10 | -0.19 | -0.25 | 0.00 | 0.00 | 0.00 | 0.00 | 0.00 | 0.00 | 2.168 | 0.000 | 0.00 | 13.6 |
| 1.1 | 4.97 | 4.40 | 4.90 | 0.10 | -0.20 | -0.27 | 0.00 | 0.00 | 0.00 | 0.00 | 0.00 | 0.00 | 2.181 | 0.000 | 0.00 | 13.8 |
| 1.2 | 5.03 | 4.45 | 4.99 | 0.11 | -0.21 | -0.28 | 0.00 | 0.00 | 0.00 | 0.00 | 0.00 | 0.00 | 2.197 | 0.000 | 0.00 | 14.0 |
| 1.3 | 5.11 | 4.51 | 5.11 | 0.11 | -0.21 | -0.31 | 0.00 | 0.00 | 0.00 | 0.00 | 0.00 | 0.00 | 2.216 | 0.000 | 0.00 | 14.3 |
| 1.4 | 5.20 | 4.59 | 5.27 | 0.11 | -0.23 | -0.33 | 0.00 | 0.00 | 0.00 | 0.00 | 0.00 | 0.00 | 2.241 | 0.000 | 0.00 | 14.6 |
| 1.5 | 5.32 | 4.69 | 5.50 | 0.12 | -0.24 | -0.37 | 0.00 | 0.00 | 0.00 | 0.00 | 0.00 | 0.00 | 2.274 | 0.000 | 0.00 | 15.1 |
| 1.6 | 5.49 | 4.84 | 5.89 | 0.12 | -0.27 | -0.43 | 0.00 | 0.00 | 0.00 | 0.00 | 0.00 | 0.00 | 2.325 | 0.000 | 0.00 | 15.8 |
| 1.7 | 5.81 | 5.13 | 6.82 | 0.10 | -0.32 | -0.56 | 0.04 | 0.08 | 0.40 | -0.03 | -0.03 | -0.02 | 2.433 | 0.036 | 0.63 | 17.3 |
| 1.8 | 5.86 | 4.96 | 5.62 | 0.35 | -0.69 | -0.47 | 0.70 | 0.80 | 2.77 | -0.23 | 0.10 | -0.17 | 2.360 | 0.302 | 5.51 | 17.2 |
| 1.9 | 5.67 | 5.23 | 6.72 | 0.11 | -0.08 | -1.13 | 0.31 | 0.21 | 0.73 | 0.06 | -0.10 | -0.16 | 2.426 | 0.085 | 1.64 | 17.2 |
| 2.0 | 6.19 | 5.51 | 5.53 | 0.12 | -0.17 | -0.61 | 0.74 | 1.36 | 4.23 | -0.18 | 0.02 | -1.56 | 2.435 | 0.433 | 8.78 | 19.5 |
| 2.1 | 6.50 | 5.30 | 4.34 | 0.55 | -0.39 | 0.14 | 1.10 | 0.59 | 1.33 | -0.02 | -0.31 | -0.28 | 2.330 | 0.216 | 4.60 | 16.2 |
| 2.2 | 5.88 | 5.23 | 4.89 | 0.22 | 0.10 | -0.03 | 1.10 | 1.12 | 1.49 | 0.08 | -0.14 | -0.08 | 2.325 | 0.266 | 5.94 | 16.4 |
| 2.3 | 6.53 | 5.14 | 5.56 | 0.44 | -0.36 | -0.52 | 1.29 | 1.43 | 3.16 | 0.25 | -0.38 | -0.74 | 2.430 | 0.404 | 9.41 | 18.6 |
| 2.4 | 6.86 | 5.16 | 4.98 | 0.15 | 0.04 | -0.21 | 1.69 | 1.34 | 2.23 | 0.20 | 0.17 | -0.56 | 2.408 | 0.364 | 8.86 | 18.0 |
| 2.5 | 5.04 | 4.55 | 3.65 | -0.21 | -0.36 | 0.28 | 4.44 | 2.53 | 2.80 | 1.29 | 0.26 | -0.66 | 2.225 | 0.732 | 18.56 | 19.0 |
| 2.6 | 4.76 | 4.26 | 4.10 | -0.68 | -0.31 | 0.25 | 3.56 | 2.14 | 2.35 | -0.60 | -0.64 | -0.45 | 2.179 | 0.615 | 16.20 | 16.8 |
| 2.7 | 4.19 | 4.78 | 3.80 | 0.20 | -0.13 | -0.12 | 2.19 | 2.35 | 2.27 | 0.02 | 0.03 | -0.13 | 2.131 | 0.533 | 14.57 | 15.5 |
| 2.8 | 3.45 | 2.81 | 3.08 | -0.15 | 0.02 | 0.33 | 2.37 | 2.84 | 2.67 | 0.45 | 0.45 | -0.21 | 1.895 | 0.693 | 19.67 | 14.8 |
| 2.9 | 3.90 | 3.28 | 3.11 | 0.30 | 0.00 | 0.27 | 2.68 | 1.94 | 1.30 | 0.25 | 0.28 | -0.08 | 1.922 | 0.513 | 15.08 | 12.6 |
| 3.0 | 3.99 | 3.15 | 3.28 | -0.02 | -0.25 | 0.25 | 0.91 | 1.01 | 1.09 | 0.07 | -0.06 | 0.11 | 1.882 | 0.267 | 8.11 | 10.1 |
| 3.1 | 4.11 | 3.28 | 3.11 | -0.06 | -0.14 | -0.07 | 1.05 | 1.09 | 1.34 | -0.28 | 0.12 | 0.29 | 1.896 | 0.306 | 9.61 | 10.7 |
| 3.2 | 4.51 | 3.39 | 3.37 | 0.21 | -0.24 | -0.03 | 0.62 | 0.77 | 0.98 | -0.03 | 0.15 | 0.10 | 1.949 | 0.202 | 6.57 | 10.8 |
| 3.3 | 5.25 | 3.61 | 3.56 | 0.19 | -0.25 | -0.20 | 0.90 | 0.68 | 0.91 | -0.10 | 0.06 | -0.23 | 2.045 | 0.203 | 6.78 | 12.1 |
| 3.4 | 4.88 | 3.66 | 3.52 | 0.22 | -0.28 | 0.00 | 1.03 | 0.66 | 0.76 | 0.08 | 0.18 | -0.16 | 2.015 | 0.202 | 6.97 | 11.7 |
| 3.5 | 5.76 | 3.89 | 3.76 | 0.33 | -0.34 | -0.08 | 0.78 | 0.47 | 0.48 | -0.08 | 0.12 | -0.01 | 2.118 | 0.136 | 4.81 | 12.8 |
| 3.6 | 5.39 | 3.93 | 4.05 | 0.33 | -0.58 | -0.17 | 1.46 | 0.51 | 0.71 | 0.08 | 0.10 | -0.03 | 2.122 | 0.211 | 7.72 | 13.2 |
| 3.7 | 6.37 | 4.38 | 4.12 | 0.57 | -0.69 | -0.36 | 1.64 | 0.34 | 0.36 | -0.02 | 0.09 | -0.05 | 2.233 | 0.174 | 6.54 | 14.5 |
| 3.8 | 6.84 | 4.52 | 4.47 | 0.59 | -0.98 | -0.49 | 2.80 | 0.87 | 0.80 | 0.57 | -0.42 | -0.43 | 2.319 | 0.321 | 12.38 | 16.1 |
| 3.9 | 4.27 | 3.92 | 3.75 | -0.26 | 0.09 | 0.18 | 3.67 | 0.82 | 0.83 | 0.48 | -0.55 | -0.48 | 2.041 | 0.435 | 17.18 | 14.3 |
| 4.0 | 5.71 | 4.39 | 4.35 | 0.07 | -0.23 | -0.04 | 2.34 | 0.47 | 0.64 | 0.20 | -0.24 | -0.21 | 2.210 | 0.260 | 10.53 | 14.8 |
| 4.1 | 5.17 | 4.49 | 4.50 | -0.05 | -0.33 | -0.04 | 2.39 | 0.40 | 0.52 | 0.07 | -0.01 | -0.18 | 2.187 | 0.252 | 10.46 | 14.6 |
| 4.2 | 4.99 | 4.96 | 4.84 | 0.21 | -0.49 | -0.29 | 1.94 | 0.51 | 0.54 | 0.20 | -0.21 | -0.19 | 2.231 | 0.223 | 9.49 | 15.0 |
| 4.3 | 4.29 | 4.71 | 4.37 | -0.65 | 0.34 | 0.41 | 3.13 | 0.73 | 1.23 | 0.49 | -0.73 | -0.48 | 2.148 | 0.395 | 17.23 | 15.7 |
| 4.4 | 4.46 | 5.28 | 5.52 | -0.25 | -0.66 | -0.01 | 3.09 | 1.08 | 1.38 | 0.44 | -0.86 | -0.50 | 2.291 | 0.404 | 18.03 | 17.0 |
| 4.5 | 4.50 | 5.71 | 5.23 | -0.07 | -0.31 | -0.31 | 2.48 | 0.85 | 1.71 | -0.03 | -0.99 | -0.11 | 2.298 | 0.365 | 16.65 | 16.9 |
| 4.6 | 3.67 | 5.56 | 4.96 | 0.10 | 0.09 | 0.02 | 4.14 | 1.91 | 1.91 | -0.11 | -0.75 | -0.74 | 2.253 | 0.589 | 27.45 | 18.6 |
| 4.7 | 3.77 | 5.84 | 4.88 | -0.56 | 0.50 | 0.55 | 3.45 | 2.45 | 2.29 | 0.31 | -0.86 | -1.27 | 2.278 | 0.599 | 28.55 | 19.2 |
| 4.8 | 3.17 | 5.41 | 4.77 | -0.12 | 0.16 | 1.20 | 4.08 | 2.27 | 1.59 | -0.62 | -0.10 | -0.23 | 2.194 | 0.603 | 29.32 | 17.9 |
| 4.9 | 2.84 | 3.96 | 5.14 | -0.28 | 0.92 | 1.12 | 2.41 | 2.14 | 1.76 | 0.35 | 0.03 | 0.09 | 2.059 | 0.511 | 25.37 | 15.0 |
| 5.0 | 3.23 | 5.06 | 5.50 | -0.51 | 0.13 | 0.71 | 2.44 | 2.71 | 2.36 | 0.07 | 0.03 | 0.75 | 2.217 | 0.565 | 28.62 | 16.9 |
| 5.1 | 3.50 | 5.86 | 5.37 | -0.61 | -0.22 | 0.38 | 2.24 | 2.52 | 2.37 | 0.02 | -0.30 | 0.44 | 2.276 | 0.522 | 26.97 | 17.2 |
| 5.2 | 3.60 | 3.68 | 5.00 | 0.31 | 0.14 | -0.70 | 2.34 | 2.68 | 3.68 | -0.35 | -0.86 | 0.41 | 2.135 | 0.680 | 35.83 | 17.2 |
| 5.3 | 4.43 | 4.26 | 4.95 | 0.12 | 0.18 | -0.25 | 2.38 | 1.60 | 3.26 | 0.09 | -0.35 | -0.40 | 2.202 | 0.548 | 29.42 | 16.5 |
| 5.4 | 4.16 | 4.86 | 4.57 | -0.11 | 0.38 | -0.01 | 2.05 | 1.46 | 2.64 | 0.12 | -0.20 | 0.00 | 2.180 | 0.470 | 25.72 | 15.8 |
| 5.5 | 3.89 | 4.98 | 4.38 | -0.54 | 0.42 | 0.14 | 2.44 | 2.10 | 2.57 | -0.39 | 0.14 | -0.18 | 2.172 | 0.546 | 30.42 | 16.1 |
| 5.6 | 4.42 | 5.33 | 4.91 | -0.05 | 0.10 | 0.19 | 2.09 | 2.70 | 2.92 | 0.08 | -0.06 | -0.37 | 2.282 | 0.563 | 31.98 | 17.7 |
| 5.7 | 4.75 | 5.73 | 5.24 | -0.14 | 0.34 | 0.15 | 2.21 | 2.73 | 2.99 | -0.30 | -0.04 | 0.11 | 2.356 | 0.560 | 32.37 | 18.6 |
| 5.8 | 5.12 | 5.56 | 5.37 | 0.18 | 0.36 | 0.28 | 2.61 | 3.18 | 4.17 | -0.32 | -0.21 | -0.50 | 2.413 | 0.688 | 40.46 | 20.5 |
| 5.9 | 6.30 | 7.00 | 6.63 | 0.11 | 0.16 | 0.01 | 2.24 | 2.81 | 3.75 | 0.04 | 0.01 | -0.42 | 2.637 | 0.556 | 33.27 | 22.1 |
| 6.0 | 8.05 | 6.55 | 5.81 | -0.99 | -0.47 | 0.61 | 5.74 | 5.39 | 5.46 | 0.84 | -0.86 | 0.10 | 2.790 | 0.992 | 60.30 | 27.4 |
| 6.1 | 6.12 | 4.99 | 4.96 | 0.14 | 1.08 | 0.84 | 5.13 | 9.20 | 5.57 | -0.32 | 0.02 | -2.12 | 2.634 | 1.259 | 77.81 | 29.0 |
| 6.2 | 2.64 | 3.21 | 4.63 | 0.52 | 0.22 | 0.56 | 8.50 | 5.90 | 7.29 | -0.32 | 1.16 | 0.17 | 2.400 | 1.506 | 94.62 | 30.5 |
| 6.3 | 0.29 | 3.13 | 1.02 | 0.03 | -0.42 | -0.04 | 4.79 | 5.08 | 6.76 | 0.44 | 0.32 | 0.38 | 1.899 | 1.459 | 93.18 | 28.5 |
| 6.4 | 2.11 | 1.48 | 0.63 | -0.26 | 0.01 | -0.47 | 3.24 | 4.04 | 3.67 | -0.13 | -0.20 | 0.36 | 1.631 | 1.120 | 72.63 | 20.7 |
| 6.5 | 2.32 | 1.76 | 1.26 | -0.16 | -0.07 | 0.05 | 3.00 | 2.87 | 2.98 | 0.22 | -0.23 | 0.10 | 1.617 | 0.912 | 60.11 | 16.0 |
| 6.6 | 2.32 | 2.73 | 1.67 | -0.42 | 0.18 | -0.04 | 3.28 | 3.62 | 3.41 | -0.08 | -0.27 | 0.01 | 1.780 | 0.965 | 64.55 | 18.0 |
| 6.7 | 2.18 | 2.43 | 1.88 | 0.10 | 0.18 | 0.23 | 3.02 | 3.29 | 2.16 | 0.16 | -0.22 | -0.03 | 1.692 | 0.834 | 56.65 | 14.7 |
| 6.8 | 3.30 | 1.93 | 2.49 | 0.09 | 0.40 | 0.34 | 3.21 | 4.41 | 2.83 | -0.44 | 0.10 | 0.52 | 1.858 | 0.937 | 64.58 | 18.0 |
| 6.9 | 2.70 | 1.86 | 2.24 | -0.13 | 0.14 | -0.21 | 3.56 | 3.64 | 2.26 | -0.10 | 0.24 | 0.08 | 1.754 | 0.898 | 62.83 | 16.4 |
| 7.0 | 2.97 | 1.71 | 2.87 | 0.15 | 0.10 | -0.12 | 3.50 | 3.49 | 2.37 | -0.28 | -0.01 | 0.23 | 1.806 | 0.864 | 61.30 | 16.6 |
| 7.1 | 2.76 | 1.67 | 2.85 | 0.60 | -0.10 | -0.14 | 4.25 | 3.27 | 2.74 | -0.25 | -0.02 | 0.17 | 1.819 | 0.940 | 67.67 | 18.0 |
| 7.2 | 2.78 | 2.03 | 3.02 | 0.24 | -0.40 | -0.56 | 4.35 | 2.72 | 3.67 | -0.09 | -0.40 | -0.21 | 1.876 | 0.955 | 69.66 | 18.2 |
| 7.3 | 3.49 | 2.43 | 3.02 | 0.96 | -0.16 | -0.42 | 3.59 | 2.98 | 3.34 | 0.51 | -0.02 | -0.05 | 1.927 | 0.858 | 63.47 | 17.3 |
| 7.4 | 2.22 | 1.89 | 2.95 | -0.02 | -0.48 | 0.00 | 3.54 | 2.74 | 3.10 | 0.20 | 0.02 | -0.05 | 1.770 | 0.883 | 66.24 | 16.5 |
| 7.5 | 3.43 | 2.71 | 2.49 | -0.46 | -0.23 | 0.35 | 6.25 | 2.94 | 3.66 | 1.23 | -0.59 | -0.34 | 2.005 | 1.069 | 81.23 | 20.7 |
| 7.6 | 2.11 | 1.79 | 1.67 | -0.11 | 0.56 | -0.07 | 4.96 | 2.63 | 3.82 | 0.44 | -0.42 | 0.36 | 1.746 | 1.089 | 83.91 | 19.7 |
| 7.7 | -5.43 | 1.03 | 1.43 | -0.05 | 0.93 | -0.62 | 5.02 | 2.94 | 4.41 | 0.14 | -0.41 | -0.06 | 1.274 | 1.617 | 126.21 | 34.4 |
| 7.8 | -0.21 | 1.46 | 1.83 | -0.17 | 0.51 | -0.48 | 3.56 | 2.76 | 3.40 | 0.12 | 0.11 | -0.45 | 1.488 | 1.088 | 86.04 | 20.6 |
| 7.9 | 0.30 | 1.36 | 3.10 | 0.26 | 0.09 | 0.00 | 2.70 | 1.91 | 2.57 | 0.03 | 0.13 | -0.35 | 1.493 | 0.801 | 64.12 | 14.9 |
| 8.0 | 0.27 | 1.85 | 1.04 | -0.57 | 0.62 | 0.18 | 5.86 | 2.97 | 5.21 | 1.13 | -0.67 | -0.45 | 1.710 | 1.368 | 110.92 | 25.0 |
| 8.1 | -0.56 | 1.96 | -0.67 | -0.46 | -0.11 | 0.27 | 2.34 | 2.07 | 2.90 | -0.09 | 0.19 | -0.19 | 1.160 | 1.050 | 86.21 | 23.3 |
| 8.2 | 0.32 | 2.59 | 0.59 | -0.03 | 0.16 | 0.28 | 1.50 | 1.95 | 2.64 | -0.13 | 0.27 | -0.28 | 1.325 | 0.767 | 63.73 | 14.4 |
| 8.3 | 1.15 | 1.08 | 1.07 | 0.16 | 0.12 | 0.11 | 1.60 | 2.09 | 1.49 | -0.12 | -0.07 | 0.17 | 1.254 | 0.688 | 57.90 | 9.7 |
| 8.4 | 1.15 | 2.48 | 1.47 | -0.39 | 0.09 | 0.23 | 1.71 | 2.07 | 1.37 | 0.23 | 0.04 | 0.06 | 1.435 | 0.599 | 51.00 | 9.3 |
| 8.5 | 1.72 | 1.19 | 2.05 | -0.18 | -0.11 | 0.24 | 1.32 | 1.29 | 1.17 | -0.03 | 0.07 | 0.14 | 1.367 | 0.462 | 39.78 | 6.4 |
| 8.6 | 2.01 | 2.21 | 2.12 | -0.14 | 0.09 | 0.04 | 2.28 | 1.57 | 1.99 | 0.09 | -0.36 | 0.07 | 1.578 | 0.617 | 53.75 | 10.3 |
| 8.7 | 1.70 | 2.62 | 1.96 | -0.05 | 0.59 | 0.34 | 1.66 | 1.72 | 1.51 | 0.00 | 0.00 | 0.04 | 1.541 | 0.529 | 46.65 | 9.1 |
| 8.8 | 2.32 | 2.94 | 2.61 | -0.03 | 0.40 | 0.16 | 1.97 | 2.33 | 1.79 | 0.11 | 0.18 | 0.26 | 1.723 | 0.589 | 52.52 | 11.2 |
| 8.9 | 2.46 | 3.21 | 2.93 | -0.12 | 0.26 | 0.11 | 2.23 | 2.08 | 1.93 | -0.02 | 0.10 | 0.13 | 1.790 | 0.581 | 52.38 | 11.9 |
| 9.0 | 2.53 | 3.20 | 3.01 | -0.18 | 0.17 | 0.04 | 2.30 | 2.99 | 1.84 | 0.04 | 0.20 | 0.22 | 1.827 | 0.651 | 59.41 | 13.1 |
| 9.1 | 2.66 | 3.24 | 3.21 | -0.16 | 0.07 | -0.10 | 2.38 | 2.82 | 2.25 | -0.02 | -0.03 | 0.25 | 1.865 | 0.666 | 61.40 | 13.8 |
| 9.2 | 2.94 | 3.21 | 3.32 | 0.00 | 0.12 | -0.11 | 2.80 | 3.34 | 2.52 | -0.12 | 0.26 | 0.14 | 1.928 | 0.748 | 69.74 | 15.6 |
| 9.3 | 2.71 | 2.63 | 3.31 | -0.10 | -0.03 | -0.15 | 3.26 | 3.76 | 3.21 | -0.11 | -0.14 | 0.24 | 1.917 | 0.890 | 83.86 | 17.7 |
| 9.4 | 2.69 | 2.55 | 3.07 | 0.04 | 0.14 | -0.23 | 3.26 | 3.09 | 3.13 | -0.23 | -0.09 | 0.08 | 1.867 | 0.846 | 80.60 | 16.5 |
| 9.5 | 2.22 | 2.66 | 3.10 | 0.00 | 0.10 | -0.24 | 3.57 | 3.49 | 3.60 | -0.07 | -0.04 | -0.18 | 1.884 | 0.943 | 90.82 | 18.2 |
| 9.6 | 2.28 | 2.41 | 2.86 | 0.09 | 0.26 | -0.19 | 3.87 | 3.92 | 4.05 | 0.09 | -0.04 | 0.00 | 1.897 | 1.041 | 101.25 | 20.0 |
| 9.7 | 2.14 | 2.53 | 2.76 | 0.05 | 0.03 | -0.12 | 3.48 | 3.58 | 3.58 | -0.01 | -0.20 | 0.05 | 1.844 | 0.962 | 94.59 | 18.2 |
| 9.8 | 1.75 | 2.46 | 2.40 | 0.03 | 0.13 | 0.11 | 3.84 | 3.70 | 4.36 | 0.06 | -0.02 | -0.23 | 1.836 | 1.080 | 107.32 | 20.3 |
| 9.9 | 1.86 | 2.44 | 2.24 | 0.10 | 0.29 | 0.04 | 3.96 | 4.01 | 4.64 | 0.13 | 0.02 | -0.24 | 1.860 | 1.130 | 113.37 | 21.3 |
| 10.0 | 1.70 | 1.69 | 1.67 | -0.18 | 0.21 | 0.05 | 3.57 | 4.27 | 4.38 | -0.05 | 0.22 | -0.09 | 1.746 | 1.167 | 118.27 | 21.5 |
| 10.1 | 1.65 | 1.61 | 1.54 | 0.01 | 0.16 | 0.01 | 3.86 | 4.55 | 4.30 | 0.12 | 0.12 | 0.10 | 1.750 | 1.210 | 123.90 | 22.4 |
| 10.2 | 1.02 | 1.15 | 1.12 | -0.07 | 0.14 | 0.26 | 3.54 | 4.04 | 4.18 | -0.08 | 0.17 | -0.21 | 1.607 | 1.220 | 126.12 | 22.4 |
| 10.3 | 1.44 | 1.08 | 0.99 | 0.04 | 0.06 | 0.33 | 3.53 | 3.67 | 3.86 | 0.00 | 0.14 | -0.03 | 1.587 | 1.161 | 121.22 | 21.2 |
| 10.4 | 1.40 | 1.40 | 0.85 | 0.09 | -0.14 | 0.37 | 3.82 | 3.71 | 3.76 | 0.02 | 0.10 | 0.38 | 1.608 | 1.171 | 123.42 | 21.5 |
| 10.5 | 0.99 | 0.93 | 0.69 | -0.07 | -0.08 | 0.05 | 4.02 | 4.03 | 3.82 | 0.37 | 0.03 | 0.19 | 1.569 | 1.261 | 134.16 | 23.3 |
| 10.6 | 0.52 | 0.79 | 0.75 | -0.14 | 0.10 | 0.06 | 3.71 | 3.66 | 3.21 | -0.01 | -0.07 | -0.04 | 1.463 | 1.206 | 129.54 | 22.2 |
| 10.7 | 1.01 | 0.66 | 0.87 | 0.01 | 0.21 | 0.07 | 3.72 | 3.81 | 3.46 | -0.02 | -0.04 | 0.25 | 1.518 | 1.208 | 130.96 | 22.2 |
| 10.8 | 0.78 | 0.79 | 0.56 | -0.02 | 0.10 | -0.01 | 3.82 | 3.34 | 3.41 | 0.18 | 0.11 | 0.22 | 1.467 | 1.200 | 131.37 | 22.0 |
| 10.9 | 0.46 | 0.57 | 0.59 | -0.03 | 0.12 | -0.08 | 3.29 | 3.39 | 3.33 | -0.18 | -0.07 | 0.00 | 1.400 | 1.191 | 131.61 | 22.0 |
| 11.0 | 0.65 | 0.62 | 0.61 | 0.14 | 0.13 | -0.15 | 3.62 | 3.05 | 3.04 | 0.10 | 0.06 | -0.11 | 1.400 | 1.155 | 128.80 | 21.1 |
| 11.1 | 0.61 | 0.75 | 0.76 | -0.21 | 0.35 | -0.09 | 3.33 | 3.08 | 3.23 | 0.04 | 0.08 | 0.01 | 1.415 | 1.136 | 127.82 | 20.7 |
| 11.2 | 0.23 | 0.77 | 0.66 | -0.29 | -0.01 | -0.10 | 3.38 | 3.41 | 3.13 | 0.12 | 0.09 | 0.07 | 1.398 | 1.184 | 134.37 | 21.9 |
| 11.3 | 0.38 | 0.64 | 0.62 | -0.02 | 0.03 | 0.08 | 3.12 | 3.13 | 2.83 | 0.01 | -0.07 | -0.03 | 1.345 | 1.125 | 128.83 | 20.5 |
| 11.4 | 0.32 | 0.51 | 0.80 | -0.27 | 0.07 | -0.06 | 3.14 | 3.20 | 2.85 | -0.07 | 0.16 | 0.03 | 1.352 | 1.133 | 130.96 | 20.8 |
| 11.5 | 0.25 | 0.74 | 0.72 | 0.00 | 0.02 | 0.02 | 3.21 | 3.02 | 3.10 | -0.05 | -0.05 | 0.10 | 1.367 | 1.138 | 132.70 | 20.8 |
| 11.6 | 0.26 | 0.43 | 0.76 | -0.05 | 0.07 | -0.20 | 3.08 | 3.12 | 3.21 | -0.04 | -0.10 | -0.04 | 1.353 | 1.160 | 136.35 | 21.5 |
| 12.0 | 0.28 | 0.43 | 0.49 | -0.10 | 0.02 | -0.08 | 2.85 | 3.10 | 2.92 | 0.12 | 0.07 | 0.03 | 1.301 | 1.137 | 138.28 | 21.0 |
| 12.5 | 0.15 | 0.38 | 0.24 | -0.04 | -0.04 | -0.08 | 2.79 | 3.22 | 2.82 | -0.01 | 0.18 | -0.17 | 1.267 | 1.161 | 147.10 | 21.9 |
| 13.0 | -0.20 | -0.36 | -0.27 | -0.20 | 0.15 | -0.03 | 2.42 | 2.86 | 2.52 | -0.09 | 0.12 | -0.04 | 1.082 | 1.202 | 158.36 | 25.2 |
| 13.5 | -0.34 | -0.57 | -0.58 | -0.01 | 0.04 | 0.07 | 2.09 | 2.47 | 2.75 | 0.02 | 0.27 | 0.02 | 0.997 | 1.222 | 167.16 | 27.2 |
| 14.0 | -0.63 | -0.48 | -0.51 | -0.02 | -0.03 | 0.03 | 2.12 | 2.16 | 2.00 | 0.00 | 0.02 | 0.04 | 0.901 | 1.162 | 164.88 | 27.4 |
| 14.5 | -0.52 | -0.40 | -0.47 | 0.05 | -0.06 | -0.02 | 1.54 | 1.74 | 1.55 | 0.00 | 0.04 | 0.02 | 0.779 | 1.035 | 152.06 | 26.5 |
| 15.0 | -0.47 | -0.46 | -0.32 | -0.06 | -0.02 | -0.10 | 1.25 | 1.42 | 1.49 | 0.05 | 0.12 | 0.13 | 0.718 | 0.966 | 146.81 | 26.1 |
| 15.5 | -0.23 | -0.26 | -0.29 | 0.00 | -0.08 | -0.06 | 1.23 | 1.26 | 1.28 | 0.01 | 0.07 | 0.05 | 0.715 | 0.877 | 137.85 | 22.9 |
| 16.0 | -0.11 | -0.08 | -0.09 | -0.01 | -0.01 | 0.00 | 1.09 | 1.09 | 1.18 | 0.03 | -0.01 | 0.04 | 0.717 | 0.779 | 126.37 | 19.3 |
| 16.5 | -0.11 | -0.14 | -0.07 | 0.01 | -0.05 | -0.03 | 0.89 | 1.12 | 1.16 | 0.00 | 0.06 | -0.08 | 0.691 | 0.764 | 127.71 | 19.9 |
| 17.0 | 0.11 | 0.14 | 0.08 | -0.01 | -0.03 | 0.01 | 0.92 | 1.03 | 1.04 | 0.00 | -0.01 | -0.08 | 0.746 | 0.669 | 115.22 | 14.7 |
| 17.5 | 0.01 | 0.12 | 0.03 | 0.02 | 0.03 | 0.01 | 1.00 | 0.86 | 0.76 | -0.05 | 0.03 | 0.01 | 0.681 | 0.640 | 113.46 | 15.9 |
| 18.0 | 0.33 | 0.26 | 0.23 | 0.02 | -0.03 | 0.02 | 1.05 | 1.05 | 0.95 | -0.03 | 0.02 | -0.02 | 0.814 | 0.624 | 113.76 | 11.5 |
| 18.5 | -0.12 | -0.06 | 0.03 | -0.03 | 0.02 | -0.01 | 0.99 | 1.12 | 1.03 | -0.03 | 0.07 | 0.00 | 0.705 | 0.741 | 138.99 | 18.5 |
| 19.0 | 0.26 | 0.04 | 0.12 | 0.10 | -0.15 | -0.03 | 0.82 | 0.84 | 0.90 | 0.01 | 0.03 | 0.00 | 0.710 | 0.601 | 115.79 | 14.0 |
| 19.5 | -0.05 | -0.05 | -0.10 | 0.00 | 0.00 | -0.04 | 0.74 | 0.72 | 0.81 | 0.01 | 0.04 | 0.08 | 0.589 | 0.641 | 126.68 | 19.7 |
| 20.0 | -0.04 | -0.01 | -0.08 | 0.05 | 0.01 | 0.00 | 0.71 | 0.69 | 0.74 | 0.03 | -0.01 | -0.02 | 0.578 | 0.616 | 124.84 | 19.5 |
| 20.5 | 0.01 | -0.05 | 0.01 | -0.03 | -0.04 | 0.01 | 0.54 | 0.57 | 0.56 | -0.02 | 0.01 | 0.00 | 0.522 | 0.532 | 110.63 | 19.7 |
| 21.0 | 0.06 | 0.06 | 0.09 | 0.00 | 0.01 | -0.02 | 0.47 | 0.56 | 0.56 | 0.02 | 0.01 | -0.01 | 0.549 | 0.482 | 102.50 | 16.7 |
| 21.5 | 0.13 | 0.04 | 0.10 | 0.01 | -0.01 | -0.02 | 0.51 | 0.44 | 0.48 | -0.02 | -0.04 | 0.01 | 0.537 | 0.446 | 97.19 | 16.3 |
| 22.0 | 0.13 | 0.08 | 0.07 | 0.00 | 0.01 | 0.01 | 0.40 | 0.43 | 0.46 | 0.00 | 0.01 | -0.01 | 0.517 | 0.417 | 93.09 | 16.4 |
| 22.5 | 0.15 | 0.16 | 0.12 | -0.01 | 0.00 | 0.00 | 0.38 | 0.34 | 0.40 | 0.00 | -0.01 | 0.00 | 0.521 | 0.361 | 82.35 | 14.7 |
| 23.0 | 0.21 | 0.20 | 0.19 | 0.00 | 0.00 | -0.02 | 0.34 | 0.30 | 0.35 | -0.02 | 0.01 | 0.00 | 0.540 | 0.305 | 71.09 | 12.4 |
| 23.5 | 0.20 | 0.20 | 0.18 | -0.01 | 0.01 | 0.00 | 0.29 | 0.28 | 0.29 | -0.01 | 0.01 | 0.00 | 0.517 | 0.276 | 65.64 | 13.0 |
| 24.0 | 0.27 | 0.27 | 0.25 | -0.01 | -0.01 | 0.01 | 0.25 | 0.27 | 0.27 | 0.00 | -0.01 | 0.01 | 0.562 | 0.236 | 57.47 | 9.9 |
| 24.5 | 0.26 | 0.26 | 0.26 | -0.01 | -0.01 | 0.02 | 0.23 | 0.22 | 0.23 | 0.00 | -0.01 | -0.02 | 0.548 | 0.204 | 50.55 | 10.1 |
| 25.0 | 0.28 | 0.28 | 0.26 | 0.01 | -0.01 | 0.01 | 0.21 | 0.22 | 0.22 | 0.00 | 0.00 | 0.00 | 0.559 | 0.196 | 49.75 | 9.4 |

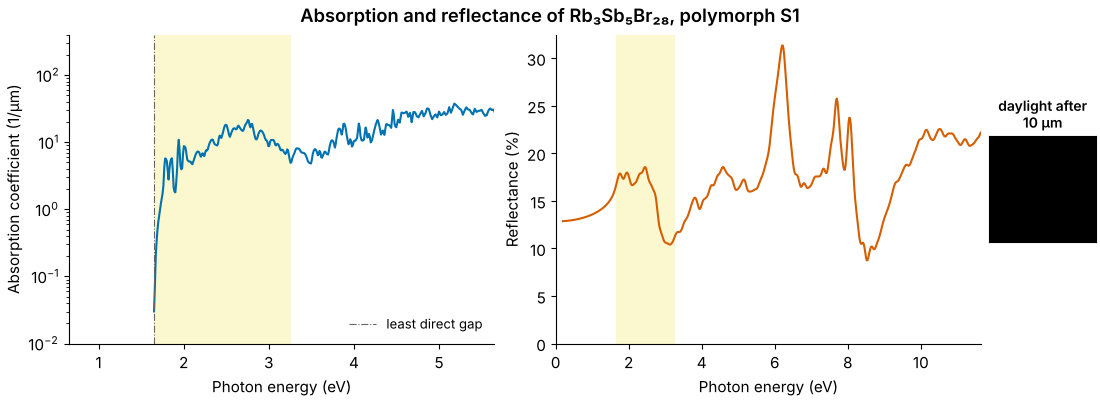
The absorption coefficient of the mean permittivity (left), and the reflectance face on as a mean over polarisations, smoothed by 0.05 eV (middle), moved up by 0.66 eV to HSE06's gap. Yellow marks the visible range. The square is the colour of daylight after 10 µm of the crystal, with no loss to reflection.

Daylight that has passed 10 µm of the crystal has the CIELAB coordinates L* 0, a* 0, b* 0, which is black. With no shift it has L* 0, a* 0, b* 0, which is black. Daylight and the eye are the CIE's standards, D65 and the observer of 1931.

These are the most prominent peaks of the mean ε₂ between bands below 12 eV, after smoothing by 0.1 eV. The shares are those of the transitions within 0.25 eV of each, by the shells on which they start and end.

| Energy (eV) | ε₂ | Largest shares |
| --- | --- | --- |
| 2.60 | 2.56 | Br p → Br p 69% and Br p → Sb s 25% |
| 6.18 | 6.42 | Br p → Br p 41%, Br p → Sb p 25% and Br p → Sb s 9% |
| 7.62 | 4.26 | Br p → Sb p 39% and Br p → Br p 33% |
| 10.02 | 4.09 | Br p → Br d 27%, Br p → Rb d 26% and Br p → Br p 19% |

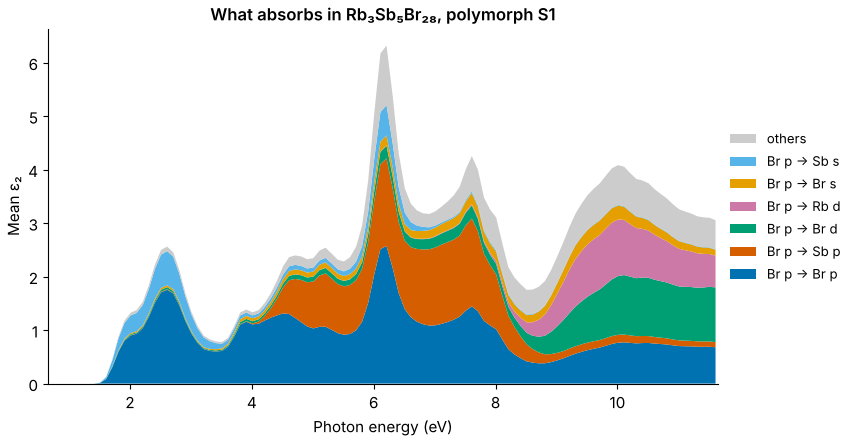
The mean ε₂, moved up by 0.66 eV to HSE06's gap, smoothed by 0.1 eV and split by the shells on which its transitions start and end. The shares are those at the coarser mesh's points, by the states' weights in the atoms' spheres.

#### Energy loss and films

A fast electron loses energy in proportion to −Im(1/ε), which peaks at a plasmon, where ε₁ passes through zero. A peak at which ε₁ stays far from zero comes from transitions between bands, and the main plasmon can lie above the range shown. Local fields, which are left out, move such peaks, and transitions above 30 eV count here only by their static part.

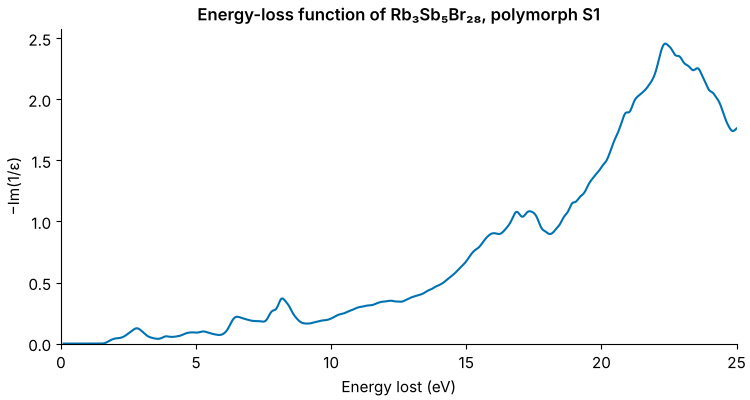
The loss function of the mean permittivity, as fast electrons would see it at small angles, moved up by 0.66 eV to HSE06's gap, smoothed by 0.1 eV.

| Peak (eV) | −Im(1/ε) | ε₁ there | ε₂ there |
| --- | --- | --- | --- |
| 22.36 | 2.46 | 0.11 | 0.38 |

A free-standing film of thickness d passes the share |(1 − r²) e^(iδ) / (1 − r² e^(2iδ))|² of the light, with r = (√ε − 1)/(√ε + 1) and δ = 2π √ε d/λ. The table gives it in %, for the mean permittivity.

| Wavelength (nm) | 50 nm | 200 nm | 1000 nm |
| --- | --- | --- | --- |
| 193 | 2.3 | 0.0 | 0.0 |
| 248 | 19.3 | 0.2 | 0.0 |
| 355 | 51.8 | 27.0 | 0.6 |
| 405 | 43.4 | 10.1 | 0.0 |
| 486 | 32.9 | 5.7 | 0.0 |
| 589 | 44.2 | 24.6 | 0.6 |
| 656 | 51.8 | 39.1 | 10.7 |
| 1064 | 78.5 | 82.8 | 90.9 |
| 1550 | 88.8 | 59.3 | 76.6 |
| 2500 | 95.4 | 65.4 | 69.3 |

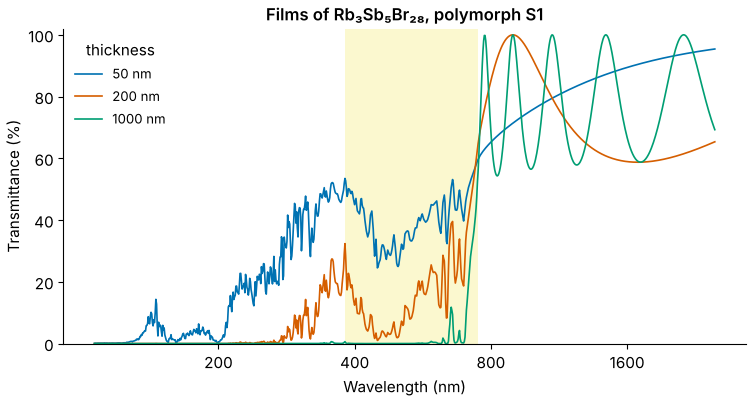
The transmittance of free-standing films of fine grains, with their interference fringes, moved up by 0.66 eV to HSE06's gap. Yellow marks the visible range.

#### Refractive index

Under the gap the principal indices are the roots of the tensor's eigenvalues, and the birefringence is the greatest less the least. The lattice's part, which lowers the index in the infrared, is left out.

| Wavelength (nm) | Least | Middle | Greatest | Mean | Birefringence |
| --- | --- | --- | --- | --- | --- |
| 1064 | 2.077 | 2.194 | 2.297 | 2.189 | 0.220 |
| 1550 | 2.047 | 2.149 | 2.244 | 2.147 | 0.197 |
| 2500 | 2.033 | 2.129 | 2.222 | 2.128 | 0.188 |
| 5000 | 2.027 | 2.120 | 2.212 | 2.120 | 0.185 |

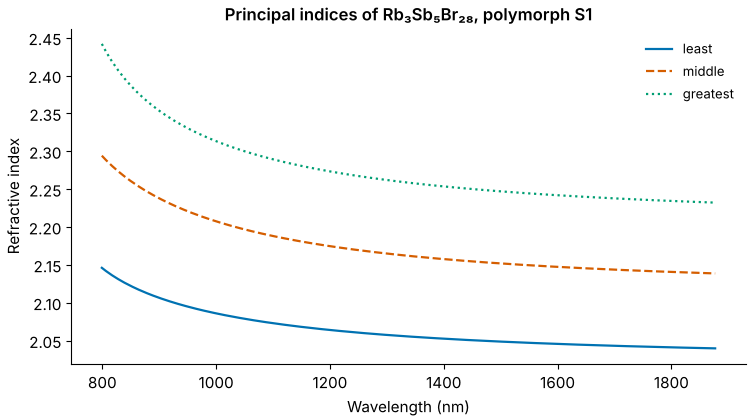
The three principal refractive indices where the crystal doesn't absorb by direct transitions, moved up by 0.66 eV to HSE06's gap. The lattice's part is left out.

Up to 1.24 eV the mean permittivity fits Sellmeier's form n² = 3.4564 + 1.0321 λ²/(λ² − 0.26325), with λ in µm, and misses by 2.8e-04 as a root mean square. From it come the group index, n − λ dn/dλ, and the dispersion of the group velocity, λ³/(2πc²) d²n/dλ². The lattice's part, which turns the dispersion negative in the infrared, is left out.

| Wavelength (nm) | Index | Group index | Dispersion (fs²/mm) |
| --- | --- | --- | --- |
| 1064 | 2.191 | 2.377 | 1446 |
| 1550 | 2.148 | 2.215 | 631 |
| 2500 | 2.129 | 2.152 | 312 |

#### Excitons

The gap is indirect, so this is the exciton between the two band edges, and not the one that light makes directly. The band structure's run gave the edges' curvatures along x, y and z, as inverse masses in units of the free electron's: 0.084, 0.084, 0.016 for holes and 1.113, 1.281, 0.063 for electrons. Their means are 0.061 and 0.819, so the reduced mass is μ = 1/(0.061 + 0.819) = 1.136. With the electronic permittivity ε = 4.49, the hydrogen model binds an exciton by 13.606 eV × μ/ε² = 767 meV, at a radius of 0.529 Å × ε/μ = 2.1 Å. That radius is under 8 Å, the least at which the model is trusted here, so the number only says that the exciton is tightly bound.

#### As a solar absorber

A film of thickness d with a mirror behind it absorbs the share 1 − exp(−2αd) of each energy in the standard spectrum AM1.5G (ASTM G173, 1000 W/m²), which gives its short-circuit current J. Its dark current is taken as the emission of a perfect absorber with its gap of 1.5876 eV, without spin–orbit coupling, at 300 K: J₀ = 2πq (kT)³ (x² + 2x + 2) exp(−x)/(h³c²) = 2.28e-21 mA/cm², with q the electron's charge and x the gap over kT. So a weak edge lowers the current, and isn't allowed to raise the open-circuit voltage, V = kT ln(J/J₀ + 1)/q. The efficiency is the greatest power on the diode's curve, J × V × the fill factor, over the sunlight's. All the sunlight above the gap would give 25.9 mA/cm² and 30.8%, which is Shockley and Queisser's limit. Defects, reflection and transport are left out.

| Thickness (nm) | J (mA/cm²) | Share of the light above the gap (%) | V (V) | Fill factor | Efficiency (%) |
| --- | --- | --- | --- | --- | --- |
| 50 | 11.43 | 44 | 1.292 | 0.903 | 13.3 |
| 100 | 16.12 | 62 | 1.301 | 0.904 | 18.9 |
| 200 | 19.71 | 76 | 1.306 | 0.904 | 23.3 |
| 500 | 22.04 | 85 | 1.309 | 0.904 | 26.1 |
| 1000 | 22.82 | 88 | 1.310 | 0.904 | 27.0 |
| 2000 | 23.29 | 90 | 1.310 | 0.904 | 27.6 |
| 5000 | 23.66 | 91 | 1.311 | 0.904 | 28.0 |

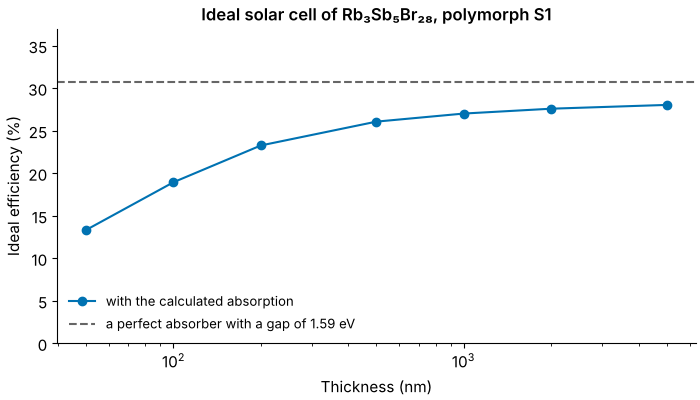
An ideal solar cell's efficiency against the film's thickness, with two passes of the light and a perfect absorber's dark current.

#### Error bars

Each value was found again from the coarser mesh's spectrum, and with the gap raised by its own error bar. Its error bar is the root of the sum of the two changes' squares. That covers the sampling of the Brillouin zone alone, and not along a₂ and a₃, where both meshes have the same count. The last column has each value with r²SCAN+rVV10's own gap, and so shows how much it hangs on the functional. Neither covers excitons, local fields or the lattice's motion.

|  | Finer mesh | Coarser mesh | Gap raised by its error bar | ± | With no shift |
| --- | --- | --- | --- | --- | --- |
| Mean electronic permittivity after the shift | 4.488 | 4.478 | 4.470 | 0.021 | 5.026 |
| Least principal permittivity | 4.102 | 4.089 | 4.087 | 0.020 | 4.516 |
| Greatest principal permittivity | 4.879 | 4.869 | 4.857 | 0.024 | 5.525 |
| Mean index at 1064 nm | 2.1893 | 2.1862 | 2.1824 | 0.0076 | – |
| Birefringence at 1064 nm without local fields | 0.2198 | 0.2197 | 0.2167 | 0.0031 | – |
| Energy at which absorption first reaches 1 per µm (eV) | 1.722 | 1.723 | 1.748 | 0.026 | 1.088 |
| Absorption 0.5 eV above the least direct gap (1/µm) | 6.98 | 7.18 | 7.07 | 0.23 | 4.74 |
| Absorption 1 eV above the least direct gap (1/µm) | 17.09 | 17.61 | 17.26 | 0.55 | 12.60 |
| Ideal solar efficiency of a 500 nm film (%) | 26.07 | 26.01 | 25.79 | 0.29 | 25.94 |
| Ideal solar efficiency of a 2 µm film (%) | 27.59 | 27.59 | 27.21 | 0.38 | 27.61 |
| Solar limit of a perfect absorber with the same gap (%) | 30.76 | 30.76 | 30.27 | 0.49 | 30.57 |
| Reflectance at 589 nm (%) | 16.40 | 16.61 | 16.01 | 0.44 | 16.09 |

The error bar of HSE06's gaps is the 0.0280 eV between its two meshes, and covers the mesh alone.

#### Limits

The least gap is 0.06 eV under the least direct one, and absorption between the two, which needs a phonon, is left out.

The shift rests on HSE06. Another hybrid can give another gap, which the error bars don't cover.

The exciton's radius is too small for the hydrogen model, so its binding is only a rough size.

Local fields differ between the axes, so they can change the birefringence by far more than its error bar here. A self-consistent response to a field includes them, and this spectrum doesn't.



Further known sources of error: the limited number of empty bands.

## Carrier masses, polarons and mobility of Rb3Sb5Br28 (S1)

The bands are VASP's, in r²SCAN, with a Hubbard U where the polymorph has one.

The values are those of state S1, which stands for the polymorph.

### The bands

The cell, in Å, is the one relaxed in r²SCAN+rVV10, with 36 atoms. Tensors below are in its Cartesian frame, directions in square brackets are the nearest short multiples of its vectors, within 8°, and k-points are fractions of its reciprocal vectors.

```
    9.0806     0.0127    -0.0245
    4.3693    12.0983     0.0353
    3.7205     4.5782    11.3543
```

The density was found in r²SCAN without spin–orbit coupling, in VASP, with plane waves to 500 eV on a 3×3×3 mesh. rVV10, which serves the forces, is left out.

VASP printed these iterations, with the energy, its change and the residuals:

```
       N       E                     dE             d eps       ncg     rms          rms(c)
DAV:   1    -0.575495737875E+03   -0.57550E+03   -0.79415E+00  8680   0.195E+01    0.407E+01
DAV:   2    -0.575203433789E+03    0.29230E+00   -0.18170E+00  9240   0.106E+01    0.234E+01
DAV:   3    -0.575173079659E+03    0.30354E-01   -0.77242E-01  9224   0.625E+00    0.217E+00
DAV:   4    -0.575158326927E+03    0.14753E-01   -0.24584E-01  8648   0.350E+00    0.839E-01
DAV:   5    -0.575155878091E+03    0.24488E-02   -0.41910E-02  9712   0.124E+00    0.161E+00
DAV:   6    -0.575156824768E+03   -0.94668E-03   -0.11237E-02  9584   0.507E-01    0.118E+00
DAV:   7    -0.575155946807E+03    0.87796E-03   -0.33898E-03  8624   0.373E-01    0.532E-01
DAV:   8    -0.575156190377E+03   -0.24357E-03   -0.16192E-03  7960   0.189E-01    0.985E-02
DAV:   9    -0.575156247826E+03   -0.57448E-04   -0.32398E-04  4960   0.141E-01    0.105E-01
DAV:  10    -0.575156225638E+03    0.22188E-04   -0.59085E-04  5288   0.137E-01    0.316E-02
DAV:  11    -0.575156236487E+03   -0.10849E-04   -0.90143E-05  3400   0.185E-01    0.217E-02
DAV:  12    -0.575156242074E+03   -0.55865E-05   -0.62014E-05  3136   0.996E-02
   1 F= -.57515624E+03 E0= -.57515624E+03  d E =-.186954E-13
```

Transport needs the bands' slopes within a few kT of each edge, which a uniform mesh smooths over where a valley is narrow. So the levels were found on a 6×4×4 mesh, and its spacing was then halved, up to three times, wherever a band bends sharply near an edge. That gave 78 distinct k-points, 52 of them on the uniform mesh. 29 valence and 4 conduction bands come within 1.2 eV of the edges, and BoltzTraP2 fitted each by a Fourier series that reaches 93 Å in real space.

These are the levels in eV that VASP returned at those k-points, beginning with the nearest to either edge. V1 is the highest valence level and C1 the lowest conduction level.

| k | V3 | V2 | V1 | C1 | C2 | C3 |
| --- | --- | --- | --- | --- | --- | --- |
| (0.5, 0.5, 0.5) | −0.5663 | −0.3568 | −0.2819 | 0.8471 | 0.9720 | 1.1031 |
| (0, 0, 0) | −0.4924 | −0.4434 | −0.3739 | 0.6216 | 1.0216 | 1.1727 |
| (0, 0, 0.125) | −0.4910 | −0.4459 | −0.3758 | 0.6225 | 1.0192 | 1.1766 |
| (0.5, 0.25, 0.25) | −0.5347 | −0.3732 | −0.2834 | 0.8630 | 0.9608 | 1.1060 |
| (0.5, 0, 0) | −0.5270 | −0.3900 | −0.2837 | 0.8875 | 0.9415 | 1.1101 |
| (0.5, 0.25, 0.5) | −0.5334 | −0.3655 | −0.2840 | 0.8530 | 0.9554 | 1.1001 |
| (0, 0, 0.25) | −0.4874 | −0.4514 | −0.3801 | 0.6245 | 1.0137 | 1.1856 |
| (0.5, 0, 0.25) | −0.5237 | −0.3806 | −0.2855 | 0.8756 | 0.9377 | 1.1038 |
| (0, 0, 0.375) | −0.4838 | −0.4557 | −0.3845 | 0.6264 | 1.0088 | 1.1943 |
| (0.5, 0, 0.5) | −0.5215 | −0.3717 | −0.2869 | 0.8648 | 0.9323 | 1.0981 |
| (0.5, 0.5, 0.25) | −0.5629 | −0.3573 | −0.2871 | 0.8545 | 0.9601 | 1.1000 |
| (0, 0, 0.5) | −0.4824 | −0.4569 | −0.3865 | 0.6272 | 1.0068 | 1.1978 |
| (0.5, 0.25, 0) | −0.5408 | −0.3727 | −0.2880 | 0.8753 | 0.9445 | 1.1034 |
| (0.5, 0.25, −0.25) | −0.5370 | −0.3655 | −0.2892 | 0.8647 | 0.9398 | 1.0973 |
| (0.5, 0.5, 0) | −0.5644 | −0.3568 | −0.2925 | 0.8635 | 0.9463 | 1.0970 |
| (0.083, 0, 0.25) | −0.4835 | −0.4482 | −0.3804 | 0.6338 | 1.0137 | 1.1801 |
| (0.083, 0, 0.125) | −0.4895 | −0.4399 | −0.3756 | 0.6350 | 1.0174 | 1.1722 |
| (0.083, 0, 0.375) | −0.4798 | −0.4518 | −0.3841 | 0.6361 | 1.0089 | 1.1880 |
| (0, 0.125, −0.125) | −0.4940 | −0.4513 | −0.3758 | 0.6368 | 1.0103 | 1.1708 |
| (0, 0.125, −0.25) | −0.4912 | −0.4550 | −0.3801 | 0.6376 | 1.0064 | 1.1794 |
| (0.083, 0, 0) | −0.4925 | −0.4333 | −0.3723 | 0.6389 | 1.0175 | 1.1691 |
| (0, 0.125, 0) | −0.4948 | −0.4497 | −0.3702 | 0.6399 | 1.0139 | 1.1641 |
| (0.083, 0, 0.5) | −0.4837 | −0.4476 | −0.3847 | 0.6406 | 1.0051 | 1.1917 |
| (0, 0.125, −0.375) | −0.4858 | −0.4606 | −0.3813 | 0.6417 | 1.0041 | 1.1853 |
| (0.083, 0.125, 0) | −0.5018 | −0.4299 | −0.3702 | 0.6425 | 1.0154 | 1.1650 |
| (0.083, 0.125, 0.125) | −0.5021 | −0.4338 | −0.3688 | 0.6432 | 1.0183 | 1.1640 |
| (0.083, 0.125, −0.125) | −0.5012 | −0.4307 | −0.3736 | 0.6432 | 1.0098 | 1.1720 |
| (0.083, 0, −0.125) | −0.4937 | −0.4317 | −0.3726 | 0.6435 | 1.0134 | 1.1730 |
| (0.083, 0.125, 0.25) | −0.4990 | −0.4408 | −0.3709 | 0.6446 | 1.0168 | 1.1699 |
| (0.083, 0.125, −0.25) | −0.4995 | −0.4360 | −0.3766 | 0.6446 | 1.0053 | 1.1807 |
| (0.083, 0, −0.375) | −0.4899 | −0.4412 | −0.3812 | 0.6448 | 1.0044 | 1.1891 |
| (0, 0.125, 0.125) | −0.4938 | −0.4516 | −0.3672 | 0.6451 | 1.0148 | 1.1634 |
| (0.083, 0.125, 0.375) | −0.4928 | −0.4478 | −0.3744 | 0.6457 | 1.0122 | 1.1788 |
| (0.083, 0.125, −0.375) | −0.4945 | −0.4437 | −0.3781 | 0.6458 | 1.0044 | 1.1862 |
| (0.083, 0, −0.25) | −0.4934 | −0.4352 | −0.3761 | 0.6460 | 1.0078 | 1.1815 |
| (0.083, 0.125, 0.5) | −0.4902 | −0.4495 | −0.3772 | 0.6461 | 1.0072 | 1.1855 |
| (0.333, −0.25, 0) | −0.5371 | −0.3904 | −0.3066 | 0.8510 | 0.9433 | 1.1059 |
| (0.333, −0.25, −0.25) | −0.5316 | −0.3851 | −0.3066 | 0.8651 | 0.9415 | 1.1104 |
| (0, 0.125, 0.5) | −0.4808 | −0.4668 | −0.3786 | 0.6467 | 1.0043 | 1.1852 |
| (0.333, 0.5, −0.25) | −0.5702 | −0.3730 | −0.3086 | 0.8215 | 0.9746 | 1.1066 |
| (0, 0.125, 0.25) | −0.4903 | −0.4571 | −0.3687 | 0.6493 | 1.0118 | 1.1697 |
| (0, 0.125, 0.375) | −0.4844 | −0.4643 | −0.3734 | 0.6499 | 1.0073 | 1.1788 |
| (0.333, 0.5, 0.5) | −0.5652 | −0.3661 | −0.3104 | 0.8233 | 0.9760 | 1.1060 |
| (0.333, 0.5, 0) | −0.5547 | −0.3748 | −0.3117 | 0.8227 | 0.9562 | 1.1035 |
| (0.333, −0.25, 0.25) | −0.5311 | −0.3821 | −0.3127 | 0.8435 | 0.9321 | 1.1022 |
| (0.333, −0.25, 0.5) | −0.5278 | −0.3766 | −0.3128 | 0.8581 | 0.9293 | 1.1072 |
| (0.333, 0, 0) | −0.5121 | −0.3921 | −0.3135 | 0.8150 | 0.9677 | 1.1297 |
| (0.333, 0.5, 0.25) | −0.5550 | −0.3672 | −0.3136 | 0.8241 | 0.9588 | 1.1025 |
| (0.333, 0, 0.25) | −0.5096 | −0.3892 | −0.3174 | 0.7926 | 0.9724 | 1.1261 |
| (0.333, 0, −0.25) | −0.5131 | −0.3850 | −0.3184 | 0.8162 | 0.9568 | 1.1319 |
| (0.333, 0.25, 0.25) | −0.5259 | −0.3713 | −0.3187 | 0.7822 | 0.9896 | 1.1265 |
| (0.333, 0.25, 0.5) | −0.5297 | −0.3709 | −0.3195 | 0.7754 | 0.9899 | 1.1292 |
| (0.333, 0.25, 0) | −0.5209 | −0.3730 | −0.3213 | 0.7939 | 0.9730 | 1.1277 |
| (0.333, 0, 0.5) | −0.5116 | −0.3825 | −0.3218 | 0.7924 | 0.9632 | 1.1282 |
| (0.333, 0.25, −0.25) | −0.5269 | −0.3724 | −0.3228 | 0.7865 | 0.9741 | 1.1302 |
| (0.167, 0, 0.25) | −0.4902 | −0.4231 | −0.3722 | 0.6724 | 1.0059 | 1.1664 |
| (0.167, 0.5, −0.25) | −0.5482 | −0.4267 | −0.3364 | 0.7973 | 0.9543 | 1.1141 |
| (0.167, 0, 0.5) | −0.4903 | −0.4221 | −0.3765 | 0.6783 | 0.9982 | 1.1753 |
| (0.167, 0.5, 0) | −0.5447 | −0.4315 | −0.3407 | 0.7935 | 0.9343 | 1.1157 |
| (0.167, −0.25, −0.25) | −0.5090 | −0.4253 | −0.3432 | 0.7905 | 0.9572 | 1.1278 |
| (0.167, 0.5, 0.5) | −0.5444 | −0.4143 | −0.3435 | 0.8126 | 0.9515 | 1.1107 |
| (0.167, −0.25, 0) | −0.5123 | −0.4389 | −0.3440 | 0.7722 | 0.9530 | 1.1294 |
| (0, 0.25, −0.25) | −0.4986 | −0.4673 | −0.3697 | 0.6851 | 0.9891 | 1.1554 |
| (0.167, 0, 0) | −0.4943 | −0.4122 | −0.3643 | 0.6859 | 1.0058 | 1.1592 |
| (0.167, 0.5, 0.25) | −0.5468 | −0.4183 | −0.3472 | 0.8081 | 0.9324 | 1.1121 |
| (0, 0.5, 0.5) | −0.5309 | −0.4550 | −0.3493 | 0.8269 | 0.9222 | 1.1124 |
| (0, 0.25, 0) | −0.5068 | −0.4597 | −0.3629 | 0.6899 | 0.9879 | 1.1448 |
| (0, 0.5, 0.25) | −0.5299 | −0.4630 | −0.3513 | 0.8137 | 0.9143 | 1.1172 |
| (0.167, 0, −0.25) | −0.4967 | −0.4115 | −0.3682 | 0.6924 | 0.9965 | 1.1689 |
| (0, 0.5, 0) | −0.5317 | −0.4709 | −0.3542 | 0.8045 | 0.9019 | 1.1223 |
| (0.167, −0.25, 0.25) | −0.5082 | −0.4369 | −0.3564 | 0.7599 | 0.9544 | 1.1330 |
| (0.167, 0.25, −0.25) | −0.5136 | −0.4205 | −0.3569 | 0.6962 | 0.9952 | 1.1573 |
| (0.167, 0.25, 0) | −0.5139 | −0.4111 | −0.3566 | 0.6965 | 0.9976 | 1.1456 |
| (0, 0.25, 0.25) | −0.5059 | −0.4577 | −0.3569 | 0.7059 | 0.9924 | 1.1418 |
| (0.167, −0.25, 0.5) | −0.5070 | −0.4222 | −0.3570 | 0.7782 | 0.9574 | 1.1326 |
| (0.167, 0.25, 0.25) | −0.5244 | −0.4078 | −0.3572 | 0.6989 | 1.0080 | 1.1432 |
| (0.167, 0.25, 0.5) | −0.5195 | −0.4175 | −0.3579 | 0.6980 | 1.0056 | 1.1552 |
| (0, 0.25, 0.5) | −0.4961 | −0.4675 | −0.3644 | 0.7007 | 0.9922 | 1.1538 |

BoltzTraP2 returned −0.2820 eV for the valence band's top and 0.6216 eV for the conduction band's bottom. Their difference is a gap of 0.904 eV, against 0.925 eV in the run that relaxed the cell, which had rVV10 and other settings. A semilocal gap is too narrow, and a hybrid functional widens it by mixing in exact exchange. In separate runs in our DFT code, the dielectric-dependent hybrid of r²SCAN made this state's gap 1.383 eV wider than r²SCAN did, so for transport the two sides were moved that much further apart. That matters only for carriers that heat excites across it, and leaves the masses as they are.

A series can swing between its points, so 40 further k-points beside the edges were calculated and kept out of the fit:

| k | V1 calculated | V1 fitted | C1 calculated | C1 fitted |
| --- | --- | --- | --- | --- |
| (−0.007, 0.007, −0.018) | −0.3740 | −0.3740 | 0.6218 | 0.6218 |
| (0.019, −0.039, −0.013) | −0.3731 | −0.3730 | 0.6257 | 0.6258 |
| (−0.047, −0.024, 0.048) | −0.3739 | −0.3738 | 0.6272 | 0.6272 |
| (0.038, −0.102, 0.088) | −0.3741 | −0.3744 | 0.6391 | 0.6389 |
| (−0.007, 0.007, 0.232) | −0.3787 | −0.3788 | 0.6254 | 0.6254 |
| (0.019, −0.039, 0.237) | −0.3815 | −0.3815 | 0.6247 | 0.6248 |
| (−0.047, −0.024, 0.298) | −0.3811 | −0.3811 | 0.6317 | 0.6317 |
| (0.038, −0.102, 0.338) | −0.3829 | −0.3831 | 0.6405 | 0.6401 |
| (−0.007, 0.007, 0.482) | −0.3864 | −0.3863 | 0.6275 | 0.6275 |
| (0.019, −0.039, 0.487) | −0.3857 | −0.3857 | 0.6306 | 0.6307 |
| (−0.047, −0.024, −0.452) | −0.3854 | −0.3853 | 0.6299 | 0.6299 |
| (0.038, −0.102, −0.412) | −0.3766 | −0.3770 | 0.6517 | 0.6514 |
| (0.159, 0.007, 0.232) | −0.3729 | −0.3728 | 0.6676 | 0.6676 |
| (0.185, −0.039, 0.237) | −0.3659 | −0.3666 | 0.6923 | 0.6922 |
| (0.12, −0.024, 0.298) | −0.3799 | −0.3803 | 0.6506 | 0.6505 |
| (0.205, −0.102, 0.338) | −0.3609 | −0.3610 | 0.7225 | 0.7223 |
| (0.159, 0.007, 0.482) | −0.3779 | −0.3779 | 0.6720 | 0.6719 |
| (0.185, −0.039, 0.487) | −0.3714 | −0.3714 | 0.6980 | 0.6980 |
| (0.12, −0.024, −0.452) | −0.3804 | −0.3808 | 0.6614 | 0.6613 |
| (0.205, −0.102, −0.412) | −0.3599 | −0.3592 | 0.7411 | 0.7420 |
| (0.493, 0.007, −0.018) | −0.2838 | −0.2838 | 0.8874 | 0.8872 |
| (−0.481, −0.039, −0.013) | −0.2844 | −0.2844 | 0.8849 | 0.8847 |
| (0.453, −0.024, 0.048) | −0.2863 | −0.2862 | 0.8782 | 0.8799 |
| (−0.462, −0.102, 0.088) | −0.2883 | −0.2885 | 0.8789 | 0.8756 |
| (0.493, 0.007, 0.232) | −0.2852 | −0.2852 | 0.8750 | 0.8759 |
| (−0.481, −0.039, 0.237) | −0.2869 | −0.2869 | 0.8781 | 0.8756 |
| (0.453, −0.024, 0.298) | −0.2888 | −0.2887 | 0.8600 | 0.8628 |
| (−0.462, −0.102, 0.338) | −0.2903 | −0.2904 | 0.8606 | 0.8594 |
| (0.493, 0.257, 0.232) | −0.2839 | −0.2840 | 0.8620 | 0.8616 |
| (−0.481, 0.211, 0.237) | −0.2833 | −0.2833 | 0.8707 | 0.8718 |
| (0.453, 0.226, 0.298) | −0.2869 | −0.2873 | 0.8446 | 0.8440 |
| (−0.462, 0.148, 0.338) | −0.2850 | −0.2853 | 0.8726 | 0.8733 |
| (0.493, 0.257, 0.482) | −0.2839 | −0.2838 | 0.8507 | 0.8505 |
| (−0.481, 0.211, 0.487) | −0.2845 | −0.2845 | 0.8600 | 0.8606 |
| (0.453, 0.226, −0.452) | −0.2893 | −0.2897 | 0.8388 | 0.8388 |
| (−0.462, 0.148, −0.412) | −0.2881 | −0.2882 | 0.8653 | 0.8656 |
| (0.493, −0.493, 0.482) | −0.2820 | −0.2820 | 0.8471 | 0.8471 |
| (−0.481, 0.461, 0.487) | −0.2822 | −0.2824 | 0.8478 | 0.8478 |
| (0.453, 0.476, −0.452) | −0.2849 | −0.2853 | 0.8429 | 0.8426 |
| (−0.462, 0.398, −0.412) | −0.2850 | −0.2855 | 0.8521 | 0.8520 |

Over all the bands, weighted by how near each level is to its edge, the root mean square miss is 0.7 meV. The series doesn't overshoot the calculated edges.

### Valleys and band edges

A valley is a minimum of a band's distance from the gap. Minima with a barrier of under 15 meV between them count as one valley, which is placed at a point of symmetry if it holds one, and its depth is that of its lowest point. These lie within 0.3 eV of their edge. Copies are those that symmetry makes, less any that are joined in that way, and more copies or bands hold more carriers at the same energy.

| Carriers | k | Depth (eV) | Copies | Bands |
| --- | --- | --- | --- | --- |
| holes | (0.5, 0.5, 0.5) | 0.000 | 1 | 1 |
| holes | (0.5, 0.5, 0) | 0.075 | 1 | 1 |
| holes | (0, 0, 0.5) | 0.197 | 1 | 1 |
| holes | (0, 0.5, 0.5) | 0.281 | 1 | 1 |
| electrons | (0, 0, 0) | 0.000 | 1 | 1 |
| electrons | (0, 0.5, 0) | 0.280 | 1 | 1 |

The highest valence band is 0.10 eV wide among the calculated points, and the lowest conduction band 0.27 eV.

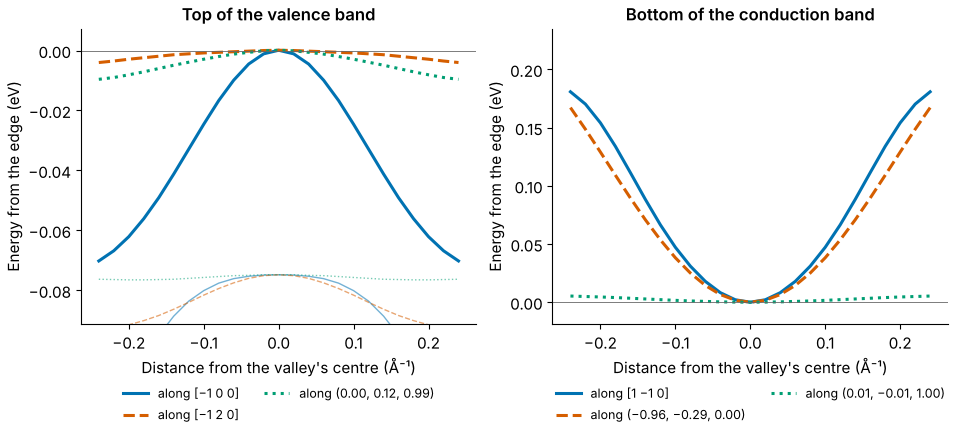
The interpolated bands of Rb3Sb5Br28 (S1) near each edge, in r²SCAN, along the three principal axes of that side's conductivity. Thick lines are the band at the edge, and thin ones any of the next three that come into view. The two panels have their own scales.

The band at the holes' edge, in eV from that edge, through k = (0.5, 0.5, 0.5):

| Distance (Å⁻¹) | Along [−1 0 0] | Along [−1 2 0] | Along (0.00, 0.12, 0.99) |
| --- | --- | --- | --- |
| −0.24 | −0.0702 | −0.0040 | −0.0096 |
| −0.22 | −0.0668 | −0.0035 | −0.0090 |
| −0.20 | −0.0621 | −0.0029 | −0.0081 |
| −0.18 | −0.0561 | −0.0024 | −0.0071 |
| −0.16 | −0.0491 | −0.0019 | −0.0060 |
| −0.14 | −0.0412 | −0.0014 | −0.0049 |
| −0.12 | −0.0329 | −0.0011 | −0.0039 |
| −0.10 | −0.0246 | −0.0008 | −0.0029 |
| −0.08 | −0.0167 | −0.0006 | −0.0020 |
| −0.06 | −0.0099 | −0.0004 | −0.0012 |
| −0.04 | −0.0045 | −0.0002 | −0.0006 |
| −0.02 | −0.0011 | 0.0000 | −0.0001 |
| 0.00 | 0.0001 | 0.0001 | 0.0001 |
| 0.02 | −0.0011 | 0.0000 | −0.0001 |
| 0.04 | −0.0045 | −0.0002 | −0.0006 |
| 0.06 | −0.0099 | −0.0004 | −0.0012 |
| 0.08 | −0.0167 | −0.0006 | −0.0020 |
| 0.10 | −0.0246 | −0.0008 | −0.0029 |
| 0.12 | −0.0329 | −0.0011 | −0.0039 |
| 0.14 | −0.0412 | −0.0014 | −0.0049 |
| 0.16 | −0.0491 | −0.0019 | −0.0060 |
| 0.18 | −0.0561 | −0.0024 | −0.0071 |
| 0.20 | −0.0621 | −0.0029 | −0.0081 |
| 0.22 | −0.0668 | −0.0035 | −0.0090 |
| 0.24 | −0.0702 | −0.0040 | −0.0096 |

Its rise is its mean move away from the gap at ±0.04 Å⁻¹, and a parabola has m/mₑ = 3.81 eV Å² × k² over that rise. These masses are the fitted series' at this one point, and the next section's average over all the warm carriers. A rise that is smaller than the fit's miss of 0.7 meV gives only a rough one.

| Along | Rise (meV) | Mass (mₑ) |
| --- | --- | --- |
| [−1 0 0] | 4.60 | 1.3 |
| [−1 2 0] | 0.30 | 20 |
| (0.00, 0.12, 0.99) | 0.70 | 8.7 |

The band at the electrons' edge, in eV from that edge, through k = (0, 0, 0):

| Distance (Å⁻¹) | Along [1 −1 0] | Along (−0.96, −0.29, 0.00) | Along (0.01, −0.01, 1.00) |
| --- | --- | --- | --- |
| −0.24 | 0.1808 | 0.1672 | 0.0053 |
| −0.22 | 0.1702 | 0.1486 | 0.0049 |
| −0.20 | 0.1541 | 0.1290 | 0.0045 |
| −0.18 | 0.1339 | 0.1091 | 0.0040 |
| −0.16 | 0.1113 | 0.0895 | 0.0034 |
| −0.14 | 0.0883 | 0.0708 | 0.0028 |
| −0.12 | 0.0665 | 0.0536 | 0.0022 |
| −0.10 | 0.0472 | 0.0382 | 0.0016 |
| −0.08 | 0.0310 | 0.0251 | 0.0011 |
| −0.06 | 0.0179 | 0.0144 | 0.0007 |
| −0.04 | 0.0082 | 0.0066 | 0.0003 |
| −0.02 | 0.0021 | 0.0017 | 0.0001 |
| 0.00 | 0.0000 | 0.0000 | 0.0000 |
| 0.02 | 0.0021 | 0.0017 | 0.0001 |
| 0.04 | 0.0082 | 0.0066 | 0.0003 |
| 0.06 | 0.0179 | 0.0144 | 0.0007 |
| 0.08 | 0.0310 | 0.0251 | 0.0011 |
| 0.10 | 0.0472 | 0.0382 | 0.0016 |
| 0.12 | 0.0665 | 0.0536 | 0.0022 |
| 0.14 | 0.0883 | 0.0708 | 0.0028 |
| 0.16 | 0.1113 | 0.0895 | 0.0034 |
| 0.18 | 0.1339 | 0.1091 | 0.0040 |
| 0.20 | 0.1541 | 0.1290 | 0.0045 |
| 0.22 | 0.1702 | 0.1486 | 0.0049 |
| 0.24 | 0.1808 | 0.1672 | 0.0053 |

Its rises and masses are found in the same way. A rise that is smaller than the fit's miss gives only a rough mass.

| Along | Rise (meV) | Mass (mₑ) |
| --- | --- | --- |
| [1 −1 0] | 8.20 | 0.74 |
| (−0.96, −0.29, 0.00) | 6.60 | 0.92 |
| (0.01, −0.01, 1.00) | 0.30 | 20 |

### Effective masses

The mass that counts for conduction averages over every valley and band that the carriers occupy. With one time τ between collisions, σ = ne²τ/m, so the calculated σ/τ and n give the tensor 1/m without any knowledge of τ.

For holes at 300 K, BoltzTraP2 returned these densities and conductivities, with σ/τ in 10¹⁶ S/(m s):

| Fermi level into the band (eV) | Holes per cm³ | xx | xy | xz | yy | yz | zz |
| --- | --- | --- | --- | --- | --- | --- | --- |
| −0.270 | 1.32×10¹⁶ | 0.0129 | −0.0001 | 0.0000 | 0.0006 | −0.0001 | 0.0002 |
| −0.250 | 2.86×10¹⁶ | 0.0279 | −0.0002 | 0.0000 | 0.0014 | −0.0001 | 0.0004 |
| −0.230 | 6.19×10¹⁶ | 0.0605 | −0.0004 | 0.0001 | 0.0030 | −0.0003 | 0.0009 |
| −0.210 | 1.34×10¹⁷ | 0.1312 | −0.0008 | 0.0001 | 0.0065 | −0.0006 | 0.0019 |
| −0.190 | 2.91×10¹⁷ | 0.2843 | −0.0018 | 0.0003 | 0.0140 | −0.0012 | 0.0042 |
| −0.170 | 6.30×10¹⁷ | 0.6158 | −0.0039 | 0.0006 | 0.0304 | −0.0026 | 0.0091 |
| −0.150 | 1.36×10¹⁸ | 1.3332 | −0.0085 | 0.0013 | 0.0658 | −0.0056 | 0.0198 |
| −0.130 | 2.95×10¹⁸ | 2.8822 | −0.0184 | 0.0028 | 0.1426 | −0.0122 | 0.0427 |
| −0.110 | 6.37×10¹⁸ | 6.2115 | −0.0397 | 0.0060 | 0.3082 | −0.0262 | 0.0920 |
| −0.090 | 1.37×10¹⁹ | 13.2980 | −0.0845 | 0.0124 | 0.6641 | −0.0557 | 0.1970 |
| −0.070 | 2.92×10¹⁹ | 28.0739 | −0.1769 | 0.0246 | 1.4217 | −0.1162 | 0.4158 |
| −0.050 | 6.09×10¹⁹ | 57.5998 | −0.3563 | 0.0439 | 3.0036 | −0.2322 | 0.8535 |

Between those rows, the 1.0×10¹⁷ holes per cm³ of a net doping of 10¹⁷ have this σ/τ, in the same unit:

```
    0.097799    -0.000627     0.000096
   -0.000627     0.004825    -0.000415
    0.000096    -0.000415     0.001450
```

Dividing by ne²/mₑ = 0.2818, also in that unit, gives 1/m in 1/mₑ:

```
    0.34706    -0.00222     0.00034
   -0.00222     0.01712    -0.00147
    0.00034    -0.00147     0.00514
```

Its principal masses are 2.9 along [1 0 0], over 30 along [−1 2 0] and over 30 along (0.00, 0.12, 0.99). The conductivity mass of grains side by side is their harmonic mean, 8.12 mₑ. The Fermi level lies 0.218 eV from the edge, inside the gap, where one parabolic band of free electrons would hold 5.55×10¹⁵ per cm³. The density-of-states mass is therefore (1.00×10¹⁷/5.55×10¹⁵)^(2/3) = 6.87 mₑ.

With four different tenths of the k-points left out of the fit, though never the two at the edges, the conductivity mass is 8.376, 8.177, 8.101 and 8.131. Its largest change, 0.25 mₑ, is taken as the error from the sampling.

For electrons at 300 K, BoltzTraP2 returned these densities and conductivities, with σ/τ in 10¹⁶ S/(m s):

| Fermi level into the band (eV) | Electrons per cm³ | xx | xy | xz | yy | yz | zz |
| --- | --- | --- | --- | --- | --- | --- | --- |
| −0.227 | 1.31×10¹⁶ | 0.0323 | −0.0023 | −0.0003 | 0.0389 | 0.0004 | 0.0005 |
| −0.207 | 2.85×10¹⁶ | 0.0699 | −0.0049 | −0.0006 | 0.0844 | 0.0009 | 0.0012 |
| −0.187 | 6.18×10¹⁶ | 0.1515 | −0.0106 | −0.0013 | 0.1829 | 0.0020 | 0.0025 |
| −0.167 | 1.34×10¹⁷ | 0.3284 | −0.0229 | −0.0029 | 0.3964 | 0.0044 | 0.0054 |
| −0.147 | 2.90×10¹⁷ | 0.7111 | −0.0496 | −0.0063 | 0.8584 | 0.0095 | 0.0117 |
| −0.127 | 6.27×10¹⁷ | 1.5385 | −0.1074 | −0.0136 | 1.8573 | 0.0206 | 0.0253 |
| −0.107 | 1.35×10¹⁸ | 3.3211 | −0.2318 | −0.0292 | 4.0095 | 0.0443 | 0.0546 |
| −0.087 | 2.91×10¹⁸ | 7.1348 | −0.4982 | −0.0623 | 8.6154 | 0.0946 | 0.1173 |
| −0.067 | 6.20×10¹⁸ | 15.1754 | −1.0599 | −0.1310 | 18.3323 | 0.1989 | 0.2492 |
| −0.047 | 1.30×10¹⁹ | 31.6293 | −2.2106 | −0.2665 | 38.2420 | 0.4048 | 0.5180 |
| −0.027 | 2.62×10¹⁹ | 63.4382 | −4.4397 | −0.5104 | 76.8339 | 0.7764 | 1.0346 |
| −0.007 | 4.99×10¹⁹ | 119.2620 | −8.3687 | −0.8871 | 144.9110 | 1.3518 | 1.9354 |
| +0.013 | 8.76×10¹⁹ | 204.5870 | −14.4284 | −1.3551 | 249.8810 | 2.0693 | 3.3131 |

Between those rows, the 1.0×10¹⁷ electrons per cm³ of a net doping of 10¹⁷ have this σ/τ, in the same unit:

```
    0.2454    -0.0171    -0.0022
   -0.0171     0.2962     0.0033
   -0.0022     0.0033     0.0040
```

Dividing by ne²/mₑ = 0.2818, also in that unit, gives 1/m in 1/mₑ:

```
    0.871    -0.061    -0.008
   -0.061     1.051     0.012
   -0.008     0.012     0.014
```

Its principal masses are 0.93 along [−1 1 0], 1.2 along (0.96, 0.29, 0.00) and over 30 along (0.01, −0.01, 1.00). The conductivity mass of grains side by side is their harmonic mean, 1.55 mₑ. The Fermi level lies 0.174 eV from the edge, inside the gap, where one parabolic band of free electrons would hold 2.98×10¹⁶ per cm³. The density-of-states mass is therefore (1.00×10¹⁷/2.98×10¹⁶)^(2/3) = 2.24 mₑ.

With four different tenths of the k-points left out of the fit, though never the two at the edges, the conductivity mass is 1.536, 1.550, 1.541 and 1.545. Its largest change, 0.013 mₑ, is taken as the error from the sampling. BoltzTraP2's four fits and sums, for both carriers, took 13 s on 4 CPUs (AMD EPYC).

Hotter carriers reach further from the edge, where a band is no longer a parabola and other valleys begin:

| Carriers | T (K) | Lightest | Middle | Heaviest | Conductivity mass | Density-of-states mass |
| --- | --- | --- | --- | --- | --- | --- |
| holes | 300 | 2.88 | over 30 | over 30 | 8.12 | 6.87 |
| holes | 600 | 5.31 | over 30 | over 30 | 14.3 | 5.53 |
| holes | 900 | 8.14 | over 30 | over 30 | 21.1 | 4.87 |
| electrons | 300 | 0.935 | 1.17 | over 30 | 1.55 | 2.24 |
| electrons | 600 | 1.25 | 1.56 | over 30 | 2.06 | 1.99 |
| electrons | 900 | 1.80 | 2.22 | over 30 | 2.95 | 1.91 |

### Polarons

A carrier in a polar crystal polarises the ions round it, and drags that cloud along. The coupling comes from the gap between the electronic permittivity ε∞ and the static one ε₀, which were calculated with the infrared response:

```
    4.488     0.051    -0.132
    0.051     4.056    -0.284
   -0.132    -0.284     4.459
```

```
    7.887    -0.337    -0.203
   -0.337     6.646    -0.744
   -0.203    -0.744     6.828
```

For long waves along x, y and z the longitudinal modes are the zeros of ε(ω), and each contributes a part of 1/ε∞ − 1/ε₀, here divided by three for the mean over the directions. The strongest are:

| Wave along | Energy (meV) | Frequency (THz) | Part of 1/ε∞ − 1/ε₀ |
| --- | --- | --- | --- |
| z | 30.3 | 7.32 | 0.0049 |
| x | 29.6 | 7.17 | 0.0046 |
| x | 15.8 | 3.83 | 0.0045 |
| y | 30.0 | 7.25 | 0.0043 |
| x | 8.3 | 2.02 | 0.0036 |
| y | 7.9 | 1.91 | 0.0028 |
| y | 29.8 | 7.20 | 0.0025 |
| y | 28.6 | 6.93 | 0.0021 |
| y | 15.8 | 3.82 | 0.0021 |
| x | 8.0 | 1.93 | 0.0021 |
| x | 28.9 | 6.99 | 0.0018 |
| y | 2.2 | 0.53 | 0.0016 |
| y | 7.1 | 1.71 | 0.0015 |
| y | 7.3 | 1.78 | 0.0012 |
| z | 30.3 | 7.32 | 0.0012 |
| x | 33.1 | 8.00 | 0.0011 |
| y | 4.2 | 1.02 | 0.0010 |
| z | 15.0 | 3.63 | 0.0010 |
| y | 3.1 | 0.74 | 0.0010 |
| y | 6.5 | 1.57 | 0.0009 |
| z | 7.8 | 1.89 | 0.0009 |
| z | 14.8 | 3.59 | 0.0009 |
| z | 28.0 | 6.76 | 0.0009 |
| y | 15.1 | 3.66 | 0.0008 |
| z | 27.7 | 6.71 | 0.0008 |
| z | 15.0 | 3.62 | 0.0008 |
| y | 29.5 | 7.13 | 0.0007 |
| y | 33.0 | 7.98 | 0.0006 |
| z | 7.7 | 1.87 | 0.0006 |
| x | 15.6 | 3.77 | 0.0006 |

All of them add up to 0.0900. They are replaced by the one phonon that a slow carrier would absorb as often, which is 11.1 meV at 300 K.

For holes, with their conductivity mass at 300 K, Fröhlich's coupling is α = (1/ε∞ − 1/ε₀) √(m Ry/ħω) = 0.0900 × √(8.12 × 13.606/0.0111) = 8.98. Feynman's model ties the carrier by a spring to a second particle that stands for the cloud, and chooses its two frequencies v and w, in units of ω, to make the energy least. At 0 K they are 9.81 and 1.28, which binds the polaron by 127 meV. At 300 K the free energy is least for 24.53 and 10.50. The length √(ħ/mω) is 9.2 Å, so the radius is 9.2 × √(3v/(2(v² − w²))) = 2.5 Å. That is under 5 Å, no more than a few bonds, so the continuum fails: its binding isn't to be believed, and its mass and mobility aren't given. Such a carrier is likely to trap itself on one site and move by hopping.

For electrons, with their conductivity mass at 300 K, Fröhlich's coupling is α = (1/ε∞ − 1/ε₀) √(m Ry/ħω) = 0.0900 × √(1.55 × 13.606/0.0111) = 3.92. Feynman's model ties the carrier by a spring to a second particle that stands for the cloud, and chooses its two frequencies v and w, in units of ω, to make the energy least. At 0 K they are 3.64 and 2.38, which binds the polaron by 46.2 meV. At 300 K the free energy is least for 18.12 and 13.43. The length √(ħ/mω) is 21.1 Å, so the radius is 21.1 × √(3v/(2(v² − w²))) = 9.0 Å. That is only a few atoms, so the continuum is marginal. The mass rises by a factor of about (v/w)² = 1.82, and Hellwarth and Biaggio's formula gives a mobility of 4.7 cm²/(V s).

| Carriers | T (K) | Phonon (meV) | α | v | w | Radius (Å) | Mobility (cm²/(V s)) |
| --- | --- | --- | --- | --- | --- | --- | --- |
| holes | 300 | 11.1 | 8.98 | 24.53 | 10.50 | 2.5 | none |
| holes | 600 | 11.0 | 9.01 | 41.44 | 24.18 | 2.2 | none |
| holes | 900 | 11.0 | 9.04 | 58.45 | 38.41 | 2.0 | none |
| electrons | 300 | 11.1 | 3.92 | 18.12 | 13.43 | 9.0 | 4.7 |
| electrons | 600 | 11.0 | 3.94 | 34.34 | 27.98 | 7.6 | 3.7 |
| electrons | 900 | 11.0 | 3.95 | 50.55 | 42.88 | 6.9 | 3.2 |

The model takes one round, parabolic band, with its mass at 300 K in every row, and one phonon, and leaves out the short-range pull of the lattice, which can trap a carrier even where the radius is large. Unlike the Boltzmann solver below, it allows for a collision that only deflects a carrier slightly, and doesn't follow hot carriers into other parts of the bands.

### Deformation potentials

A sound wave scatters a carrier by moving its level. So the cell was stretched and sheared by 1% in each of the six ways, which takes 6 distinct runs, and every level was followed on a 3×3×3 mesh, without spin–orbit coupling. The atoms shift with each strain, as they would in a sound wave, by the linear response of the potential PET-MAD, at most 0.036 Å here. Without rVV10 the cell isn't quite at rest, so a strain can lower the energy. A periodic cell has no vacuum to measure from, so levels are measured from the mean electrostatic potential at the atoms' cores. The table has the highest valence and lowest conduction levels on that mesh.

For the unstrained cell VASP printed:

```
       N       E                     dE             d eps       ncg     rms          rms(c)
DAV:   1    -0.575202883397E+03   -0.57520E+03   -0.76188E+00  7456   0.201E+01    0.374E+01
DAV:   2    -0.575179075775E+03    0.23808E-01   -0.10522E+00  8736   0.850E+00    0.231E+01
DAV:   3    -0.575161663910E+03    0.17412E-01   -0.36734E-01  8720   0.406E+00    0.507E+00
DAV:   4    -0.575156314679E+03    0.53492E-02   -0.11305E-01  8392   0.211E+00    0.140E+00
DAV:   5    -0.575156005356E+03    0.30932E-03   -0.22612E-02  9336   0.960E-01    0.135E+00
DAV:   6    -0.575156497755E+03   -0.49240E-03   -0.74614E-03  9392   0.396E-01    0.113E+00
DAV:   7    -0.575156170860E+03    0.32689E-03   -0.19779E-03  8304   0.268E-01    0.289E-01
DAV:   8    -0.575156195338E+03   -0.24479E-04   -0.82553E-04  6432   0.157E-01    0.105E-01
DAV:   9    -0.575156193039E+03    0.22990E-05   -0.19120E-04  4152   0.153E-01    0.138E-01
DAV:  10    -0.575156206985E+03   -0.13945E-04   -0.15252E-04  3608   0.141E-01    0.670E-02
DAV:  11    -0.575156215585E+03   -0.86000E-05   -0.88457E-05  3208   0.176E-01    0.270E-02
DAV:  12    -0.575156224602E+03   -0.90169E-05   -0.81602E-05  3144   0.123E-01    0.245E-03
DAV:  13    -0.575156232071E+03   -0.74692E-05   -0.70201E-05  3136   0.154E-01    0.997E-03
DAV:  14    -0.575156238183E+03   -0.61125E-05   -0.60013E-05  3136   0.109E-01
   1 F= -.57515624E+03 E0= -.57515624E+03  d E =-.565653E-26
```

Its potentials at the cores, in eV, are Br −69.7793, Br −69.2014, Br −69.3507, Br −69.4033, Br −69.4226, Br −69.5866, Br −69.3732, Br −69.4915, Br −69.5868, Br −69.3358, Br −69.1595, Br −69.5405, Br −69.4681, Br −69.3243, Br −69.2643, Br −69.5243, Br −69.3211, Br −69.2402, Br −69.6415, Br −70.0036, Br −69.4715, Br −69.2713, Br −69.3888, Br −69.4010, Br −69.5222, Br −70.1303, Br −69.5033, Br −70.0382, Rb −59.8007, Rb −60.0562, Rb −59.9127, Sb −93.4972, Sb −92.4444, Sb −93.3018, Sb −93.4280 and Sb −92.4340. A shift in the table is the change in a level less the change in their mean.

| Strain | Energy change (meV) | Core potential (eV) | Valence top (eV) | Conduction bottom (eV) | Top's shift (meV) | Bottom's shift (meV) |
| --- | --- | --- | --- | --- | --- | --- |
| none | 0.0 | −71.9617 | −0.3072 | 0.6215 | 0.0 | 0.0 |
| +xx | −41.3 | −72.0263 | −0.3941 | 0.5588 | −22.3 | +1.9 |
| +yy | −44.4 | −72.0269 | −0.3743 | 0.5605 | −1.8 | +4.3 |
| +zz | −45.4 | −72.0282 | −0.3641 | 0.5376 | +9.7 | −17.3 |
| +yz | 2.6 | −71.9613 | −0.3078 | 0.6291 | −1.0 | +7.2 |
| +xz | 0.6 | −71.9609 | −0.3054 | 0.6224 | +1.0 | +0.1 |
| +xy | 2.1 | −71.9613 | −0.3094 | 0.6210 | −2.5 | −0.8 |

A deformation potential is the size of a level's shift over the strain. AMSET takes each level's own. To sum them up, each level counts by exp(−ΔE/30 meV), where ΔE is its distance from the edge. These levels have 74% of the weight at the holes' edge, with their potentials in eV:

| Level | k | ΔE (meV) | Weight | xx | yy | zz | yz | xz | xy |
| --- | --- | --- | --- | --- | --- | --- | --- | --- | --- |
| V1 | (0.333, −0.333, −0.333) | 0 | 0.058 | 2.36 | 0.18 | 0.88 | 0.10 | 0.06 | 0.36 |
| V1 | (−0.333, 0.333, 0.333) | 0 | 0.058 | 2.36 | 0.18 | 0.88 | 0.10 | 0.06 | 0.36 |
| V1 | (0.333, −0.333, 0) | 0 | 0.058 | 2.22 | 0.19 | 0.98 | 0.18 | 0.11 | 0.24 |
| V1 | (−0.333, 0.333, 0) | 0 | 0.058 | 2.22 | 0.19 | 0.98 | 0.18 | 0.11 | 0.24 |
| V1 | (0.333, −0.333, 0.333) | 6 | 0.048 | 2.27 | 0.12 | 1.05 | 0.17 | 0.10 | 0.30 |
| V1 | (−0.333, 0.333, −0.333) | 6 | 0.048 | 2.27 | 0.12 | 1.05 | 0.17 | 0.10 | 0.30 |
| V1 | (0.333, 0, 0) | 7 | 0.046 | 2.49 | 0.04 | 0.87 | 0.13 | 0.22 | 0.27 |
| V1 | (−0.333, 0, 0) | 7 | 0.046 | 2.49 | 0.04 | 0.87 | 0.13 | 0.22 | 0.27 |
| V1 | (0.333, 0.333, 0.333) | 10 | 0.042 | 2.35 | 0.11 | 0.93 | 0.11 | 0.13 | 0.36 |
| V1 | (−0.333, −0.333, −0.333) | 10 | 0.042 | 2.35 | 0.11 | 0.93 | 0.11 | 0.13 | 0.36 |
| V1 | (0.333, 0.333, −0.333) | 11 | 0.041 | 2.23 | 0.15 | 0.94 | 0.10 | 0.07 | 0.31 |
| V1 | (−0.333, −0.333, 0.333) | 11 | 0.041 | 2.23 | 0.15 | 0.94 | 0.10 | 0.07 | 0.31 |
| V1 | (0.333, 0, 0.333) | 13 | 0.038 | 2.35 | 0.01 | 1.01 | 0.16 | 0.17 | 0.26 |
| V1 | (−0.333, 0, −0.333) | 13 | 0.038 | 2.35 | 0.01 | 1.01 | 0.16 | 0.17 | 0.26 |
| V1 | (0.333, 0.333, 0) | 13 | 0.038 | 2.28 | 0.08 | 0.99 | 0.14 | 0.14 | 0.23 |
| V1 | (−0.333, −0.333, 0) | 13 | 0.038 | 2.28 | 0.08 | 0.99 | 0.14 | 0.14 | 0.23 |

The mean over all the levels is:

```
    2.06     0.25     0.14
    0.25     0.21     0.14
    0.14     0.14     0.94
```

These levels have 99% of the weight at the electrons' edge, with their potentials in eV:

| Level | k | ΔE (meV) | Weight | xx | yy | zz | yz | xz | xy |
| --- | --- | --- | --- | --- | --- | --- | --- | --- | --- |
| C1 | (0, 0, 0) | 0 | 0.347 | 0.19 | 0.43 | 1.73 | 0.72 | 0.01 | 0.08 |
| C1 | (0, 0, 0.333) | 4 | 0.300 | 0.19 | 0.52 | 1.61 | 0.72 | 0.28 | 0.16 |
| C1 | (0, 0, −0.333) | 4 | 0.300 | 0.19 | 0.52 | 1.61 | 0.72 | 0.28 | 0.16 |
| C1 | (0, 0.333, 0) | 113 | 0.008 | 0.10 | 0.13 | 1.51 | 0.47 | 0.15 | 0.06 |
| C1 | (0, −0.333, 0) | 113 | 0.008 | 0.10 | 0.13 | 1.51 | 0.47 | 0.15 | 0.06 |
| C1 | (0, 0.333, −0.333) | 114 | 0.008 | 0.07 | 0.00 | 1.42 | 0.51 | 0.32 | 0.11 |
| C1 | (0, −0.333, 0.333) | 114 | 0.008 | 0.07 | 0.00 | 1.42 | 0.51 | 0.32 | 0.11 |
| C1 | (0, 0.333, 0.333) | 134 | 0.004 | 0.17 | 0.11 | 1.63 | 0.40 | 0.10 | 0.04 |
| C1 | (0, −0.333, −0.333) | 134 | 0.004 | 0.17 | 0.11 | 1.63 | 0.40 | 0.10 | 0.04 |

The mean over all the levels is:

```
    0.19     0.13     0.18
    0.13     0.46     0.71
    0.18     0.71     1.65
```

### Mobility from the Boltzmann equation

AMSET 0.6.0 sums each state's rate of scattering into all the others, weighted by the overlaps of their orbitals (from the strained runs' mesh, without spin–orbit coupling), and then solves the Boltzmann equation with each state's own time. It counts polar optical phonons, from the permittivities and the one effective phonon above; sound waves, from the deformation potentials and the elastic constants; their piezoelectric fields; and ionised dopants, screened by the carriers. The carriers aren't allowed to screen the phonons' fields. To shorten its table of energies, AMSET is given a gap of 25 kT at most, which shows in the Fermi levels that it prints and lets heat excite too many carriers. That can spoil the conductivity and the Seebeck coefficient of the lightest doping, of which only the mobility is used. The elastic constants from the calculation of the elasticity, in GPa, were:

```
   16.3    10.3     8.5    -1.4     0.4    -1.9
   10.3    18.0     6.7     1.1     0.4    -0.2
    8.5     6.7    16.8     0.7     0.5     0.5
   -1.4     1.1     0.7     5.0     0.7    -0.5
    0.4     0.4     0.5     0.7     4.0     0.1
   -1.9    -0.2     0.5    -0.5     0.1     4.5
```

The piezoelectric constants from the calculation of the infrared response, in C/m², with rows for x, y and z and columns for the strains xx, yy, zz, yz, xz and xy, were:

```
    0.025     0.036     0.004    -0.053     0.045     0.025
    0.079    -0.005    -0.021     0.031     0.002     0.075
    0.052     0.006     0.072    -0.024     0.007    -0.022
```

For electrons at 300 K the rates were summed on a 19×15×15 mesh. Its first doping is so light that it stands for the pure crystal, and a negative one means electrons. AMSET printed:

```
DOS parameters:
  ├── emin: -0.10 eV
  ├── emax: 1.22 eV
  ├── dos weight: 2
  └── n points: 308
Generating tetrahedral DOS:
  └── time: 0.0871 s
Intrinsic DOS Fermi level: 0.3231 eV
Calculated Fermi levels:
  conc [cm⁻³]    temp [K]    E_fermi [eV]
-------------  ----------  --------------
    -1.00e+15         300          0.3620
    -3.00e+17         300          0.5020
    -1.00e+18         300          0.5332
    -3.00e+18         300          0.5619
    -1.00e+19         300          0.5939
    -3.00e+19         300          0.6251
    -1.00e+20         300          0.6662
    -3.00e+20         300          0.7251
    -1.00e+21         300          0.8399
Calculated Fermi–Dirac cut-offs:
  ├── min: -0.067 eV
  └── max: 1.017 eV
Scattering mechanisms to be calculated: ADP, IMP, PIE, POP
Initializing deformation potential interpolator
Inverse screening length (β) and impurity concentration (Nᵢᵢ):
  conc [cm⁻³]    temp [K]    β² [a₀⁻²]    Nᵢᵢ [cm⁻³]
-------------  ----------  -----------  ------------
    -1.00e+15         300     4.61e-07      1.00e+15
    -3.00e+17         300     8.25e-05      3.00e+17
    -1.00e+18         300     2.74e-04      1.00e+18
    -3.00e+18         300     8.13e-04      3.00e+18
    -1.00e+19         300     2.62e-03      1.00e+19
    -3.00e+19         300     7.12e-03      3.00e+19
    -1.00e+20         300     1.75e-02      1.00e+20
    -3.00e+20         300     2.98e-02      3.00e+20
    -1.00e+21         300     5.77e-02      1.00e+21
Initializing POP scattering
  ├── average N_po: 1.8647
  ├── ω_po: 16.86 2π THz
  └── ħω: 0.0111 eV
Forking 16 processes to calculate scattering
  └── time: 1.4599 s
Scattering information:
  └── # ir k-points: 2138
Calculating rates for spin-up band 1
  ├── # k-points within Fermi–Dirac cut-offs: 4275
  └── time: 524.9803 s
Calculating rates for spin-up band 2
  ├── # k-points within Fermi–Dirac cut-offs: 4275
  └── time: 607.2763 s
Calculating rates for spin-up band 3
  ├── # k-points within Fermi–Dirac cut-offs: 4275
  └── time: 637.2700 s
Calculating rates for spin-up band 4
  ├── # k-points within Fermi–Dirac cut-offs: 0
  └── time: 0.0019 s
Interpolating missing scattering rates
  └── time: 0.0895 s
Filling scattering rates [s⁻¹] outside FD cutoffs with:
  conc [cm⁻³]    temp [K]       ADP       IMP       PIE       POP
-------------  ----------  --------  --------  --------  --------
    -1.00e+15         300  6.80e+13  4.88e+11  1.30e+13  7.19e+14
    -3.00e+17         300  6.80e+13  1.23e+13  1.30e+13  7.19e+14
    -1.00e+18         300  6.80e+13  2.42e+13  1.30e+13  7.19e+14
    -3.00e+18         300  6.80e+13  4.45e+13  1.30e+13  7.19e+14
    -1.00e+19         300  6.80e+13  8.09e+13  1.30e+13  7.19e+14
    -3.00e+19         300  6.80e+13  1.26e+14  1.30e+13  7.19e+14
    -1.00e+20         300  6.80e+13  1.99e+14  1.30e+13  7.19e+14
    -3.00e+20         300  6.80e+13  3.53e+14  1.30e+13  7.19e+14
    -1.00e+21         300  6.80e+13  5.60e+14  1.30e+13  7.19e+14
Calculating conductivity, Seebeck, and electronic thermal conductivity
  └── time: 0.0851 s
Calculating overall mobility
  └── time: 0.0845 s
Average conductivity (σ), Seebeck (S) and mobility (μ) results:
  conc [cm⁻³]    temp [K]    σ [S/m]    S [µV/K]    μ [cm²/Vs]
-------------  ----------  ---------  ----------  ------------
    -1.00e+15         300   6.07e-02   -1.06e+03           2.8
    -3.00e+17         300   1.29e+01   -6.57e+02           2.7
    -1.00e+18         300   4.20e+01   -5.56e+02           2.6
    -3.00e+18         300   1.22e+02   -4.63e+02           2.5
    -1.00e+19         300   3.91e+02   -3.60e+02           2.4
    -3.00e+19         300   1.13e+03   -2.65e+02           2.4
    -1.00e+20         300   3.56e+03   -1.62e+02           2.2
    -3.00e+20         300   8.61e+03   -6.64e+01           1.8
    -1.00e+21         300   5.90e+03    7.00e+01           0.4
```

Without the dopants' scattering, the mobility that it returned for the pure crystal is, in cm²/(V s):

```
    3.76    -0.27    -0.04
   -0.27     4.54     0.06
   -0.04     0.06     0.06
```

Its mean is 2.79, and a coarser mesh of 15×11×11 gives 2.95. Single entries are less sure, and any that symmetry forbids come from the mesh. By how much the mobility falls as each cause's rates rise, the scattering is 94% by polar optical phonons, 4% by sound waves' deformation of the bands and 2% by sound waves' piezoelectric fields. With a mass of 1.55 mₑ the time between collisions is τ = μm/e = 2.5 fs. The thermal speed √(3kT/m) is 0.94 Å/fs, so the free path is 2.3 Å. That is no more than an atomic spacing, so the Boltzmann equation has failed here, and the value shows only that the mobility is low. AMSET's two meshes together took 2285 s on 16 CPUs (AMD EPYC).

| Electrons per cm³ | Fermi level into the band (eV) | μ xx | μ yy | μ zz | Mean μ | Mean without the dopants' scattering |
| --- | --- | --- | --- | --- | --- | --- |
| 3×10¹⁷ | −0.144 | 3.62 | 4.38 | 0.0591 | 2.69 | 2.79 |
| 10¹⁸ | −0.113 | 3.53 | 4.27 | 0.0574 | 2.62 | 2.78 |
| 3×10¹⁸ | −0.084 | 3.42 | 4.14 | 0.0556 | 2.54 | 2.78 |
| 10¹⁹ | −0.052 | 3.30 | 3.97 | 0.0534 | 2.44 | 2.76 |
| 3×10¹⁹ | −0.021 | 3.18 | 3.84 | 0.0514 | 2.36 | 2.72 |
| 10²⁰ | +0.020 | 2.98 | 3.64 | 0.0480 | 2.22 | 2.63 |
| 3×10²⁰ | +0.079 | 2.40 | 2.93 | 0.0410 | 1.79 | 2.30 |
| 10²¹ | +0.194 | 0.620 | 0.469 | 0.0154 | 0.368 | 0.570 |

For electrons at 600 K the rates were summed on a 13×11×11 mesh. Its first doping is so light that it stands for the pure crystal, and a negative one means electrons. AMSET printed:

```
Average conductivity (σ), Seebeck (S) and mobility (μ) results:
  conc [cm⁻³]    temp [K]    σ [S/m]    S [µV/K]    μ [cm²/Vs]
-------------  ----------  ---------  ----------  ------------
    -1.00e+15         600   3.27e-02   -1.05e+03           1.0
    -3.00e+17         600   4.86e+00   -6.98e+02           1.0
    -1.00e+18         600   1.60e+01   -5.95e+02           1.0
    -3.00e+18         600   4.72e+01   -5.01e+02           1.0
    -1.00e+19         600   1.52e+02   -3.98e+02           1.0
    -3.00e+19         600   4.36e+02   -3.03e+02           0.9
    -1.00e+20         600   1.32e+03   -1.96e+02           0.8
    -3.00e+20         600   3.09e+03   -9.38e+01           0.6
    -1.00e+21         600   3.23e+03    4.15e+01           0.2
```

Without the dopants' scattering, the mobility that it returned for the pure crystal is, in cm²/(V s):

```
    1.39    -0.10    -0.01
   -0.10     1.66     0.01
   -0.01     0.01     0.02
```

Its mean is 1.03, and a coarser mesh of 11×9×9 gives 1.03. By how much the mobility falls as each cause's rates rise, the scattering is 94% by polar optical phonons, 5% by sound waves' deformation of the bands and 1% by sound waves' piezoelectric fields. With a mass of 2.06 mₑ the time between collisions is τ = μm/e = 1.2 fs. The thermal speed √(3kT/m) is 1.1 Å/fs, so the free path is 1.4 Å. That is no more than an atomic spacing, so the Boltzmann equation has failed here, and the value shows only that the mobility is low. AMSET's two meshes together took 1033 s on 16 CPUs (AMD EPYC).

| Electrons per cm³ | Fermi level into the band (eV) | μ xx | μ yy | μ zz | Mean μ | Mean without the dopants' scattering |
| --- | --- | --- | --- | --- | --- | --- |
| 3×10¹⁷ | −0.334 | 1.37 | 1.64 | 0.0240 | 1.01 | 1.02 |
| 10¹⁸ | −0.271 | 1.36 | 1.62 | 0.0237 | 0.999 | 1.02 |
| 3×10¹⁸ | −0.214 | 1.33 | 1.59 | 0.0233 | 0.982 | 1.02 |
| 10¹⁹ | −0.151 | 1.29 | 1.54 | 0.0226 | 0.951 | 1.02 |
| 3×10¹⁹ | −0.092 | 1.24 | 1.46 | 0.0216 | 0.908 | 0.998 |
| 10²⁰ | −0.023 | 1.13 | 1.33 | 0.0200 | 0.826 | 0.934 |
| 3×10²⁰ | +0.056 | 0.888 | 1.02 | 0.0167 | 0.642 | 0.752 |
| 10²¹ | +0.184 | 0.306 | 0.290 | 0.00752 | 0.201 | 0.261 |

For electrons at 900 K the rates were summed on a 13×11×11 mesh. Its first doping is so light that it stands for the pure crystal, and a negative one means electrons. AMSET printed:

```
Average conductivity (σ), Seebeck (S) and mobility (μ) results:
  conc [cm⁻³]    temp [K]    σ [S/m]    S [µV/K]    μ [cm²/Vs]
-------------  ----------  ---------  ----------  ------------
    -1.00e+15         900   1.87e-02   -1.03e+03           0.5
    -3.00e+17         900   2.15e+00   -7.21e+02           0.4
    -1.00e+18         900   7.12e+00   -6.17e+02           0.4
    -3.00e+18         900   2.11e+01   -5.23e+02           0.4
    -1.00e+19         900   6.84e+01   -4.19e+02           0.4
    -3.00e+19         900   1.96e+02   -3.24e+02           0.4
    -1.00e+20         900   5.94e+02   -2.18e+02           0.4
    -3.00e+20         900   1.41e+03   -1.16e+02           0.3
    -1.00e+21         900   1.92e+03    1.26e+01           0.1
```

Without the dopants' scattering, the mobility that it returned for the pure crystal is, in cm²/(V s):

```
    0.62    -0.05     0.00
   -0.05     0.72     0.00
    0.00     0.00     0.01
```

Its mean is 0.453, and a coarser mesh of 11×9×9 gives 0.456. By how much the mobility falls as each cause's rates rise, the scattering is 94% by polar optical phonons, 5% by sound waves' deformation of the bands and 1% by sound waves' piezoelectric fields. With a mass of 2.95 mₑ the time between collisions is τ = μm/e = 0.76 fs. The thermal speed √(3kT/m) is 1.2 Å/fs, so the free path is 0.89 Å. That is no more than an atomic spacing, so the Boltzmann equation has failed here, and the value shows only that the mobility is low. AMSET's two meshes together took 1058 s on 16 CPUs (AMD EPYC).

| Electrons per cm³ | Fermi level into the band (eV) | μ xx | μ yy | μ zz | Mean μ | Mean without the dopants' scattering |
| --- | --- | --- | --- | --- | --- | --- |
| 3×10¹⁷ | −0.546 | 0.616 | 0.716 | 0.0117 | 0.448 | 0.452 |
| 10¹⁸ | −0.452 | 0.612 | 0.710 | 0.0116 | 0.444 | 0.452 |
| 3×10¹⁸ | −0.367 | 0.604 | 0.700 | 0.0114 | 0.439 | 0.451 |
| 10¹⁹ | −0.273 | 0.589 | 0.681 | 0.0111 | 0.427 | 0.449 |
| 3×10¹⁹ | −0.186 | 0.564 | 0.650 | 0.0106 | 0.408 | 0.440 |
| 10²⁰ | −0.086 | 0.515 | 0.587 | 0.00985 | 0.371 | 0.412 |
| 3×10²⁰ | +0.016 | 0.413 | 0.462 | 0.00830 | 0.294 | 0.337 |
| 10²¹ | +0.166 | 0.176 | 0.180 | 0.00438 | 0.120 | 0.146 |

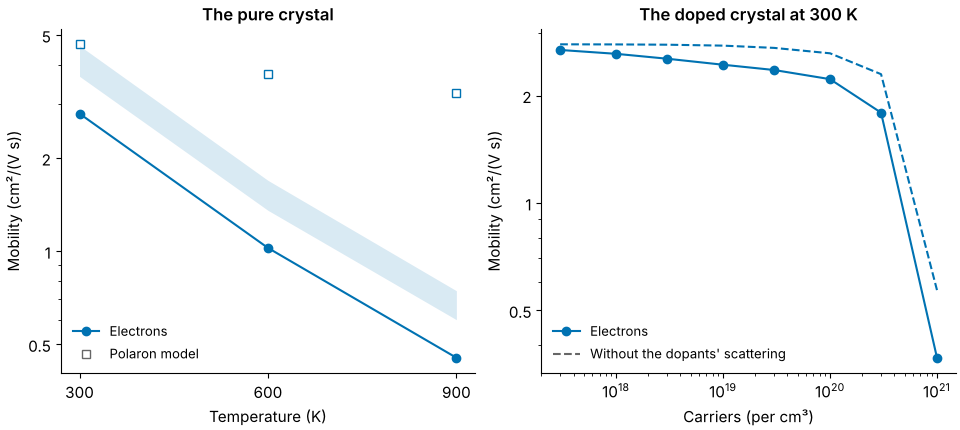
The mobility of electrons in Rb3Sb5Br28 (S1), from the Boltzmann equation with calculated scattering rates. Lines are means over the three directions, and the shading on the left runs from the worst direction to the best, leaving out any along which the mass is over 3 at 300 K. Open squares are the polaron model's values, which count polar phonons alone and keep the mass at 300 K. On the right each carrier comes from one singly charged dopant. The free path is too short for the Boltzmann equation for electrons at 300, 600 and 900 K.

### Rates of scattering

A carrier can emit a polar phonon only once it has that much energy, so that rate steps up there. Dopants scatter slow carriers most.

At 300 K AMSET returned these rates for electrons, per ps, averaged over the states in each range of energy. The dopants' are for 10¹⁹ per cm³.

| Energy from the edge (eV) | States | Deformation | Dopants | Piezoelectric | Polar phonons |
| --- | --- | --- | --- | --- | --- |
| 0.006 | 63 | 14.3 | 167 | 15.6 | 255 |
| 0.014 | 78 | 18.2 | 150 | 12.5 | 339 |
| 0.024 | 112 | 17.8 | 84.6 | 7.48 | 502 |
| 0.033 | 70 | 16.8 | 61.3 | 6.06 | 472 |
| 0.044 | 114 | 16.6 | 43.9 | 5.05 | 429 |
| 0.052 | 88 | 16.8 | 36.9 | 4.46 | 417 |
| 0.062 | 94 | 16.1 | 29.2 | 3.98 | 398 |
| 0.073 | 104 | 16.2 | 24.3 | 3.56 | 382 |
| 0.082 | 146 | 17.0 | 21.6 | 3.44 | 378 |
| 0.093 | 72 | 17.0 | 19.2 | 3.40 | 369 |
| 0.102 | 106 | 17.7 | 17.5 | 3.29 | 369 |
| 0.112 | 134 | 18.3 | 16.9 | 3.35 | 370 |
| 0.120 | 144 | 20.0 | 16.4 | 3.35 | 372 |
| 0.132 | 94 | 21.4 | 17.0 | 3.65 | 384 |
| 0.141 | 170 | 23.6 | 17.9 | 3.93 | 397 |
| 0.150 | 148 | 26.6 | 21.1 | 4.46 | 419 |
| 0.160 | 184 | 31.5 | 25.7 | 5.11 | 453 |
| 0.171 | 180 | 37.5 | 44.6 | 7.31 | 543 |
| 0.179 | 260 | 50.6 | 100 | 14.3 | 566 |
| 0.189 | 252 | 52.5 | 74.8 | 12.0 | 627 |
| 0.199 | 262 | 52.8 | 86.3 | 13.3 | 620 |
| 0.208 | 200 | 45.3 | 48.7 | 8.04 | 666 |
| 0.218 | 248 | 52.3 | 65.6 | 10.7 | 728 |
| 0.228 | 286 | 69.0 | 147 | 20.1 | 799 |

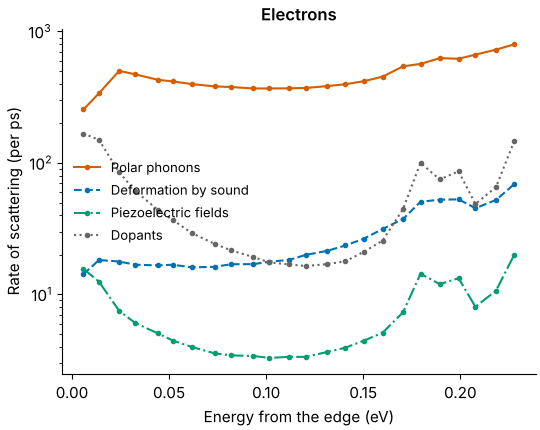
The rates at which electrons in Rb3Sb5Br28 (S1) are scattered at 300 K, by cause, averaged over the states at each energy. The dopants' rate is for the doping that the table gives.

### The undoped crystal, and its dopants

A band holds carriers as N = 2(m kT/2πħ²)^(3/2) levels at its edge would, with m the density-of-states mass above. Heat then excites nᵢ = √(N_c N_v) exp(−E_g/2kT) of each kind. The gap is 0.904 + 1.383 = 2.287 eV, with the correction from the dielectric-dependent hybrid of r²SCAN, and is kept at its value for atoms at rest. Hybrids differ in how much exact exchange they mix in, and so in the gap. In the calculation of this polymorph's optics, HSE06 widens it by 1.588 − 0.927 = 0.661 eV. That would multiply nᵢ at 300 K by exp((1.383 − 0.661) eV/2kT), which is about 1.2×10⁶, and shows how uncertain nᵢ is.

| T (K) | N_c (per cm³) | N_v (per cm³) | E_g/2kT | nᵢ (per cm³) | Fermi level above the valence top (eV) |
| --- | --- | --- | --- | --- | --- |
| 300 | 8.42×10¹⁹ | 4.52×10²⁰ | 44.22 | 12.1 | 1.165 |
| 600 | 1.99×10²⁰ | 9.22×10²⁰ | 22.11 | 1.07×10¹¹ | 1.183 |
| 900 | 3.44×10²⁰ | 1.40×10²¹ | 14.74 | 2.75×10¹⁴ | 1.198 |

A singly charged acceptor that kept the band's shape would hold one of its holes as a hydrogen atom does. With the mean static permittivity of 7.120, it is bound by 13.606 eV × 8.12/7.120² = 2180 meV, at a radius of 0.529 Å × 7.120/8.12 = 0.46 Å. That is under 5 Å, too small for this picture, so the real level depends on the dopant and is likely to be deep.

A singly charged donor that kept the band's shape would hold one of its electrons as a hydrogen atom does. With the mean static permittivity of 7.120, it is bound by 13.606 eV × 1.55/7.120² = 416 meV, at a radius of 0.529 Å × 7.120/1.55 = 2.4 Å. That is under 5 Å, too small for this picture, so the real level depends on the dopant and is likely to be deep.

Doping fills the band, which moves the absorption edge up once the Fermi level is inside it, and the free carriers reflect light below their plasma energy ħ√((σ/τ)/(ε_vac ε∞)), where ε_vac is the vacuum's permittivity. Carriers with a mass over 3 are left out. With a mean ε∞ of 4.33, at 300 K:

| Carriers | Per cm³ | Fermi level into the band (eV) | Mean σ/τ (10¹⁶ S/(m s)) | Plasma energy (eV) |
| --- | --- | --- | --- | --- |
| electrons | 10¹⁸ | −0.114 | 1.82 | 0.0143 |
| electrons | 10¹⁹ | −0.054 | 18.1 | 0.0452 |
| electrons | 10²⁰ | +0.019 | 173 | 0.140 |
| electrons | 10²¹ | +0.194 | 496 | 0.237 |

### The Hall effect

With one kind of carrier alone, a Hall measurement gives n/r in place of the carriers' density n. With one time between collisions, the factor r is 1 for a single parabolic band, and departs from it where bands are warped or where light and heavy carriers conduct together. The sums were taken on a mesh of 63×45×45. For each carrier, S is the sum of v²(−∂f/∂E) along an axis, in 1/mₑ, and A is that of the slopes times the band's curvature in the plane of two axes, in 1/mₑ². For a field along axis 3, r₃ = A₁₂/(S₁S₂), and likewise for the others. None is given where the carriers would have to move along an axis with a mass over 3, since they would hop. A time that changes with energy would raise r.

For electrons, axes 1, 2 and 3 lie along [1 −1 0], (−0.96, −0.29, 0.00) and (0.01, −0.01, 1.00).

| T (K) | Per cm³ | S₁ | S₂ | S₃ | A₂₃ | A₁₃ | A₁₂ | r₃ |
| --- | --- | --- | --- | --- | --- | --- | --- | --- |
| 300 | 10¹⁷ | 1.070 | 0.8525 | 0.01415 | 0.01090 | 0.002572 | 0.9295 | 1.02 |
| 300 | 10¹⁹ | 1.066 | 0.8482 | 0.01403 | 0.01070 | 0.002429 | 0.9216 | 1.02 |
| 300 | 10²⁰ | 1.023 | 0.8057 | 0.01325 | 0.009094 | 0.001430 | 0.8457 | 1.03 |
| 600 | 10¹⁷ | 0.7993 | 0.6419 | 0.01186 | 0.006231 | −1.805×10⁻⁴ | 0.6154 | 1.20 |
| 600 | 10¹⁹ | 0.7936 | 0.6374 | 0.01181 | 0.006133 | −2.383×10⁻⁴ | 0.6088 | 1.20 |
| 600 | 10²⁰ | 0.7390 | 0.5958 | 0.01139 | 0.005272 | −7.359×10⁻⁴ | 0.5478 | 1.24 |
| 900 | 10¹⁷ | 0.5531 | 0.4528 | 0.009558 | 0.003586 | −0.001046 | 0.3923 | 1.57 |
| 900 | 10¹⁹ | 0.5486 | 0.4494 | 0.009519 | 0.003532 | −0.001069 | 0.3880 | 1.57 |
| 900 | 10²⁰ | 0.5079 | 0.4185 | 0.009161 | 0.003065 | −0.001252 | 0.3499 | 1.65 |

### Limits

A mass's error bar is its largest change when a tenth of the k-points is left out of the fit. An error bar on a value with calculated scattering is its change on a coarser mesh. That covers the sampling alone, and not the functional or the model. The electrons' coupling to polar phonons is α = 3.9, and AMSET's rates are only of the first order in it, so their mobility from the Boltzmann equation is rough. Along (0.01, −0.01, 1.00) the electrons' mass is over 3, so their motion that way would be by hopping, and band transport's values along it aren't to be believed. At 300, 600 and 900 K the electrons' free path is no more than an atomic spacing, so the Boltzmann equation fails there, with all that rests on it. Spin–orbit coupling is left out of S1, though heavy elements make up much of a band edge in the run that relaxed the cell, so that side's mass is uncertain. No Boltzmann mobility is given for holes. The holes' conductivity mass is over 3 electron masses, so they would go only about an atomic spacing between collisions, and band transport doesn't describe them. Scattering by optical phonons' short-range forces, by other defects and by grain boundaries is left out, which makes a mobility too high. AMSET counts each collision with a polar phonon in full, though most only deflect a carrier slightly, which makes it too low. These mobilities are of carriers that stay in their bands. One that traps itself on a site hops in every direction, and its band's mobility then doesn't apply. AMSET can't tell whether that happens. Whether the crystal can be doped is a question for its defects.

Further known sources of error: a numerical error that none of the above covers.

## The gap against temperature of Rb3Sb5Br28 in polymorph S1

Structure: S1 (P1), 36 atoms

Atoms move even at 0 K, and that moves the band edges. The shift is found here by freezing the motion. In a supercell every phonon is given its root mean square amplitude at a temperature, with a random sign, and DFT gives the levels of that one arrangement. Each pattern of signs is calculated forward and reversed, which cancels every term that is odd in the displacements, and several patterns show how much is left of the cross terms between modes. The same signs serve at every temperature. Freezing the atoms is sound between levels that lie far more than a phonon's energy apart, and is rough for closer ones.

The levels are from VASP with r²SCAN+rVV10 at a cutoff of 500 eV. The density is summed at the one wave vector (¼, ¼, ¼) of the supercell, which can split degenerate levels a little, and the wave vectors of the band edges are added with no weight. The weighted point alone sets the Fermi level, so the occupations that VASP prints at the others mean nothing, and the edges are found by counting bands. Only differences from the same supercell at rest are used. A single edge's shift is measured from the cell's mean electrostatic potential, and only the gap's is free of that reference.

### The supercells and their phonons

A displaced supercell samples only the phonons whose waves fit it, so it should be wide in every direction. Among the multiples of the cell of its size, the roundest was taken, and a smaller one to show how much the size matters.

| Supercell | Atoms | Rows, in the cell's vectors | Lengths (Å) | Volume (Å³) |
| --- | --- | --- | --- | --- |
| Main | 72 | 1 −1 0; 1 0 −1; 1 0 1 | 12.97, 13.38, 17.70 | 2492 |
| Small | 36 | −1 0 0; 0 0 −1; 0 −1 0 | 9.08, 12.80, 12.86 | 1246 |

The phonons come from PET-MAD, a potential learned from r²SCAN, which is the one meant here unless another is named, by displacements of 0.02 Å at DFT's lattice. Its atoms were first relaxed, and moved by at most 0.138 Å. The modes are then laid on DFT's own positions. The main supercell has 213 modes besides the translations, all real. Their frequencies in THz are:

```
0.46 0.50 0.51 0.57 0.59 0.60 0.64 0.66 0.71 0.72 0.72 0.73 0.76 0.77 0.79 0.81
0.85 0.85 0.88 0.90 0.93 0.95 0.96 0.98 0.99 1.01 1.01 1.03 1.04 1.09 1.10 1.10
1.11 1.12 1.12 1.17 1.19 1.21 1.22 1.23 1.24 1.25 1.26 1.28 1.30 1.32 1.33 1.34
1.36 1.37 1.38 1.40 1.42 1.43 1.44 1.47 1.48 1.50 1.52 1.52 1.53 1.56 1.57 1.58
1.61 1.63 1.64 1.66 1.69 1.69 1.72 1.73 1.76 1.77 1.79 1.80 1.81 1.84 1.86 1.88
1.89 1.91 1.91 1.95 2.01 2.06 2.08 2.15 2.16 2.18 2.19 2.22 2.22 2.25 2.30 2.31
2.31 2.36 2.36 2.37 2.38 2.40 2.40 2.45 2.46 2.50 2.53 2.54 2.57 2.61 2.62 2.63
2.63 2.69 2.71 2.76 2.78 2.80 2.81 2.92 2.94 3.02 3.03 3.03 3.04 3.06 3.08 3.09
3.10 3.15 3.16 3.17 3.20 3.21 3.21 3.23 3.23 3.26 3.27 3.29 3.34 3.34 3.36 3.42
3.43 3.46 3.47 3.49 3.52 3.53 3.56 3.57 3.59 3.62 3.65 3.65 3.67 3.68 3.69 3.84
3.86 4.84 4.84 4.87 4.88 4.96 5.01 5.04 5.05 5.10 5.14 5.17 5.19 5.50 5.52 5.54
5.58 5.68 5.71 6.45 6.46 6.48 6.50 6.59 6.60 6.64 6.68 6.70 6.76 6.78 6.82 6.88
6.91 6.94 6.95 7.00 7.05 7.10 7.17 7.18 7.26 7.26 7.28 7.31 7.33 7.37 7.38 7.45
7.46 8.04 8.05 8.19 8.19
```

A mode of angular frequency ω has the mean square amplitude σ² = (ħ/2ω) coth(ħω/2kT), in coordinates weighted by the square root of the mass. Summed over the modes, that gives each element's root mean square displacement along one axis, in pm:

| T (K) | Br | Rb | Sb |
| --- | --- | --- | --- |
| 0 | 5.7 | 6.2 | 4.3 |
| 75 | 9.5 | 10.1 | 7.6 |
| 150 | 13.1 | 13.9 | 10.5 |
| 300 | 18.4 | 19.5 | 14.7 |
| 600 | 25.9 | 27.6 | 20.7 |

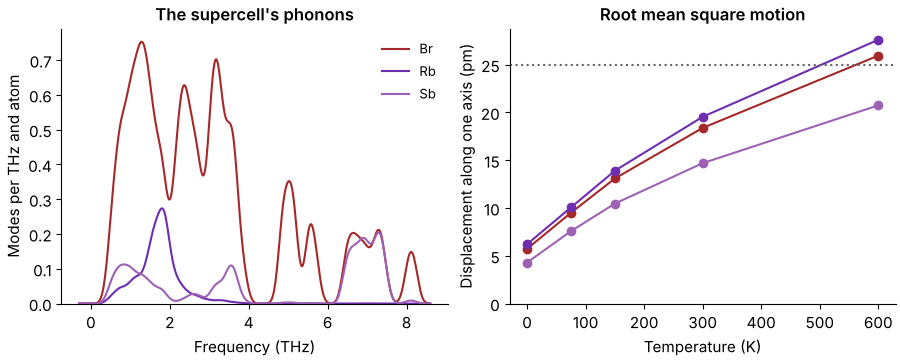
The phonons from which the supercell of 72 atoms is displaced, divided among the elements by their shares of each mode's kinetic energy (left), and each element's harmonic motion (right). Temperatures at which any element passes the dotted line aren't used.

Harmonic motion is taken as a guide only up to 25 pm, and the supercells are displaced as at 0, 150 and 300 K.

### The main supercell, of 72 atoms

At rest its 596 electrons fill 298 bands. VASP's settings, its cycles and its levels round the gap were:

```
ENCUT = 500
EDIFF = 2.16e-05
NBANDS = 363
ISMEAR = 0
SIGMA = 0.02
METAGGA = R2SCAN
LUSE_VDW = True
BPARAM = 11.95
CPARAM = 0.0093
ISYM = -1
```

```
       N       E                     dE             d eps       ncg     rms          rms(c)
DAV:   1    -0.113351783383E+04   -0.11335E+04   -0.13777E+01  4155   0.179E+01    0.205E+01
DAV:   2    -0.113277459911E+04    0.74323E+00   -0.29840E+00  3930   0.147E+01    0.138E+01
DAV:   3    -0.113281836207E+04   -0.43763E-01   -0.18036E+00  4185   0.847E+00    0.529E+00
DAV:   4    -0.113272464016E+04    0.93722E-01   -0.56060E-01  3780   0.517E+00    0.185E+00
DAV:   5    -0.113272868811E+04   -0.40480E-02   -0.10100E-01  4455   0.118E+00    0.125E+00
DAV:   6    -0.113272764137E+04    0.10467E-02   -0.21052E-02  4455   0.643E-01    0.825E-01
DAV:   7    -0.113272761399E+04    0.27387E-04   -0.57391E-03  4500   0.208E-01    0.591E-01
DAV:   8    -0.113272597324E+04    0.16407E-02   -0.35107E-03  4380   0.224E-01    0.135E+00
DAV:   9    -0.113272611446E+04   -0.14122E-03   -0.16894E-03  4260   0.888E-02    0.888E-01
DAV:  10    -0.113272606131E+04    0.53151E-04   -0.54826E-04  3795   0.634E-02    0.564E-01
DAV:  11    -0.113272601214E+04    0.49167E-04   -0.32386E-04  3045   0.110E-01    0.949E-02
DAV:  12    -0.113272602746E+04   -0.15322E-04   -0.10500E-04  2235   0.523E-02
   1 F= -.11327260E+04 E0= -.11327260E+04  d E =-.667324E-15
```

```
 k-point     3 :       0.0000    0.0000    0.0000
  band No.  band energies     occupation
    293      -0.5727      2.00000
    294      -0.5083      2.00000
    295      -0.4539      2.00000
    296      -0.3856      2.00000
    297      -0.3681      2.00000
    298      -0.2965      1.99999
    299       0.6103      0.00000
    300       0.8404      0.00000
    301       0.9654      0.00000
    302       1.0152      0.00000
    303       1.0946      0.00000
    304       1.1649      0.00000
```

In the supercell's zone the valence edge lies at Γ, and the conduction edge at Γ. The gap at rest is 0.6103 − (−0.2965) = 0.9068 eV, the energy is −1132.7260 eV, and the root mean square force 0.013 eV/Å.

Vibrations mix levels that are closer than a phonon's energy, which here reaches 34 meV. So each edge is followed as the mean of a group of levels, cut off at the widest spacing that starts within 35 meV of the edge and ends beyond 35 meV. That is one level for the valence edge, at −0.2965 eV, and one level for the conduction edge, at 0.6103 eV. Their separation at rest is 0.9068 eV, and its change is taken as the gap's shift.

#### Main supercell at 0 K

Pattern 1, forward: 12 cycles, energy −1132.0404 eV, root mean square force 0.252 eV/Å.

```
 k-point     3 :       0.0000    0.0000    0.0000
  band No.  band energies     occupation
    293      -0.5331      2.00000
    294      -0.4936      2.00000
    295      -0.4508      2.00000
    296      -0.3824      2.00000
    297      -0.3038      2.00000
    298      -0.2762      2.00000
    299       0.5997      0.00000
    300       0.8257      0.00000
    301       0.9835      0.00000
    302       1.0163      0.00000
    303       1.1182      0.00000
    304       1.1907      0.00000
```

Pattern 1, reversed: 12 cycles, energy −1132.0508 eV, root mean square force 0.241 eV/Å.

```
 k-point     3 :       0.0000    0.0000    0.0000
  band No.  band energies     occupation
    293      -0.5294      2.00000
    294      -0.4700      2.00000
    295      -0.4221      2.00000
    296      -0.3826      2.00000
    297      -0.3528      2.00000
    298      -0.2594      1.99999
    299       0.5636      0.00000
    300       0.7871      0.00000
    301       0.8698      0.00000
    302       1.0400      0.00000
    303       1.0756      0.00000
    304       1.2303      0.00000
```

Pattern 2, forward: 13 cycles, energy −1132.0409 eV, root mean square force 0.240 eV/Å.

```
 k-point     3 :       0.0000    0.0000    0.0000
  band No.  band energies     occupation
    293      -0.5237      2.00000
    294      -0.4954      2.00000
    295      -0.4294      2.00000
    296      -0.3461      2.00000
    297      -0.3150      2.00000
    298      -0.2501      1.99962
    299       0.6193      0.00000
    300       0.8430      0.00000
    301       0.9357      0.00000
    302       1.0223      0.00000
    303       1.0717      0.00000
    304       1.1620      0.00000
```

Pattern 2, reversed: 12 cycles, energy −1132.0616 eV, root mean square force 0.237 eV/Å.

```
 k-point     3 :       0.0000    0.0000    0.0000
  band No.  band energies     occupation
    293      -0.5598      2.00000
    294      -0.5054      2.00000
    295      -0.4588      2.00000
    296      -0.4085      2.00000
    297      -0.3772      2.00000
    298      -0.3220      2.00000
    299       0.5627      0.00000
    300       0.7814      0.00000
    301       0.9370      0.00000
    302       0.9929      0.00000
    303       1.0917      0.00000
    304       1.2379      0.00000
```

Pattern 3, forward: 12 cycles, energy −1132.0539 eV, root mean square force 0.247 eV/Å.

```
 k-point     3 :       0.0000    0.0000    0.0000
  band No.  band energies     occupation
    293      -0.5453      2.00000
    294      -0.4729      2.00000
    295      -0.4077      2.00000
    296      -0.3876      2.00000
    297      -0.2890      2.00000
    298      -0.2522      2.00000
    299       0.5983      0.00000
    300       0.8411      0.00000
    301       0.9435      0.00000
    302       1.0171      0.00000
    303       1.0357      0.00000
    304       1.1647      0.00000
```

Pattern 3, reversed: 12 cycles, energy −1132.0695 eV, root mean square force 0.232 eV/Å.

```
 k-point     3 :       0.0000    0.0000    0.0000
  band No.  band energies     occupation
    293      -0.5789      2.00000
    294      -0.5090      2.00000
    295      -0.4586      2.00000
    296      -0.4425      2.00000
    297      -0.3606      2.00000
    298      -0.3106      2.00000
    299       0.5829      0.00000
    300       0.8176      0.00000
    301       0.9180      0.00000
    302       0.9901      0.00000
    303       1.1665      0.00000
    304       1.2423      0.00000
```

| Pattern | Separation, forward (eV) | Reversed (eV) | Their mean (eV) | Less that at rest (meV) | Valence edge's shift (meV) | Conduction edge's shift (meV) |
| --- | --- | --- | --- | --- | --- | --- |
| 1 | 0.8759 | 0.8230 | 0.8495 | −57.3 | +28.7 | −28.6 |
| 2 | 0.8694 | 0.8847 | 0.8770 | −29.7 | +10.4 | −19.3 |
| 3 | 0.8505 | 0.8935 | 0.8720 | −34.8 | +15.1 | −19.7 |

The mean shift of the gap is −40.6 meV, with a standard error of 8.5 meV over the 3 patterns.

#### Main supercell at 150 K

Pattern 1, forward: 13 cycles, energy −1131.1623 eV, root mean square force 0.298 eV/Å.

```
 k-point     3 :       0.0000    0.0000    0.0000
  band No.  band energies     occupation
    293      -0.5070      2.00000
    294      -0.4749      2.00000
    295      -0.4417      2.00000
    296      -0.3867      2.00000
    297      -0.3042      2.00000
    298      -0.2008      2.00000
    299       0.5710      0.00000
    300       0.7838      0.00000
    301       0.9661      0.00000
    302       1.0058      0.00000
    303       1.1387      0.00000
    304       1.1895      0.00000
```

Pattern 1, reversed: 12 cycles, energy −1131.0957 eV, root mean square force 0.300 eV/Å.

```
 k-point     3 :       0.0000    0.0000    0.0000
  band No.  band energies     occupation
    293      -0.4735      2.00000
    294      -0.4384      2.00000
    295      -0.3746      2.00000
    296      -0.3465      2.00000
    297      -0.3150      2.00000
    298      -0.2178      2.00000
    299       0.5180      0.00000
    300       0.7079      0.00000
    301       0.8174      0.00000
    302       1.0217      0.00000
    303       1.0743      0.00000
    304       1.2237      0.00000
```

Pattern 2, forward: 13 cycles, energy −1131.0898 eV, root mean square force 0.293 eV/Å.

```
 k-point     3 :       0.0000    0.0000    0.0000
  band No.  band energies     occupation
    293      -0.4732      2.00000
    294      -0.4571      2.00000
    295      -0.4165      2.00000
    296      -0.3165      2.00000
    297      -0.2521      2.00000
    298      -0.1950      2.00000
    299       0.6007      0.00000
    300       0.7978      0.00000
    301       0.8956      0.00000
    302       0.9877      0.00000
    303       1.0264      0.00000
    304       1.1512      0.00000
```

Pattern 2, reversed: 15 cycles, energy −1131.2018 eV, root mean square force 0.284 eV/Å.

```
 k-point     3 :       0.0000    0.0000    0.0000
  band No.  band energies     occupation
    293      -0.5273      2.00000
    294      -0.5026      2.00000
    295      -0.4673      2.00000
    296      -0.4165      2.00000
    297      -0.3805      2.00000
    298      -0.3359      2.00000
    299       0.5452      0.00000
    300       0.7703      0.00000
    301       0.8935      0.00000
    302       0.9546      0.00000
    303       1.0594      0.00000
    304       1.2187      0.00000
```

Pattern 3, forward: 32 cycles, energy −1131.1490 eV, root mean square force 0.296 eV/Å.

```
 k-point     3 :       0.0000    0.0000    0.0000
  band No.  band energies     occupation
    293      -0.4734      2.00000
    294      -0.4539      2.00000
    295      -0.4158      2.00000
    296      -0.3859      2.00000
    297      -0.2528      2.00000
    298      -0.2171      2.00000
    299       0.5685      0.00000
    300       0.8360      0.00000
    301       0.9106      0.00000
    302       0.9922      0.00000
    303       1.0229      0.00000
    304       1.1810      0.00000
```

Pattern 3, reversed: 12 cycles, energy −1131.2300 eV, root mean square force 0.277 eV/Å.

```
 k-point     3 :       0.0000    0.0000    0.0000
  band No.  band energies     occupation
    293      -0.5614      2.00000
    294      -0.5045      2.00000
    295      -0.4768      2.00000
    296      -0.4149      2.00000
    297      -0.3460      2.00000
    298      -0.2783      2.00000
    299       0.5735      0.00000
    300       0.7849      0.00000
    301       0.9068      0.00000
    302       0.9627      0.00000
    303       1.1551      0.00000
    304       1.2291      0.00000
```

| Pattern | Separation, forward (eV) | Reversed (eV) | Their mean (eV) | Less that at rest (meV) | Valence edge's shift (meV) | Conduction edge's shift (meV) |
| --- | --- | --- | --- | --- | --- | --- |
| 1 | 0.7718 | 0.7358 | 0.7538 | −153.0 | +87.2 | −65.8 |
| 2 | 0.7957 | 0.8811 | 0.8384 | −68.4 | +31.1 | −37.3 |
| 3 | 0.7856 | 0.8518 | 0.8187 | −88.1 | +48.8 | −39.3 |

The mean shift of the gap is −103.2 meV, with a standard error of 25.6 meV over the 3 patterns.

#### Main supercell at 300 K

Pattern 1, forward: 62 cycles, energy −1129.7280 eV, root mean square force 0.395 eV/Å.

```
 k-point     3 :       0.0000    0.0000    0.0000
  band No.  band energies     occupation
    293      -0.4646      2.00000
    294      -0.4429      2.00000
    295      -0.4386      2.00000
    296      -0.3566      2.00000
    297      -0.2789      2.00000
    298      -0.1303      2.00000
    299       0.5355      0.00000
    300       0.7363      0.00000
    301       0.9291      0.00000
    302       0.9968      0.00000
    303       1.1596      0.00000
    304       1.1877      0.00000
```

Pattern 1, reversed: 15 cycles, energy −1129.5522 eV, root mean square force 0.409 eV/Å.

```
 k-point     3 :       0.0000    0.0000    0.0000
  band No.  band energies     occupation
    293      -0.4136      2.00000
    294      -0.3700      2.00000
    295      -0.3415      2.00000
    296      -0.2881      2.00000
    297      -0.2739      2.00000
    298      -0.1058      2.00000
    299       0.4524      0.00000
    300       0.6390      0.00000
    301       0.7535      0.00000
    302       0.9738      0.00000
    303       1.1037      0.00000
    304       1.2262      0.00000
```

Pattern 2, forward: 14 cycles, energy −1129.5482 eV, root mean square force 0.398 eV/Å.

```
 k-point     3 :       0.0000    0.0000    0.0000
  band No.  band energies     occupation
    293      -0.4290      2.00000
    294      -0.3856      2.00000
    295      -0.3741      2.00000
    296      -0.2812      2.00000
    297      -0.2047      2.00000
    298      -0.1309      2.00000
    299       0.5753      0.00000
    300       0.7496      0.00000
    301       0.8278      0.00000
    302       0.9864      0.00000
    303       0.9950      0.00000
    304       1.1334      0.00000
```

Pattern 2, reversed: 14 cycles, energy −1129.8654 eV, root mean square force 0.373 eV/Å.

```
 k-point     3 :       0.0000    0.0000    0.0000
  band No.  band energies     occupation
    293      -0.4818      2.00000
    294      -0.4673      2.00000
    295      -0.4380      2.00000
    296      -0.4103      2.00000
    297      -0.3605      2.00000
    298      -0.3325      2.00000
    299       0.5133      0.00000
    300       0.7227      0.00000
    301       0.8277      0.00000
    302       0.9000      0.00000
    303       1.0412      0.00000
    304       1.1436      0.00000
```

Pattern 3, forward: 51 cycles, energy −1129.6775 eV, root mean square force 0.396 eV/Å.

```
 k-point     3 :       0.0000    0.0000    0.0000
  band No.  band energies     occupation
    293      -0.4397      2.00000
    294      -0.4168      2.00000
    295      -0.3555      2.00000
    296      -0.3446      2.00000
    297      -0.2300      2.00000
    298      -0.1591      2.00000
    299       0.5361      0.00000
    300       0.8126      0.00000
    301       0.8906      0.00000
    302       0.9580      0.00000
    303       0.9756      0.00000
    304       1.2336      0.00000
```

Pattern 3, reversed: 18 cycles, energy −1129.9288 eV, root mean square force 0.359 eV/Å.

```
 k-point     3 :       0.0000    0.0000    0.0000
  band No.  band energies     occupation
    293      -0.5075      2.00000
    294      -0.4858      2.00000
    295      -0.4638      2.00000
    296      -0.3797      2.00000
    297      -0.3406      2.00000
    298      -0.2555      2.00000
    299       0.5382      0.00000
    300       0.7237      0.00000
    301       0.9079      0.00000
    302       0.9408      0.00000
    303       1.1467      0.00000
    304       1.2379      0.00000
```

| Pattern | Separation, forward (eV) | Reversed (eV) | Their mean (eV) | Less that at rest (meV) | Valence edge's shift (meV) | Conduction edge's shift (meV) |
| --- | --- | --- | --- | --- | --- | --- |
| 1 | 0.6658 | 0.5582 | 0.6120 | −294.8 | +178.4 | −116.3 |
| 2 | 0.7062 | 0.8458 | 0.7760 | −130.8 | +64.8 | −66.0 |
| 3 | 0.6952 | 0.7937 | 0.7445 | −162.3 | +89.2 | −73.1 |

The mean shift of the gap is −196.0 meV, with a standard error of 50.2 meV over the 3 patterns.

### The small supercell, of 36 atoms

At rest its 298 electrons fill 149 bands. VASP's settings, its cycles and its levels round the gap were:

```
ENCUT = 500
EDIFF = 1.08e-05
NBANDS = 182
ISMEAR = 0
SIGMA = 0.02
METAGGA = R2SCAN
LUSE_VDW = True
BPARAM = 11.95
CPARAM = 0.0093
ISYM = -1
```

```
       N       E                     dE             d eps       ncg     rms          rms(c)
DAV:   1    -0.566368436648E+03   -0.56637E+03   -0.72387E+00  1704   0.140E+01    0.825E+00
DAV:   2    -0.566345710894E+03    0.22726E-01   -0.86327E-01  1840   0.101E+01    0.641E+00
DAV:   3    -0.566320027298E+03    0.25684E-01   -0.26400E-01  2064   0.317E+00    0.164E+00
DAV:   4    -0.566328333014E+03   -0.83057E-02   -0.13692E-01  2096   0.137E+00    0.143E+00
DAV:   5    -0.566326472358E+03    0.18607E-02   -0.26968E-02  2208   0.738E-01    0.130E+00
DAV:   6    -0.566324627428E+03    0.18449E-02   -0.97404E-03  2176   0.342E-01    0.601E-01
DAV:   7    -0.566324780880E+03   -0.15345E-03   -0.63079E-03  2184   0.298E-01    0.599E-01
DAV:   8    -0.566324715157E+03    0.65722E-04   -0.17326E-03  2168   0.162E-01    0.294E-01
DAV:   9    -0.566324936632E+03   -0.22147E-03   -0.10654E-03  2160   0.133E-01    0.473E-01
DAV:  10    -0.566324902230E+03    0.34402E-04   -0.32159E-04  1760   0.998E-02    0.119E-01
DAV:  11    -0.566324894875E+03    0.73548E-05   -0.14934E-04  1400   0.786E-02    0.959E-02
DAV:  12    -0.566324892763E+03    0.21114E-05   -0.60174E-05  1104   0.556E-02
   1 F= -.56632489E+03 E0= -.56632489E+03  d E =-.587191E-34
```

```
 k-point     2 :      -0.3333   -0.5000   -0.5000
  band No.  band energies     occupation
    144      -0.7046      2.00000
    145      -0.6484      2.00000
    146      -0.5932      2.00000
    147      -0.5732      2.00000
    148      -0.3785      2.00000
    149      -0.3267      2.00000
    150       0.8148      0.00000
    151       0.9698      0.00000
    152       1.0950      0.00000
    153       1.8954      0.00000
    154       2.3306      0.00000
    155       3.2395      0.00000
 k-point     3 :       0.0000    0.0000    0.0000
  band No.  band energies     occupation
    144      -0.7116      2.00000
    145      -0.6549      2.00000
    146      -0.5897      2.00000
    147      -0.5103      2.00000
    148      -0.4543      2.00000
    149      -0.3857      2.00000
    150       0.6098      0.00000
    151       1.0144      0.00000
    152       1.1632      0.00000
    153       2.2670      0.00000
    154       2.3414      0.00000
    155       3.2430      0.00000
```

In the supercell's zone the valence edge lies at (−0.333, −0.5, −0.5), and the conduction edge at Γ. The gap at rest is 0.6098 − (−0.3267) = 0.9365 eV, the energy is −566.3249 eV, and the root mean square force 0.015 eV/Å.

Vibrations mix levels that are closer than a phonon's energy, which here reaches 34 meV. So each edge is followed as the mean of a group of levels, cut off at the widest spacing that starts within 35 meV of the edge and ends beyond 35 meV. That is one level for the valence edge, at −0.3267 eV, and one level for the conduction edge, at 0.6098 eV. Their separation at rest is 0.9365 eV, and its change is taken as the gap's shift.

#### Small supercell at 300 K

Pattern 1, forward: 19 cycles, energy −564.7720 eV, root mean square force 0.390 eV/Å.

```
 k-point     2 :      -0.3333   -0.5000   -0.5000
  band No.  band energies     occupation
    144      -0.6219      2.00000
    145      -0.5799      2.00000
    146      -0.5261      2.00000
    147      -0.4735      2.00000
    148      -0.2699      2.00000
    149      -0.2456      2.00000
    150       0.6822      0.00000
    151       0.8700      0.00000
    152       1.0235      0.00000
    153       1.9529      0.00000
    154       2.4784      0.00000
    155       2.9063      0.00000
 k-point     3 :       0.0000    0.0000    0.0000
  band No.  band energies     occupation
    144      -0.5905      2.00000
    145      -0.5540      2.00000
    146      -0.4663      2.00000
    147      -0.4501      2.00000
    148      -0.4018      2.00000
    149      -0.2388      2.00000
    150       0.4651      0.00000
    151       0.8472      0.00000
    152       1.0817      0.00000
    153       1.9537      0.00000
    154       2.8931      0.00000
    155       2.9536      0.00000
```

Pattern 1, reversed: 18 cycles, energy −564.9189 eV, root mean square force 0.374 eV/Å.

```
 k-point     2 :      -0.3333   -0.5000   -0.5000
  band No.  band energies     occupation
    144      -0.5908      2.00000
    145      -0.5495      2.00000
    146      -0.5366      2.00000
    147      -0.4488      2.00000
    148      -0.3064      2.00000
    149      -0.2205      2.00000
    150       0.8695      0.00000
    151       0.9782      0.00000
    152       1.1274      0.00000
    153       1.3596      0.00000
    154       2.7132      0.00000
    155       3.1785      0.00000
 k-point     3 :       0.0000    0.0000    0.0000
  band No.  band energies     occupation
    144      -0.5739      2.00000
    145      -0.5556      2.00000
    146      -0.5071      2.00000
    147      -0.4235      2.00000
    148      -0.3460      2.00000
    149      -0.2865      2.00000
    150       0.6662      0.00000
    151       1.0624      0.00000
    152       1.2008      0.00000
    153       1.6766      0.00000
    154       2.7376      0.00000
    155       3.1763      0.00000
```

Pattern 2, forward: 26 cycles, energy −564.8548 eV, root mean square force 0.394 eV/Å.

```
 k-point     2 :      -0.3333   -0.5000   -0.5000
  band No.  band energies     occupation
    144      -0.6542      2.00000
    145      -0.5470      2.00000
    146      -0.4877      2.00000
    147      -0.3911      2.00000
    148      -0.3316      2.00000
    149      -0.2473      2.00000
    150       0.7296      0.00000
    151       0.8251      0.00000
    152       1.2026      0.00000
    153       1.8492      0.00000
    154       2.5216      0.00000
    155       2.8944      0.00000
 k-point     3 :       0.0000    0.0000    0.0000
  band No.  band energies     occupation
    144      -0.6184      2.00000
    145      -0.5937      2.00000
    146      -0.5071      2.00000
    147      -0.4627      2.00000
    148      -0.3105      2.00000
    149      -0.2088      2.00000
    150       0.5248      0.00000
    151       0.8702      0.00000
    152       1.2134      0.00000
    153       1.8747      0.00000
    154       2.8174      0.00000
    155       2.9320      0.00000
```

Pattern 2, reversed: 15 cycles, energy −564.8962 eV, root mean square force 0.372 eV/Å.

```
 k-point     2 :      -0.3333   -0.5000   -0.5000
  band No.  band energies     occupation
    144      -0.5973      2.00000
    145      -0.5236      2.00000
    146      -0.4847      2.00000
    147      -0.4438      2.00000
    148      -0.3236      2.00000
    149      -0.2505      2.00000
    150       0.8113      0.00000
    151       0.9472      0.00000
    152       1.0192      0.00000
    153       1.1390      0.00000
    154       2.5848      0.00000
    155       3.1020      0.00000
 k-point     3 :       0.0000    0.0000    0.0000
  band No.  band energies     occupation
    144      -0.5859      2.00000
    145      -0.5698      2.00000
    146      -0.5075      2.00000
    147      -0.4545      2.00000
    148      -0.3772      2.00000
    149      -0.2616      2.00000
    150       0.6208      0.00000
    151       1.0214      0.00000
    152       1.0721      0.00000
    153       1.5388      0.00000
    154       2.5853      0.00000
    155       3.1057      0.00000
```

| Pattern | Separation, forward (eV) | Reversed (eV) | Their mean (eV) | Less that at rest (meV) | Valence edge's shift (meV) | Conduction edge's shift (meV) |
| --- | --- | --- | --- | --- | --- | --- |
| 1 | 0.7107 | 0.8867 | 0.7987 | −137.8 | +93.6 | −44.2 |
| 2 | 0.7721 | 0.8713 | 0.8217 | −114.8 | +77.8 | −37.0 |

The mean shift of the gap is −126.3 meV, with a standard error of 11.5 meV over the 2 patterns.

### Wider groups of levels

Displacements also make the edge's levels repel those a little further out. That narrows the gap in the real crystal too, but a supercell holds only a few of those levels, and one that happens to lie close can push far too hard. In a flat band the outermost level is also just that of the site which the displacements favour most. The mean of a wider group, cut off at the widest spacing between 0.15 and 0.35 eV from the edge, has none of these effects among its own levels, real or not, though it keeps those with deeper ones, and may take in other bands that move differently. Its difference from the edge's own shift is counted as an error. In the main supercell the wide groups have 3 and 1 of the valence and conduction levels, whose means lie 0.9604 eV apart at rest. In the small supercell the wide groups have 2 and 1 of the valence and conduction levels, whose means lie 0.9624 eV apart at rest.

| Supercell | T (K) | Pattern | Separation, forward (eV) | Reversed (eV) | Their mean less that at rest (meV) |
| --- | --- | --- | --- | --- | --- |
| Main | 0 | 1 | 0.9205 | 0.8952 | −52.5 |
| Main | 0 | 2 | 0.9230 | 0.9319 | −32.9 |
| Main | 0 | 3 | 0.9079 | 0.9541 | −29.3 |
| Main | 150 | 1 | 0.8682 | 0.8111 | −120.7 |
| Main | 150 | 2 | 0.8552 | 0.9228 | −71.3 |
| Main | 150 | 3 | 0.8538 | 0.9199 | −73.5 |
| Main | 300 | 1 | 0.7908 | 0.6750 | −227.5 |
| Main | 300 | 2 | 0.7809 | 0.8811 | −129.4 |
| Main | 300 | 3 | 0.7807 | 0.8635 | −138.3 |
| Small | 300 | 1 | 0.7228 | 0.9297 | −136.2 |
| Small | 300 | 2 | 0.8143 | 0.9079 | −101.3 |

### The amplitudes against DFT's forces

The displaced supercells also test the amplitudes. DFT's forces F do the work W = −F·u against the displacements u, which for harmonic motion is twice the energy E above rest. So 2E − W/2 is the quadratic part of DFT's energy, which should equal the potential's harmonic energy, and W/2 − E is the quartic part.

| T (K) | Pattern | Potential's harmonic energy (eV) | E, mean of the pair (eV) | W, mean of the pair (eV) | Quadratic part (eV) | Quartic part (eV) |
| --- | --- | --- | --- | --- | --- | --- |
| 0 | 1 | 0.688 | 0.680 | 1.367 | 0.677 | 0.003 |
| 0 | 2 | 0.688 | 0.675 | 1.352 | 0.674 | 0.001 |
| 0 | 3 | 0.688 | 0.664 | 1.334 | 0.662 | 0.003 |
| 150 | 1 | 1.535 | 1.597 | 3.324 | 1.532 | 0.065 |
| 150 | 2 | 1.535 | 1.580 | 3.248 | 1.536 | 0.044 |
| 150 | 3 | 1.535 | 1.537 | 3.148 | 1.499 | 0.038 |
| 300 | 1 | 2.836 | 3.086 | 6.658 | 2.843 | 0.243 |
| 300 | 2 | 2.836 | 3.019 | 6.366 | 2.855 | 0.164 |
| 300 | 3 | 2.836 | 2.923 | 6.131 | 2.780 | 0.142 |

The mean work over twice the potential's mean harmonic energy is r = 0.982 at 0 K, r = 1.056 at 150 K and r = 1.126 at 300 K. A ratio above 1, from either part, means that DFT's own amplitudes would be smaller. Their squares, and with them the shift, go as 1/√r at 0 K and nearer to 1/r when warm.

### Polar waves longer than the supercell

A periodic supercell holds no wave longer than itself, and so misses the long-range field of those longitudinal optical phonons, which binds a free electron and a free hole. That part is added by Fröhlich's model, to lowest order, over a sphere of wave vectors with the volume of the supercell's zone. Its radius is q = (6π²/2492)^(1/3) = 0.2875 Å⁻¹. A phonon of energy ħω and strength s moves an edge of mass m into the gap by s (e²k/π) [(n + 1) arctan(q/k) + (n/2) ln|(q − k)/(q + k)|], where k = √(2mω/ħ), n is its Bose occupation and e² = 14.400 eV Å. The second term, for absorption, works against the first, so this part need not grow on warming. Its singularity at q = k is rounded off over a tenth of k.

The phonons and strengths are the poles of the inverse of the direction-averaged permittivity, from this structure's Born charges, modes at Γ and electronic permittivity, ε∞ = 4.334. Those three are taken from the calculation of the permittivity and Born charges, by perturbation theory and finite displacements. The strengths add up to 0.0895, which is 1/ε∞ less the inverse of the static permittivity. The bands' curvatures are second differences of VASP's r²SCAN levels in the relaxed structure, at each edge and 0.05 Å⁻¹ to either side of it:

| Inverse mass (1/mₑ) | Along x | Along y | Along z |
| --- | --- | --- | --- |
| Holes | 0.084 | 0.084 | 0.016 |
| Electrons | 1.113 | 1.281 | 0.063 |

The masses are the inverses of these, and are capped at 50 electron masses. An inverse mass under 0.1 means that the level moves by under 1 meV over that step, or the wrong way, so it shows little more than that the band is flat there. The formula is averaged over 400 directions d, along each of which the inverse mass is the sum of d²/m over x, y and z.

| Phonon (meV) | Strength s | Hole at 0 K (meV) | Electron at 0 K (meV) | Hole at 150 K (meV) | Electron at 150 K (meV) | Hole at 300 K (meV) | Electron at 300 K (meV) |
| --- | --- | --- | --- | --- | --- | --- | --- |
| 1.71 | 0.0007 | 0.4 | 0.1 | 2.2 | 0.9 | 4.2 | 1.8 |
| 2.16 | 0.0015 | 0.9 | 0.3 | 4.1 | 1.9 | 7.7 | 3.5 |
| 2.74 | 0.0006 | 0.4 | 0.1 | 1.4 | 0.7 | 2.5 | 1.3 |
| 3.03 | 0.0006 | 0.4 | 0.2 | 1.3 | 0.7 | 2.4 | 1.2 |
| 3.12 | 0.0008 | 0.5 | 0.2 | 1.6 | 0.8 | 2.8 | 1.5 |
| 3.31 | 0.0007 | 0.4 | 0.2 | 1.3 | 0.6 | 2.2 | 1.2 |
| 3.50 | 0.0007 | 0.4 | 0.2 | 1.2 | 0.6 | 2.1 | 1.2 |
| 3.57 | 0.0007 | 0.5 | 0.2 | 1.3 | 0.7 | 2.3 | 1.3 |
| 3.88 | 0.0009 | 0.6 | 0.2 | 1.5 | 0.8 | 2.6 | 1.5 |
| 3.95 | 0.0007 | 0.5 | 0.2 | 1.2 | 0.6 | 2.0 | 1.2 |
| 4.11 | 0.0001 | 0.1 | 0.0 | 0.2 | 0.1 | 0.3 | 0.2 |
| 4.20 | 0.0009 | 0.6 | 0.2 | 1.4 | 0.8 | 2.3 | 1.4 |
| 4.39 | 0.0005 | 0.4 | 0.1 | 0.8 | 0.5 | 1.3 | 0.8 |
| 4.64 | 0.0006 | 0.4 | 0.2 | 0.9 | 0.5 | 1.4 | 0.9 |
| 4.77 | 0.0007 | 0.5 | 0.2 | 1.0 | 0.6 | 1.7 | 1.1 |
| 4.94 | 0.0002 | 0.1 | 0.0 | 0.2 | 0.1 | 0.3 | 0.2 |
| 5.08 | 0.0004 | 0.3 | 0.1 | 0.6 | 0.3 | 0.9 | 0.6 |
| 5.18 | 0.0007 | 0.5 | 0.2 | 0.9 | 0.5 | 1.4 | 1.0 |
| 5.26 | 0.0005 | 0.4 | 0.1 | 0.6 | 0.4 | 1.0 | 0.7 |
| 5.43 | 0.0005 | 0.4 | 0.2 | 0.7 | 0.4 | 1.0 | 0.7 |
| 5.65 | 0.0009 | 0.7 | 0.3 | 1.2 | 0.7 | 1.7 | 1.3 |
| 5.74 | 0.0002 | 0.2 | 0.1 | 0.3 | 0.2 | 0.4 | 0.3 |
| 5.80 | 0.0005 | 0.4 | 0.1 | 0.6 | 0.4 | 0.8 | 0.6 |
| 5.95 | 0.0002 | 0.2 | 0.1 | 0.3 | 0.2 | 0.4 | 0.3 |
| 6.21 | 0.0012 | 1.0 | 0.4 | 1.4 | 0.9 | 1.9 | 1.6 |
| 6.29 | 0.0004 | 0.3 | 0.1 | 0.4 | 0.3 | 0.6 | 0.5 |
| 6.37 | 0.0003 | 0.2 | 0.1 | 0.3 | 0.2 | 0.5 | 0.4 |
| 6.47 | 0.0016 | 1.3 | 0.5 | 1.8 | 1.2 | 2.4 | 2.0 |
| 6.77 | 0.0009 | 0.7 | 0.3 | 1.0 | 0.7 | 1.3 | 1.1 |
| 6.90 | 0.0003 | 0.3 | 0.1 | 0.3 | 0.2 | 0.4 | 0.4 |
| 7.02 | 0.0022 | 1.8 | 0.7 | 2.3 | 1.6 | 2.9 | 2.7 |
| 7.17 | 0.0007 | 0.6 | 0.2 | 0.7 | 0.5 | 0.9 | 0.9 |
| 7.32 | 0.0016 | 1.3 | 0.5 | 1.6 | 1.1 | 2.0 | 1.9 |
| 7.50 | 0.0004 | 0.4 | 0.1 | 0.4 | 0.3 | 0.5 | 0.5 |
| 7.56 | 0.0007 | 0.6 | 0.2 | 0.7 | 0.5 | 0.8 | 0.8 |
| 7.72 | 0.0006 | 0.5 | 0.2 | 0.6 | 0.4 | 0.7 | 0.7 |
| 7.91 | 0.0070 | 6.0 | 2.5 | 6.7 | 4.9 | 7.8 | 8.2 |
| 8.23 | 0.0032 | 2.7 | 1.1 | 3.0 | 2.2 | 3.3 | 3.6 |
| 8.57 | 0.0007 | 0.6 | 0.3 | 0.7 | 0.5 | 0.7 | 0.8 |
| 9.24 | 0.0002 | 0.1 | 0.1 | 0.1 | 0.1 | 0.1 | 0.2 |
| 9.31 | 0.0004 | 0.3 | 0.1 | 0.3 | 0.2 | 0.3 | 0.4 |
| 9.36 | 0.0004 | 0.4 | 0.1 | 0.3 | 0.3 | 0.3 | 0.4 |
| 9.53 | 0.0002 | 0.1 | 0.1 | 0.1 | 0.1 | 0.1 | 0.2 |
| 9.75 | 0.0002 | 0.2 | 0.1 | 0.2 | 0.1 | 0.2 | 0.2 |
| 9.88 | 0.0003 | 0.2 | 0.1 | 0.2 | 0.2 | 0.2 | 0.3 |
| 10.24 | 0.0001 | 0.1 | 0.1 | 0.1 | 0.1 | 0.1 | 0.1 |
| 10.61 | 0.0004 | 0.4 | 0.2 | 0.3 | 0.3 | 0.3 | 0.4 |
| 10.85 | 0.0004 | 0.4 | 0.2 | 0.3 | 0.2 | 0.3 | 0.4 |
| 11.06 | 0.0009 | 0.9 | 0.4 | 0.8 | 0.6 | 0.6 | 0.9 |
| 11.22 | 0.0002 | 0.2 | 0.1 | 0.2 | 0.2 | 0.2 | 0.2 |
| 11.50 | 0.0003 | 0.3 | 0.1 | 0.3 | 0.2 | 0.2 | 0.3 |
| 11.79 | 0.0005 | 0.5 | 0.2 | 0.4 | 0.3 | 0.3 | 0.5 |
| 12.60 | 0.0003 | 0.3 | 0.1 | 0.3 | 0.2 | 0.2 | 0.3 |
| 12.79 | 0.0002 | 0.2 | 0.1 | 0.1 | 0.1 | 0.1 | 0.2 |
| 13.03 | 0.0003 | 0.3 | 0.1 | 0.2 | 0.2 | 0.1 | 0.2 |
| 13.30 | 0.0004 | 0.4 | 0.2 | 0.3 | 0.3 | 0.2 | 0.4 |
| 13.35 | 0.0005 | 0.4 | 0.2 | 0.4 | 0.3 | 0.2 | 0.4 |
| 13.43 | 0.0001 | 0.1 | 0.1 | 0.1 | 0.1 | 0.1 | 0.1 |
| 13.97 | 0.0004 | 0.4 | 0.2 | 0.3 | 0.2 | 0.2 | 0.3 |
| 14.25 | 0.0007 | 0.7 | 0.3 | 0.6 | 0.4 | 0.4 | 0.7 |
| 14.70 | 0.0013 | 1.2 | 0.6 | 1.0 | 0.8 | 0.6 | 1.1 |
| 14.82 | 0.0002 | 0.2 | 0.1 | 0.2 | 0.1 | 0.1 | 0.2 |
| 14.91 | 0.0002 | 0.2 | 0.1 | 0.2 | 0.1 | 0.1 | 0.2 |
| 15.04 | 0.0012 | 1.2 | 0.5 | 1.0 | 0.7 | 0.6 | 1.0 |
| 15.43 | 0.0041 | 4.1 | 1.9 | 3.3 | 2.5 | 2.0 | 3.6 |
| 15.73 | 0.0053 | 5.3 | 2.5 | 4.3 | 3.2 | 2.6 | 4.6 |
| 19.95 | 0.0002 | 0.2 | 0.1 | 0.2 | 0.1 | 0.1 | 0.2 |
| 20.12 | 0.0002 | 0.2 | 0.1 | 0.2 | 0.1 | 0.1 | 0.2 |
| 20.69 | 0.0001 | 0.2 | 0.1 | 0.1 | 0.1 | 0.1 | 0.1 |
| 20.72 | 0.0003 | 0.4 | 0.2 | 0.3 | 0.2 | 0.2 | 0.3 |
| 21.16 | 0.0002 | 0.2 | 0.1 | 0.2 | 0.1 | 0.1 | 0.1 |
| 22.07 | 0.0001 | 0.1 | 0.1 | 0.1 | 0.1 | 0.1 | 0.1 |
| 26.29 | 0.0001 | 0.1 | 0.1 | 0.1 | 0.1 | 0.1 | 0.1 |
| 26.55 | 0.0003 | 0.3 | 0.2 | 0.3 | 0.2 | 0.2 | 0.2 |
| 26.80 | 0.0008 | 0.8 | 0.4 | 0.7 | 0.5 | 0.5 | 0.6 |
| 27.12 | 0.0005 | 0.6 | 0.3 | 0.5 | 0.3 | 0.4 | 0.4 |
| 27.40 | 0.0005 | 0.5 | 0.3 | 0.5 | 0.3 | 0.3 | 0.3 |
| 27.62 | 0.0011 | 1.2 | 0.6 | 1.1 | 0.7 | 0.8 | 0.8 |
| 28.08 | 0.0009 | 1.0 | 0.5 | 0.9 | 0.5 | 0.7 | 0.7 |
| 28.35 | 0.0026 | 2.8 | 1.5 | 2.6 | 1.6 | 2.0 | 1.9 |
| 28.70 | 0.0027 | 3.0 | 1.6 | 2.8 | 1.7 | 2.1 | 2.0 |
| 29.12 | 0.0010 | 1.1 | 0.6 | 1.0 | 0.6 | 0.8 | 0.8 |
| 29.38 | 0.0021 | 2.3 | 1.2 | 2.1 | 1.3 | 1.6 | 1.5 |
| 29.84 | 0.0022 | 2.5 | 1.3 | 2.3 | 1.4 | 1.8 | 1.7 |
| 30.02 | 0.0142 | 15.8 | 8.4 | 14.8 | 8.9 | 11.6 | 10.5 |
| 32.54 | 0.0008 | 0.9 | 0.5 | 0.9 | 0.5 | 0.7 | 0.6 |
| 33.03 | 0.0023 | 2.6 | 1.4 | 2.5 | 1.5 | 2.1 | 1.7 |
| Sum | 0.0895 | 84.2 | 39.6 | 99.1 | 62.5 | 110.0 | 94.6 |

Both edges move into the gap, so its shift is minus their sum. A band isn't parabolic over the whole sphere, so the sum is repeated with every mass halved and doubled, and the larger change is its error bar.

| T (K) | Shift of the gap (meV) | With the masses halved | Doubled | Error bar |
| --- | --- | --- | --- | --- |
| 0 | −123.8 | −101.5 | −146.2 | 22.3 |
| 150 | −161.6 | −147.8 | −162.0 | 13.8 |
| 300 | −204.6 | −206.3 | −177.5 | 27.1 |

Fröhlich's coupling constant, the sum of s e²k/2ħω averaged over directions, is 13.30 for holes and 3.99 for electrons with these masses. The carriers' calculation uses its own bands' thermally averaged masses and one effective phonon, so its constants differ.

### Thermal expansion

The supercells keep the static lattice. In the calculation of compression and biaxial strain, VASP's relaxations under pressure changed this polymorph's gap by dE/d ln V = 0.22 eV. The calculation of thermal expansion and heat capacity works to first order in the phonons' Grüneisen tensors, in the structure search's learned potential, which isn't PET-MAD. It gave the volume's expansion coefficient, in 10⁻⁶/K, as 144.9 at 100 K, 151.7 at 200 K and 153.2 at 300 K. That is joined by straight lines from zero at 0 K and integrated. This leaves out the expansion by zero-point motion, and takes the cell to swell in the shape in which it shrinks under pressure.

| T (K) | ΔV/V | Shift of the gap (meV) |
| --- | --- | --- |
| 150 | 0.01457 | 0.22 eV × 0.01457 = +3.3 |
| 300 | 0.03732 | 0.22 eV × 0.03732 = +8.3 |

### Error bars and the sum

The sampling error is the standard error over the patterns. The error from the choice of levels is the difference from the wide groups' mean shifts, of −38.2 meV at 0 K, −88.5 meV at 150 K and −165.1 meV at 300 K. The error from the size is the difference between the two supercells' wide groups at 300 K, |−165.1 − (−118.7)| = 46.3 meV, or that difference's standard error of 35.8 meV if it is more. It includes the smaller supercell's sampling noise and its coarser sum over the electrons' wave vectors, and tests no direction in which the two are equally long. At another temperature it is multiplied by the ratio of the wide groups' shifts, capped at 2. The error from the amplitudes is the shift times |1/√r − 1| at 0 K, and times |1/r − 1| above.

| T (K) | Sampling (meV) | Choice of levels (meV) | Supercell's size, by the wider groups (meV) | Amplitudes (meV) | In quadrature (meV) | DFT's restoring work over the harmonic one |
| --- | --- | --- | --- | --- | --- | --- |
| 0 | 8.5 | 2.4 | 10.7 | 0.4 | 13.9 | 0.98 |
| 150 | 25.6 | 14.6 | 24.8 | 5.4 | 38.9 | 1.06 |
| 300 | 50.2 | 30.9 | 46.3 | 21.9 | 78.1 | 1.13 |

The parts add up as follows, and their bars in quadrature.

| T (K) | In the supercell (meV) | By longer polar waves (meV) | By expansion (meV) | In all (meV) |
| --- | --- | --- | --- | --- |
| 0 | −41 ± 14 | −124 ± 22 | 0 | −165 ± 26 |
| 150 | −103 ± 39 | −162 ± 14 | +3 | −262 ± 41 |
| 300 | −196 ± 78 | −205 ± 27 | +8 | −393 ± 83 |

Between 150 and 300 K the slope is (−393 − (−262))/150 = −0.873 meV/K. The patterns' own slopes in the supercell are −0.945, −0.416 and −0.495 meV/K, with a standard error of 0.165. The errors from the levels, the size and the amplitudes change between those temperatures by 0.109, 0.143 and 0.110 meV/K, and all four in quadrature give ±0.267 meV/K.

If one phonon of energy E did it all, the supercell's shift would be A coth(E/2kT). A least-squares fit to the three temperatures gives A = −40.8 meV and E = 10.9 meV, and misses by at most 0.8 meV. Fitted one at a time, the patterns give 10.2, 12.0 and 11.4 meV, a standard error of 0.5. Fitted in the same way, the wider groups of levels give 12.3. The supercell's mean phonon has 12.9 meV.

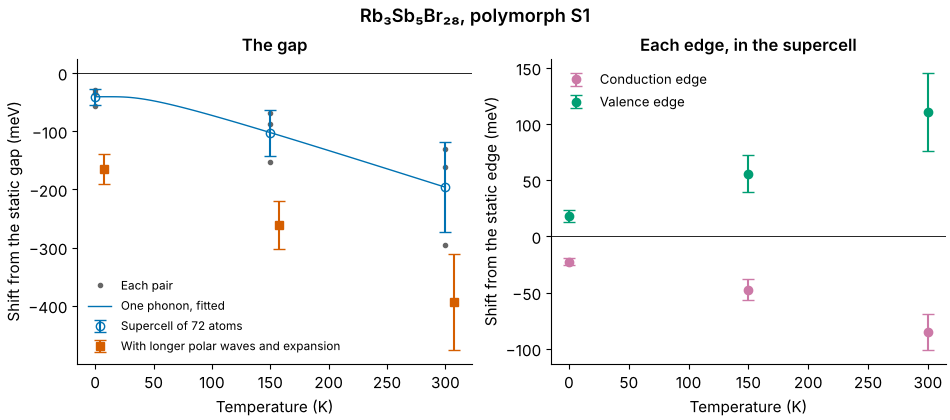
The gap's shift from its value with the atoms at rest, with its error bars (left), and each edge's shift in the main supercell, with its standard error (right). Points of one temperature are set a little apart.

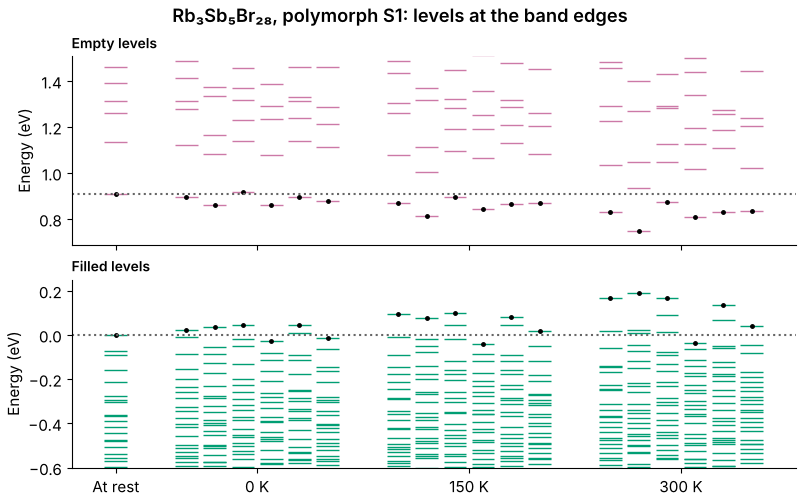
The levels at each band edge's wave vector in the main supercell, at rest and in each displaced arrangement that is used, measured from the highest filled level at rest. Black dots are the means that stand for the edges, and the dotted lines are those at rest.

### Limits

No bar covers the functional's error in the coupling, or the error of the expansion's part. Self-trapping and spin–orbit coupling are left out. Each edge is followed at one wave vector, and another may pass it.

The phonons are those of the potential's own structure, whose atoms lie up to 0.14 Å from DFT's.

Fröhlich's coupling constant is 13.3 for holes and 4.0 for electrons, from the masses at the very edges and summed over all polar phonons (thermally averaged masses and one effective phonon, as used for mobility, give other values). The longer polar waves are taken only to lowest order, which no bar covers.

The longer polar waves' part is for a free electron and a free hole, and would be smaller for a bound pair. Its bar is from halving and doubling the masses.

The expansion by zero-point motion is left out.

Harmonic motion would pass 25 pm at 600 K, so no harmonic displacements were made above 300 K.

### Wall time and hardware

Phonons by finite displacements in PET-MAD, supercells of 72 and 36 atoms: 346 s of wall time on 16 virtual x86-64 CPUs (Intel(R) Xeon(R) Processor @ 2.80GHz), loading included

